# Simulated properties of SrCuHg3Au2I12, polymorph S514

The nominal charges in SrCuHg3Au2I12 are Sr +2, Cu +2, Hg +2, Au +1 and I -1. A structure search gave the polymorphs and their orderings their names. “The learned potential” is the interatomic potential of that search. PET-MAD and PET-OMat are open learned potentials, and are named wherever they're used. Our DFT code, like VASP, is a plane-wave DFT code. These logs supplement a report on the compound, whose other calculations supply the inputs that aren't derived here.

S514, an ordered state, as relaxed in r²SCAN+rVV10 with no U, in fractional coordinates:
P1; a 4.354, b 8.237, c 20.542, α 79.7, β 88.9, γ 79.8
Sr 0.898 0.530 0.003
Cu 0.374 0.647 0.848
Hg 0.378 0.794 0.348
Hg 0.630 0.185 0.184
Hg 0.117 0.440 0.519
Au 0.756 0.099 0.666
Au 0.487 0.923 0.773
I 0.995 0.835 0.450
I 0.342 0.013 0.593
I 0.309 0.837 0.936
I 0.263 0.200 0.289
I 0.027 0.107 0.089
I 0.462 0.344 0.917
I 0.814 0.729 0.259
I 0.032 0.181 0.767
I 0.742 0.356 0.433
I 0.467 0.492 0.617
I 0.380 0.557 0.119
I 0.895 0.650 0.769
Sr has 7 I at 3.26–3.56 Å; Cu has 4 I at 2.58–2.76 Å; Hg has 2 or 3 I at 2.66–3.13 Å; Au has 2 or 3 I at 2.62–2.98 Å.
By those neighbours, the Sr polyhedra share faces with one another and form chains; the Cu polyhedra share corners with one another and form chains; no two Hg share an anion; the Au polyhedra share corners with one another and form chains. All the bonds between cations and anions together form isolated groups and chains.

A calculation below may use another cell or other axes, or relax the structure again.

## Magnetism of SrCuHg3Au2I12, polymorph S514

The report has this polymorph's magnetic study, which fixed its Hubbard U as follows.

Our DFT code, linear response in r²SCAN+U, polymorph S514, in a first state, with U in = Cu 4.0 eV, cell repeated 2×1×1
Crystal: 38 atoms, lattice volume = 1426.571 Å³
Cu (atom 0 and its equivalents): n₀ = 9.8845, χ₀ = -0.0593 eV⁻¹, χ = -0.0316 eV⁻¹, U = 14.733 eV

U by element, polymorph S514. The U used comes from the state before the last search, as the mean over that element's sites, and the last column is how far it moves when recalculated in that search's lowest state
element  U used (eV)  from              change (eV)
Cu       2.74         matched to HSE06  no usable value

## Elastic constants of SrCuHg3Au2I12, polymorph S514

The elastic tensor says how hard the crystal is to deform in each way, and so whether it is mechanically stable, how stiff a polycrystal or a film of it would be, and how fast sound travels in it. It is found here by straining the cell a little, relaxing the atoms and reading the stress.

### The set-up

The calculations are in VASP, with the projector augmented-wave method, plane waves up to 600 eV and r²SCAN+rVV10. The cell has 19 atoms, and its k-mesh is 10×5×2, centred on Γ. Since it is treated as a metal, as this cell has no gap at rest in this functional without spin polarisation, the levels are filled by linear tetrahedra, without Blöchl's correction and ignoring SIGMA, and the strains are twice the usual ones. Both lessen the swing of the shear constants with the mesh. There is no spin polarisation or spin–orbit coupling. Every distorted cell keeps that mesh and the same Fourier grids, of which the finer is 64×120×300, so that the errors of the grids cancel between cells. VASP calculates one fixed geometry at a time, which is called a point, and a quasi-Newton optimiser outside it moves the atoms between points, with a first guess at the curvatures that it corrects as it goes. The first point of a run starts from rough orbitals in PBE.

The cell had already been relaxed, and the atoms were now relaxed again within it. A soft crystal's stress depends strongly on where its atoms sit, so the limit on forces is 3 meV/Å, or 6 after eight points. VASP's input for the last of these points was:

```
ENCUT = 600
PREC = Normal
LASPH = True
GGA_COMPAT = False
LMAXMIX = 6
LREAL = False
ISIF = 2
ALGO = Normal
EDIFF = 9.5e-07
NELM = 100
NELMIN = 5
NBANDS = 119
ISMEAR = -4
SIGMA = 0.03
NGXF = 64
NGYF = 120
NGZF = 300
NGX = 30
NGY = 54
NGZ = 128
AMIX = 0.4
AMIX_MAG = 0.6
BMIX_MAG = 0.3
AMIN = 0.1
METAGGA = R2SCAN
LUSE_VDW = True
IVDW_NL = 2
BPARAM = 11.95
CPARAM = 0.0093
```

At the first point the electrons settled in these cycles, whose columns are the step, the energy in eV, its change, the change of the band energy, the number of evaluations, and the residuals of the orbitals and of the density:

```
DAV:   1    -0.580279162579E+03   -0.58028E+03   -0.18069E+01 19875   0.510E+01    0.331E+01
DAV:   2    -0.627097988571E+03   -0.46819E+02   -0.11715E+03 19425   0.129E+02    0.160E+02
DAV:   3    -0.616617137443E+03    0.10481E+02   -0.53847E+01 19230   0.230E+01    0.106E+02
DAV:   4    -0.587030435041E+03    0.29587E+02   -0.60838E+01 18765   0.264E+01    0.288E+01
DAV:   5    -0.579263779452E+03    0.77667E+01   -0.17187E+01 21165   0.236E+01    0.106E+01
DAV:   6    -0.577732507281E+03    0.15313E+01   -0.39738E+00 22680   0.110E+01    0.735E+00
DAV:   7    -0.576554586190E+03    0.11779E+01   -0.16396E+00 23220   0.145E+01    0.555E+00
DAV:   8    -0.576039960542E+03    0.51463E+00   -0.23893E+00 23160   0.205E+01    0.411E+00
DAV:   9    -0.576074739933E+03   -0.34779E-01   -0.89794E-01 16440   0.517E+00    0.280E+00
DAV:  10    -0.576075009738E+03   -0.26981E-03   -0.12272E-01 22380   0.234E+00    0.250E+00
DAV:  11    -0.576076599459E+03   -0.15897E-02   -0.32778E-02 21345   0.147E+00    0.159E+00
DAV:  12    -0.576072777454E+03    0.38220E-02   -0.22221E-02 17895   0.112E+00    0.107E+00
DAV:  13    -0.576070847860E+03    0.19296E-02   -0.45616E-03 20325   0.445E-01    0.696E-01
DAV:  14    -0.576070110103E+03    0.73776E-03   -0.42918E-03 20760   0.476E-01    0.588E-01
DAV:  15    -0.576069449027E+03    0.66108E-03   -0.19050E-03 18075   0.402E-01    0.394E-01
DAV:  16    -0.576069476637E+03   -0.27609E-04   -0.45272E-04 20715   0.166E-01    0.365E-01
DAV:  17    -0.576069339822E+03    0.13681E-03   -0.18942E-04 20940   0.117E-01    0.312E-01
DAV:  18    -0.576068995827E+03    0.34399E-03   -0.14706E-03 22500   0.364E-01    0.160E-01
DAV:  19    -0.576068979556E+03    0.16271E-04   -0.34222E-04 16320   0.736E-02    0.156E-01
DAV:  20    -0.576068985984E+03   -0.64286E-05   -0.26343E-05 17400   0.258E-02    0.158E-01
DAV:  21    -0.576068978134E+03    0.78504E-05   -0.20151E-06 11160   0.157E-02    0.153E-01
DAV:  22    -0.576068964767E+03    0.13367E-04   -0.50834E-06 13380   0.194E-02    0.148E-01
DAV:  23    -0.576068897242E+03    0.67525E-04   -0.13065E-04 23805   0.118E-01    0.101E-01
DAV:  24    -0.576068894303E+03    0.29392E-05   -0.53595E-05 15765   0.254E-02    0.860E-02
DAV:  25    -0.576068890146E+03    0.41567E-05   -0.66255E-06 15030   0.170E-02    0.737E-02
DAV:  26    -0.576068880917E+03    0.92287E-05   -0.71760E-06 14055   0.192E-02    0.473E-02
DAV:  27    -0.576068877668E+03    0.32493E-05   -0.98800E-06 18045   0.217E-02    0.304E-02
DAV:  28    -0.576068877268E+03    0.40040E-06   -0.16788E-06 10785   0.604E-03
```

For each point the next listing has VASP's last cycle, its energy in eV and its stress, and then the largest force. The stress is in kbar, in the order xx, yy, zz, xy, yz, zx, and is positive in compression. Below, stresses are multiplied by −0.1, to be in GPa and positive in tension, and are put in the order xx, yy, zz, yz, xz, xy.

```
point 1
DAV:  28    -0.576068877268E+03    0.40040E-06   -0.16788E-06 10785   0.604E-03
   1 F= -.57606888E+03 E0= -.57606888E+03  d E =0.000000E+00
  in kB      -0.73753    -0.57948    -0.75638     0.03508     0.04604     0.06943
  largest force 11.9 meV/Å
point 2
DAV:  13    -0.576069235826E+03   -0.94488E-06   -0.56449E-06 13200   0.185E-02
   1 F= -.57606924E+03 E0= -.57606924E+03  d E =0.000000E+00
  in kB      -0.70874    -0.55443    -0.83883    -0.05952    -0.01658     0.01246
  largest force 10.3 meV/Å
point 3
DAV:  12    -0.576069309294E+03    0.69908E-06   -0.70646E-06 16905   0.211E-02
   1 F= -.57606931E+03 E0= -.57606931E+03  d E =0.000000E+00
  in kB      -0.70721    -0.58648    -0.80019    -0.13969    -0.02876    -0.02778
  largest force 10.4 meV/Å
point 4
DAV:  12    -0.576069480778E+03   -0.33826E-07   -0.23687E-06 11865   0.982E-03
   1 F= -.57606948E+03 E0= -.57606948E+03  d E =0.000000E+00
  in kB      -0.74207    -0.59113    -0.74067    -0.14363    -0.01610    -0.03922
  largest force 8.1 meV/Å
point 5
DAV:  11    -0.576069514841E+03    0.31168E-06   -0.18925E-06 10335   0.145E-02
   1 F= -.57606951E+03 E0= -.57606951E+03  d E =0.000000E+00
  in kB      -0.76166    -0.62934    -0.79312    -0.11433    -0.01638    -0.02742
  largest force 13.2 meV/Å
point 6
DAV:   9    -0.576069492666E+03    0.93532E-06   -0.83368E-06 16785   0.294E-02
   1 F= -.57606949E+03 E0= -.57606949E+03  d E =0.000000E+00
  in kB      -0.82047    -0.67445    -0.88398    -0.10329    -0.02532     0.00376
  largest force 5.9 meV/Å
point 7
DAV:  10    -0.576069363162E+03    0.27541E-06   -0.18426E-06 12480   0.108E-02
   1 F= -.57606936E+03 E0= -.57606936E+03  d E =0.000000E+00
  in kB      -0.80883    -0.64751    -0.89057    -0.09710    -0.04054     0.02727
  largest force 7.4 meV/Å
point 8
DAV:  15    -0.576062593912E+03    0.57888E-07   -0.12650E-06 11385   0.100E-02
   1 F= -.57606259E+03 E0= -.57606259E+03  d E =0.000000E+00
  in kB      -1.02523    -0.64644    -1.13609    -0.02205    -0.18131     0.22715
  largest force 60.3 meV/Å
point 9
DAV:  15    -0.576069139487E+03   -0.13465E-06   -0.16824E-06 11445   0.787E-03
   1 F= -.57606914E+03 E0= -.57606914E+03  d E =0.000000E+00
  in kB      -0.80739    -0.59879    -0.85796    -0.14039    -0.07290     0.01577
  largest force 21.8 meV/Å
point 10
DAV:  10    -0.576069363816E+03   -0.30869E-06   -0.37817E-06 14850   0.110E-02
   1 F= -.57606936E+03 E0= -.57606936E+03  d E =0.000000E+00
  in kB      -0.81749    -0.63742    -0.85262    -0.13384    -0.04510     0.00116
  largest force 22.9 meV/Å
point 11
DAV:   9    -0.576069356162E+03   -0.89472E-07   -0.51652E-06 14475   0.174E-02
   1 F= -.57606936E+03 E0= -.57606936E+03  d E =0.000000E+00
  in kB      -0.83512    -0.64569    -0.83191    -0.15604    -0.03771    -0.01912
  largest force 8.5 meV/Å
point 12
DAV:   9    -0.576069413391E+03   -0.52863E-07   -0.34639E-06 12480   0.140E-02
   1 F= -.57606941E+03 E0= -.57606941E+03  d E =0.000000E+00
  in kB      -0.74492    -0.55870    -0.75838    -0.14539    -0.02945     0.00477
  largest force 5.6 meV/Å
point 13
DAV:  12    -0.576069440982E+03   -0.42424E-06   -0.30808E-06 11010   0.120E-02
   1 F= -.57606944E+03 E0= -.57606944E+03  d E =0.000000E+00
  in kB      -0.76741    -0.59540    -0.82917    -0.10532    -0.04144     0.02364
  largest force 6.0 meV/Å
point 14
DAV:   9    -0.576069472046E+03    0.10278E-06   -0.82358E-07  8580   0.100E-02
   1 F= -.57606947E+03 E0= -.57606947E+03  d E =0.000000E+00
  in kB      -0.79175    -0.61281    -0.84778    -0.12220    -0.03463     0.00174
  largest force 3.8 meV/Å
point 15
DAV:   5    -0.576069471909E+03   -0.27634E-07   -0.49944E-07  8580   0.588E-03
   1 F= -.57606947E+03 E0= -.57606947E+03  d E =0.000000E+00
  in kB      -0.80215    -0.62126    -0.85410    -0.12108    -0.03643     0.00124
  largest force 6.1 meV/Å
```

The last point's cell, and its atoms' positions in Å and forces in eV/Å, follow. The atoms are in the order 1 Cu, 1 Sr, 12 I, 2 Au and 3 Hg.

```
  volume of cell :      713.29
      direct lattice vectors                 reciprocal lattice vectors
     4.353598500  0.000000000 -0.000000000     0.229695044 -0.041156087  0.003077491
     1.452786500  8.108104700 -0.000000000    -0.000000000  0.123333385 -0.022443014
     0.388105400  3.677023000 20.206719500    -0.000000000  0.000000000  0.049488488

 POSITION                                       TOTAL-FORCE (eV/Angst)
 -----------------------------------------------------------------------------------
      2.89841      8.37896     17.12599        -0.000228      0.000849     -0.000739
      4.67563      4.31820      0.06290         0.000613      0.000054      0.002121
      5.72908      8.40874      9.09417         0.000640      0.000717     -0.000672
      1.74367      2.29027     11.98316        -0.001174     -0.000364     -0.000615
      2.92059     10.23576     18.90991         0.000217     -0.000125     -0.000527
      1.54013      2.67802      5.84730         0.000714     -0.001050     -0.000412
      0.29781      1.19133      1.78913         0.000233     -0.000102      0.000454
      2.86538      6.17514     18.52310         0.000155      0.000036     -0.000193
      4.70580      6.85195      5.23680        -0.000382      0.000050      0.000350
      0.70389      4.30203     15.51510         0.000327     -0.000518      0.000244
      3.92227      4.46128      8.73995         0.000883     -0.000537      0.001313
      2.99769      6.25734     12.46023        -0.000115     -0.001322      0.000693
      2.50239      4.94079      2.40619         0.000635      0.000386     -0.000881
      5.14185      8.11138     15.53430        -0.000873      0.000651      0.000220
      3.69081      3.27776     13.45864        -0.000320      0.002094     -0.000344
      3.76317     10.33739     15.61673        -0.002372     -0.001777      0.005305
      2.94754      7.71491      7.04128        -0.001020     -0.001317     -0.004624
      3.05079      2.15172      3.71334         0.001887      0.002701     -0.003289
      1.35717      5.44502     10.47789         0.000181     -0.000427      0.001597
 -----------------------------------------------------------------------------------
    total drift:                                0.008861      0.007891     -0.008915
```

This is the unstrained structure of polymorph S514. Reduced by its symmetry, with the conventional cell in Å and degrees and one atom of each site, it is:

```
P1; a 4.354, b 8.237, c 20.542, α 79.7, β 88.9, γ 79.8
Sr 0.896 0.531 0.003
Cu 0.374 0.649 0.848
Hg 0.381 0.793 0.348
Hg 0.624 0.182 0.184
Hg 0.120 0.436 0.519
Au 0.754 0.102 0.666
Au 0.487 0.924 0.773
I 0.998 0.833 0.450
I 0.343 0.014 0.593
I 0.308 0.838 0.936
I 0.262 0.199 0.289
I 0.025 0.107 0.089
I 0.461 0.346 0.917
I 0.815 0.728 0.259
I 0.032 0.182 0.768
I 0.744 0.354 0.433
I 0.469 0.492 0.617
I 0.379 0.555 0.119
I 0.895 0.652 0.769
Sr has 7 I at 3.26–3.57 Å; Cu has 4 I at 2.57–2.76 Å; Hg has 2 or 3 I at 2.66–3.13 Å; Au has 2 or 3 I at 2.62–2.99 Å.
```

Tensors and directions refer to the frame that has x along a and y in the plane of a and b. In it the conventional cell's vectors, in Å, are:

```
a = 4.3536 0.0000 0.0000
b = 1.4528 8.1081 0.0000
c = 0.3881 3.6770 20.2067
```

### The strained cells

Hooke's law in Voigt's notation is σ = C ε, where the indices 1 to 6 stand for xx, yy, zz, yz, xz and xy, and a shear is the engineering strain, twice the tensor's entry. The symmetry of this cell leaves 21 independent constants. Each strain gives six stresses, and 6 strains fix them all. Each is taken with both signs, and half the difference of the two stresses is used, which cancels the stress at rest and the term of second order. In each run the first point has the atoms carried along by the strain, and the later ones relax them at a fixed cell. The last geometry is calculated again, from its own orbitals, since the stress settles later than the energy. The forces' change between such repeats is their noise, and can take them a little over the limit.

Strain 1 is ε₁ = 2%.

```
point 1
DAV:  20    -0.576022549612E+03   -0.42782E-06   -0.41533E-06 13905   0.844E-03
   1 F= -.57602255E+03 E0= -.57602255E+03  d E =0.000000E+00
  in kB     -11.57016    -5.18111    -7.72481     0.36848    -1.54141     0.19614
  largest force 198.4 meV/Å
point 2
DAV:  13    -0.576038553822E+03    0.28084E-06   -0.43820E-06 12000   0.285E-02
   1 F= -.57603855E+03 E0= -.57603855E+03  d E =0.000000E+00
  in kB      -6.19919    -1.57989    -2.11334    -0.00953    -0.18009    -0.00825
  largest force 43.6 meV/Å
point 3
DAV:  13    -0.576041301138E+03    0.66514E-06   -0.22660E-06 11115   0.187E-02
   1 F= -.57604130E+03 E0= -.57604130E+03  d E =0.000000E+00
  in kB      -5.49937    -1.14478    -1.07388    -0.23050    -0.01817    -0.12747
  largest force 42.0 meV/Å
point 4
DAV:  12    -0.576042327409E+03   -0.42430E-06   -0.41772E-06 12615   0.116E-02
   1 F= -.57604233E+03 E0= -.57604233E+03  d E =0.000000E+00
  in kB      -6.32024    -1.63743    -1.94929    -0.09376    -0.30569    -0.08816
  largest force 8.1 meV/Å
point 5
DAV:  14    -0.576042433189E+03   -0.91604E-08   -0.29926E-07  8565   0.667E-03
   1 F= -.57604243E+03 E0= -.57604243E+03  d E =0.000000E+00
  in kB      -6.41216    -1.75526    -2.13773    -0.07313    -0.33467    -0.12410
  largest force 6.7 meV/Å
point 6
DAV:  14    -0.576042473173E+03   -0.21100E-07   -0.16060E-07  8580   0.485E-03
   1 F= -.57604247E+03 E0= -.57604247E+03  d E =0.000000E+00
  in kB      -6.32652    -1.68739    -2.00533    -0.09522    -0.29557    -0.12393
  largest force 6.5 meV/Å
point 7
DAV:  14    -0.576042490740E+03   -0.18736E-07   -0.19477E-07  8580   0.436E-03
   1 F= -.57604249E+03 E0= -.57604249E+03  d E =0.000000E+00
  in kB      -6.25973    -1.66951    -1.94431    -0.10579    -0.27148    -0.13822
  largest force 5.5 meV/Å
point 8
DAV:  14    -0.576042480311E+03   -0.51103E-07   -0.11896E-07  8520   0.346E-03
   1 F= -.57604248E+03 E0= -.57604248E+03  d E =0.000000E+00
  in kB      -6.32790    -1.69732    -2.01214    -0.09219    -0.29403    -0.12593
  largest force 5.4 meV/Å
point 9
DAV:  14    -0.576042488716E+03   -0.44125E-07   -0.19175E-07  8550   0.471E-03
   1 F= -.57604249E+03 E0= -.57604249E+03  d E =0.000000E+00
  in kB      -6.33105    -1.70219    -2.00392    -0.09409    -0.29702    -0.13079
  largest force 4.7 meV/Å
point 10
DAV:  14    -0.576042488811E+03   -0.14079E-08   -0.10351E-08  7665   0.972E-04
   1 F= -.57604249E+03 E0= -.57604249E+03  d E =0.000000E+00
  in kB      -6.33139    -1.70343    -2.00472    -0.09420    -0.29688    -0.13081
  largest force 2.6 meV/Å
```

The last point's cell, positions and forces are:

```
  volume of cell :      727.55
      direct lattice vectors                 reciprocal lattice vectors
     4.440670500  0.000000000  0.000000000     0.225191218 -0.041156086  0.003077491
     1.481842200  8.108104700  0.000000000     0.000000000  0.123333385 -0.022443014
     0.395867500  3.677023000 20.206719500     0.000000000  0.000000000  0.049488488

 POSITION                                       TOTAL-FORCE (eV/Angst)
 -----------------------------------------------------------------------------------
      2.89766      8.39031     17.12466        -0.001033      0.000399     -0.001252
      4.75323      4.33622      0.05683         0.000131     -0.000147     -0.000003
      1.47961      8.37512      9.06988         0.000373     -0.000424     -0.001120
      1.77378      2.28633     12.00001         0.000723      0.000464      0.000767
      2.97045     10.24549     18.90893         0.000264     -0.000142      0.000313
      1.61883      2.68566      5.84823         0.000236     -0.000492     -0.000061
      0.29954      1.23097      1.79639        -0.000484     -0.000124      0.000648
      2.89863      6.19696     18.53087         0.000408     -0.000107      0.000003
      4.81496      6.85393      5.22047        -0.000233      0.000033      0.000421
      0.67816      4.27647     15.52148         0.000144     -0.000297      0.000199
      4.05225      4.44791      8.75128         0.000442     -0.000212      0.000210
      3.06177      6.23103     12.45656        -0.000270     -0.000095     -0.000477
      2.53938      4.95250      2.38016        -0.000009     -0.000365     -0.000435
      5.21123      8.11970     15.55360         0.000003      0.000605      0.000268
      3.68781      3.31967     13.48713        -0.000968      0.001766      0.001632
      3.78594     10.31966     15.60603         0.000244     -0.000253     -0.000807
      3.06963      7.69793      7.03454         0.000408     -0.000132      0.001172
      3.13060      2.18070      3.71524         0.000068     -0.000289     -0.000794
      1.43902      5.38144     10.47382        -0.000447     -0.000189     -0.000684
 -----------------------------------------------------------------------------------
    total drift:                                0.000435     -0.004383     -0.006033
```

Strain 1 reversed is ε₁ = −2%.

```
point 1
DAV:  18    -0.576020155015E+03    0.32119E-06   -0.58456E-06 13965   0.159E-02
   1 F= -.57602016E+03 E0= -.57602016E+03  d E =0.000000E+00
  in kB      11.00695     3.87026     6.17987    -0.69268     1.71449    -0.14752
  largest force 219.3 meV/Å
point 2
DAV:  13    -0.576039341852E+03    0.83816E-06   -0.23095E-06 11040   0.193E-02
   1 F= -.57603934E+03 E0= -.57603934E+03  d E =0.000000E+00
  in kB       6.33030     0.47287     0.96871    -0.19005     0.42963    -0.03564
  largest force 16.3 meV/Å
point 3
DAV:  13    -0.576039811350E+03   -0.26851E-06   -0.10817E-06  8565   0.155E-02
   1 F= -.57603981E+03 E0= -.57603981E+03  d E =0.000000E+00
  in kB       6.24974     0.53117     0.89061    -0.11438     0.39610    -0.08181
  largest force 8.7 meV/Å
point 4
DAV:   9    -0.576039946752E+03   -0.33604E-06   -0.89142E-06 17595   0.242E-02
   1 F= -.57603995E+03 E0= -.57603995E+03  d E =0.000000E+00
  in kB       6.34179     0.65072     0.95094    -0.12591     0.36739    -0.09360
  largest force 16.7 meV/Å
point 5
DAV:  18    -0.576021525353E+03    0.24829E-07   -0.41645E-07  8580   0.652E-03
   1 F= -.57602153E+03 E0= -.57602153E+03  d E =0.000000E+00
  in kB       6.38032     0.92364     0.89694    -0.33564     0.32092    -0.35089
  largest force 87.2 meV/Å
point 6
DAV:  15    -0.576039756538E+03   -0.77869E-06   -0.78375E-06 16695   0.344E-02
   1 F= -.57603976E+03 E0= -.57603976E+03  d E =0.000000E+00
  in kB       6.36457     0.69878     1.01657    -0.15800     0.39212    -0.10952
  largest force 24.4 meV/Å
point 7
DAV:  10    -0.576039949818E+03    0.10220E-06   -0.37872E-06 15420   0.148E-02
   1 F= -.57603995E+03 E0= -.57603995E+03  d E =0.000000E+00
  in kB       6.22223     0.56769     0.88192    -0.15410     0.39075    -0.09944
  largest force 14.4 meV/Å
point 8
DAV:  12    -0.576038547448E+03    0.80232E-06   -0.86525E-06 15090   0.299E-02
   1 F= -.57603855E+03 E0= -.57603855E+03  d E =0.000000E+00
  in kB       6.34823     0.72098     1.09742    -0.18487     0.47287    -0.12311
  largest force 33.6 meV/Å
point 9
DAV:  12    -0.576039909691E+03    0.86333E-07   -0.50474E-06 14085   0.176E-02
   1 F= -.57603991E+03 E0= -.57603991E+03  d E =0.000000E+00
  in kB       6.26088     0.58422     0.91401    -0.15137     0.42418    -0.11695
  largest force 5.5 meV/Å
point 10
DAV:   9    -0.576039928976E+03    0.23732E-06   -0.32104E-06 12525   0.174E-02
   1 F= -.57603993E+03 E0= -.57603993E+03  d E =0.000000E+00
  in kB       6.22384     0.52330     0.87656    -0.13178     0.42279    -0.12081
  largest force 5.2 meV/Å
point 11
DAV:   9    -0.576039975968E+03   -0.40822E-07   -0.17002E-06 12540   0.963E-03
   1 F= -.57603998E+03 E0= -.57603998E+03  d E =0.000000E+00
  in kB       6.24800     0.54058     0.89033    -0.13282     0.41176    -0.10905
  largest force 8.6 meV/Å
point 12
DAV:  16    -0.576033503879E+03   -0.43995E-06   -0.26490E-06 13920   0.101E-02
   1 F= -.57603350E+03 E0= -.57603350E+03  d E =0.000000E+00
  in kB       6.23868     0.53748     0.76478    -0.15518     0.23540     0.08167
  largest force 56.0 meV/Å
point 13
DAV:  16    -0.576039967174E+03   -0.45842E-07   -0.40743E-06 16950   0.158E-02
   1 F= -.57603997E+03 E0= -.57603997E+03  d E =0.000000E+00
  in kB       6.26380     0.56710     0.88729    -0.15823     0.36625    -0.07780
  largest force 8.6 meV/Å
point 14
DAV:  10    -0.576039860541E+03    0.21419E-06   -0.26818E-06 13110   0.138E-02
   1 F= -.57603986E+03 E0= -.57603986E+03  d E =0.000000E+00
  in kB       6.26491     0.56838     0.87009    -0.17450     0.34693    -0.04591
  largest force 4.8 meV/Å
point 15
DAV:   9    -0.576039880496E+03   -0.14705E-06   -0.33862E-06 14130   0.129E-02
   1 F= -.57603988E+03 E0= -.57603988E+03  d E =0.000000E+00
  in kB       6.27507     0.57949     0.87965    -0.18140     0.36083    -0.03792
  largest force 11.8 meV/Å
point 16
DAV:  10    -0.576039989649E+03    0.18540E-06   -0.36692E-06 14100   0.194E-02
   1 F= -.57603999E+03 E0= -.57603999E+03  d E =0.000000E+00
  in kB       6.31418     0.62802     0.93496    -0.16308     0.39485    -0.06132
  largest force 12.8 meV/Å
point 17
DAV:  17    -0.576021630579E+03   -0.26455E-06   -0.39763E-06 12555   0.205E-02
   1 F= -.57602163E+03 E0= -.57602163E+03  d E =0.000000E+00
  in kB       5.96424     0.37009     0.66645    -0.10074     0.87415    -0.23761
  largest force 97.8 meV/Å
point 18
DAV:  17    -0.576039839709E+03   -0.42753E-06   -0.10854E-06 10230   0.897E-03
   1 F= -.57603984E+03 E0= -.57603984E+03  d E =0.000000E+00
  in kB       6.34919     0.65162     0.98968    -0.15148     0.44236    -0.09959
  largest force 18.1 meV/Å
point 19
DAV:   5    -0.576039840282E+03   -0.81458E-07   -0.78758E-07  8580   0.860E-03
   1 F= -.57603984E+03 E0= -.57603984E+03  d E =0.000000E+00
  in kB       6.22954     0.54112     0.87049    -0.14779     0.43565    -0.09608
  largest force 11.1 meV/Å
point 20
DAV:   5    -0.576039840296E+03   -0.50350E-08   -0.40463E-07  8580   0.495E-03
   1 F= -.57603984E+03 E0= -.57603984E+03  d E =0.000000E+00
  in kB       6.23188     0.54280     0.87297    -0.14749     0.43587    -0.09588
  largest force 8.4 meV/Å
```

The last point's cell, positions and forces are:

```
  volume of cell :      699.02
      direct lattice vectors                 reciprocal lattice vectors
     4.266526500  0.000000000 -0.000000000     0.234382700 -0.041156088  0.003077491
     1.423730800  8.108104700 -0.000000000    -0.000000000  0.123333385 -0.022443014
     0.380343300  3.677023000 20.206719500     0.000000000  0.000000000  0.049488488

 POSITION                                       TOTAL-FORCE (eV/Angst)
 -----------------------------------------------------------------------------------
      2.86320      8.36576     17.13520        -0.001578      0.000909     -0.004192
      4.60008      4.29884      0.07016        -0.000283      0.000385      0.000956
      5.56548      8.42763      9.11905        -0.001758      0.003041     -0.000661
      1.71239      2.29799     11.96397        -0.001384      0.001469      0.002051
      2.87254     10.22493     18.91336        -0.000392      0.002027      0.000756
      1.48583      2.66927      5.84911         0.000540     -0.000691      0.000886
      0.31563      1.15915      1.78207         0.001238      0.000188     -0.002033
      2.82808      6.15253     18.51837        -0.000722      0.000085      0.001462
      4.60779      6.84502      5.24118         0.000652      0.002142      0.000721
      0.70928      4.33014     15.53035        -0.001668      0.002680      0.001054
      3.80033      4.46819      8.71375         0.001411     -0.003191      0.000915
      2.94544      6.27071     12.45849         0.000492     -0.000339      0.002265
      2.47087      4.93372      2.43228        -0.000099      0.000729      0.001092
      5.05619      8.10235     15.50790         0.000960     -0.004096      0.001149
      3.62743      3.30993     13.46044         0.000381     -0.006282      0.003569
      3.69815     10.33688     15.61878        -0.000272      0.003248      0.003881
      2.83638      7.71782      7.03952         0.006610     -0.000837     -0.004649
      3.00721      2.14323      3.71677        -0.004547     -0.001482     -0.000825
      1.30269      5.47390     10.46533         0.000418      0.000014     -0.008396
 -----------------------------------------------------------------------------------
    total drift:                               -0.000195      0.006927     -0.011568
```

Strain 2 is ε₂ = 2%.

```
point 1
DAV:  31    -0.576031011960E+03    0.21944E-07   -0.26637E-06 11055   0.799E-03
   1 F= -.57603101E+03 E0= -.57603101E+03  d E =0.000000E+00
  in kB      -4.65073    -8.98602    -5.42474     0.95081    -0.34798     0.14092
  largest force 249.2 meV/Å
point 2
DAV:  14    -0.576054008418E+03    0.49669E-07   -0.11512E-06  9735   0.929E-03
   1 F= -.57605401E+03 E0= -.57605401E+03  d E =0.000000E+00
  in kB      -1.52804    -3.12646    -2.02930    -0.11940     0.09264    -0.13492
  largest force 35.0 meV/Å
point 3
DAV:  13    -0.576054487495E+03   -0.53052E-06   -0.14272E-06 10140   0.116E-02
   1 F= -.57605449E+03 E0= -.57605449E+03  d E =0.000000E+00
  in kB      -1.60975    -3.70593    -2.20760     0.06621     0.12759    -0.02336
  largest force 11.8 meV/Å
point 4
DAV:  14    -0.576053983916E+03   -0.27269E-06   -0.77299E-07  9195   0.879E-03
   1 F= -.57605398E+03 E0= -.57605398E+03  d E =0.000000E+00
  in kB      -1.67815    -3.94061    -2.33174     0.12286     0.14126    -0.00274
  largest force 18.2 meV/Å
point 5
DAV:  12    -0.576054535551E+03   -0.58840E-06   -0.41788E-06 13260   0.113E-02
   1 F= -.57605454E+03 E0= -.57605454E+03  d E =0.000000E+00
  in kB      -1.67320    -3.85114    -2.23720     0.08608     0.16242    -0.04854
  largest force 16.0 meV/Å
point 6
DAV:   9    -0.576054676324E+03   -0.96363E-07   -0.44769E-06 13965   0.167E-02
   1 F= -.57605468E+03 E0= -.57605468E+03  d E =0.000000E+00
  in kB      -1.71204    -3.82668    -2.26926     0.06907     0.15202    -0.06484
  largest force 8.8 meV/Å
point 7
DAV:  12    -0.576053265151E+03    0.56914E-06   -0.21749E-06 12690   0.159E-02
   1 F= -.57605327E+03 E0= -.57605327E+03  d E =0.000000E+00
  in kB      -1.52989    -3.36534    -2.11843    -0.02881     0.07962    -0.12660
  largest force 34.1 meV/Å
point 8
DAV:  13    -0.576054715423E+03   -0.26718E-06   -0.19790E-06 13185   0.129E-02
   1 F= -.57605472E+03 E0= -.57605472E+03  d E =0.000000E+00
  in kB      -1.65584    -3.72908    -2.18311     0.04751     0.14149    -0.05409
  largest force 5.6 meV/Å
point 9
DAV:   9    -0.576054752949E+03    0.53614E-06   -0.18403E-06 10785   0.180E-02
   1 F= -.57605475E+03 E0= -.57605475E+03  d E =0.000000E+00
  in kB      -1.69372    -3.73981    -2.23616     0.03725     0.12768    -0.03638
  largest force 5.7 meV/Å
point 10
DAV:   5    -0.576054752754E+03    0.52882E-07   -0.44762E-07  8580   0.796E-03
   1 F= -.57605475E+03 E0= -.57605475E+03  d E =0.000000E+00
  in kB      -1.65286    -3.70310    -2.19779     0.03687     0.12774    -0.03627
  largest force 9.8 meV/Å
```

The last point's cell, positions and forces are:

```
  volume of cell :      727.55
      direct lattice vectors                 reciprocal lattice vectors
     4.353598500  0.000000000 -0.000000000     0.229695044 -0.040349105  0.003077491
     1.452786500  8.270266800  0.000000000    -0.000000000  0.120915083 -0.022443014
     0.388105400  3.750563500 20.206719500     0.000000000 -0.000000000  0.049488488

 POSITION                                       TOTAL-FORCE (eV/Angst)
 -----------------------------------------------------------------------------------
      2.85621      8.55612     17.11957         0.000067      0.000680      0.001811
      4.66698      4.39741      0.06247        -0.000182      0.000163      0.001489
      1.40066      8.56528      9.08858        -0.000065      0.000138      0.000398
      1.73994      2.36293     11.98490        -0.000054     -0.000741      0.000955
      2.91589     10.40223     18.91247        -0.000286      0.000444      0.000414
      1.55864      2.71071      5.85078        -0.000078     -0.000111     -0.000071
      0.29703      1.25604      1.77543         0.000018     -0.000407      0.000217
      2.84936      6.33898     18.50444        -0.000326     -0.000654      0.000508
      4.70907      7.01311      5.22208        -0.000692      0.000236      0.000719
      0.70368      4.34982     15.52296         0.000024     -0.000049      0.001420
      3.96429      4.57163      8.74859        -0.000083     -0.000042      0.000349
      3.00019      6.37859     12.47372         0.000101     -0.000003      0.000880
      2.49661      5.01165      2.40922        -0.000368      0.000871     -0.000009
      5.11022      8.28684     15.52557         0.000676     -0.000516     -0.000271
      3.69392      3.29885     13.47950        -0.002653     -0.003184     -0.008899
      3.73791     10.52290     15.61979         0.003659      0.003981      0.005414
      2.96633      7.87819      7.03453        -0.000852     -0.001065     -0.003388
      3.05873      2.21092      3.70732        -0.000262     -0.003256      0.003593
      1.37483      5.56636     10.49416         0.001356      0.003515     -0.005530
 -----------------------------------------------------------------------------------
    total drift:                               -0.007415     -0.005182     -0.008743
```

Strain 2 reversed is ε₂ = −2%.

```
point 1
DAV:  28    -0.576026349578E+03   -0.61919E-06   -0.16738E-06  9390   0.150E-02
   1 F= -.57602635E+03 E0= -.57602635E+03  d E =0.000000E+00
  in kB       3.47263     9.11379     4.07135    -1.48242     0.08390    -0.15805
  largest force 290.0 meV/Å
point 2
DAV:  13    -0.576050196162E+03    0.91373E-06   -0.20573E-06 10380   0.239E-02
   1 F= -.57605020E+03 E0= -.57605020E+03  d E =0.000000E+00
  in kB       0.49054     3.68786     0.95265    -0.34572    -0.21234     0.05501
  largest force 18.3 meV/Å
point 3
DAV:  12    -0.576050077095E+03   -0.12055E-06   -0.61967E-06 16155   0.168E-02
   1 F= -.57605008E+03 E0= -.57605008E+03  d E =0.000000E+00
  in kB       0.44069     3.77750     0.91582    -0.35251    -0.23553     0.05835
  largest force 19.2 meV/Å
point 4
DAV:  10    -0.576050594647E+03   -0.90647E-06   -0.76741E-06 17895   0.230E-02
   1 F= -.57605059E+03 E0= -.57605059E+03  d E =0.000000E+00
  in kB       0.49476     3.77273     0.97409    -0.33882    -0.21939     0.04220
  largest force 13.6 meV/Å
point 5
DAV:  14    -0.576050537238E+03    0.74509E-07   -0.47016E-07  8580   0.694E-03
   1 F= -.57605054E+03 E0= -.57605054E+03  d E =0.000000E+00
  in kB       0.57648     3.83819     1.03844    -0.38775    -0.17441     0.00212
  largest force 13.1 meV/Å
point 6
DAV:  14    -0.576050663848E+03   -0.33986E-07   -0.18864E-07  8580   0.395E-03
   1 F= -.57605066E+03 E0= -.57605066E+03  d E =0.000000E+00
  in kB       0.54569     3.79436     1.00655    -0.35569    -0.20105     0.04108
  largest force 5.6 meV/Å
point 7
DAV:  14    -0.576050737525E+03   -0.22694E-07   -0.92247E-08  8580   0.399E-03
   1 F= -.57605074E+03 E0= -.57605074E+03  d E =0.000000E+00
  in kB       0.55470     3.79072     0.99978    -0.36976    -0.19477     0.02970
  largest force 2.9 meV/Å
point 8
DAV:  14    -0.576050748164E+03   -0.14512E-07   -0.54156E-08  8520   0.295E-03
   1 F= -.57605075E+03 E0= -.57605075E+03  d E =0.000000E+00
  in kB       0.55385     3.79209     1.01142    -0.36080    -0.19692     0.01804
  largest force 2.4 meV/Å
point 9
DAV:  14    -0.576050748199E+03    0.26921E-09   -0.41733E-09  7860   0.545E-04
   1 F= -.57605075E+03 E0= -.57605075E+03  d E =0.000000E+00
  in kB       0.55740     3.79552     1.01500    -0.36070    -0.19695     0.01805
  largest force 1.9 meV/Å
```

The last point's cell, positions and forces are:

```
  volume of cell :      699.02
      direct lattice vectors                 reciprocal lattice vectors
     4.353598500  0.000000000 -0.000000000     0.229695044 -0.041996007  0.003077491
     1.452786500  7.945942600 -0.000000000    -0.000000000  0.125850393 -0.022443014
     0.388105400  3.603482500 20.206719500    -0.000000000  0.000000000  0.049488488

 POSITION                                       TOTAL-FORCE (eV/Angst)
 -----------------------------------------------------------------------------------
      2.90881      8.19711     17.13822        -0.000581     -0.000027      0.000896
      4.68949      4.23692      0.06511         0.000303      0.000070      0.000060
      5.71643      8.24456      9.09273         0.000097      0.000236     -0.000194
      1.72950      2.22291     11.97768        -0.000075     -0.000212     -0.000342
      2.92525     10.06385     18.91069         0.000257     -0.000012     -0.000309
      1.53773      2.64692      5.84618         0.000588     -0.000136      0.000044
      0.31786      1.14322      1.80405         0.000153      0.000049      0.000113
      2.88321      6.00989     18.54451         0.000177      0.000466     -0.000060
      4.71479      6.69832      5.23973         0.000193     -0.000109      0.000059
      0.68271      4.24050     15.51705         0.000359      0.000703     -0.000206
      3.88541      4.35445      8.72598        -0.000067     -0.000399     -0.000054
      3.00036      6.13646     12.44848        -0.000125     -0.000391     -0.000024
      2.51718      4.87772      2.40386         0.000179     -0.000012     -0.000345
      5.16223      7.93402     15.54003        -0.000277     -0.000510     -0.000277
      3.65772      3.26205     13.44670        -0.001278      0.001261      0.000550
      3.76465     10.13863     15.61558        -0.000992     -0.000400      0.001123
      2.93463      7.54423      7.03705         0.000739      0.000315     -0.000682
      3.07088      2.11662      3.72436         0.000168     -0.000829     -0.000762
      1.35522      5.30904     10.45810         0.000180     -0.000060      0.000409
 -----------------------------------------------------------------------------------
    total drift:                               -0.002601     -0.000416     -0.002462
```

Strain 3 is ε₃ = 2%.

```
point 1
DAV:  24    -0.576020267407E+03   -0.77132E-06   -0.49117E-07  8580   0.544E-03
   1 F= -.57602027E+03 E0= -.57602027E+03  d E =0.000000E+00
  in kB      -7.71338    -6.08030   -12.81239    -0.03596    -1.53609     0.73548
  largest force 234.7 meV/Å
point 2
DAV:  14    -0.576050163633E+03    0.71040E-06   -0.58728E-06 14520   0.241E-02
   1 F= -.57605016E+03 E0= -.57605016E+03  d E =0.000000E+00
  in kB      -1.87106    -1.79398    -3.65057    -0.23059     0.42919    -0.20933
  largest force 53.1 meV/Å
point 3
DAV:  13    -0.576052423350E+03    0.53239E-06   -0.75694E-06 16395   0.208E-02
   1 F= -.57605242E+03 E0= -.57605242E+03  d E =0.000000E+00
  in kB      -1.74588    -1.86180    -3.70318    -0.23883     0.42953    -0.21567
  largest force 25.9 meV/Å
point 4
DAV:  13    -0.576053264816E+03   -0.45532E-06   -0.23619E-06 10920   0.114E-02
   1 F= -.57605326E+03 E0= -.57605326E+03  d E =0.000000E+00
  in kB      -2.06848    -2.06547    -4.19819    -0.26582     0.25521    -0.14415
  largest force 12.6 meV/Å
point 5
DAV:  13    -0.576053489414E+03   -0.40192E-06   -0.15388E-06 10605   0.823E-03
   1 F= -.57605349E+03 E0= -.57605349E+03  d E =0.000000E+00
  in kB      -2.05747    -2.11768    -4.17572    -0.31065     0.20838    -0.17395
  largest force 8.5 meV/Å
point 6
DAV:  15    -0.576051016825E+03   -0.60509E-06   -0.65519E-06 13785   0.186E-02
   1 F= -.57605102E+03 E0= -.57605102E+03  d E =0.000000E+00
  in kB      -1.73408    -2.01641    -3.60850    -0.53272     0.22483    -0.36294
  largest force 20.2 meV/Å
point 7
DAV:  14    -0.576053175929E+03   -0.28605E-06   -0.98329E-07  9375   0.971E-03
   1 F= -.57605318E+03 E0= -.57605318E+03  d E =0.000000E+00
  in kB      -1.79894    -2.04786    -3.74074    -0.41975     0.26609    -0.33836
  largest force 13.5 meV/Å
point 8
DAV:  13    -0.576053652223E+03    0.80653E-06   -0.38005E-06 15465   0.169E-02
   1 F= -.57605365E+03 E0= -.57605365E+03  d E =0.000000E+00
  in kB      -1.86881    -2.02077    -3.84542    -0.36059     0.28026    -0.26664
  largest force 10.3 meV/Å
point 9
DAV:  12    -0.576053491008E+03   -0.86648E-06   -0.68334E-06 13770   0.158E-02
   1 F= -.57605349E+03 E0= -.57605349E+03  d E =0.000000E+00
  in kB      -1.83843    -1.99459    -3.72652    -0.38878     0.34886    -0.33134
  largest force 13.9 meV/Å
point 10
DAV:  11    -0.576053685028E+03    0.55475E-06   -0.12056E-06  9630   0.145E-02
   1 F= -.57605369E+03 E0= -.57605369E+03  d E =0.000000E+00
  in kB      -1.93149    -2.02850    -3.89077    -0.35848     0.31275    -0.25645
  largest force 4.9 meV/Å
point 11
DAV:  11    -0.576053706879E+03    0.83644E-06   -0.63013E-06 16860   0.231E-02
   1 F= -.57605371E+03 E0= -.57605371E+03  d E =0.000000E+00
  in kB      -1.95142    -2.05372    -3.96718    -0.34278     0.29381    -0.25946
  largest force 8.9 meV/Å
point 12
DAV:   9    -0.576053729614E+03    0.15140E-06   -0.25059E-06 12570   0.155E-02
   1 F= -.57605373E+03 E0= -.57605373E+03  d E =0.000000E+00
  in kB      -1.95887    -2.05732    -3.97624    -0.34638     0.28460    -0.24332
  largest force 3.8 meV/Å
point 13
DAV:   5    -0.576053729421E+03   -0.59576E-07   -0.73011E-07  8535   0.895E-03
   1 F= -.57605373E+03 E0= -.57605373E+03  d E =0.000000E+00
  in kB      -1.95529    -2.05281    -3.97117    -0.34614     0.28447    -0.24400
  largest force 9.7 meV/Å
```

The last point's cell, positions and forces are:

```
  volume of cell :      727.55
      direct lattice vectors                 reciprocal lattice vectors
     4.353598500  0.000000000 -0.000000000     0.229695044 -0.041156087  0.003017148
     1.452786500  8.108104700  0.000000000    -0.000000000  0.123333385 -0.022002955
     0.388105400  3.677023000 20.610853900     0.000000000 -0.000000000  0.048518126

 POSITION                                       TOTAL-FORCE (eV/Angst)
 -----------------------------------------------------------------------------------
      2.84548      8.39609     17.49770         0.000894      0.000633      0.001769
      4.65587      4.34318      0.06397         0.000476      0.000469      0.000540
      1.50248      8.37302      9.22954        -0.000033     -0.000577     -0.000706
      1.69077      2.29132     12.29019         0.000088     -0.000406     -0.000698
      2.89428     10.24727     19.28466         0.000232     -0.001070     -0.001254
      1.57168      2.66762      5.91665         0.000319     -0.000409     -0.001006
      0.28030      1.22734      1.82013         0.000074     -0.000487     -0.000987
      2.83944      6.20070     18.91203         0.000330     -0.000691     -0.000906
      4.76330      6.83226      5.33185        -0.000145     -0.000456     -0.000897
      0.65113      4.28877     15.84105        -0.000415     -0.000645     -0.000322
      3.98617      4.43979      8.93610        -0.000187      0.000007     -0.001001
      3.01183      6.22959     12.69424        -0.000307      0.000274     -0.001083
      2.48954      4.97027      2.41851         0.000151     -0.000642     -0.001328
      5.10168      8.10315     15.89255         0.000044     -0.000448     -0.000616
      3.60843      3.30849     13.78513        -0.004713      0.005145      0.006792
      3.70097     10.31510     15.93165         0.000219     -0.002684      0.002206
      3.02488      7.69175      7.14603         0.000466     -0.001227     -0.000110
      3.04442      2.19711      3.74818         0.001175      0.000591     -0.000683
      1.43783      5.40518     10.66667         0.001332      0.002622      0.000290
 -----------------------------------------------------------------------------------
    total drift:                               -0.009203      0.007819      0.019633
```

Strain 3 reversed is ε₃ = −2%.

```
point 1
DAV:  15    -0.576019342392E+03   -0.21003E-06   -0.41172E-06 11715   0.330E-02
   1 F= -.57601934E+03 E0= -.57601934E+03  d E =0.000000E+00
  in kB       6.16324     4.54292    10.99342    -0.28765     1.61026    -0.90662
  largest force 270.8 meV/Å
point 2
DAV:  15    -0.576051256841E+03    0.38464E-06   -0.23624E-06 11235   0.180E-02
   1 F= -.57605126E+03 E0= -.57605126E+03  d E =0.000000E+00
  in kB       1.15037     1.22035     3.15581    -0.03642    -0.21087     0.07472
  largest force 26.8 meV/Å
point 3
DAV:  16    -0.576051357243E+03    0.50374E-06   -0.70800E-07  8580   0.121E-02
   1 F= -.57605136E+03 E0= -.57605136E+03  d E =0.000000E+00
  in kB       0.64013     0.90867     2.79303     0.11154    -0.23898     0.01262
  largest force 40.2 meV/Å
point 4
DAV:  20    -0.576053694716E+03    0.59329E-06   -0.82226E-06 19590   0.223E-02
   1 F= -.57605369E+03 E0= -.57605369E+03  d E =0.000000E+00
  in kB       1.07292     1.28920     3.21193     0.00199    -0.16536    -0.02072
  largest force 8.7 meV/Å
point 5
DAV:  12    -0.576053603347E+03   -0.23480E-07   -0.41809E-06 14805   0.144E-02
   1 F= -.57605360E+03 E0= -.57605360E+03  d E =0.000000E+00
  in kB       1.05456     1.26149     3.11709     0.01641    -0.19826     0.01798
  largest force 7.5 meV/Å
point 6
DAV:   9    -0.576053679571E+03    0.29957E-06   -0.36604E-06 13470   0.185E-02
   1 F= -.57605368E+03 E0= -.57605368E+03  d E =0.000000E+00
  in kB       0.94195     1.19430     3.03674     0.01038    -0.19377     0.01666
  largest force 6.4 meV/Å
point 7
DAV:  13    -0.576053412411E+03   -0.47686E-06   -0.30563E-06 13710   0.225E-02
   1 F= -.57605341E+03 E0= -.57605341E+03  d E =0.000000E+00
  in kB       0.96568     1.33441     3.13983     0.04992    -0.22369     0.01296
  largest force 14.3 meV/Å
point 8
DAV:  11    -0.576053682612E+03   -0.44421E-06   -0.43497E-06 15645   0.101E-02
   1 F= -.57605368E+03 E0= -.57605368E+03  d E =0.000000E+00
  in kB       1.00873     1.31283     3.17282     0.03820    -0.21045    -0.00336
  largest force 5.5 meV/Å
point 9
DAV:  10    -0.576053718063E+03    0.18677E-06   -0.18237E-06 11190   0.128E-02
   1 F= -.57605372E+03 E0= -.57605372E+03  d E =0.000000E+00
  in kB       0.92317     1.20373     3.04484     0.03662    -0.20504     0.01330
  largest force 14.7 meV/Å
point 10
DAV:  14    -0.576039596741E+03    0.79557E-06   -0.80825E-06 17625   0.191E-02
   1 F= -.57603960E+03 E0= -.57603960E+03  d E =0.000000E+00
  in kB       1.13205     1.07814     2.64596     0.00447    -0.13831     0.25373
  largest force 81.3 meV/Å
point 11
DAV:  15    -0.576053446758E+03    0.45670E-06   -0.26071E-06 12360   0.137E-02
   1 F= -.57605345E+03 E0= -.57605345E+03  d E =0.000000E+00
  in kB       1.02899     1.23066     3.05805     0.01630    -0.18146     0.05749
  largest force 12.1 meV/Å
point 12
DAV:  12    -0.576053675425E+03   -0.15375E-06   -0.24216E-06 13185   0.105E-02
   1 F= -.57605368E+03 E0= -.57605368E+03  d E =0.000000E+00
  in kB       1.01657     1.25979     3.09511     0.02066    -0.18760     0.02951
  largest force 5.0 meV/Å
point 13
DAV:   5    -0.576053675723E+03   -0.77125E-08   -0.26036E-07  8580   0.417E-03
   1 F= -.57605368E+03 E0= -.57605368E+03  d E =0.000000E+00
  in kB       1.01275     1.25349     3.08927     0.02011    -0.18703     0.02986
  largest force 4.5 meV/Å
```

The last point's cell, positions and forces are:

```
  volume of cell :      699.02
      direct lattice vectors                 reciprocal lattice vectors
     4.353598500  0.000000000  0.000000000     0.229695044 -0.041156087  0.003140297
     1.452786500  8.108104700  0.000000000    -0.000000000  0.123333385 -0.022901035
     0.388105400  3.677023000 19.802585100     0.000000000  0.000000000  0.050498457

 POSITION                                       TOTAL-FORCE (eV/Angst)
 -----------------------------------------------------------------------------------
      2.90628      8.37413     16.77066         0.000384      0.000402      0.000551
      4.69461      4.30184      0.05837         0.000345     -0.000041      0.000269
      5.64575      8.42552      8.94158         0.000580     -0.000363      0.001317
      1.75673      2.29114     11.69327         0.002310     -0.001095     -0.000869
      2.94621     10.24189     18.54119         0.000382     -0.000161      0.000056
      1.53033      2.67108      5.76728         0.000006     -0.000807     -0.000745
      0.33399      1.16353      1.74302         0.000342     -0.000370     -0.000274
      2.88275      6.15813     18.13757         0.000096      0.000025     -0.000191
      4.68965      6.85630      5.12366         0.000046     -0.000964      0.000452
      0.72133      4.32997     15.19830         0.001128     -0.001509      0.001633
      3.87328      4.46912      8.53962         0.000300     -0.000352      0.000103
      2.98708      6.27807     12.22554         0.001093      0.000661     -0.001050
      2.51927      4.91385      2.38897         0.000599     -0.000066      0.000412
      5.15682      8.13922     15.18465        -0.000634      0.000298     -0.000327
      3.72562      3.26280     13.14997        -0.003450      0.001762      0.001399
      3.78978     10.37356     15.32308         0.001000     -0.001999     -0.003301
      2.90992      7.70710      6.92310        -0.002460     -0.000949     -0.002024
      3.08632      2.10882      3.67221        -0.000363      0.001533      0.001471
      1.29834      5.46194     10.28334        -0.001705      0.003995      0.001117
 -----------------------------------------------------------------------------------
    total drift:                               -0.002101      0.006684      0.005470
```

Strain 4 is ε₄ = 3%.

```
point 1
DAV:  27    -0.576038469067E+03    0.34485E-06   -0.18126E-06  9855   0.117E-02
   1 F= -.57603847E+03 E0= -.57603847E+03  d E =0.000000E+00
  in kB      -2.96978    -0.83480    -2.72117     0.04662    -4.64232    -0.34375
  largest force 138.3 meV/Å
point 2
DAV:  13    -0.576056134716E+03    0.41275E-06   -0.37059E-06 11880   0.253E-02
   1 F= -.57605613E+03 E0= -.57605613E+03  d E =0.000000E+00
  in kB      -1.09503    -0.18508     0.06501     0.07983    -1.69470    -0.27342
  largest force 19.2 meV/Å
point 3
DAV:  13    -0.576056419675E+03   -0.49594E-06   -0.20090E-06 11715   0.159E-02
   1 F= -.57605642E+03 E0= -.57605642E+03  d E =0.000000E+00
  in kB      -0.97350    -0.23968    -0.03995     0.22863    -1.72286    -0.28331
  largest force 19.9 meV/Å
point 4
DAV:  15    -0.576049840676E+03   -0.29002E-06   -0.30576E-06 13800   0.138E-02
   1 F= -.57604984E+03 E0= -.57604984E+03  d E =0.000000E+00
  in kB      -1.21897    -0.55629    -0.65680     0.37990    -1.76867    -0.33389
  largest force 48.6 meV/Å
point 5
DAV:  15    -0.576056144695E+03    0.83895E-07   -0.35516E-06 12915   0.144E-02
   1 F= -.57605614E+03 E0= -.57605614E+03  d E =0.000000E+00
  in kB      -1.23930    -0.46024    -0.41219     0.23010    -1.80819    -0.31805
  largest force 19.3 meV/Å
point 6
DAV:  14    -0.576056625275E+03   -0.47810E-07   -0.33999E-07  8580   0.733E-03
   1 F= -.57605663E+03 E0= -.57605663E+03  d E =0.000000E+00
  in kB      -1.14734    -0.33849    -0.23815     0.20330    -1.81280    -0.29955
  largest force 13.7 meV/Å
point 7
DAV:  14    -0.576056690575E+03   -0.43448E-07   -0.27240E-07  8580   0.582E-03
   1 F= -.57605669E+03 E0= -.57605669E+03  d E =0.000000E+00
  in kB      -1.26518    -0.41029    -0.38356     0.18234    -1.89320    -0.28750
  largest force 11.9 meV/Å
point 8
DAV:  14    -0.576056846576E+03   -0.53136E-07   -0.13631E-07  8580   0.358E-03
   1 F= -.57605685E+03 E0= -.57605685E+03  d E =0.000000E+00
  in kB      -1.17833    -0.35875    -0.25020     0.19486    -1.80527    -0.30895
  largest force 6.4 meV/Å
point 9
DAV:  14    -0.576056897925E+03   -0.31629E-07   -0.93832E-08  8535   0.325E-03
   1 F= -.57605690E+03 E0= -.57605690E+03  d E =0.000000E+00
  in kB      -1.16694    -0.34693    -0.21820     0.18838    -1.78241    -0.31410
  largest force 7.7 meV/Å
point 10
DAV:  14    -0.576056890599E+03    0.34261E-06   -0.22440E-06 12765   0.113E-02
   1 F= -.57605689E+03 E0= -.57605689E+03  d E =0.000000E+00
  in kB      -1.11728    -0.28178    -0.10892     0.15956    -1.75886    -0.32590
  largest force 8.9 meV/Å
point 11
DAV:  14    -0.576056984058E+03   -0.22184E-07   -0.15487E-07  8580   0.379E-03
   1 F= -.57605698E+03 E0= -.57605698E+03  d E =0.000000E+00
  in kB      -1.14318    -0.30818    -0.15665     0.17017    -1.78344    -0.30028
  largest force 3.0 meV/Å
point 12
DAV:  14    -0.576056984144E+03   -0.94224E-09   -0.80978E-09  8025   0.889E-04
   1 F= -.57605698E+03 E0= -.57605698E+03  d E =0.000000E+00
  in kB      -1.15182    -0.31555    -0.16528     0.16978    -1.78413    -0.30075
  largest force 2.6 meV/Å
```

The last point's cell, positions and forces are:

```
  volume of cell :      713.13
      direct lattice vectors                 reciprocal lattice vectors
     4.353598500  0.000000000 -0.000000000     0.229695044 -0.041211522  0.003695663
     1.452786500  8.108104700  0.121621600    -0.000000000  0.123697862 -0.024298482
     0.388105400  3.980123800 20.261874800     0.000000000 -0.000742495  0.049499626

 POSITION                                       TOTAL-FORCE (eV/Angst)
 -----------------------------------------------------------------------------------
      2.88709      8.59972     17.25832         0.000540      0.001158      0.000120
      4.70379      4.27730      0.12292         0.000477      0.000847      0.001517
      5.71374      8.55495      9.18801        -0.000837     -0.000079      0.000554
      1.71364      2.47872     12.03702         0.000615     -0.000573     -0.001037
      2.94085     10.48532     19.01900         0.000568      0.001705      0.001303
      1.56588      2.78330      5.89988         0.001423      0.001331      0.000056
      0.35332      1.22658      1.88250         0.000764      0.000119     -0.001823
      2.88825      6.41046     18.66046        -0.000077     -0.001916     -0.001070
      4.68086      6.93671      5.34152         0.000239     -0.000580     -0.000526
      0.67889      4.53736     15.55105         0.001790      0.000108      0.001010
      3.89764      4.59865      8.81633        -0.000091     -0.000601     -0.001282
      2.97910      6.44472     12.51782         0.000129      0.000667      0.001401
      2.53766      4.99313      2.45522        -0.000249     -0.000506      0.000006
      5.14080      8.35067     15.65917        -0.000442      0.000258     -0.001052
      3.65952      3.51187     13.49308        -0.001658     -0.001397     -0.000430
      3.75061     10.57538     15.77922        -0.000086     -0.000315      0.000550
      2.92144      7.80714      7.14378        -0.000855      0.001068      0.000843
      3.10742      2.24870      3.78255        -0.002481     -0.000798     -0.000333
      1.33357      5.61035     10.54115         0.000230     -0.000494      0.000192
 -----------------------------------------------------------------------------------
    total drift:                                0.005029     -0.006390     -0.004403
```

Strain 4 reversed is ε₄ = −3%.

```
point 1
DAV:  22    -0.576039511972E+03    0.21249E-06   -0.22595E-07  8580   0.440E-03
   1 F= -.57603951E+03 E0= -.57603951E+03  d E =0.000000E+00
  in kB       1.85069    -0.05127     1.90811    -0.19301     4.51552     0.28543
  largest force 167.0 meV/Å
point 2
DAV:  12    -0.576055297473E+03    0.61463E-06   -0.58435E-06 14625   0.194E-02
   1 F= -.57605530E+03 E0= -.57605530E+03  d E =0.000000E+00
  in kB       0.09284    -0.46202    -0.78917    -0.33587     1.73643     0.18902
  largest force 29.5 meV/Å
point 3
DAV:  13    -0.576056281935E+03   -0.44877E-06   -0.34742E-06 13785   0.146E-02
   1 F= -.57605628E+03 E0= -.57605628E+03  d E =0.000000E+00
  in kB      -0.14881    -0.72224    -0.90529    -0.42169     1.85024     0.20555
  largest force 18.0 meV/Å
point 4
DAV:  14    -0.576055488262E+03   -0.13830E-06   -0.11944E-06  8775   0.894E-03
   1 F= -.57605549E+03 E0= -.57605549E+03  d E =0.000000E+00
  in kB      -0.03583    -0.71225    -0.62117    -0.40349     2.01904     0.19601
  largest force 16.1 meV/Å
point 5
DAV:  13    -0.576056203515E+03   -0.29115E-06   -0.88696E-07  9555   0.103E-02
   1 F= -.57605620E+03 E0= -.57605620E+03  d E =0.000000E+00
  in kB      -0.04585    -0.70828    -0.66189    -0.42983     2.00311     0.20587
  largest force 14.5 meV/Å
point 6
DAV:  16    -0.576047909041E+03   -0.56898E-08   -0.77484E-07  8700   0.874E-03
   1 F= -.57604791E+03 E0= -.57604791E+03  d E =0.000000E+00
  in kB      -0.03699    -0.50914    -1.06080    -0.38681     1.80181     0.22374
  largest force 55.0 meV/Å
point 7
DAV:  17    -0.576056596269E+03   -0.45297E-06   -0.65853E-07  8610   0.718E-03
   1 F= -.57605660E+03 E0= -.57605660E+03  d E =0.000000E+00
  in kB      -0.21287    -0.83283    -0.94480    -0.40385     1.91388     0.21857
  largest force 12.2 meV/Å
point 8
DAV:  17    -0.576053743892E+03   -0.74488E-07   -0.81471E-07  9630   0.759E-03
   1 F= -.57605374E+03 E0= -.57605374E+03  d E =0.000000E+00
  in kB      -0.22120    -0.75225    -1.19360    -0.32685     1.82155     0.21502
  largest force 27.4 meV/Å
point 9
DAV:  13    -0.576056527704E+03   -0.42583E-06   -0.80701E-06 14715   0.189E-02
   1 F= -.57605653E+03 E0= -.57605653E+03  d E =0.000000E+00
  in kB      -0.12448    -0.73067    -0.92478    -0.37140     1.90772     0.21370
  largest force 15.3 meV/Å
point 10
DAV:  12    -0.576056686194E+03   -0.13684E-06   -0.26615E-06 12165   0.111E-02
   1 F= -.57605669E+03 E0= -.57605669E+03  d E =0.000000E+00
  in kB      -0.12802    -0.72383    -0.90123    -0.37782     1.90030     0.21129
  largest force 7.5 meV/Å
point 11
DAV:   9    -0.576056692315E+03    0.60015E-06   -0.31745E-06 13815   0.202E-02
   1 F= -.57605669E+03 E0= -.57605669E+03  d E =0.000000E+00
  in kB      -0.13393    -0.76883    -0.93180    -0.37852     1.92502     0.22258
  largest force 4.0 meV/Å
point 12
DAV:   9    -0.576056732403E+03   -0.14059E-06   -0.17411E-06 11340   0.118E-02
   1 F= -.57605673E+03 E0= -.57605673E+03  d E =0.000000E+00
  in kB      -0.17981    -0.81537    -0.95253    -0.38434     1.93085     0.20939
  largest force 6.4 meV/Å
point 13
DAV:  16    -0.576042158186E+03   -0.87319E-07   -0.50273E-06 13770   0.150E-02
   1 F= -.57604216E+03 E0= -.57604216E+03  d E =0.000000E+00
  in kB      -0.26335    -0.61015    -0.45538    -0.55183     2.00131    -0.08602
  largest force 59.7 meV/Å
point 14
DAV:  22    -0.576056692318E+03   -0.17405E-06   -0.20579E-06 10395   0.988E-03
   1 F= -.57605669E+03 E0= -.57605669E+03  d E =0.000000E+00
  in kB      -0.16733    -0.78072    -0.88814    -0.37884     1.93427     0.18150
  largest force 12.0 meV/Å
point 15
DAV:  17    -0.576030338201E+03    0.43527E-06   -0.88007E-07  8655   0.981E-03
   1 F= -.57603034E+03 E0= -.57603034E+03  d E =0.000000E+00
  in kB      -0.19990    -0.39496    -0.21387    -0.28452     1.94016    -0.11317
  largest force 88.6 meV/Å
point 16
DAV:  20    -0.576056098419E+03   -0.55397E-06   -0.17918E-06 10080   0.107E-02
   1 F= -.57605610E+03 E0= -.57605610E+03  d E =0.000000E+00
  in kB      -0.06978    -0.62350    -0.70215    -0.37437     1.93767     0.15252
  largest force 36.0 meV/Å
point 17
DAV:  13    -0.576056631486E+03   -0.56263E-06   -0.40879E-06 14175   0.134E-02
   1 F= -.57605663E+03 E0= -.57605663E+03  d E =0.000000E+00
  in kB      -0.08358    -0.66690    -0.78570    -0.37698     1.93446     0.18263
  largest force 12.9 meV/Å
point 18
DAV:   9    -0.576056656808E+03   -0.15577E-06   -0.13651E-06 11850   0.745E-03
   1 F= -.57605666E+03 E0= -.57605666E+03  d E =0.000000E+00
  in kB      -0.10673    -0.69867    -0.82188    -0.38036     1.92402     0.19283
  largest force 6.7 meV/Å
point 19
DAV:   5    -0.576056656151E+03    0.53336E-07   -0.41735E-07  8580   0.906E-03
   1 F= -.57605666E+03 E0= -.57605666E+03  d E =0.000000E+00
  in kB      -0.10193    -0.69322    -0.81926    -0.38181     1.92536     0.19395
  largest force 5.3 meV/Å
```

The last point's cell, positions and forces are:

```
  volume of cell :      713.13
      direct lattice vectors                 reciprocal lattice vectors
     4.353598500 -0.000000000  0.000000000     0.229695044 -0.041119176  0.002460703
     1.452786500  8.108104700 -0.121621600     0.000000000  0.123024420 -0.020597648
     0.388105400  3.373922200 20.151564200     0.000000000  0.000742495  0.049499625

 POSITION                                       TOTAL-FORCE (eV/Angst)
 -----------------------------------------------------------------------------------
      2.90252      8.12811     16.99594         0.000450      0.000146      0.000294
      4.65878      4.35383     -0.00322         0.000460      0.000188     -0.001280
      5.73602      8.27056      8.98318        -0.000178     -0.000004      0.000262
      1.75196      2.09829     11.93357         0.001782      0.000366     -0.001163
      2.91009      9.97359     18.78647         0.000144     -0.000695      0.000130
      1.52971      2.59437      5.79682         0.000764      0.000426      0.000612
      0.26792      1.17587      1.71296         0.000665      0.000071      0.000089
      2.85050      5.92060     18.39835         0.000213      0.000879     -0.000035
      4.72569      6.77740      5.12088         0.000035     -0.000078      0.000636
      0.71655      4.05173     15.47887         0.000976     -0.000412      0.000463
      3.93978      4.33121      8.66561        -0.000171      0.000685     -0.000756
      3.00872      6.07018     12.40230         0.000077      0.000800     -0.000250
      2.48141      4.90943      2.34369         0.000451     -0.000307      0.000586
      5.13653      7.85699     15.41432         0.000211      0.000469     -0.000209
      3.70752      3.01771     13.43081        -0.002585      0.004127     -0.001792
      3.76652     10.08531     15.46847        -0.000422     -0.001715     -0.004971
      2.95950      7.61895      6.92344        -0.001643     -0.000080      0.002962
      3.03222      2.09896      3.65687        -0.001120     -0.001849      0.000947
      1.37215      5.29189     10.41385        -0.000108     -0.003019      0.003476
 -----------------------------------------------------------------------------------
    total drift:                                0.004402     -0.002240     -0.007274
```

Strain 5 is ε₅ = 3%.

```
point 1
DAV:  41    -0.576023830849E+03    0.33280E-06   -0.46453E-06 13650   0.130E-02
   1 F= -.57602383E+03 E0= -.57602383E+03  d E =0.000000E+00
  in kB      -0.38171    -0.45369     0.88621    -2.11253    -0.07692    -6.84275
  largest force 241.3 meV/Å
point 2
DAV:  13    -0.576053306597E+03    0.81750E-06   -0.44649E-06 11880   0.335E-02
   1 F= -.57605331E+03 E0= -.57605331E+03  d E =0.000000E+00
  in kB      -0.35510    -0.45526    -0.40628    -0.00329    -0.09270    -2.07379
  largest force 28.3 meV/Å
point 3
DAV:  17    -0.576053931248E+03    0.69744E-06   -0.12789E-06 10215   0.106E-02
   1 F= -.57605393E+03 E0= -.57605393E+03  d E =0.000000E+00
  in kB      -0.68881    -0.63441    -0.59863    -0.19918    -0.10924    -2.28587
  largest force 17.7 meV/Å
point 4
DAV:  12    -0.576054314491E+03   -0.12926E-06   -0.63083E-06 14100   0.144E-02
   1 F= -.57605431E+03 E0= -.57605431E+03  d E =0.000000E+00
  in kB      -0.57655    -0.47264    -0.54972    -0.21806    -0.15602    -2.31492
  largest force 13.8 meV/Å
point 5
DAV:  14    -0.576049090414E+03   -0.85596E-06   -0.45170E-06 15660   0.122E-02
   1 F= -.57604909E+03 E0= -.57604909E+03  d E =0.000000E+00
  in kB      -0.79380    -0.49926    -0.83397    -0.24133    -0.32904    -2.21197
  largest force 73.4 meV/Å
point 6
DAV:  13    -0.576054161956E+03    0.78827E-06   -0.37084E-06 14610   0.221E-02
   1 F= -.57605416E+03 E0= -.57605416E+03  d E =0.000000E+00
  in kB      -0.57439    -0.39923    -0.56372    -0.22928    -0.21001    -2.23141
  largest force 42.9 meV/Å
point 7
DAV:  12    -0.576054406915E+03    0.14544E-06   -0.29366E-06 13155   0.119E-02
   1 F= -.57605441E+03 E0= -.57605441E+03  d E =0.000000E+00
  in kB      -0.58290    -0.45480    -0.58257    -0.20554    -0.18063    -2.22614
  largest force 9.3 meV/Å
point 8
DAV:  12    -0.576054417536E+03    0.47719E-07   -0.43354E-06 14655   0.157E-02
   1 F= -.57605442E+03 E0= -.57605442E+03  d E =0.000000E+00
  in kB      -0.58701    -0.42036    -0.58246    -0.22219    -0.18336    -2.16288
  largest force 13.5 meV/Å
point 9
DAV:  11    -0.576054467759E+03    0.10667E-06   -0.21029E-06 10695   0.133E-02
   1 F= -.57605447E+03 E0= -.57605447E+03  d E =0.000000E+00
  in kB      -0.61618    -0.49686    -0.59781    -0.22476    -0.15949    -2.21821
  largest force 7.0 meV/Å
point 10
DAV:  12    -0.576054363551E+03    0.47236E-06   -0.28870E-06 11925   0.133E-02
   1 F= -.57605436E+03 E0= -.57605436E+03  d E =0.000000E+00
  in kB      -0.59218    -0.49918    -0.59042    -0.26710    -0.14692    -2.18114
  largest force 8.8 meV/Å
point 11
DAV:   9    -0.576054485833E+03    0.73929E-06   -0.40135E-06 13635   0.189E-02
   1 F= -.57605449E+03 E0= -.57605449E+03  d E =0.000000E+00
  in kB      -0.61786    -0.51475    -0.60466    -0.25039    -0.16279    -2.20360
  largest force 8.0 meV/Å
point 12
DAV:   9    -0.576054489074E+03   -0.11780E-06   -0.32917E-06 13725   0.126E-02
   1 F= -.57605449E+03 E0= -.57605449E+03  d E =0.000000E+00
  in kB      -0.67816    -0.57286    -0.66769    -0.23178    -0.16503    -2.20598
  largest force 4.1 meV/Å
point 13
DAV:   9    -0.576054481760E+03    0.31260E-06   -0.18906E-06 10875   0.140E-02
   1 F= -.57605448E+03 E0= -.57605448E+03  d E =0.000000E+00
  in kB      -0.64755    -0.54964    -0.63350    -0.21305    -0.14884    -2.22068
  largest force 3.8 meV/Å
point 14
DAV:   5    -0.576054480961E+03   -0.73283E-07   -0.94261E-07  8595   0.947E-03
   1 F= -.57605448E+03 E0= -.57605448E+03  d E =0.000000E+00
  in kB      -0.59251    -0.49405    -0.58197    -0.21209    -0.15026    -2.21789
  largest force 10.5 meV/Å
```

The last point's cell, positions and forces are:

```
  volume of cell :      713.13
      direct lattice vectors                 reciprocal lattice vectors
     4.353598500  0.000000000  0.065304000     0.229700564 -0.041156087 -0.000368018
     1.452786500  8.108104700  0.021791800     0.000336721  0.123333385 -0.022448065
     0.691206200  3.677023000 20.212541100    -0.000742495  0.000000000  0.049499626

 POSITION                                       TOTAL-FORCE (eV/Angst)
 -----------------------------------------------------------------------------------
      3.14691      8.37601     17.16694        -0.000801      0.000254      0.001260
      4.65093      4.33395      0.12366        -0.000706     -0.001120     -0.001045
      5.80419      8.40811      9.22615        -0.000114     -0.000537     -0.000001
      1.98161      2.26922     11.99406         0.000290     -0.001430     -0.000670
      3.20300     10.24869     18.93694        -0.001343     -0.000310     -0.001578
      1.61964      2.69010      5.89957        -0.000945     -0.000172     -0.000690
      0.32995      1.20810      1.76608        -0.000643      0.000049     -0.001455
      3.14799      6.17949     18.56383        -0.001436     -0.000482     -0.001514
      4.76213      6.84864      5.31194        -0.001043     -0.000162     -0.000376
      0.91508      4.28042     15.49463        -0.000090     -0.001933     -0.000071
      4.13465      4.45513      8.83718        -0.001458     -0.000418     -0.001136
      3.19873      6.25089     12.51474         0.000091     -0.000855     -0.000434
      2.46188      4.95128      2.43397        -0.001119     -0.001294     -0.000467
      5.41539      8.12254     15.60886        -0.000881     -0.001319     -0.000138
      3.93687      3.23832     13.47755         0.009075     -0.000544      0.005192
      4.00480     10.33888     15.67079         0.006928      0.005655      0.004962
      3.00935      7.72959      7.10166        -0.002485     -0.000552     -0.001374
      3.07605      2.14909      3.74606        -0.001744      0.002449     -0.004271
      1.55794      5.44954     10.52330        -0.001575      0.002719      0.003805
 -----------------------------------------------------------------------------------
    total drift:                                0.020949      0.010084     -0.000292
```

Strain 5 reversed is ε₅ = −3%.

```
point 1
DAV:  34    -0.576024732103E+03   -0.16746E-07   -0.90023E-07  8865   0.579E-03
   1 F= -.57602473E+03 E0= -.57602473E+03  d E =0.000000E+00
  in kB      -0.63820    -0.69047    -1.38276     1.93530     0.53121     6.70602
  largest force 204.7 meV/Å
point 2
DAV:  14    -0.576055262281E+03   -0.98273E-07   -0.22010E-06 11730   0.890E-03
   1 F= -.57605526E+03 E0= -.57605526E+03  d E =0.000000E+00
  in kB      -0.38326    -0.19021     0.00837    -0.13072     0.33882     1.96142
  largest force 33.9 meV/Å
point 3
DAV:  13    -0.576055815653E+03   -0.47231E-06   -0.31838E-06 13050   0.139E-02
   1 F= -.57605582E+03 E0= -.57605582E+03  d E =0.000000E+00
  in kB      -0.66856    -0.36856    -0.26938    -0.08681     0.36625     2.00044
  largest force 26.2 meV/Å
point 4
DAV:  12    -0.576056602225E+03   -0.54295E-06   -0.59280E-06 15660   0.152E-02
   1 F= -.57605660E+03 E0= -.57605660E+03  d E =0.000000E+00
  in kB      -0.77795    -0.52736    -0.49911    -0.00851     0.29211     1.99691
  largest force 13.8 meV/Å
point 5
DAV:  14    -0.576055913004E+03   -0.32554E-06   -0.54035E-06 12825   0.183E-02
   1 F= -.57605591E+03 E0= -.57605591E+03  d E =0.000000E+00
  in kB      -0.71003    -0.63838    -0.43091    -0.03986     0.27060     1.85604
  largest force 18.6 meV/Å
point 6
DAV:  14    -0.576056908716E+03   -0.40955E-06   -0.14992E-06 10620   0.118E-02
   1 F= -.57605691E+03 E0= -.57605691E+03  d E =0.000000E+00
  in kB      -0.63515    -0.47155    -0.28370    -0.03755     0.32566     1.93109
  largest force 6.7 meV/Å
point 7
DAV:  14    -0.576056913443E+03    0.23647E-08   -0.20312E-07  8580   0.467E-03
   1 F= -.57605691E+03 E0= -.57605691E+03  d E =0.000000E+00
  in kB      -0.55193    -0.47071    -0.12585    -0.07217     0.35739     1.85616
  largest force 12.5 meV/Å
point 8
DAV:  14    -0.576056992003E+03   -0.72232E-07   -0.15435E-07  8580   0.428E-03
   1 F= -.57605699E+03 E0= -.57605699E+03  d E =0.000000E+00
  in kB      -0.61361    -0.47777    -0.19959    -0.06537     0.33089     1.88189
  largest force 5.8 meV/Å
point 9
DAV:  14    -0.576056987428E+03   -0.25633E-07   -0.14630E-07  8580   0.435E-03
   1 F= -.57605699E+03 E0= -.57605699E+03  d E =0.000000E+00
  in kB      -0.61516    -0.50095    -0.21709    -0.06228     0.33209     1.87899
  largest force 4.7 meV/Å
point 10
DAV:  14    -0.576056987487E+03   -0.80763E-09   -0.21060E-09  7965   0.499E-04
   1 F= -.57605699E+03 E0= -.57605699E+03  d E =0.000000E+00
  in kB      -0.62360    -0.50798    -0.22489    -0.06214     0.33159     1.87901
  largest force 3.3 meV/Å
```

The last point's cell, positions and forces are:

```
  volume of cell :      713.13
      direct lattice vectors                 reciprocal lattice vectors
     4.353598500  0.000000000 -0.065304000     0.229792910 -0.041156087  0.006524384
     1.452786500  8.108104700 -0.021791800    -0.000336721  0.123333385 -0.022448065
     0.085004600  3.677023000 20.200897900     0.000742495 -0.000000000  0.049499626

 POSITION                                       TOTAL-FORCE (eV/Angst)
 -----------------------------------------------------------------------------------
      2.62806      8.38628     17.09500        -0.000493     -0.001363      0.000807
      4.70176      4.30218     -0.00005         0.000029      0.000547      0.001162
      1.34622      8.40220      9.01204         0.000717     -0.000629     -0.000947
      1.46022      2.33089     11.98963         0.000152      0.002133      0.002555
      2.63587     10.22834     18.89116         0.000017      0.000239     -0.000152
      1.48639      2.64312      5.78453         0.000439     -0.000467     -0.000140
      0.28102      1.16466      1.79409        -0.000106      0.000055     -0.000128
      2.58008      6.17353     18.48475        -0.000609      0.000626     -0.000974
      4.68546      6.82977      5.14747        -0.000668      0.000709      0.001033
      0.45487      4.33395     15.55669         0.001346      0.001185     -0.001700
      3.72456      4.46435      8.64051         0.000686      0.000314      0.001320
      2.79891      6.26907     12.40932        -0.000183     -0.001011     -0.000582
      2.54756      4.92032      2.37651         0.000451     -0.000333     -0.001750
      4.84867      8.11785     15.46654         0.000596      0.000155     -0.000109
      3.38426      3.35817     13.46296        -0.000629     -0.002034      0.000106
      3.48378     10.34557     15.57667        -0.000610     -0.000712     -0.001062
      2.91319      7.66896      6.96065         0.000286      0.001283      0.000050
      3.05642      2.14699      3.67124        -0.001088      0.000299      0.000532
      1.18013      5.44179     10.41989        -0.000334     -0.000996     -0.000021
 -----------------------------------------------------------------------------------
    total drift:                                0.006126      0.000753     -0.001467
```

Strain 6 is ε₆ = 3%.

```
point 1
DAV:  48    -0.576041387871E+03    0.17430E-07   -0.47603E-06 13665   0.991E-03
   1 F= -.57604139E+03 E0= -.57604139E+03  d E =0.000000E+00
  in kB      -0.11585     1.18005    -0.74540    -4.11186     0.08656    -2.00112
  largest force 275.7 meV/Å
point 2
DAV:  15    -0.576061338662E+03    0.47297E-06   -0.37993E-06 13485   0.174E-02
   1 F= -.57606134E+03 E0= -.57606134E+03  d E =0.000000E+00
  in kB      -0.45584    -0.14158    -0.64552    -0.77732     0.29259     0.03553
  largest force 19.6 meV/Å
point 3
DAV:  13    -0.576062160630E+03   -0.13721E-06   -0.38678E-06 12225   0.216E-02
   1 F= -.57606216E+03 E0= -.57606216E+03  d E =0.000000E+00
  in kB      -0.74125    -0.31398    -0.83166    -0.83501     0.34201    -0.02011
  largest force 17.5 meV/Å
point 4
DAV:  14    -0.576061955172E+03    0.13808E-06   -0.31980E-06 13515   0.127E-02
   1 F= -.57606196E+03 E0= -.57606196E+03  d E =0.000000E+00
  in kB      -0.79927    -0.39198    -0.99207    -0.85541     0.38076    -0.11328
  largest force 13.2 meV/Å
point 5
DAV:  14    -0.576059350357E+03    0.66794E-06   -0.85919E-06 15495   0.169E-02
   1 F= -.57605935E+03 E0= -.57605935E+03  d E =0.000000E+00
  in kB      -0.63670    -0.30165    -1.01118    -0.74016     0.46791    -0.16577
  largest force 14.6 meV/Å
point 6
DAV:  17    -0.576045531874E+03    0.65414E-07   -0.59919E-06 15315   0.237E-02
   1 F= -.57604553E+03 E0= -.57604553E+03  d E =0.000000E+00
  in kB      -0.59227    -0.29794    -1.19588    -0.47844     0.66486    -0.23458
  largest force 50.9 meV/Å
point 7
DAV:  16    -0.576058703598E+03    0.77994E-06   -0.11734E-06  9510   0.131E-02
   1 F= -.57605870E+03 E0= -.57605870E+03  d E =0.000000E+00
  in kB      -0.61184    -0.26214    -0.99586    -0.67803     0.47969    -0.16669
  largest force 26.8 meV/Å
point 8
DAV:  12    -0.576059478499E+03    0.38817E-06   -0.28731E-06 13980   0.166E-02
   1 F= -.57605948E+03 E0= -.57605948E+03  d E =0.000000E+00
  in kB      -0.54077    -0.16911    -0.92006    -0.67040     0.44283    -0.12791
  largest force 23.6 meV/Å
point 9
DAV:  11    -0.576059799765E+03   -0.13304E-07   -0.45747E-06 15525   0.182E-02
   1 F= -.57605980E+03 E0= -.57605980E+03  d E =0.000000E+00
  in kB      -0.61735    -0.26608    -0.95535    -0.66998     0.44545    -0.14339
  largest force 23.3 meV/Å
point 10
DAV:  13    -0.576059538594E+03    0.49215E-06   -0.18874E-06 11010   0.150E-02
   1 F= -.57605954E+03 E0= -.57605954E+03  d E =0.000000E+00
  in kB      -0.50956    -0.12418    -0.82497    -0.62568     0.41990    -0.07726
  largest force 29.5 meV/Å
point 11
DAV:  10    -0.576060178514E+03    0.72604E-06   -0.81704E-06 15870   0.214E-02
   1 F= -.57606018E+03 E0= -.57606018E+03  d E =0.000000E+00
  in kB      -0.75367    -0.35795    -1.07493    -0.68521     0.41839    -0.11828
  largest force 28.3 meV/Å
point 12
DAV:  12    -0.576060301956E+03    0.28740E-09   -0.21857E-06 12705   0.136E-02
   1 F= -.57606030E+03 E0= -.57606030E+03  d E =0.000000E+00
  in kB      -0.62609    -0.22063    -0.93367    -0.69254     0.42632    -0.06933
  largest force 20.2 meV/Å
point 13
DAV:  12    -0.576060759545E+03   -0.22961E-06   -0.37714E-06 13575   0.108E-02
   1 F= -.57606076E+03 E0= -.57606076E+03  d E =0.000000E+00
  in kB      -0.62954    -0.23581    -0.95139    -0.71039     0.40608    -0.07295
  largest force 19.1 meV/Å
point 14
DAV:  12    -0.576061770613E+03   -0.81371E-07   -0.45580E-06 14400   0.192E-02
   1 F= -.57606177E+03 E0= -.57606177E+03  d E =0.000000E+00
  in kB      -0.61086    -0.22701    -0.91414    -0.78987     0.37323    -0.08316
  largest force 13.7 meV/Å
point 15
DAV:  13    -0.576062489445E+03   -0.65907E-06   -0.37812E-06 11070   0.204E-02
   1 F= -.57606249E+03 E0= -.57606249E+03  d E =0.000000E+00
  in kB      -0.60283    -0.19390    -0.80562    -0.86998     0.30574    -0.06671
  largest force 6.9 meV/Å
point 16
DAV:  14    -0.576061082439E+03    0.42692E-07   -0.25103E-06 12105   0.116E-02
   1 F= -.57606108E+03 E0= -.57606108E+03  d E =0.000000E+00
  in kB      -0.64012    -0.27407    -0.72174    -1.00420     0.25335     0.01168
  largest force 16.0 meV/Å
point 17
DAV:  14    -0.576062476478E+03    0.37521E-06   -0.16594E-06 10470   0.984E-03
   1 F= -.57606248E+03 E0= -.57606248E+03  d E =0.000000E+00
  in kB      -0.60287    -0.23908    -0.77379    -0.91170     0.30464    -0.04221
  largest force 15.7 meV/Å
point 18
DAV:  13    -0.576062602933E+03    0.38566E-07   -0.31196E-06 12345   0.102E-02
   1 F= -.57606260E+03 E0= -.57606260E+03  d E =0.000000E+00
  in kB      -0.61693    -0.24679    -0.81628    -0.88587     0.33077    -0.05935
  largest force 15.4 meV/Å
point 19
DAV:   5    -0.576062602552E+03    0.10543E-07   -0.66821E-07  8580   0.761E-03
   1 F= -.57606260E+03 E0= -.57606260E+03  d E =0.000000E+00
  in kB      -0.63957    -0.26577    -0.83618    -0.88489     0.32904    -0.05973
  largest force 5.9 meV/Å
```

The last point's cell, positions and forces are:

```
  volume of cell :      713.13
      direct lattice vectors                 reciprocal lattice vectors
     4.353598500  0.065304000 -0.000000000     0.230364218 -0.044611551  0.003077491
     1.574408100  8.129896500 -0.000000000    -0.001850418  0.123361142 -0.022443014
     0.443260700  3.682844600 20.206719500    -0.000000000  0.000000000  0.049488488

 POSITION                                       TOTAL-FORCE (eV/Angst)
 -----------------------------------------------------------------------------------
      3.03979      8.41775     17.14266         0.000469      0.000137     -0.000645
      4.75948      4.39435      0.07852        -0.000045      0.000711      0.001574
      5.81953      8.51807      9.07271        -0.000108      0.000202     -0.000806
      1.77254      2.29916     11.95678         0.000132     -0.000178     -0.000694
      3.02953     10.28105     18.91523        -0.000273     -0.000000     -0.001257
      1.60937      2.72441      5.86228         0.000523     -0.000719     -0.001317
      0.41852      1.21103      1.82245        -0.000182     -0.000406      0.000076
      3.02298      6.21499     18.54978        -0.000623      0.000153     -0.001500
      4.82195      6.92932      5.21990        -0.000252      0.000326      0.000105
      0.70206      4.28638     15.49382        -0.000871     -0.000264      0.000347
      3.97785      4.55198      8.72374         0.000005     -0.000160     -0.000259
      3.03016      6.28762     12.45476        -0.000161      0.000171      0.000529
      2.58101      4.98923      2.41980         0.000048     -0.000010     -0.000640
      5.29030      8.15469     15.55383        -0.000200      0.000078     -0.000563
      3.70522      3.29110     13.44470         0.000555      0.000862      0.004585
      3.89623     10.36273     15.60235         0.000372      0.000447      0.005299
      3.04805      7.76856      7.02232         0.001021      0.000743     -0.001345
      3.14475      2.21042      3.74003        -0.001096     -0.000200      0.002101
      1.39768      5.49696     10.46042         0.000686     -0.001892     -0.005587
 -----------------------------------------------------------------------------------
    total drift:                               -0.006554      0.009165      0.002777
```

Strain 6 reversed is ε₆ = −3%.

```
point 1
DAV:  36    -0.576045793432E+03    0.13332E-06   -0.34043E-07  8580   0.461E-03
   1 F= -.57604579E+03 E0= -.57604579E+03  d E =0.000000E+00
  in kB      -1.31377    -1.96700    -0.72344     3.64559    -0.13843     2.04410
  largest force 225.3 meV/Å
point 2
DAV:  13    -0.576062677327E+03    0.20463E-06   -0.56224E-06 14835   0.195E-02
   1 F= -.57606268E+03 E0= -.57606268E+03  d E =0.000000E+00
  in kB      -0.73392    -0.58234    -0.36385     0.30594    -0.10342    -0.03958
  largest force 36.6 meV/Å
point 3
DAV:  13    -0.576062436770E+03   -0.98335E-08   -0.38148E-06 12900   0.133E-02
   1 F= -.57606244E+03 E0= -.57606244E+03  d E =0.000000E+00
  in kB      -0.30242    -0.50656    -0.06044     0.39052    -0.28460    -0.21938
  largest force 74.6 meV/Å
point 4
DAV:  12    -0.576065567236E+03   -0.54726E-07   -0.11986E-06  9645   0.106E-02
   1 F= -.57606557E+03 E0= -.57606557E+03  d E =0.000000E+00
  in kB      -0.77565    -0.94664    -0.38118     0.80938    -0.22378     0.15179
  largest force 11.7 meV/Å
point 5
DAV:  12    -0.576065731389E+03   -0.42164E-08   -0.12865E-06 10110   0.710E-03
   1 F= -.57606573E+03 E0= -.57606573E+03  d E =0.000000E+00
  in kB      -0.76739    -0.90330    -0.28770     0.69751    -0.15045     0.08074
  largest force 9.4 meV/Å
point 6
DAV:  12    -0.576065672154E+03   -0.69576E-07   -0.25382E-06 11985   0.115E-02
   1 F= -.57606567E+03 E0= -.57606567E+03  d E =0.000000E+00
  in kB      -0.71225    -0.84962    -0.23154     0.64795    -0.14721     0.03675
  largest force 9.2 meV/Å
point 7
DAV:  11    -0.576065784113E+03    0.76603E-06   -0.52904E-06 14745   0.242E-02
   1 F= -.57606578E+03 E0= -.57606578E+03  d E =0.000000E+00
  in kB      -0.71395    -0.84403    -0.29284     0.66009    -0.20177     0.03662
  largest force 6.7 meV/Å
point 8
DAV:  11    -0.576065830971E+03   -0.54570E-09   -0.22799E-06 10650   0.132E-02
   1 F= -.57606583E+03 E0= -.57606583E+03  d E =0.000000E+00
  in kB      -0.71771    -0.88897    -0.31108     0.67884    -0.20347     0.03968
  largest force 10.5 meV/Å
point 9
DAV:   9    -0.576065839043E+03    0.26514E-07   -0.68653E-06 16020   0.223E-02
   1 F= -.57606584E+03 E0= -.57606584E+03  d E =0.000000E+00
  in kB      -0.87526    -1.04180    -0.41873     0.69960    -0.17285     0.07675
  largest force 6.6 meV/Å
point 10
DAV:  10    -0.576065723549E+03   -0.20158E-06   -0.54581E-06 16320   0.175E-02
   1 F= -.57606572E+03 E0= -.57606572E+03  d E =0.000000E+00
  in kB      -0.75907    -0.86546    -0.29806     0.66452    -0.19305     0.09983
  largest force 14.6 meV/Å
point 11
DAV:  18    -0.576052076408E+03    0.84277E-07   -0.21679E-06 10575   0.173E-02
   1 F= -.57605208E+03 E0= -.57605208E+03  d E =0.000000E+00
  in kB      -0.68316    -0.14960    -0.19942     0.27584    -0.46118     0.40217
  largest force 86.0 meV/Å
point 12
DAV:  18    -0.576065199849E+03   -0.95315E-07   -0.99888E-07  9495   0.896E-03
   1 F= -.57606520E+03 E0= -.57606520E+03  d E =0.000000E+00
  in kB      -0.64897    -0.67310    -0.21308     0.61495    -0.27672     0.16567
  largest force 11.1 meV/Å
point 13
DAV:  10    -0.576065540702E+03   -0.26839E-06   -0.46790E-06 14550   0.175E-02
   1 F= -.57606554E+03 E0= -.57606554E+03  d E =0.000000E+00
  in kB      -0.74607    -0.80420    -0.30387     0.63848    -0.24252     0.13457
  largest force 21.8 meV/Å
point 14
DAV:  18    -0.576060183688E+03    0.16774E-06   -0.73970E-06 17955   0.329E-02
   1 F= -.57606018E+03 E0= -.57606018E+03  d E =0.000000E+00
  in kB      -0.83408    -1.16029    -0.38520     0.90712     0.08737    -0.20589
  largest force 40.6 meV/Å
point 15
DAV:  16    -0.576065088256E+03    0.44482E-07   -0.12089E-06 10185   0.907E-03
   1 F= -.57606509E+03 E0= -.57606509E+03  d E =0.000000E+00
  in kB      -0.69661    -1.01036    -0.26400     0.75026    -0.08248    -0.11252
  largest force 14.5 meV/Å
point 16
DAV:  13    -0.576065765383E+03    0.50055E-06   -0.31940E-06 11310   0.112E-02
   1 F= -.57606577E+03 E0= -.57606577E+03  d E =0.000000E+00
  in kB      -0.68704    -0.90732    -0.25418     0.68966    -0.15379    -0.01432
  largest force 9.3 meV/Å
point 17
DAV:  13    -0.576065742167E+03   -0.13179E-06   -0.24742E-06 11190   0.102E-02
   1 F= -.57606574E+03 E0= -.57606574E+03  d E =0.000000E+00
  in kB      -0.69605    -0.85792    -0.24670     0.65570    -0.19842     0.04886
  largest force 7.1 meV/Å
point 18
DAV:   9    -0.576065837367E+03    0.15043E-06   -0.58598E-06 15600   0.197E-02
   1 F= -.57606584E+03 E0= -.57606584E+03  d E =0.000000E+00
  in kB      -0.77504    -0.94534    -0.32377     0.65336    -0.19341     0.03477
  largest force 6.9 meV/Å
point 19
DAV:   5    -0.576065835809E+03   -0.18103E-07   -0.44268E-07  8580   0.771E-03
   1 F= -.57606584E+03 E0= -.57606584E+03  d E =0.000000E+00
  in kB      -0.70901    -0.88377    -0.26475     0.65195    -0.19376     0.03626
  largest force 5.3 meV/Å
```

The last point's cell, positions and forces are:

```
  volume of cell :      713.13
      direct lattice vectors                 reciprocal lattice vectors
     4.353598500 -0.065304000  0.000000000     0.229129257 -0.037719147  0.003077490
     1.331164900  8.086312900  0.000000000     0.001850418  0.123361141 -0.022443014
     0.332950100  3.671201400 20.206719500    -0.000000000  0.000000000  0.049488488

 POSITION                                       TOTAL-FORCE (eV/Angst)
 -----------------------------------------------------------------------------------
      2.71472      8.34959     17.12738         0.002864      0.000633     -0.000144
      4.59931      4.25623      0.04952        -0.000257      0.000183      0.002636
      1.30759      8.34792      9.10517        -0.000768      0.001072     -0.000174
      1.68239      2.27419     12.01940        -0.000811     -0.000495      0.000606
      2.81621     10.20541     18.91231        -0.000444     -0.000072     -0.001303
      1.49857      2.62704      5.83298        -0.000429      0.000812      0.000447
      0.20178      1.18332      1.75454         0.000237      0.000448     -0.000192
      2.71071      6.14546     18.51276         0.000219     -0.000007     -0.000433
      4.60861      6.76556      5.24259         0.000020      0.000999     -0.000276
      0.67635      4.32019     15.54025        -0.000652      0.000438      0.000168
      3.88106      4.35232      8.74527        -0.000060     -0.000697      0.001394
      2.97531      6.21221     12.45547        -0.000662     -0.000490     -0.001066
      2.43456      4.90150      2.39497        -0.000682      0.000603     -0.000527
      4.97314      8.07272     15.52755         0.001853     -0.000779      0.000310
      3.63040      3.28038     13.48431         0.001300     -0.001319     -0.004979
      3.59526     10.30903     15.63830        -0.000596      0.000300      0.001497
      2.85450      7.64972      7.03846         0.000318     -0.000344      0.003932
      2.98199      2.10693      3.68231        -0.000611     -0.002023      0.002219
      1.34511      5.37176     10.47256        -0.000840      0.000736     -0.004116
 -----------------------------------------------------------------------------------
    total drift:                               -0.004586     -0.004127     -0.008971
```

### From the stresses to their changes

With a finite basis, VASP's normal stresses carry an offset, which its energies don't, and which falls as one over the volume. It can be read from any strain that changes the volume, provided that both its cells settled and stayed in the same state. Between the two signs, Simpson's rule gives the work per volume as (σ₊ + 4σ₀ + σ₋)·ε/3, and the excess of that over the rise in energy per volume, divided by the change in relative volume, is the offset.

| strain | work (MPa) | rise in energy (MPa) | change in relative volume | offset (GPa) |
| --- | --- | --- | --- | --- |
| 1 | 2.21 | -0.59 | 0.040 | 0.070 |
| 2 | 1.60 | -0.90 | 0.040 | 0.062 |
| 3 | 2.87 | -0.01 | 0.040 | 0.072 |

Their median, 0.070 GPa, times the unstrained volume over the cell's own, is taken off every normal stress from here on. The values span 0.010 GPa. That leaves the unstrained cell with a stress of 0.010 -0.008 0.015 0.004 0.000 0.012 GPa.

Strain 1. Less the offset, the relaxed stress is 0.565 0.102 0.132 0.030 0.013 0.009 GPa, and the opposite strain's -0.695 -0.126 -0.159 -0.044 0.010 0.015. Half their difference is 0.630 0.114 0.145 0.037 0.002 -0.003 GPa. From the first points, with the atoms clamped, it is 1.130 0.454 0.697 0.163 -0.017 -0.053 GPa. The atoms relaxed away from where the strain put them. Taking half the difference between the two signs, the root mean square and the largest shift of each element are, in mÅ: Cu 42.9 and 42.9; Sr 26.1 and 26.1; I 37.5 and 72.4; Au 40.0 and 45.9; Hg 50.4 and 62.0.

Strain 2. Less the offset, the relaxed stress is 0.097 0.302 0.151 -0.013 0.004 -0.004 GPa, and the opposite strain's -0.127 -0.451 -0.173 0.020 -0.002 0.036. Half their difference is 0.112 0.376 0.162 -0.016 0.003 -0.020 GPa. From the first points, with the atoms clamped, it is 0.408 0.906 0.476 0.022 -0.015 -0.122 GPa. The atoms relaxed away from where the strain put them. Taking half the difference between the two signs, the root mean square and the largest shift of each element are, in mÅ: Cu 30.3 and 30.3; Sr 12.9 and 12.9; I 32.4 and 48.7; Au 40.1 and 53.1; Hg 21.2 and 28.5.

Strain 3. Less the offset, the relaxed stress is 0.127 0.137 0.328 -0.028 0.024 0.035 GPa, and the opposite strain's -0.173 -0.197 -0.380 0.019 -0.003 -0.002. Half their difference is 0.150 0.167 0.354 -0.024 0.014 0.018 GPa. From the first points, with the atoms clamped, it is 0.695 0.533 1.192 0.157 -0.082 -0.013 GPa. The atoms relaxed away from where the strain put them. Taking half the difference between the two signs, the root mean square and the largest shift of each element are, in mÅ: Cu 38.5 and 38.5; Sr 28.4 and 28.4; I 55.5 and 114.8; Au 67.8 and 79.4; Hg 68.1 and 77.4.

Strain 4. Less the offset, the relaxed stress is 0.045 -0.038 -0.053 0.178 0.030 -0.017 GPa, and the opposite strain's -0.060 -0.001 0.012 -0.193 -0.019 0.038. Half their difference is 0.052 -0.019 -0.033 0.185 0.025 -0.028 GPa. From the first points, with the atoms clamped, it is 0.241 0.039 0.231 0.458 0.031 -0.012 GPa. The atoms relaxed away from where the strain put them. Taking half the difference between the two signs, the root mean square and the largest shift of each element are, in mÅ: Cu 23.1 and 23.1; Sr 45.2 and 45.2; I 39.6 and 79.4; Au 39.5 and 54.3; Hg 36.3 and 52.1.

Strain 5. Less the offset, the relaxed stress is -0.011 -0.021 -0.012 0.015 0.222 0.021 GPa, and the opposite strain's -0.008 -0.019 -0.048 -0.033 -0.188 0.006. Half their difference is -0.002 -0.001 0.018 0.024 0.205 0.007 GPa. From the first points, with the atoms clamped, it is -0.013 -0.012 -0.113 0.030 0.677 0.202 GPa. The atoms relaxed away from where the strain put them. Taking half the difference between the two signs, the root mean square and the largest shift of each element are, in mÅ: Cu 9.4 and 9.4; Sr 31.9 and 31.9; I 59.5 and 100.0; Au 78.2 and 107.0; Hg 55.1 and 70.1.

Strain 6. Less the offset, the relaxed stress is -0.006 -0.043 0.014 -0.033 0.006 0.088 GPa, and the opposite strain's 0.001 0.018 -0.044 0.019 -0.004 -0.065. Half their difference is -0.003 -0.031 0.029 -0.026 0.005 0.077 GPa. From the first points, with the atoms clamped, it is -0.060 -0.157 0.001 -0.011 0.202 0.388 GPa. The atoms relaxed away from where the strain put them. Taking half the difference between the two signs, the root mean square and the largest shift of each element are, in mÅ: Cu 38.8 and 38.8; Sr 21.1 and 21.1; I 54.7 and 97.1; Au 46.1 and 55.1; Hg 54.2 and 69.9.

### Checks

The energies give a second estimate of each strain's stiffness, ε·Cε/|ε|², which owes nothing to the stresses. It can be much noisier, since the number of plane waves changes in steps with the cell, and so is only a check against gross errors. The sag is the work done on a cell, by the trapezoid rule, less its rise in energy, as a mean over the two signs. It is near zero if the response is linear, and large if the atoms or electrons fell into another state.

| strain | stiffness from the stresses (GPa) | from the energies (GPa) | mean sag (meV/atom) | largest shift of an atom (mÅ) | largest stress that the fit misses (GPa) |
| --- | --- | --- | --- | --- | --- |
| 1 | 31.5 | 31.8 | -0.015 | 92.0 | 0.002 |
| 2 | 18.8 | 18.8 | 0.002 | 61.0 | 0.003 |
| 3 | 17.7 | 17.7 | 0.000 | 139.9 | 0.002 |
| 4 | 6.2 | 6.3 | -0.014 | 94.1 | 0.002 |
| 5 | 6.8 | 6.9 | -0.003 | 144.9 | 0.001 |
| 6 | 2.6 | 2.6 | -0.006 | 109.2 | 0.001 |

To test the strain's size, strain 6 was repeated at half of it.

For ε₆ = 1.5%, the points were:

```
point 1
DAV:  20    -0.576062946186E+03    0.43581E-06   -0.30008E-06 12615   0.101E-02
   1 F= -.57606295E+03 E0= -.57606295E+03  d E =0.000000E+00
  in kB      -1.37891    -0.65583    -1.95163    -2.15909    -0.08370    -0.98240
  largest force 138.6 meV/Å
point 2
DAV:  13    -0.576063978505E+03    0.69744E-06   -0.74361E-06 16275   0.208E-02
   1 F= -.57606398E+03 E0= -.57606398E+03  d E =0.000000E+00
  in kB      -0.78183    -0.57835    -1.03214    -0.36747     0.13959     0.04585
  largest force 40.2 meV/Å
point 3
DAV:  13    -0.576066741837E+03    0.20240E-06   -0.84310E-06 15375   0.222E-02
   1 F= -.57606674E+03 E0= -.57606674E+03  d E =0.000000E+00
  in kB      -0.83087    -0.64557    -0.90930    -0.18721     0.23469     0.13025
  largest force 31.3 meV/Å
point 4
DAV:  12    -0.576067257034E+03    0.38611E-06   -0.59357E-06 15465   0.184E-02
   1 F= -.57606726E+03 E0= -.57606726E+03  d E =0.000000E+00
  in kB      -0.67642    -0.38141    -0.85691    -0.56405     0.13021    -0.09314
  largest force 6.5 meV/Å
point 5
DAV:  14    -0.576067348874E+03   -0.45038E-07   -0.15011E-07  8580   0.491E-03
   1 F= -.57606735E+03 E0= -.57606735E+03  d E =0.000000E+00
  in kB      -0.66962    -0.41167    -0.84644    -0.55430     0.12444    -0.07578
  largest force 4.5 meV/Å
point 6
DAV:  14    -0.576067362834E+03   -0.56625E-07   -0.16397E-07  8580   0.474E-03
   1 F= -.57606736E+03 E0= -.57606736E+03  d E =0.000000E+00
  in kB      -0.69471    -0.43538    -0.85006    -0.51255     0.13970    -0.05867
  largest force 4.6 meV/Å
point 7
DAV:  14    -0.576067368924E+03   -0.30093E-07   -0.15340E-07  8580   0.374E-03
   1 F= -.57606737E+03 E0= -.57606737E+03  d E =0.000000E+00
  in kB      -0.69500    -0.43867    -0.85453    -0.52113     0.13920    -0.06162
  largest force 4.7 meV/Å
point 8
DAV:  14    -0.576067367556E+03   -0.25837E-07   -0.12124E-07  8505   0.332E-03
   1 F= -.57606737E+03 E0= -.57606737E+03  d E =0.000000E+00
  in kB      -0.68844    -0.42588    -0.86121    -0.52713     0.13276    -0.05855
  largest force 5.0 meV/Å
point 9
DAV:  14    -0.576067369027E+03   -0.38592E-07   -0.11423E-07  8535   0.374E-03
   1 F= -.57606737E+03 E0= -.57606737E+03  d E =0.000000E+00
  in kB      -0.68988    -0.42723    -0.84111    -0.52287     0.13663    -0.06170
  largest force 2.5 meV/Å
point 10
DAV:  14    -0.576067369120E+03   -0.59299E-09   -0.71627E-09  7860   0.835E-04
   1 F= -.57606737E+03 E0= -.57606737E+03  d E =0.000000E+00
  in kB      -0.69030    -0.42857    -0.84178    -0.52308     0.13685    -0.06179
  largest force 1.1 meV/Å
```

For ε₆ = −1.5%, the points were:

```
point 1
DAV:  24    -0.576065335712E+03    0.33643E-06   -0.73062E-07  8715   0.497E-03
   1 F= -.57606534E+03 E0= -.57606534E+03  d E =0.000000E+00
  in kB      -2.76826    -3.03124    -2.72523     1.75128    -0.19784     1.01340
  largest force 114.4 meV/Å
point 2
DAV:  12    -0.576065584785E+03    0.38045E-06   -0.58792E-06 15225   0.208E-02
   1 F= -.57606558E+03 E0= -.57606558E+03  d E =0.000000E+00
  in kB      -0.95144    -0.69072    -0.92936     0.21906    -0.23115    -0.03387
  largest force 38.4 meV/Å
point 3
DAV:  12    -0.576068058511E+03   -0.39486E-06   -0.80633E-06 18285   0.141E-02
   1 F= -.57606806E+03 E0= -.57606806E+03  d E =0.000000E+00
  in kB      -0.65040    -0.50878    -0.51307    -0.04844    -0.15103    -0.15797
  largest force 32.2 meV/Å
point 4
DAV:  14    -0.576067722509E+03   -0.20651E-06   -0.32326E-06 13620   0.144E-02
   1 F= -.57606772E+03 E0= -.57606772E+03  d E =0.000000E+00
  in kB      -0.65708    -0.78207    -0.37178     0.22970    -0.05475     0.02446
  largest force 22.9 meV/Å
point 5
DAV:  12    -0.576068797054E+03    0.49993E-06   -0.66634E-06 16845   0.241E-02
   1 F= -.57606880E+03 E0= -.57606880E+03  d E =0.000000E+00
  in kB      -0.69083    -0.78817    -0.48073     0.34202    -0.11114     0.10012
  largest force 13.2 meV/Å
point 6
DAV:  17    -0.576068229612E+03   -0.22782E-06   -0.63214E-07  9840   0.606E-03
   1 F= -.57606823E+03 E0= -.57606823E+03  d E =0.000000E+00
  in kB      -0.69450    -0.69429    -0.63036     0.24442    -0.16926     0.00597
  largest force 13.5 meV/Å
point 7
DAV:  17    -0.576068005506E+03    0.29557E-06   -0.56093E-06 14565   0.106E-02
   1 F= -.57606801E+03 E0= -.57606801E+03  d E =0.000000E+00
  in kB      -0.72615    -0.73673    -0.65749     0.23726    -0.13955    -0.05533
  largest force 18.6 meV/Å
point 8
DAV:  16    -0.576056751060E+03   -0.16453E-06   -0.13390E-06 10785   0.902E-03
   1 F= -.57605675E+03 E0= -.57605675E+03  d E =0.000000E+00
  in kB      -0.77176    -0.84748    -0.44315     0.17901     0.20130    -0.59200
  largest force 59.5 meV/Å
point 9
DAV:  16    -0.576067626264E+03    0.48837E-06   -0.45388E-06 13050   0.112E-02
   1 F= -.57606763E+03 E0= -.57606763E+03  d E =0.000000E+00
  in kB      -0.68877    -0.78937    -0.55358     0.27193    -0.07204    -0.16394
  largest force 36.8 meV/Å
point 10
DAV:  12    -0.576067864873E+03    0.99804E-07   -0.35913E-06 14445   0.157E-02
   1 F= -.57606786E+03 E0= -.57606786E+03  d E =0.000000E+00
  in kB      -0.61914    -0.75975    -0.34839     0.21187    -0.01014    -0.15330
  largest force 24.0 meV/Å
point 11
DAV:  12    -0.576068429906E+03   -0.12422E-06   -0.66574E-06 15600   0.139E-02
   1 F= -.57606843E+03 E0= -.57606843E+03  d E =0.000000E+00
  in kB      -0.69149    -0.78215    -0.52509     0.23835    -0.08470    -0.08626
  largest force 13.0 meV/Å
point 12
DAV:   9    -0.576068502811E+03   -0.23832E-06   -0.44297E-06 15285   0.141E-02
   1 F= -.57606850E+03 E0= -.57606850E+03  d E =0.000000E+00
  in kB      -0.69919    -0.80483    -0.55076     0.23759    -0.07956    -0.07540
  largest force 9.7 meV/Å
point 13
DAV:  11    -0.576068655161E+03    0.61142E-06   -0.21022E-06 12285   0.142E-02
   1 F= -.57606866E+03 E0= -.57606866E+03  d E =0.000000E+00
  in kB      -0.66917    -0.78706    -0.48467     0.23910    -0.06290    -0.06934
  largest force 10.6 meV/Å
point 14
DAV:  12    -0.576068846233E+03    0.55773E-06   -0.25546E-06 10920   0.140E-02
   1 F= -.57606885E+03 E0= -.57606885E+03  d E =0.000000E+00
  in kB      -0.66987    -0.72432    -0.44679     0.23117    -0.07607    -0.03294
  largest force 6.9 meV/Å
point 15
DAV:  12    -0.576068881939E+03   -0.40274E-06   -0.39484E-06 13830   0.110E-02
   1 F= -.57606888E+03 E0= -.57606888E+03  d E =0.000000E+00
  in kB      -0.69279    -0.73523    -0.43998     0.22362    -0.10573    -0.03394
  largest force 6.2 meV/Å
point 16
DAV:   9    -0.576068920325E+03   -0.31709E-07   -0.19959E-06 11190   0.117E-02
   1 F= -.57606892E+03 E0= -.57606892E+03  d E =0.000000E+00
  in kB      -0.72289    -0.78045    -0.49660     0.24258    -0.10384    -0.02215
  largest force 5.7 meV/Å
point 17
DAV:  17    -0.576053296003E+03   -0.12134E-06   -0.20272E-06 11985   0.126E-02
   1 F= -.57605330E+03 E0= -.57605330E+03  d E =0.000000E+00
  in kB      -0.77067    -1.03079    -1.29109     0.69299    -0.12699     0.32863
  largest force 70.6 meV/Å
point 18
DAV:  15    -0.576068903166E+03    0.23884E-06   -0.21675E-06 10395   0.140E-02
   1 F= -.57606890E+03 E0= -.57606890E+03  d E =0.000000E+00
  in kB      -0.67417    -0.73400    -0.49732     0.26442    -0.09786    -0.01182
  largest force 6.3 meV/Å
point 19
DAV:   5    -0.576068903234E+03   -0.25295E-07   -0.61336E-07  8580   0.791E-03
   1 F= -.57606890E+03 E0= -.57606890E+03  d E =0.000000E+00
  in kB      -0.67068    -0.73431    -0.49683     0.26435    -0.09927    -0.01271
  largest force 7.0 meV/Å
```

Less the offset, the relaxed stress is -0.001 -0.027 0.014 -0.014 0.006 0.052 GPa, and the opposite strain's -0.003 0.003 -0.020 0.010 0.001 -0.026. Half their difference is 0.001 -0.015 0.017 -0.012 0.002 0.039 GPa. Doubled, that is 0.002 -0.031 0.034 -0.024 0.005 0.079 GPa, against the whole strain's -0.003 -0.031 0.029 -0.026 0.005 0.077. The difference has a part of 0.0039 GPa that is common to the three normal stresses, and at most 0.0036 GPa besides. The first is read as noise in the pressure, which any strain would have, and over a normal strain of 2% it is 0.19 GPa in a constant. The second holds noise as well as any curvature, and over the whole strain's smallest component, 3%, it is 0.12 GPa.

### The tensor

A least-squares fit of a tensor with the crystal's symmetry to all these stresses has 15 to spare. It leaves at most 0.13 GPa unexplained in a constant, and a standard deviation of 0.09 GPa. With the atoms relaxed it is, in GPa:

```
    31.5      5.6      7.4      1.8      0.0     -0.1
     5.6     18.8      8.2     -0.7      0.0     -1.0
     7.4      8.2     17.7     -1.1      0.6      0.9
     1.8     -0.7     -1.1      6.2      0.8     -0.9
     0.0      0.0      0.6      0.8      6.8      0.2
    -0.1     -1.0      0.9     -0.9      0.2      2.6
```

With the atoms clamped it is:

```
    56.5     21.5     34.8      8.1     -0.6     -2.2
    21.5     45.3     25.2      1.2     -0.5     -5.5
    34.8     25.2     59.6      7.8     -3.9     -0.2
     8.1      1.2      7.8     15.3      1.0     -0.4
    -0.6     -0.5     -3.9      1.0     22.6      6.7
    -2.2     -5.5     -0.2     -0.4      6.7     12.9
```

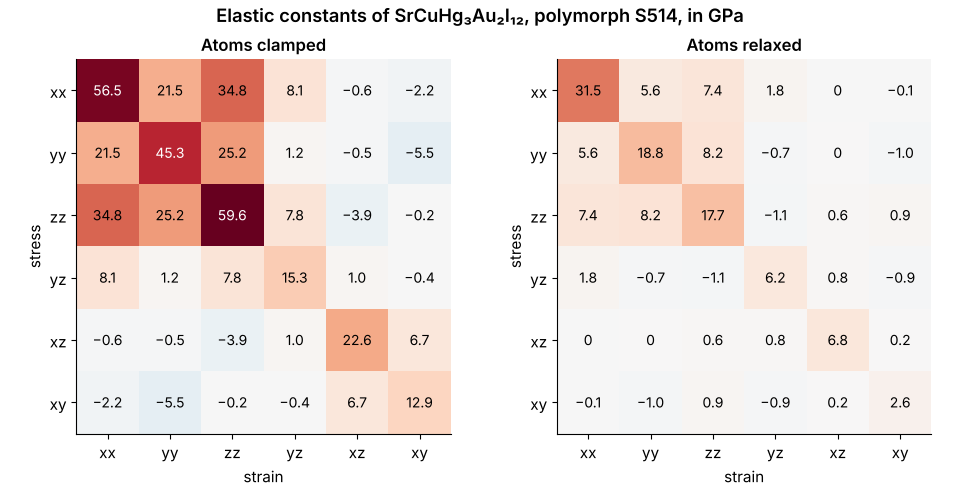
The elastic constants of polymorph S514 in GPa, with the atoms carried along by the strain (left) and after they relax (right). The atoms' own relaxation lowers the six diagonal constants by 44 to 80%.

The error bar of a constant is taken as the root of the summed squares of the fit's scatter and the change with the size of the strain, which is √(0.09² + 0.12²) = 0.15 GPa. A constant with an index of 1, 2 or 3 also has the noise in the pressure, which makes √(0.15² + 0.19²) = 0.25 GPa. It covers those alone, as far as the runs here test them. It leaves out the k-mesh, which wasn't tested, the cutoff, the Fourier grids, the limit on forces, the stress left in the unstrained cell, the functional's error and the effect of temperature.

A crystal is mechanically stable if every strain costs energy, which needs all six eigenvalues to be positive in Kelvin's form, where each shear's row and column is multiplied by √2. They are 4.1, 9.2, 12.1, 14.5, 20.6 and 38.6 GPa. It is mechanically stable, since the tensor's least eigenvalue is 4.1 GPa, for a strain in the proportions ε₂ = 0.16, ε₃ = −0.14, ε₄ = 0.22, ε₅ = −0.06, ε₆ = 1. This tests uniform strains only. The atoms relax within each strained cell's own size and symmetry, so an unstable vibration need not show.

In 2 of the 15 cells the relaxation stopped above the limit on forces, at up to 8 meV/Å.

### A polycrystal's moduli

The compliance is the tensor's inverse. In 1/TPa it is:

```
   36.77    -5.61   -13.67   -14.14     3.02    -0.65
   -5.61    71.84   -32.69     9.98     0.20    43.79
  -13.67   -32.69    80.24    10.11    -7.25   -39.02
  -14.14     9.98    10.11   181.38   -24.54    64.95
    3.02     0.20    -7.25   -24.54   150.57   -17.74
   -0.65    43.79   -39.02    64.95   -17.74   446.26
```

Voigt's bound gives every grain the same strain. With A = C₁₁ + C₂₂ + C₃₃ = 68.0, B = C₁₂ + C₁₃ + C₂₃ = 21.2 and D = C₄₄ + C₅₅ + C₆₆ = 15.6 GPa, the bulk modulus is (A + 2B)/9 = 12.3 GPa and the shear modulus (A − B + 3D)/15 = 6.2 GPa. Reuss's bound gives every grain the same stress. The same sums of the compliance are A′ = 188.85, B′ = -51.96 and D′ = 778.21 per TPa, so the bulk modulus is 1/(A′ + 2B′) = 11.8 GPa and the shear modulus 15/(4A′ − 4B′ + 3D′) = 4.5 GPa.

Hill's means of the two bounds are K = 12.0 GPa and G = 5.4 GPa. Young's modulus is then 9KG/(3K + G) = 14.1 GPa, and Poisson's ratio (3K − 2G)/(6K + 2G) = 0.305. The universal index of anisotropy comes from the ratios of the bounds, as 5 × 6.233/4.548 + 12.277/11.775 − 6 = 1.89, where an isotropic solid has 0. The bounds are so far apart that the means are only a rough guide.

Pugh's ratio K/G is 2.23. The larger it is, the more easily the crystal shears for its resistance to compression.

### How it depends on direction

Written with four indices, C_ijkl is the entry of Voigt's matrix, and S_ijkl is that of the compliance above, halved for each of its two pairs of indices that is a shear. Along a unit vector n, Young's modulus is 1/(S_ijkl n_i n_j n_k n_l), and the linear compressibility, by which a pressure shortens that direction, is S_ijkk n_i n_j. The shear modulus and Poisson's ratio also depend on a second direction at right angles, so the table has their ranges. The squares of the three sound speeds are the eigenvalues of C_ijkl n_j n_l over the density. The directions are those of the conventional cell.

| direction | Young's modulus (GPa) | linear compressibility (1/TPa) | shear modulus (GPa) | Poisson's ratio | sound speeds (km/s) |
| --- | --- | --- | --- | --- | --- |
| [1 0 0] | 27.2 | 17.49 | 2.2 to 6.7 | 0.04 to 0.48 | 0.64, 1.05, 2.25 |
| [0 1 0] | 10.5 | 33.76 | 2.6 to 6.2 | 0.23 to 0.41 | 0.73, 1.02, 1.70 |
| [0 0 1] | 12.2 | 34.86 | 5.3 to 6.5 | 0.12 to 0.45 | 0.97, 1.06, 1.67 |
| [1 1 0] | 6.2 | 30.05 | 6.7 to 7.9 | 0.26 to 0.56 | 1.05, 1.23, 1.58 |
| [1 −1 0] | 13.1 | 30.42 | 2.6 to 5.9 | 0.24 to 0.36 | 0.79, 1.05, 1.73 |
| [1 0 1] | 13.5 | 33.34 | 4.2 to 6.0 | 0.13 to 0.41 | 0.91, 1.04, 1.73 |
| [1 0 −1] | 11.6 | 34.90 | 6.2 to 7.1 | 0.12 to 0.47 | 1.02, 1.09, 1.64 |
| [0 1 1] | 12.7 | 36.16 | 3.6 to 6.2 | 0.10 to 0.45 | 0.88, 1.00, 1.68 |
| [0 1 −1] | 13.7 | 32.83 | 4.9 to 6.4 | -0.05 to 0.60 | 0.92, 1.06, 1.75 |
| [1 1 1] | 13.0 | 34.80 | 3.2 to 6.2 | 0.00 to 0.55 | 0.83, 1.00, 1.73 |
| [1 1 −1] | 14.3 | 32.84 | 5.0 to 6.2 | 0.10 to 0.44 | 0.93, 1.08, 1.76 |
| [1 −1 1] | 13.0 | 31.51 | 4.3 to 7.6 | -0.12 to 0.71 | 0.86, 1.13, 1.75 |
| [1 −1 −1] | 12.2 | 36.32 | 4.4 to 6.1 | 0.24 to 0.32 | 0.94, 1.01, 1.65 |

Over all directions, given as Cartesian unit vectors, Young's modulus runs from 6.1 GPa along (0.62, 0.78, 0.08) to 27.3 GPa along (1.00, 0.00, -0.06), and the linear compressibility runs from 16.90 per TPa along (0.98, -0.15, 0.14) to 36.69 per TPa along (0.00, 0.69, 0.73). The shear modulus runs from 2.1 to 10.5 GPa, and Poisson's ratio from -0.15 to 0.86. For some directions of pull it widens sideways, with a negative Poisson's ratio.

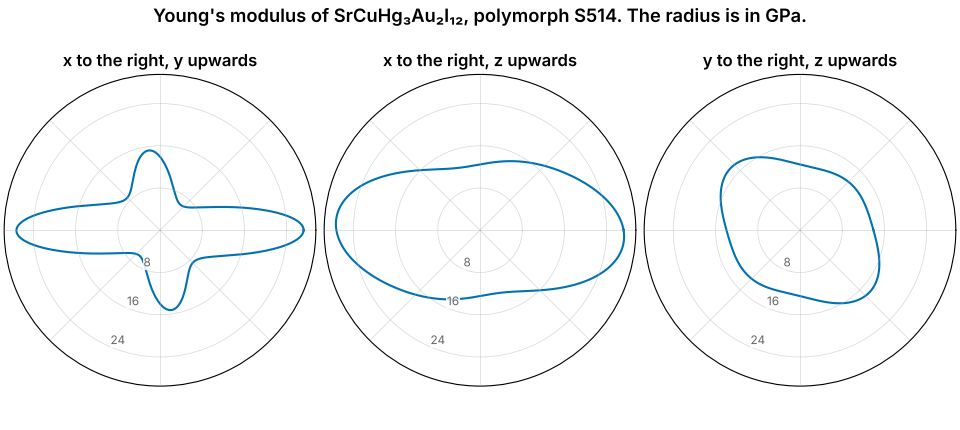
Young's modulus of polymorph S514 along each direction in the three Cartesian planes. An isotropic solid would give three equal circles. Over all directions, in these planes or not, it runs from 6.1 to 27.3 GPa.

### Sound and the Debye temperature

With the standard atomic masses, the cell's 2669.73 u in 713.29 Å³ make a density ρ of 6.215 g/cm³. In a polycrystal the longitudinal speed is √((K + 4G/3)/ρ) = 1.758 km/s and the transverse √(G/ρ) = 0.931 km/s. With these as v_l and v_t, Debye's mean speed is v = [(2/v_t³ + 1/v_l³)/3]^(−1/3) = 1.041 km/s. Averaging the single crystal's own 1/v³ over directions gives 1.019 km/s instead. With 19 atoms in the cell, Debye's wave number is k_D = (6π² N/V)^(1/3) = 1.1641 per Å, and the Debye temperature is ħ k_D v/k_B = 93 K. It governs the lattice's heat capacity at low temperatures, and ignores the optical branches.

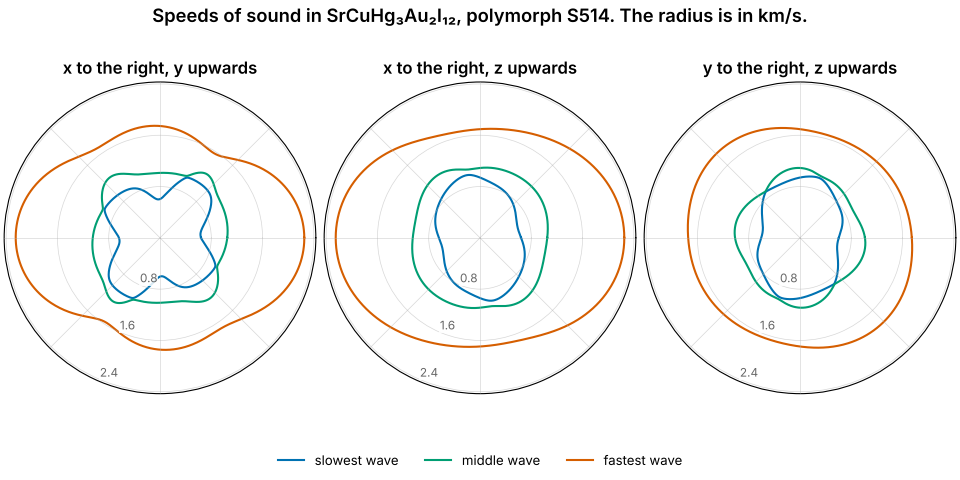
The phase speeds of the three sound waves of polymorph S514 along each direction in the three Cartesian planes. In these planes the slowest falls to 0.59 km/s, and the fastest reaches 2.25 km/s.

For error bars, the working above was repeated on 1,000 tensors. In each, every independent constant was shifted by a Gaussian draw with a standard deviation of 0.15 GPa. The noise in the pressure, 0.19 GPa, was drawn once for all the constants whose indices are both at most 3, and separately for each that has one such index. Half the range that holds the middle 68% of the results gives K = 12.0 ± 0.2 GPa, G = 5.4 ± 0.1 GPa, a Young's modulus of 14.1 ± 0.2 GPa, a Poisson's ratio of 0.305 ± 0.004, a longitudinal speed of 1.76 ± 0.01 km/s, a transverse speed of 0.93 ± 0.01 km/s and a Debye temperature of 93 ± 1 K. These leave out the uncertainty of Hill's mean itself, which the bounds put within ±0.3 GPa for K and ±0.8 GPa for G.

### Films

A film that is held to a substrate has an equal strain e in its plane and no stress on its faces. Its energy per volume is M e², where M is the plane's biaxial modulus, and its strain along the normal is proportional to e. The tensor gives these for the low-index planes:

| plane | biaxial modulus (GPa) | normal strain over e | energy at a misfit of 2% (meV/atom) |
| --- | --- | --- | --- |
| (1 0 0) | 21.5 | -0.56 | 2.0 |
| (0 1 0) | 27.3 | -0.71 | 2.6 |
| (0 0 1) | 23.5 | -0.91 | 2.2 |
| (1 1 0) | 16.9 | -0.91 | 1.6 |
| (1 0 1) | 19.7 | -0.68 | 1.8 |
| (1 0 −1) | 22.9 | -0.51 | 2.1 |
| (1 −1 0) | 14.8 | -1.04 | 1.4 |
| (0 1 1) | 25.3 | -0.83 | 2.4 |
| (0 1 −1) | 29.0 | -0.59 | 2.7 |
| (1 1 1) | 16.9 | -0.92 | 1.6 |
| (1 1 −1) | 18.3 | -0.83 | 1.7 |
| (1 −1 1) | 13.9 | -1.10 | 1.3 |
| (1 −1 −1) | 16.5 | -0.95 | 1.5 |

### How far to trust it

These are the constants of a perfect crystal at 0 K without vibrations. Warming usually softens a crystal, and pores soften a polycrystal much more. No error bar here covers the functional's own error.

## Compression and biaxial strain of SrCuHg3Au2I12, polymorph S514

The elastic constants hold for small strains. These calculations go further, to see how the crystal stiffens under pressure, which of its bonds give way, and what it would cost to hold it to a substrate.

### The set-up

The settings and the unstrained structure are those of the elastic constants: VASP with plane waves up to 600 eV and r²SCAN+rVV10, in a cell of 19 atoms with a 10×5×2 k-mesh. In this calculation the cell at rest has no gap, so every cell's levels are filled by linear tetrahedra, whether or not its distortion opens one. There is no spin polarisation or spin–orbit coupling. Normal stresses first have the finite basis's offset taken off, which the strained cells put at 0.070 GPa, with tension positive, times the unstrained volume over the cell's own. The unstrained cell keeps a stress of 0.010 -0.008 0.015 0.004 0.000 0.012 GPa, with tension positive and in the order xx, yy, zz, yz, xz, xy. All pressures, stresses and energies here are counted from the unstrained cell's. A relaxation starts from a guess in the open learned potential PET-OMat, as far as that stays near the start, and DFT takes it to forces under 10 meV/Å, or 20 after eight points. One that doesn't get there may end by repeating its best geometry. For each point the listings have VASP's last cycle, its energy in eV and its stress, and then the largest force. The stress is in kbar, in the order xx, yy, zz, xy, yz, zx, and is positive in compression, so a tenth of the mean of the first three is a pressure in GPa. The unstrained cell's last point was:

```
DAV:   5    -0.576069471909E+03   -0.27634E-07   -0.49944E-07  8580   0.588E-03
   1 F= -.57606947E+03 E0= -.57606947E+03  d E =0.000000E+00
  in kB      -0.80215    -0.62126    -0.85410    -0.12108    -0.03643     0.00124
```

### Under pressure

At each pressure the cell and the atoms relax to the least enthalpy, E + PV. The cell keeps its atoms and whatever symmetry it has, so a transition that needs a larger or less symmetric one would not show. Space groups are those found within 0.01 Å.

At a target of -0.30 GPa the points were:

```
point 1
DAV:  30    -0.576069472927E+03    0.70870E-06   -0.77738E-07  8580   0.848E-03
   1 F= -.57606947E+03 E0= -.57606947E+03  d E =0.000000E+00
  in kB      -1.04363    -0.83744    -1.10002    -0.12460    -0.04437     0.00566
  largest force 3.6 meV/Å
point 2
DAV:  17    -0.576052471699E+03    0.38788E-07   -0.53012E-06 14580   0.163E-02
   1 F= -.57605247E+03 E0= -.57605247E+03  d E =0.000000E+00
  in kB      -3.33147    -3.10192    -3.29994    -0.15394     0.01632    -0.05101
  largest force 13.6 meV/Å
point 3
DAV:  12    -0.576045451609E+03   -0.57238E-06   -0.80528E-06 17640   0.154E-02
   1 F= -.57604545E+03 E0= -.57604545E+03  d E =0.000000E+00
  in kB      -3.51002    -3.28763    -3.58698    -0.08543    -0.03890    -0.00664
  largest force 26.6 meV/Å
point 4
DAV:  18    -0.575995355371E+03   -0.94744E-07   -0.31608E-07  8565   0.578E-03
   1 F= -.57599536E+03 E0= -.57599536E+03  d E =0.000000E+00
  in kB      -5.54255    -5.25078    -5.91814     0.00298    -0.18971     0.05147
  largest force 58.0 meV/Å
point 5
DAV:  15    -0.576036638581E+03   -0.63109E-06   -0.91453E-07  8790   0.127E-02
   1 F= -.57603664E+03 E0= -.57603664E+03  d E =0.000000E+00
  in kB      -4.36896    -4.26179    -4.50063    -0.09523    -0.08711     0.01634
  largest force 25.8 meV/Å
point 6
DAV:  12    -0.576041353196E+03    0.34521E-06   -0.69424E-07  8580   0.107E-02
   1 F= -.57604135E+03 E0= -.57604135E+03  d E =0.000000E+00
  in kB      -4.27538    -4.15010    -4.39837    -0.11930    -0.08663     0.00009
  largest force 14.4 meV/Å
point 7
DAV:  15    -0.576062499163E+03   -0.92059E-06   -0.60134E-06 13005   0.155E-02
   1 F= -.57606250E+03 E0= -.57606250E+03  d E =0.000000E+00
  in kB      -2.42564    -2.02387    -2.35792    -0.11208     0.07735    -0.04404
  largest force 40.4 meV/Å
point 8
DAV:  16    -0.576049461398E+03   -0.77711E-07   -0.64616E-07  9540   0.955E-03
   1 F= -.57604946E+03 E0= -.57604946E+03  d E =0.000000E+00
  in kB      -3.44679    -3.26685    -3.49725    -0.12025    -0.02743    -0.00485
  largest force 5.8 meV/Å
point 9
DAV:  12    -0.576046556415E+03    0.11647E-06   -0.54367E-07  8580   0.975E-03
   1 F= -.57604656E+03 E0= -.57604656E+03  d E =0.000000E+00
  in kB      -3.71436    -3.53950    -3.75598    -0.12839    -0.02229    -0.02513
  largest force 4.6 meV/Å
```

The last point's cell, positions and forces are:

```
  volume of cell :      735.12
      direct lattice vectors                 reciprocal lattice vectors
     4.378117845  0.004877878 -0.007093649     0.228459934 -0.040923626  0.003509256
     1.470053071  8.208263922  0.018149783    -0.000172232  0.121908971 -0.022469814
     0.361486681  3.773273348 20.468955249     0.000079327 -0.000122279  0.048875612

 POSITION                                       TOTAL-FORCE (eV/Angst)
 -----------------------------------------------------------------------------------
      2.83804      8.54011     17.37032         0.003757     -0.000419      0.000718
      4.69342      4.38180      0.06749         0.000010     -0.000171     -0.000746
      1.48437      8.51231      9.17389        -0.000250     -0.000846     -0.000894
      1.69064      2.36958     12.18652        -0.001504      0.000827      0.000123
      2.89668     10.38865     19.16083        -0.000733     -0.000201      0.000380
      1.58847      2.71358      5.89513         0.000032     -0.000363      0.000832
      0.29866      1.26437      1.82337        -0.000199      0.000381     -0.000035
      2.83549      6.33761     18.77680        -0.000556      0.000673      0.000377
      4.76469      6.95447      5.29592         0.000963     -0.000793     -0.001459
      0.64680      4.35350     15.72437        -0.001150     -0.000088      0.000269
      3.99215      4.55202      8.87825        -0.000874      0.000406     -0.000553
      2.99398      6.34741     12.62133        -0.000339      0.000582     -0.000671
      2.51587      5.01272      2.41511        -0.000063     -0.000562     -0.000172
      5.10630      8.25522     15.77467        -0.000373      0.000387      0.000600
      3.63472      3.34145     13.67528        -0.001007     -0.000281     -0.000183
      3.71319     10.47617     15.83350        -0.000392      0.001368     -0.000916
      3.02707      7.80915      7.11258         0.002156      0.002598      0.002868
      3.08949      2.23761      3.74677        -0.002808     -0.000648     -0.002103
      1.39464      5.53620     10.61813         0.003331     -0.002851      0.001563
 -----------------------------------------------------------------------------------
    total drift:                               -0.003023     -0.004889      0.000418
```

At a target of 0.30 GPa the points were:

```
point 1
DAV:  30    -0.576069472921E+03    0.70703E-06   -0.77839E-07  8580   0.847E-03
   1 F= -.57606947E+03 E0= -.57606947E+03  d E =0.000000E+00
  in kB      -1.04372    -0.83748    -1.10007    -0.12460    -0.04438     0.00566
  largest force 3.6 meV/Å
point 2
DAV:  15    -0.576045486975E+03   -0.70522E-07   -0.30309E-06 11520   0.143E-02
   1 F= -.57604549E+03 E0= -.57604549E+03  d E =0.000000E+00
  in kB       2.67742     3.00069     2.81515    -0.09867     0.09340    -0.00516
  largest force 21.4 meV/Å
point 3
DAV:  15    -0.576053753375E+03   -0.20670E-06   -0.16544E-06  9240   0.121E-02
   1 F= -.57605375E+03 E0= -.57605375E+03  d E =0.000000E+00
  in kB       2.62503     2.67331     2.49824    -0.12152    -0.03727     0.00316
  largest force 13.6 meV/Å
point 4
DAV:  12    -0.576058518251E+03    0.19594E-07   -0.89744E-07  8625   0.777E-03
   1 F= -.57605852E+03 E0= -.57605852E+03  d E =0.000000E+00
  in kB       2.24632     2.44698     2.18259    -0.09090    -0.05547    -0.01817
  largest force 7.2 meV/Å
point 5
DAV:   9    -0.576058879329E+03    0.20077E-06   -0.40116E-06 11850   0.142E-02
   1 F= -.57605888E+03 E0= -.57605888E+03  d E =0.000000E+00
  in kB       1.76730     1.95999     1.75014    -0.14828    -0.04434     0.00401
  largest force 13.2 meV/Å
point 6
DAV:  12    -0.576056013518E+03   -0.20917E-06   -0.21603E-06 10845   0.637E-03
   1 F= -.57605601E+03 E0= -.57605601E+03  d E =0.000000E+00
  in kB       1.96963     2.10218     1.94191    -0.17824    -0.02324     0.03214
  largest force 13.8 meV/Å
point 7
DAV:  12    -0.576052891988E+03    0.60501E-06   -0.54487E-06 14535   0.126E-02
   1 F= -.57605289E+03 E0= -.57605289E+03  d E =0.000000E+00
  in kB       2.28597     2.45494     2.21245    -0.13620    -0.00843     0.03814
  largest force 12.2 meV/Å
point 8
DAV:  12    -0.576054215045E+03    0.75126E-06   -0.37594E-06 12255   0.146E-02
   1 F= -.57605422E+03 E0= -.57605422E+03  d E =0.000000E+00
  in kB       2.40817     2.63162     2.31573    -0.06593    -0.05155    -0.00931
  largest force 12.2 meV/Å
point 9
DAV:  20    -0.576052816155E+03    0.32715E-06   -0.25332E-06 11445   0.853E-03
   1 F= -.57605282E+03 E0= -.57605282E+03  d E =0.000000E+00
  in kB       1.93436     2.16742     1.89796     0.00514    -0.05886    -0.11584
  largest force 47.1 meV/Å
point 10
DAV:  13    -0.576055586846E+03    0.81637E-06   -0.47859E-06 15810   0.202E-02
   1 F= -.57605559E+03 E0= -.57605559E+03  d E =0.000000E+00
  in kB       2.48633     2.66294     2.43944    -0.08880    -0.03433    -0.03883
  largest force 29.6 meV/Å
point 11
DAV:  17    -0.576059741660E+03    0.16633E-06   -0.42848E-07  8580   0.609E-03
   1 F= -.57605974E+03 E0= -.57605974E+03  d E =0.000000E+00
  in kB       1.57826     1.70993     1.64390    -0.14974    -0.02442    -0.07182
  largest force 28.2 meV/Å
point 12
DAV:  15    -0.576057803298E+03   -0.22851E-06   -0.10319E-06  8580   0.688E-03
   1 F= -.57605780E+03 E0= -.57605780E+03  d E =0.000000E+00
  in kB       1.92101     2.09364     1.89575    -0.13330    -0.03181    -0.01810
  largest force 11.4 meV/Å
```

The last point's cell, positions and forces are:

```
  volume of cell :      698.48
      direct lattice vectors                 reciprocal lattice vectors
     4.334353927 -0.002002931 -0.001192976     0.230696631 -0.041400919  0.003162270
     1.442634385  8.038646046 -0.001126613     0.000051256  0.124386691 -0.022612624
     0.379161103  3.643832487 20.044719241     0.000013733  0.000004527  0.049887369

 POSITION                                       TOTAL-FORCE (eV/Angst)
 -----------------------------------------------------------------------------------
      2.88619      8.29973     16.98764        -0.000597      0.000704      0.000458
      4.67429      4.27591      0.06309        -0.000469     -0.000393      0.000202
      5.65483      8.33748      9.03568        -0.000337      0.000388      0.000525
      1.72767      2.25852     11.86727        -0.002547      0.000447     -0.000477
      2.91657     10.16448     18.76243         0.000028      0.001397      0.000333
      1.52162      2.65140      5.81021        -0.000654      0.002791      0.001317
      0.32754      1.15673      1.77189        -0.000417     -0.001340     -0.000546
      2.86376      6.09738     18.37511        -0.000630     -0.003392     -0.000017
      4.68718      6.78016      5.19386        -0.000548     -0.000545      0.000485
      0.69686      4.29932     15.39573        -0.001140      0.001649      0.000638
      3.84143      4.40639      8.64134         0.000289     -0.001590     -0.001217
      2.96764      6.20809     12.35343        -0.000579      0.000045     -0.000426
      2.51212      4.90450      2.40454        -0.001169     -0.000078      0.000035
      5.12613      8.04769     15.38656         0.000923     -0.003833     -0.000750
      3.66433      3.28202     13.33378         0.003584     -0.002133     -0.001349
      3.74868     10.27025     15.49979        -0.001412      0.000916     -0.000677
      2.90593      7.62683      6.99300         0.000087      0.001484     -0.001477
      3.07403      2.12284      3.70170        -0.003294     -0.003313      0.000495
      1.30080      5.38218     10.38620         0.008884      0.006796      0.002450
 -----------------------------------------------------------------------------------
    total drift:                               -0.000662      0.004883     -0.007784
```

At a target of 0.75 GPa the points were:

```
point 1
DAV:  30    -0.576069472921E+03    0.70763E-06   -0.77903E-07  8580   0.848E-03
   1 F= -.57606947E+03 E0= -.57606947E+03  d E =0.000000E+00
  in kB      -1.04368    -0.83743    -1.10003    -0.12460    -0.04437     0.00566
  largest force 3.6 meV/Å
point 2
DAV:  15    -0.576025594277E+03   -0.24651E-07   -0.51828E-06 11835   0.242E-02
   1 F= -.57602559E+03 E0= -.57602559E+03  d E =0.000000E+00
  in kB       4.23765     4.72012     4.47747    -0.09906     0.17615    -0.01681
  largest force 32.4 meV/Å
point 3
DAV:  14    -0.575984128782E+03   -0.16486E-06   -0.53005E-06 13920   0.146E-02
   1 F= -.57598413E+03 E0= -.57598413E+03  d E =0.000000E+00
  in kB       7.36400     7.31667     7.08528    -0.09031    -0.01221    -0.03357
  largest force 43.4 meV/Å
point 4
DAV:  13    -0.575985281819E+03   -0.14964E-06   -0.27072E-06 12540   0.100E-02
   1 F= -.57598528E+03 E0= -.57598528E+03  d E =0.000000E+00
  in kB       7.23183     7.42191     7.27139    -0.05809    -0.02212    -0.06950
  largest force 25.2 meV/Å
point 5
DAV:  15    -0.575996981999E+03    0.44651E-06   -0.12835E-06  9480   0.953E-03
   1 F= -.57599698E+03 E0= -.57599698E+03  d E =0.000000E+00
  in kB       6.94218     7.06020     6.88726    -0.11243    -0.00695     0.00706
  largest force 9.5 meV/Å
point 6
DAV:  14    -0.576008339248E+03    0.37537E-06   -0.19417E-06 11595   0.166E-02
   1 F= -.57600834E+03 E0= -.57600834E+03  d E =0.000000E+00
  in kB       6.19837     6.40012     6.15220    -0.14492    -0.02684    -0.02122
  largest force 21.1 meV/Å
point 7
DAV:  14    -0.576008751524E+03   -0.79524E-06   -0.21180E-06 13080   0.133E-02
   1 F= -.57600875E+03 E0= -.57600875E+03  d E =0.000000E+00
  in kB       5.85937     6.03725     5.73439    -0.15621    -0.07510    -0.06484
  largest force 22.9 meV/Å
point 8
DAV:  15    -0.575996144841E+03    0.77780E-08   -0.10686E-06  8715   0.106E-02
   1 F= -.57599614E+03 E0= -.57599614E+03  d E =0.000000E+00
  in kB       6.43226     6.61454     6.31104    -0.10026    -0.05591    -0.06409
  largest force 34.2 meV/Å
point 9
DAV:  16    -0.575958290903E+03   -0.30387E-06   -0.64506E-07  8610   0.109E-02
   1 F= -.57595829E+03 E0= -.57595829E+03  d E =0.000000E+00
  in kB       8.46363     8.65220     8.52122     0.01747    -0.02622     0.00407
  largest force 63.5 meV/Å
point 10
DAV:  17    -0.575989737883E+03    0.17204E-06   -0.21807E-06 11670   0.735E-03
   1 F= -.57598974E+03 E0= -.57598974E+03  d E =0.000000E+00
  in kB       6.94582     7.07653     6.89214    -0.09719    -0.00015     0.01056
  largest force 15.7 meV/Å
point 11
DAV:  12    -0.575990715190E+03    0.35101E-06   -0.32764E-06 13995   0.177E-02
   1 F= -.57599072E+03 E0= -.57599072E+03  d E =0.000000E+00
  in kB       6.78247     7.04018     6.76303    -0.11360    -0.08633     0.07529
  largest force 14.3 meV/Å
```

The last point's cell, positions and forces are:

```
  volume of cell :      676.90
      direct lattice vectors                 reciprocal lattice vectors
     4.304536416 -0.004094307 -0.003408277     0.232275953 -0.041786031  0.003339626
     1.428789386  7.942311533  0.001275176     0.000101576  0.125893341 -0.022946674
     0.364454571  3.608102829 19.796905452     0.000039983 -0.000015303  0.050514998

 POSITION                                       TOTAL-FORCE (eV/Angst)
 -----------------------------------------------------------------------------------
      2.89820      8.18243     16.77705         0.000104     -0.001502      0.001963
      4.65895      4.20294      0.06470         0.000722      0.001992     -0.000414
      5.52559      8.27860      8.94313         0.006298     -0.001659      0.002903
      1.72230      2.23331     11.67076        -0.011197      0.000381      0.005332
      2.89897     10.05956     18.53687         0.000372      0.002333     -0.000772
      1.47132      2.62899      5.75935        -0.003406     -0.000269     -0.003850
      0.34065      1.08954      1.75005         0.001190      0.000774     -0.000481
      2.85330      5.98120     18.15137         0.001137     -0.001454     -0.000848
      4.64584      6.69261      5.13127         0.002198      0.001326     -0.000494
      0.70339      4.28764     15.20114        -0.001428      0.002790      0.000776
      3.73813      4.37294      8.50838         0.002737      0.000731      0.001100
      2.93542      6.17032     12.20987         0.003177      0.004725      0.000793
      2.50994      4.83777      2.40125        -0.000806      0.000738     -0.000364
      5.11406      7.95386     15.17193         0.000448      0.000404     -0.003687
      3.66644      3.25566     13.12508         0.010556     -0.009562      0.000830
      3.75384     10.17966     15.31849        -0.006133     -0.005403      0.007930
      2.84530      7.53445      6.92875        -0.010442      0.002755     -0.001684
      3.04887      2.04841      3.67655         0.003375      0.002135      0.000566
      1.22345      5.36106     10.26444         0.001100     -0.001235     -0.009597
 -----------------------------------------------------------------------------------
    total drift:                                0.001113     -0.014733      0.004152
```

At a target of 1.50 GPa the points were:

```
point 1
DAV:  30    -0.576069472928E+03    0.71160E-06   -0.77968E-07  8580   0.853E-03
   1 F= -.57606947E+03 E0= -.57606947E+03  d E =0.000000E+00
  in kB      -1.04419    -0.83787    -1.10052    -0.12460    -0.04438     0.00563
  largest force 3.6 meV/Å
point 2
DAV:  15    -0.576025636033E+03    0.40502E-07   -0.52919E-06 12000   0.242E-02
   1 F= -.57602564E+03 E0= -.57602564E+03  d E =0.000000E+00
  in kB       4.21430     4.70464     4.44798    -0.10058     0.17152    -0.01734
  largest force 32.9 meV/Å
point 3
DAV:  16    -0.575864637678E+03   -0.92494E-06   -0.24921E-06 10500   0.276E-02
   1 F= -.57586464E+03 E0= -.57586464E+03  d E =0.000000E+00
  in kB      12.31981    12.84812    12.33312    -0.03911     0.31236    -0.13320
  largest force 51.6 meV/Å
point 4
DAV:  22    -0.575784585101E+03    0.93403E-06   -0.34228E-06 11190   0.281E-02
   1 F= -.57578459E+03 E0= -.57578459E+03  d E =0.000000E+00
  in kB      15.26178    15.65807    15.77977    -0.09830     0.08018    -0.28461
  largest force 117.3 meV/Å
point 5
DAV:  13    -0.575815368856E+03    0.76307E-06   -0.44764E-06 16845   0.351E-02
   1 F= -.57581537E+03 E0= -.57581537E+03  d E =0.000000E+00
  in kB      14.96366    14.33180    14.72227    -0.05304     0.01466    -0.04672
  largest force 25.4 meV/Å
point 6
DAV:  12    -0.575811821955E+03    0.69998E-06   -0.60007E-06 16770   0.269E-02
   1 F= -.57581182E+03 E0= -.57581182E+03  d E =0.000000E+00
  in kB      14.44344    14.82627    14.40318    -0.08258    -0.08767    -0.08388
  largest force 27.5 meV/Å
point 7
DAV:  13    -0.575816169412E+03    0.41866E-06   -0.79157E-07  9000   0.961E-03
   1 F= -.57581617E+03 E0= -.57581617E+03  d E =0.000000E+00
  in kB      14.19940    14.67309    14.28202    -0.13544    -0.06521    -0.06894
  largest force 19.0 meV/Å
point 8
DAV:  20    -0.575823469701E+03   -0.10724E-06   -0.30192E-07  8550   0.683E-03
   1 F= -.57582347E+03 E0= -.57582347E+03  d E =0.000000E+00
  in kB      13.61075    13.52413    13.51652    -0.15488     0.14184    -0.05039
  largest force 55.0 meV/Å
point 9
DAV:  14    -0.575825430126E+03    0.52969E-08   -0.54555E-06 15855   0.240E-02
   1 F= -.57582543E+03 E0= -.57582543E+03  d E =0.000000E+00
  in kB      14.18016    13.90939    14.00631    -0.12946     0.11262    -0.01261
  largest force 24.6 meV/Å
point 10
DAV:  10    -0.575826021210E+03   -0.47010E-06   -0.83787E-06 20025   0.322E-02
   1 F= -.57582602E+03 E0= -.57582602E+03  d E =0.000000E+00
  in kB      13.94632    14.03474    13.84554    -0.11621    -0.04984     0.02319
  largest force 10.1 meV/Å
```

The last point's cell, positions and forces are:

```
  volume of cell :      652.73
      direct lattice vectors                 reciprocal lattice vectors
     4.265476986 -0.008151113 -0.008401936     0.234367307 -0.042084351  0.003735697
     1.408199976  7.843301143  0.011832020     0.000197372  0.127497335 -0.023489828
     0.334368742  3.593916176 19.509752044     0.000100811 -0.000095447  0.051272272

 POSITION                                       TOTAL-FORCE (eV/Angst)
 -----------------------------------------------------------------------------------
      2.88530      8.08576     16.53976         0.000592      0.001104     -0.001148
      4.64562      4.12649      0.06408        -0.001100     -0.001020      0.000289
      5.37682      8.21221      8.84112         0.000133      0.000547      0.000323
      1.67787      2.22250     11.47441        -0.005434      0.000327     -0.001144
      2.87458      9.97850     18.28293        -0.000389      0.001053      0.000210
      1.38812      2.59360      5.67701         0.006549     -0.000418     -0.001413
      0.36172      1.01958      1.71428         0.002431     -0.001958     -0.006283
      2.83123      5.88670     17.89382        -0.000904      0.000889     -0.001789
      4.59948      6.60111      5.05698         0.002025      0.000878      0.002806
      0.69117      4.31513     14.98882        -0.001888      0.002799     -0.004117
      3.60478      4.32934      8.34800        -0.003675     -0.001301      0.000605
      2.88967      6.14404     12.03470        -0.002465     -0.009756      0.001282
      2.51505      4.76542      2.39715         0.000405      0.000802     -0.000467
      5.07931      7.89997     14.92210        -0.001189      0.002197      0.001324
      3.63599      3.25339     12.90378         0.005421      0.006440      0.002404
      3.73798     10.12886     15.14909        -0.000019     -0.001509     -0.001437
      2.76499      7.43523      6.84892         0.000683      0.003071      0.005946
      3.02244      1.96997      3.63652        -0.002891      0.001633      0.002531
      1.13418      5.32627     10.11402         0.001716     -0.005778      0.000078
 -----------------------------------------------------------------------------------
    total drift:                                0.006655      0.001226      0.014421
```

At a target of 2.00 GPa the points were:

```
point 1
DAV:  16    -0.575637139405E+03    0.12504E-06   -0.27355E-06 11445   0.102E-02
   1 F= -.57563714E+03 E0= -.57563714E+03  d E =0.000000E+00
  in kB      18.43914    19.01079    19.12137     0.14007     0.51851    -0.03648
  largest force 107.8 meV/Å
point 2
DAV:  17    -0.575673781104E+03   -0.94383E-06   -0.36181E-06 12090   0.173E-02
   1 F= -.57567378E+03 E0= -.57567378E+03  d E =0.000000E+00
  in kB      18.92502    19.30546    19.05603    -0.02639     0.13749    -0.16660
  largest force 69.8 meV/Å
point 3
DAV:  16    -0.575678773643E+03    0.73696E-06   -0.75287E-07  8580   0.108E-02
   1 F= -.57567877E+03 E0= -.57567877E+03  d E =0.000000E+00
  in kB      19.12709    19.22411    19.01621     0.01667    -0.03039    -0.03963
  largest force 39.1 meV/Å
point 4
DAV:  13    -0.575670171864E+03    0.58771E-06   -0.12449E-06  9450   0.220E-02
   1 F= -.57567017E+03 E0= -.57567017E+03  d E =0.000000E+00
  in kB      19.26434    19.29406    19.10600    -0.03372    -0.01573    -0.07718
  largest force 13.5 meV/Å
point 5
DAV:  13    -0.575667138865E+03   -0.39300E-06   -0.25998E-06 11880   0.102E-02
   1 F= -.57566714E+03 E0= -.57566714E+03  d E =0.000000E+00
  in kB      19.16758    19.31047    19.07998    -0.13103     0.01891    -0.06027
  largest force 17.5 meV/Å
point 6
DAV:  16    -0.575652277977E+03    0.35474E-07   -0.39628E-07  8580   0.108E-02
   1 F= -.57565228E+03 E0= -.57565228E+03  d E =0.000000E+00
  in kB      19.03785    19.27583    19.10969    -0.41198     0.07507    -0.06890
  largest force 66.5 meV/Å
point 7
DAV:  13    -0.575665593452E+03   -0.91156E-06   -0.60619E-06 15630   0.257E-02
   1 F= -.57566559E+03 E0= -.57566559E+03  d E =0.000000E+00
  in kB      19.17834    19.42481    19.17525    -0.13597    -0.00829    -0.00748
  largest force 27.8 meV/Å
point 8
DAV:  14    -0.575669836616E+03   -0.26466E-06   -0.13437E-06 10410   0.198E-02
   1 F= -.57566984E+03 E0= -.57566984E+03  d E =0.000000E+00
  in kB      18.97980    19.22824    18.99676    -0.14036    -0.03917     0.00329
  largest force 12.9 meV/Å
point 9
DAV:  19    -0.575664668278E+03    0.24142E-06   -0.11822E-06  9585   0.106E-02
   1 F= -.57566467E+03 E0= -.57566467E+03  d E =0.000000E+00
  in kB      19.16578    19.38301    19.16842    -0.17798    -0.03012     0.04848
  largest force 12.6 meV/Å
point 10
DAV:  16    -0.575658413271E+03    0.22949E-06   -0.13885E-06 10485   0.111E-02
   1 F= -.57565841E+03 E0= -.57565841E+03  d E =0.000000E+00
  in kB      18.96831    19.00231    18.86275    -0.23516    -0.06997     0.09358
  largest force 16.9 meV/Å
point 11
DAV:  14    -0.575662213410E+03    0.75303E-06   -0.37448E-06 12060   0.183E-02
   1 F= -.57566221E+03 E0= -.57566221E+03  d E =0.000000E+00
  in kB      19.30832    19.48659    19.24517    -0.17602    -0.07960     0.02207
  largest force 66.5 meV/Å
point 12
DAV:  14    -0.575666044833E+03    0.50396E-06   -0.44894E-06 13635   0.141E-02
   1 F= -.57566604E+03 E0= -.57566604E+03  d E =0.000000E+00
  in kB      18.78508    18.91993    18.70032    -0.10244    -0.03647    -0.01281
  largest force 8.9 meV/Å
```

The last point's cell, positions and forces are:

```
  volume of cell :      637.90
      direct lattice vectors                 reciprocal lattice vectors
     4.242986442  0.002708066 -0.019537735     0.235731205 -0.042982593  0.004499322
     1.419542313  7.788704999  0.032964447    -0.000193168  0.128528402 -0.024135057
     0.292857078  3.628696488 19.321851517     0.000238695 -0.000262741  0.051800600

 POSITION                                       TOTAL-FORCE (eV/Angst)
 -----------------------------------------------------------------------------------
      2.87581      8.06501     16.38750        -0.000785      0.000678      0.001292
      4.66082      4.08051      0.06524        -0.000067      0.000535     -0.000073
      5.29235      8.22842      8.75071         0.002694     -0.003956      0.001459
      1.62397      2.25278     11.32691         0.000374     -0.001418      0.004173
      2.84669      9.96797     18.12221        -0.000281      0.001092     -0.000830
      1.36782      2.58016      5.63880        -0.001273      0.000869     -0.002544
      0.41823      0.98898      1.70961        -0.004222      0.001889     -0.000535
      2.81644      5.86763     17.72935        -0.000956      0.000505     -0.001460
      4.61134      6.56548      5.00287        -0.002000     -0.000965      0.002252
      0.65046      4.36142     14.83852        -0.000883     -0.000800      0.000680
      3.48738      4.35479      8.24687         0.004154      0.000583      0.001560
      2.81984      6.16641     11.93238         0.002682     -0.000265     -0.002218
      2.54776      4.73455      2.39792        -0.001591      0.002864     -0.000966
      5.05152      7.91236     14.76527        -0.000993      0.001556     -0.000911
      3.59308      3.27801     12.74386         0.003482      0.001709      0.002147
      3.72571     10.14136     15.03964         0.002036     -0.000022     -0.000544
      2.73215      7.34585      6.80294        -0.000603      0.005110      0.004082
      3.07413      1.96906      3.63641        -0.005946     -0.005162     -0.001387
      1.01373      5.38127     10.03497         0.004178     -0.004803     -0.006177
 -----------------------------------------------------------------------------------
    total drift:                                0.001839     -0.010757      0.010755
```

Together, the points are:

| pressure (GPa) | volume (Å³/atom) | energy (meV/atom) | a, b, c (Å) | space group | Au–I (Å) | Cu–I (Å) | Hg–I (Å) | Sr–I (Å) |
| --- | --- | --- | --- | --- | --- | --- | --- | --- |
| -0.293 | 38.691 | 1.21 | 4.3781, 8.3389, 20.8170 | P1 | 2.7145 | 2.6581 | 2.7374 | 3.3772 |
| 0.000 | 37.541 | 0.00 | 4.3536, 8.2372, 20.5422 | P1 | 2.7086 | 2.6512 | 2.7423 | 3.3666 |
| 0.274 | 36.762 | 0.61 | 4.3344, 8.1671, 20.3768 | P1 | 2.7082 | 2.6475 | 2.7453 | 3.3566 |
| 0.766 | 35.627 | 4.15 | 4.3045, 8.0698, 20.1263 | P1 | 2.6992 | 2.6390 | 2.7509 | 3.3416 |
| 1.477 | 34.354 | 12.81 | 4.2655, 7.9687, 19.8408 | P1 | 2.6892 | 2.6294 | 2.7586 | 3.3214 |
| 1.964 | 33.574 | 21.23 | 4.2430, 7.9171, 19.6618 | P1 | 2.6813 | 2.6223 | 2.7660 | 3.3075 |

By 1.96 GPa the crystal's lengths have changed by -3.65% on average, and its mean bond lengths by -1.01% for Au–I, -1.09% for Cu–I, +0.87% for Hg–I and -1.76% for Sr–I. The columns of bonds follow the same pairs of atoms at every pressure, those that at rest are within 1.2 times an atom's nearest distance and under 1 Å longer than the sum of the covalent radii, or else under 1.1 times that sum, counting only a cation's distances to anions. No kind of bond shortens nearly as much as the cell, so the volume is lost largely by bending or from the spaces between the polyhedra.

The Birch–Murnaghan equation of third order is P = (3K/2)(x⁷ − x⁵)[1 + (3/4)(K′ − 4)(x² − 1)], with x = (V₀/V)^(1/3). With V₀ held at 37.541 Å³/atom, a fit to 6 points gives K = 11.9 ± 0.5 GPa and K′ = 7.30 ± 0.90, where the error bars are the standard errors of the fit. It returns the pressures -0.322 0.000 0.270 0.753 1.453 1.983 GPa, and misses none by more than 0.028. The same equation fitted to the energies, with V₀ free, gives V₀ = 37.531 Å³/atom, K = 11.8 GPa and K′ = 7.81. A single crystal under pressure has the same stress everywhere, so K should equal Reuss's bound from the elastic tensor, which is 11.8 GPa.

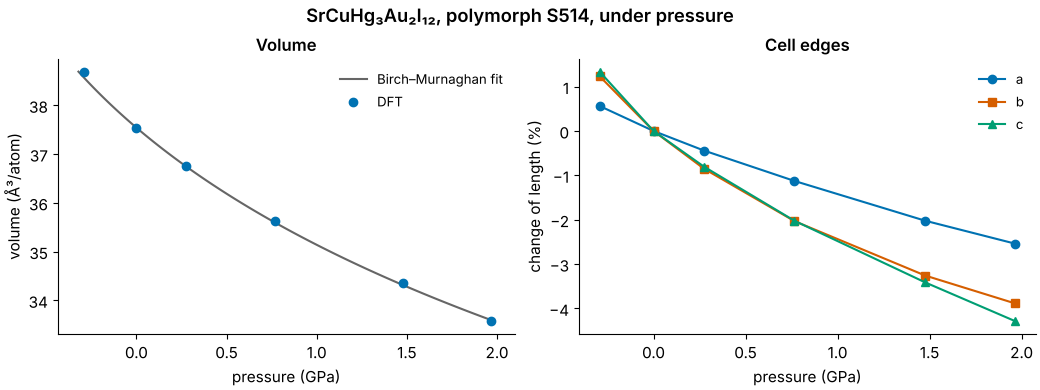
The volume of polymorph S514 against pressure (left), and the change in its cell's edges (right). That is the conventional P1 cell of these runs, whose a, b and c at rest are 4.35, 8.24 and 20.54 Å. At 1.96 GPa the volume is 10.6% smaller than at rest.

### As a strained film

The (0 0 1) planes are the lattice's most widely spaced, with the normal (0.00, 0.00, 1.00), and are the one orientation tried for a film. That plane is stretched or squeezed equally in all directions, as a substrate would hold it, with a positive misfit for a stretch, while the atoms, the thickness and the tilt of the cell's third axis relax. The cell is bulk crystal, with no surface or interface.

At a misfit of -3.0% the points were:

```
point 1
DAV:  32    -0.575759485053E+03    0.87696E-06   -0.93401E-06 14505   0.241E-02
   1 F= -.57575949E+03 E0= -.57575949E+03  d E =0.000000E+00
  in kB      25.61855    23.41202    19.02261    -3.50294     2.78850    -0.42749
  largest force 798.3 meV/Å
point 2
DAV:  16    -0.575936219809E+03    0.37387E-06   -0.45784E-06 13950   0.133E-02
   1 F= -.57593622E+03 E0= -.57593622E+03  d E =0.000000E+00
  in kB      14.57452    11.70648     5.38847    -1.60405     0.84871    -0.13561
  largest force 249.9 meV/Å
point 3
DAV:  17    -0.575957587871E+03    0.37513E-06   -0.16539E-06 10335   0.882E-03
   1 F= -.57595759E+03 E0= -.57595759E+03  d E =0.000000E+00
  in kB      10.09966     6.78487    -0.56570    -0.72389     0.09620    -0.00545
  largest force 33.6 meV/Å
point 4
DAV:  12    -0.575957134126E+03   -0.32040E-07   -0.59223E-06 15525   0.146E-02
   1 F= -.57595713E+03 E0= -.57595713E+03  d E =0.000000E+00
  in kB       9.78702     6.51526    -0.93649    -0.68970     0.10006     0.00338
  largest force 34.7 meV/Å
point 5
DAV:  11    -0.575958412979E+03   -0.14264E-06   -0.25192E-06 10680   0.189E-02
   1 F= -.57595841E+03 E0= -.57595841E+03  d E =0.000000E+00
  in kB       9.87487     6.56874    -0.82411    -0.67527    -0.01428    -0.00439
  largest force 12.7 meV/Å
point 6
DAV:  12    -0.575958505896E+03    0.66640E-06   -0.31644E-06 13020   0.191E-02
   1 F= -.57595851E+03 E0= -.57595851E+03  d E =0.000000E+00
  in kB       9.94921     6.67606    -0.75941    -0.67264    -0.00584    -0.03679
  largest force 10.9 meV/Å
point 7
DAV:  17    -0.575950291361E+03    0.63956E-07   -0.78313E-07  9705   0.772E-03
   1 F= -.57595029E+03 E0= -.57595029E+03  d E =0.000000E+00
  in kB       9.49666     6.37639    -1.46521    -0.60579    -0.06877    -0.19050
  largest force 81.6 meV/Å
point 8
DAV:  16    -0.575958322119E+03   -0.21992E-06   -0.19273E-06 11025   0.103E-02
   1 F= -.57595832E+03 E0= -.57595832E+03  d E =0.000000E+00
  in kB       9.76585     6.50459    -0.99917    -0.68446    -0.01502    -0.05057
  largest force 14.5 meV/Å
point 9
DAV:  10    -0.575958493614E+03    0.21151E-06   -0.94093E-07  8730   0.123E-02
   1 F= -.57595849E+03 E0= -.57595849E+03  d E =0.000000E+00
  in kB       9.89302     6.60697    -0.86529    -0.67492    -0.01703    -0.01680
  largest force 10.0 meV/Å
```

The last point's cell, positions and forces are:

```
  volume of cell :      689.46
      direct lattice vectors                 reciprocal lattice vectors
     4.222990500  0.000000000 -0.006405505     0.236804411 -0.042447098  0.003556040
     1.409202900  7.864861600  0.037988023    -0.000034095  0.127262499 -0.022477938
     0.345812301  3.669804420 20.776669092     0.000073070 -0.000245773  0.048173105

 POSITION                                       TOTAL-FORCE (eV/Angst)
 -----------------------------------------------------------------------------------
      2.81282      8.19777     17.69798         0.001742     -0.003960      0.000262
      4.56515      4.18165      0.09949         0.000587      0.000460      0.001209
      1.36467      8.21062      9.34653         0.000101      0.001632     -0.000836
      1.59676      2.26897     12.35759        -0.000703     -0.002645     -0.001129
      2.80484     10.06190     19.46654         0.000263      0.000491     -0.001893
      1.48233      2.64214      5.96284         0.001318     -0.001049     -0.002177
      0.31604      1.11012      1.87137         0.000830     -0.002194     -0.003121
      2.78640      6.01481     19.10891         0.000599      0.000424     -0.000184
      4.60245      6.62616      5.41356         0.000580     -0.000105     -0.000020
      0.59272      4.30766     15.98024         0.001184      0.002671      0.003671
      3.73254      4.33986      8.96635         0.002201      0.000630      0.000788
      2.89606      6.14914     12.77633        -0.000610     -0.001799     -0.002243
      2.46623      4.86686      2.48006        -0.000008      0.000355     -0.001371
      4.99428      7.90926     16.02853        -0.000179      0.000548     -0.000961
      3.45825      3.36726     13.86833         0.002115      0.001215     -0.000380
      3.59972     10.10662     16.09714        -0.000953     -0.000014      0.001126
      2.84529      7.49215      7.22998        -0.000221     -0.003510      0.000117
      2.97878      2.12511      3.80376        -0.004101      0.008672      0.002895
      1.31858      5.31153     10.72460        -0.004745     -0.001819      0.004248
 -----------------------------------------------------------------------------------
    total drift:                               -0.002170      0.002175      0.007824
```

At a misfit of -1.5% the points were:

```
point 1
DAV:  26    -0.575996161341E+03   -0.15967E-06   -0.27425E-06 12780   0.643E-03
   1 F= -.57599616E+03 E0= -.57599616E+03  d E =0.000000E+00
  in kB      11.25429    10.19844     8.18391    -1.62386     1.33103    -0.22817
  largest force 365.9 meV/Å
point 2
DAV:  17    -0.576042880459E+03    0.39972E-06   -0.82704E-06 14625   0.322E-02
   1 F= -.57604288E+03 E0= -.57604288E+03  d E =0.000000E+00
  in kB       4.72611     2.99647    -0.06087    -0.41874    -0.02595     0.02024
  largest force 16.9 meV/Å
point 3
DAV:  13    -0.576043257543E+03    0.23859E-06   -0.42908E-06 13290   0.129E-02
   1 F= -.57604326E+03 E0= -.57604326E+03  d E =0.000000E+00
  in kB       4.05093     2.35072    -1.13498    -0.33777     0.01606    -0.01791
  largest force 13.1 meV/Å
point 4
DAV:  13    -0.576042941021E+03   -0.49441E-06   -0.24780E-06 11805   0.107E-02
   1 F= -.57604294E+03 E0= -.57604294E+03  d E =0.000000E+00
  in kB       3.84117     2.16601    -1.35247    -0.37404    -0.01682    -0.03039
  largest force 9.4 meV/Å
point 5
DAV:  13    -0.576042118628E+03    0.10867E-06   -0.35786E-06 14490   0.126E-02
   1 F= -.57604212E+03 E0= -.57604212E+03  d E =0.000000E+00
  in kB       3.96734     2.22443    -1.01508    -0.49368    -0.08401    -0.02112
  largest force 19.1 meV/Å
point 6
DAV:  13    -0.576043198634E+03    0.21930E-07   -0.18583E-06 10980   0.153E-02
   1 F= -.57604320E+03 E0= -.57604320E+03  d E =0.000000E+00
  in kB       4.13011     2.39270    -0.80483    -0.49397    -0.09389     0.00893
  largest force 19.4 meV/Å
point 7
DAV:  13    -0.576043535423E+03    0.78255E-06   -0.14439E-06 10515   0.850E-03
   1 F= -.57604354E+03 E0= -.57604354E+03  d E =0.000000E+00
  in kB       4.07432     2.32499    -0.76295    -0.49616    -0.08220     0.00492
  largest force 18.0 meV/Å
point 8
DAV:  16    -0.576038917939E+03   -0.80197E-06   -0.14325E-06 10320   0.121E-02
   1 F= -.57603892E+03 E0= -.57603892E+03  d E =0.000000E+00
  in kB       4.62492     2.81691     0.27895    -0.33166     0.11221    -0.07800
  largest force 42.1 meV/Å
point 9
DAV:  17    -0.576043315973E+03   -0.64184E-06   -0.10145E-06  8580   0.777E-03
   1 F= -.57604332E+03 E0= -.57604332E+03  d E =0.000000E+00
  in kB       4.21877     2.49502    -0.66492    -0.35636     0.01301    -0.02185
  largest force 9.6 meV/Å
```

The last point's cell, positions and forces are:

```
  volume of cell :      701.15
      direct lattice vectors                 reciprocal lattice vectors
     4.288294500 -0.000000000 -0.005000046     0.233196933 -0.041792753  0.003425389
     1.430994700  7.986483100  0.021469228    -0.000026246  0.125276772 -0.022509732
     0.358723263  3.680408821 20.482710141     0.000056953 -0.000141513  0.048846094

 POSITION                                       TOTAL-FORCE (eV/Angst)
 -----------------------------------------------------------------------------------
      2.84414      8.29671     17.40602         0.001192     -0.001910      0.001889
      4.62170      4.25142      0.07952         0.000582      0.000134     -0.000910
      1.37357      8.31702      9.20781        -0.002330      0.001342      0.000802
      1.65985      2.28432     12.16760        -0.002746      0.002441     -0.001763
      2.85262     10.15943     19.17878         0.001311     -0.001587      0.001385
      1.52467      2.65319      5.90340        -0.003278     -0.002828      0.001954
      0.31789      1.15107      1.83088         0.001031     -0.000339     -0.002464
      2.81723      6.10192     18.80790         0.000156     -0.000049      0.000224
      4.66206      6.72309      5.32353         0.003579     -0.000666     -0.002671
      0.64316      4.31702     15.73837        -0.000387      0.003779     -0.000131
      3.80870      4.40490      8.85414        -0.001568     -0.000652     -0.002508
      2.93049      6.20930     12.61341         0.000438      0.001908      0.002616
      2.48767      4.90634      2.44110        -0.000076     -0.000175      0.000669
      5.05615      8.01726     15.77324        -0.001941     -0.002333      0.000354
      3.56754      3.33146     13.65467         0.000515     -0.002814      0.000432
      3.67071     10.22979     15.84880         0.000840      0.001229      0.002043
      2.89700      7.57086      7.13350        -0.000047      0.008008     -0.002201
      3.03976      2.14540      3.76306        -0.003544      0.001223      0.003063
      1.30340      5.40527     10.60338         0.006275     -0.006709     -0.002784
 -----------------------------------------------------------------------------------
    total drift:                                0.000412      0.005619      0.010590
```

At a misfit of +1.5% the points were:

```
point 1
DAV:  22    -0.576041335224E+03    0.61006E-06   -0.28916E-06 11325   0.973E-03
   1 F= -.57604134E+03 E0= -.57604134E+03  d E =0.000000E+00
  in kB      -4.93375    -2.35144    -0.55477     0.03831     0.01651    -0.21018
  largest force 37.9 meV/Å
point 2
DAV:  17    -0.576045658698E+03   -0.46435E-06   -0.20378E-06  9390   0.173E-02
   1 F= -.57604566E+03 E0= -.57604566E+03  d E =0.000000E+00
  in kB      -5.00617    -2.69456    -0.73769     0.02338     0.03208    -0.07257
  largest force 18.1 meV/Å
point 3
DAV:  13    -0.576047244044E+03   -0.92552E-06   -0.44995E-06 11715   0.140E-02
   1 F= -.57604724E+03 E0= -.57604724E+03  d E =0.000000E+00
  in kB      -4.87451    -2.67231    -0.77216     0.05278    -0.06578    -0.00485
  largest force 17.3 meV/Å
point 4
DAV:  16    -0.576042617372E+03   -0.36860E-06   -0.10517E-06  9555   0.953E-03
   1 F= -.57604262E+03 E0= -.57604262E+03  d E =0.000000E+00
  in kB      -4.84226    -2.83464    -1.04215     0.18539    -0.12459     0.12265
  largest force 40.5 meV/Å
point 5
DAV:  15    -0.576047334677E+03   -0.17414E-06   -0.13731E-06 10470   0.801E-03
   1 F= -.57604733E+03 E0= -.57604733E+03  d E =0.000000E+00
  in kB      -4.93556    -2.79635    -0.88842     0.12021    -0.03461    -0.00871
  largest force 9.1 meV/Å
point 6
DAV:  10    -0.576047552942E+03   -0.80861E-07   -0.13624E-06 10200   0.926E-03
   1 F= -.57604755E+03 E0= -.57604755E+03  d E =0.000000E+00
  in kB      -4.96733    -2.81264    -0.89796     0.10199    -0.02923     0.00934
  largest force 8.5 meV/Å
point 7
DAV:  14    -0.576036590442E+03   -0.36875E-06   -0.30964E-06 13005   0.253E-02
   1 F= -.57603659E+03 E0= -.57603659E+03  d E =0.000000E+00
  in kB      -5.02556    -2.60370    -0.59628     0.01232    -0.04048     0.19006
  largest force 58.4 meV/Å
point 8
DAV:  14    -0.576047385849E+03    0.15660E-06   -0.69730E-06 15360   0.263E-02
   1 F= -.57604739E+03 E0= -.57604739E+03  d E =0.000000E+00
  in kB      -4.88930    -2.71684    -0.73040     0.10119    -0.03799    -0.00354
  largest force 12.7 meV/Å
point 9
DAV:  12    -0.576047593387E+03   -0.44269E-06   -0.85340E-06 13890   0.201E-02
   1 F= -.57604759E+03 E0= -.57604759E+03  d E =0.000000E+00
  in kB      -4.91782    -2.74452    -0.81527     0.10094    -0.03913     0.00274
  largest force 3.4 meV/Å
```

The last point's cell, positions and forces are:

```
  volume of cell :      725.30
      direct lattice vectors                 reciprocal lattice vectors
     4.418844133  0.000055858  0.002588882     0.226302341 -0.040546896  0.002895033
     1.474699849  8.229609975 -0.014815329     0.000011646  0.121469850 -0.022499629
     0.406623514  3.693029500 19.937949981    -0.000029376  0.000095526  0.050138513

 POSITION                                       TOTAL-FORCE (eV/Angst)
 -----------------------------------------------------------------------------------
      2.91430      8.47975     16.87055        -0.000668      0.000483     -0.000363
      4.73882      4.37834      0.04940        -0.000256     -0.000176      0.000580
      5.81413      8.51279      8.96887        -0.000692      0.000425     -0.000107
      1.79276      2.31846     11.79372        -0.000239      0.000194     -0.000125
      2.98578     10.33072     18.65713        -0.000328      0.000476     -0.000127
      1.59791      2.70028      5.79892        -0.000551      0.000533     -0.000123
      0.30974      1.23958      1.75099        -0.000113      0.000437     -0.000506
      2.90677      6.26360     18.24739        -0.000284     -0.000024      0.000175
      4.75899      6.97205      5.13834        -0.000251      0.000231     -0.000439
      0.72507      4.28991     15.30253        -0.000419      0.000482     -0.000646
      4.02208      4.53650      8.62891        -0.000508      0.000156     -0.000211
      3.04134      6.32959     12.31751        -0.000559      0.000053     -0.000214
      2.53159      4.97477      2.37230        -0.000723      0.000489      0.000216
      5.20938      8.22432     15.30491        -0.000139      0.000464      0.000144
      3.76489      3.24977     13.26869         0.002404     -0.002416     -0.000201
      3.81688     10.44873     15.39170         0.000721      0.000693     -0.000523
      3.00628      7.82550      6.94616         0.003191      0.000408      0.000766
      3.12144      2.17404      3.67968         0.000309     -0.001888      0.000966
      1.37986      5.51674     10.36630        -0.000895     -0.001018      0.000738
 -----------------------------------------------------------------------------------
    total drift:                                0.005078     -0.010705     -0.003553
```

At a misfit of +3.0% the points were:

```
point 1
DAV:  43    -0.575808717018E+03   -0.30121E-06   -0.24684E-06 11775   0.105E-02
   1 F= -.57580872E+03 E0= -.57580872E+03  d E =0.000000E+00
  in kB     -20.02496   -17.16099   -15.28863     1.98033    -2.52780     0.48039
  largest force 571.3 meV/Å
point 2
DAV:  16    -0.575957230492E+03   -0.97079E-07   -0.73771E-07  9360   0.642E-03
   1 F= -.57595723E+03 E0= -.57595723E+03  d E =0.000000E+00
  in kB     -13.17757    -9.63987    -6.98268     0.98219    -1.26360     0.40161
  largest force 226.6 meV/Å
point 3
DAV:  15    -0.575979531830E+03   -0.50368E-07   -0.10459E-06  8595   0.164E-02
   1 F= -.57597953E+03 E0= -.57597953E+03  d E =0.000000E+00
  in kB      -7.22753    -3.15868     0.43442    -0.00760     0.55682    -0.32776
  largest force 85.3 meV/Å
point 4
DAV:  15    -0.575982236200E+03   -0.16415E-06   -0.20214E-06 11160   0.124E-02
   1 F= -.57598224E+03 E0= -.57598224E+03  d E =0.000000E+00
  in kB      -6.98833    -2.88943     0.66340     0.21522    -0.06612     0.28780
  largest force 73.4 meV/Å
point 5
DAV:  16    -0.575988365023E+03   -0.22692E-06   -0.83061E-06 15720   0.193E-02
   1 F= -.57598837E+03 E0= -.57598837E+03  d E =0.000000E+00
  in kB      -8.76848    -4.45188    -1.38641     0.22799    -0.12212    -0.06535
  largest force 21.1 meV/Å
point 6
DAV:  12    -0.575988891603E+03    0.74402E-06   -0.30159E-06 11505   0.899E-03
   1 F= -.57598889E+03 E0= -.57598889E+03  d E =0.000000E+00
  in kB      -8.33264    -4.15269    -0.85796     0.29238     0.02958    -0.01605
  largest force 8.4 meV/Å
point 7
DAV:  14    -0.575988270060E+03    0.21311E-06   -0.27603E-06 11910   0.132E-02
   1 F= -.57598827E+03 E0= -.57598827E+03  d E =0.000000E+00
  in kB      -8.08472    -3.69296    -0.34437     0.27522     0.10439     0.01959
  largest force 24.8 meV/Å
point 8
DAV:  28    -0.575987471782E+03    0.57155E-06   -0.32530E-06 13275   0.195E-02
   1 F= -.57598747E+03 E0= -.57598747E+03  d E =0.000000E+00
  in kB      -8.02955    -3.52316    -0.37007     0.34255     0.03785     0.03116
  largest force 22.2 meV/Å
point 9
DAV:  17    -0.575988543731E+03   -0.72592E-06   -0.14442E-06  9240   0.970E-03
   1 F= -.57598854E+03 E0= -.57598854E+03  d E =0.000000E+00
  in kB      -8.36427    -3.85980    -0.90252     0.32792    -0.10792    -0.00135
  largest force 23.1 meV/Å
point 10
DAV:  10    -0.575988934477E+03   -0.18574E-06   -0.10820E-06 10665   0.693E-03
   1 F= -.57598893E+03 E0= -.57598893E+03  d E =0.000000E+00
  in kB      -8.49007    -4.01874    -0.98840     0.30113    -0.11922    -0.00006
  largest force 45.9 meV/Å
point 11
DAV:  12    -0.575988228642E+03   -0.82811E-07   -0.18508E-06 10065   0.938E-03
   1 F= -.57598823E+03 E0= -.57598823E+03  d E =0.000000E+00
  in kB      -8.37959    -3.91140    -0.68903     0.25634     0.08792    -0.04219
  largest force 42.7 meV/Å
point 12
DAV:  11    -0.575988818474E+03   -0.16342E-07   -0.36806E-06 12585   0.134E-02
   1 F= -.57598882E+03 E0= -.57598882E+03  d E =0.000000E+00
  in kB      -8.41071    -3.98839    -0.91011     0.29445    -0.04393     0.01209
  largest force 13.0 meV/Å
```

The last point's cell, positions and forces are:

```
  volume of cell :      735.81
      direct lattice vectors                 reciprocal lattice vectors
     4.484206500  0.000000000  0.007829085     0.223000359 -0.039946828  0.002597861
     1.496370100  8.351347800 -0.031261359     0.000039425  0.119649559 -0.022581368
     0.435028004  3.705373210 19.634037711    -0.000088859  0.000206435  0.050894969

 POSITION                                       TOTAL-FORCE (eV/Angst)
 -----------------------------------------------------------------------------------
      2.97036      8.58902     16.57819        -0.000397     -0.001182      0.000010
      4.80598      4.42988      0.03351        -0.000166      0.000048     -0.000276
      5.88060      8.61764      8.83191        -0.001231      0.000622     -0.000494
      1.85994      2.34979     11.57247        -0.002582      0.000282      0.000468
      3.07743     10.42606     18.37447        -0.000035      0.000285      0.001523
      1.64939      2.70436      5.74725         0.001485     -0.000322     -0.000262
      0.31428      1.27282      1.70367         0.000772      0.000753     -0.001731
      2.96661      6.35273     17.92309        -0.000198      0.000811     -0.000474
      4.79087      7.07434      5.02959         0.000964      0.000339     -0.000361
      0.75722      4.28143     15.05685        -0.000649      0.001742      0.000040
      4.11599      4.61713      8.51403         0.000534     -0.001580     -0.000854
      3.08016      6.42050     12.16386        -0.000482      0.000275      0.000358
      2.55955      4.98739      2.33425        -0.000559     -0.000645     -0.000082
      5.30914      8.36067     15.04588        -0.000489     -0.000527     -0.000636
      3.86734      3.20846     13.04187         0.001871     -0.002977     -0.000200
      3.90258     10.58395     15.14776        -0.001343      0.000667      0.001590
      3.03839      7.90812      6.84156         0.005321      0.007488      0.002602
      3.19114      2.16883      3.64951        -0.007462      0.006067     -0.001201
      1.37864      5.61572     10.25587         0.004646     -0.012147     -0.000019
 -----------------------------------------------------------------------------------
    total drift:                                0.002680     -0.000102      0.002010
```

The stress that the unstrained cell keeps does work on any strain, which would favour one sign. So the strain energy is the energy less V₀ σ₀:ε, where ε is the whole strain of the relaxed cell. Together, the points are:

| misfit (%) | energy (meV/atom) | strain energy (meV/atom) | from the elastic tensor (meV/atom) | mean tension in the plane (GPa) | strain along the normal (%) | space group |
| --- | --- | --- | --- | --- | --- | --- |
| -3.0 | 5.84 | 5.75 | 4.96 | -0.899 | 2.73 | P1 |
| -1.5 | 1.38 | 1.33 | 1.24 | -0.408 | 1.32 | P1 |
| 0.0 | 0.00 | 0.00 | 0.00 | 0.000 | 0.00 | P1 |
| 1.5 | 1.15 | 1.19 | 1.24 | 0.313 | -1.30 | P1 |
| 3.0 | 4.24 | 4.34 | 4.96 | 0.551 | -2.76 | P1 |

The elastic tensor gives this plane a biaxial modulus M of 23.5 GPa, an energy of M e² per volume, and a strain along the normal of -0.91 e. The strain energies depart from that as the response stops being linear.

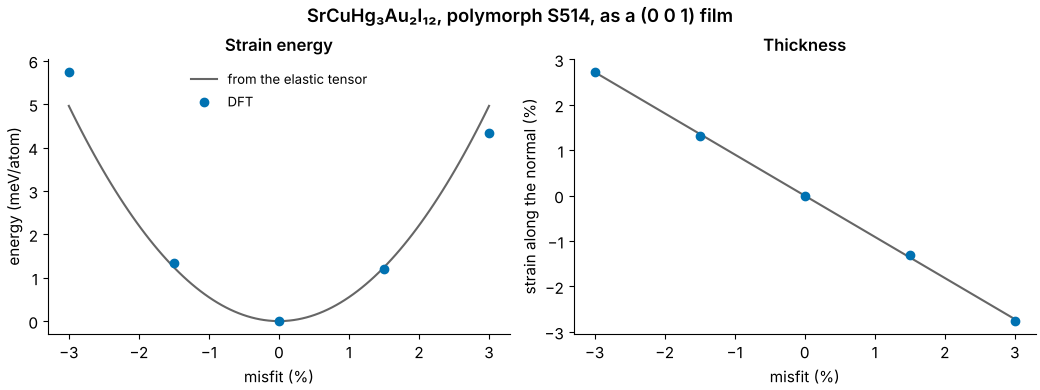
The strain energy of polymorph S514 when its (0 0 1) plane is stretched or squeezed equally in all directions (left), and its strain along the normal (right). The grey lines are what the elastic tensor predicts.

### How far to trust it

The error bars are those of the fits, and leave out the functional's error and the effect of temperature. These runs follow this polymorph alone, in its own cell and symmetry, so they would miss most transitions.

## Ideal strength of SrCuHg3Au2I12, polymorph S514

The ideal strength is the highest stress that a perfect crystal bears before it gives way. A real one fails at its flaws far sooner, but the ideal strength sets the limit, and shows which bonds go first and whether shear or tension is the easier way to fail.

The settings and the unstrained structure are those of the elastic constants: VASP with plane waves up to 600 eV and r²SCAN+rVV10, in a cell of 19 atoms with a 10×5×2 k-mesh. In this calculation the cell at rest has no gap, so every cell's levels are filled by linear tetrahedra, whether or not its distortion opens one. There is no spin polarisation or spin–orbit coupling. A load is applied in steps, each to the last one's relaxed cell. One strain is imposed, and the other five and the atoms relax until those stresses match the unstrained cell's, to forces under 10 meV/Å, or 20 after eight points. A relaxation starts from a guess in the open learned potential PET-OMat, where that stays near the start. That guess could break a bond too soon, so where the stress falls by over 3% straight after its highest, the step is done again without it. So only the first peak is found, which may be a slip or a change of structure rather than a fracture. The first pull is across the most widely spaced planes. The shear slides the most widely spaced planes along their shortest repeat, in one sense only. The cell keeps whatever symmetry the load leaves it, so a weaker way of failing that breaks that symmetry, or needs a larger cell, would be missed. The numbers of k-points and of points in the Fourier grids stay as they were, so along a stretch the k-mesh gets finer and the grids coarser.

For each point the listings have VASP's last cycle, its energy in eV and its stress, and then the largest force. The stress is in kbar, in the order xx, yy, zz, xy, yz, zx, and is positive in compression. In the tables it is multiplied by −0.1 and resolved on the load. It is the true stress, and the strain is the engineering one. Normal stresses first have the finite basis's offset taken off, which is 0.070 GPa, with tension positive, times the unstrained volume over the cell's own. The unstrained cell keeps a stress of 0.010 -0.008 0.015 0.004 0.000 0.012 GPa, with tension positive and in the order xx, yy, zz, yz, xz, xy. Indices are the conventional cell's, and Cartesian directions refer to the frame that has x along a and y in the plane of a and b. The unstrained cell's last point was:

```
DAV:   5    -0.576069471909E+03   -0.27634E-07   -0.49944E-07  8580   0.588E-03
   1 F= -.57606947E+03 E0= -.57606947E+03  d E =0.000000E+00
  in kB      -0.80215    -0.62126    -0.85410    -0.12108    -0.03643     0.00124
```

### The pull across (0 0 1)

In Cartesian axes the pull is along (0.00, 0.00, 1.00). Each step adds a strain of 3% to the last cell. Step 5, where the stress falls, started without a guess.

Step 1:

```
point 1
DAV:  28    -0.575959215305E+03   -0.79109E-06   -0.85777E-07  8580   0.919E-03
   1 F= -.57595922E+03 E0= -.57595922E+03  d E =0.000000E+00
  in kB      -9.54892    -7.37602   -16.70921     0.12016    -1.98813     1.02201
  largest force 336.7 meV/Å
point 2
DAV:  16    -0.576038971927E+03   -0.42457E-06   -0.26632E-06  9945   0.157E-02
   1 F= -.57603897E+03 E0= -.57603897E+03  d E =0.000000E+00
  in kB       0.27512     0.47972    -3.14476    -0.33307     0.02731    -0.22257
  largest force 48.6 meV/Å
point 3
DAV:  15    -0.576042764543E+03    0.73420E-06   -0.44808E-06 16320   0.140E-02
   1 F= -.57604276E+03 E0= -.57604276E+03  d E =0.000000E+00
  in kB      -0.51275    -0.40394    -4.28478    -0.11924     0.00964     0.00920
  largest force 32.8 meV/Å
point 4
DAV:  14    -0.576044863271E+03   -0.48813E-06   -0.61179E-06 16350   0.147E-02
   1 F= -.57604486E+03 E0= -.57604486E+03  d E =0.000000E+00
  in kB      -1.12729    -1.05203    -5.09034    -0.12986    -0.08267     0.00416
  largest force 22.5 meV/Å
point 5
DAV:  13    -0.576046059224E+03    0.46752E-06   -0.33625E-06 11775   0.197E-02
   1 F= -.57604606E+03 E0= -.57604606E+03  d E =0.000000E+00
  in kB      -1.05951    -0.81052    -4.58498    -0.17736    -0.08745     0.00082
  largest force 17.4 meV/Å
point 6
DAV:  14    -0.576046557209E+03    0.12614E-06   -0.18537E-06  9975   0.151E-02
   1 F= -.57604656E+03 E0= -.57604656E+03  d E =0.000000E+00
  in kB      -0.59386    -0.22226    -3.31863    -0.21519    -0.06266    -0.02867
  largest force 17.5 meV/Å
point 7
DAV:  13    -0.576047530181E+03    0.20296E-07   -0.10119E-06  8595   0.126E-02
   1 F= -.57604753E+03 E0= -.57604753E+03  d E =0.000000E+00
  in kB      -0.46536    -0.34581    -3.26902    -0.15190     0.02649    -0.04758
  largest force 23.0 meV/Å
point 8
DAV:  16    -0.576038558523E+03    0.41189E-06   -0.66984E-07  8685   0.940E-03
   1 F= -.57603856E+03 E0= -.57603856E+03  d E =0.000000E+00
  in kB      -0.77799    -1.38392    -4.23036     0.06884     0.22233    -0.06094
  largest force 60.8 meV/Å
point 9
DAV:  15    -0.576047383907E+03   -0.21829E-06   -0.96919E-07  8715   0.947E-03
   1 F= -.57604738E+03 E0= -.57604738E+03  d E =0.000000E+00
  in kB      -0.80263    -0.77939    -3.87289    -0.07908     0.00653     0.00934
  largest force 18.2 meV/Å
point 10
DAV:  12    -0.576047931186E+03    0.20193E-06   -0.17466E-06 10290   0.182E-02
   1 F= -.57604793E+03 E0= -.57604793E+03  d E =0.000000E+00
  in kB      -0.82256    -0.71494    -3.70419    -0.11011    -0.01542     0.00567
  largest force 11.1 meV/Å
```

The last point's cell, positions and forces are:

```
  volume of cell :      724.20
      direct lattice vectors                 reciprocal lattice vectors
     4.339663016 -0.066516172 -0.030170943     0.229881792 -0.038070130  0.004699615
     1.324257108  7.998240119  0.015202446     0.001758435  0.124778494 -0.022166044
     0.186447993  3.696203181 20.821691614     0.000331818 -0.000146268  0.048049831

 POSITION                                       TOTAL-FORCE (eV/Angst)
 -----------------------------------------------------------------------------------
      2.51527      8.34193     17.70167         0.005977      0.000429      0.000432
      4.56776      4.23408      0.04067        -0.000317     -0.000001      0.002601
      1.48658      8.24316      9.29171        -0.001577     -0.000595     -0.001752
      1.44897      2.30750     12.48696        -0.003006      0.000742      0.000747
      2.62283     10.18554     19.49284        -0.000472      0.000817     -0.000248
      1.52017      2.58266      5.91889        -0.001174      0.002961     -0.000684
      0.17596      1.18752      1.81809         0.001606      0.000101     -0.001048
      2.52864      6.15098     19.11018        -0.001133     -0.000617     -0.001061
      4.67814      6.63844      5.36854        -0.000821      0.000299      0.002429
      0.46777      4.34803     16.04752        -0.004322      0.002455     -0.000694
      3.82892      4.29256      9.01020        -0.005244      0.002083      0.001757
      2.88359      6.17327     12.78653        -0.000364     -0.001976      0.001934
      2.43322      4.89678      2.41810        -0.002615     -0.000252     -0.000445
      4.76417      8.02670     16.06345         0.000310     -0.002640     -0.000421
      3.35637      3.38125     13.96254         0.008249     -0.007074      0.002008
      3.36685     10.24219     16.12549         0.006736      0.000898     -0.004016
      2.94666      7.50891      7.18436         0.001173     -0.000720      0.000551
      2.97735      2.13259      3.73481        -0.003004      0.002335      0.000591
      1.33696      5.30128     10.74680        -0.000003      0.000755     -0.002683
 -----------------------------------------------------------------------------------
    total drift:                                0.007325     -0.008318      0.001770
```

Step 2:

```
point 1
DAV:  38    -0.575896689993E+03    0.70021E-06   -0.28137E-06 11745   0.139E-02
   1 F= -.57589669E+03 E0= -.57589669E+03  d E =0.000000E+00
  in kB      -8.70337    -6.98715   -19.34033     0.11005    -1.76873     0.89852
  largest force 360.4 meV/Å
point 2
DAV:  13    -0.575982361704E+03    0.82911E-06   -0.37529E-06 13140   0.303E-02
   1 F= -.57598236E+03 E0= -.57598236E+03  d E =0.000000E+00
  in kB      -0.20577     0.08943    -5.74202    -0.50682     0.01697    -0.36247
  largest force 81.5 meV/Å
point 3
DAV:  12    -0.575988931707E+03   -0.50381E-06   -0.12982E-06  8580   0.134E-02
   1 F= -.57598893E+03 E0= -.57598893E+03  d E =0.000000E+00
  in kB      -0.53175    -0.36139    -6.70071    -0.24437    -0.00825    -0.00725
  largest force 34.0 meV/Å
point 4
DAV:  15    -0.575998278818E+03   -0.20494E-06   -0.14577E-06 10080   0.825E-03
   1 F= -.57599828E+03 E0= -.57599828E+03  d E =0.000000E+00
  in kB      -1.00305    -1.14552    -7.12084    -0.15369    -0.07550     0.14995
  largest force 62.9 meV/Å
point 5
DAV:  14    -0.576005787011E+03   -0.78684E-06   -0.56232E-06 15930   0.156E-02
   1 F= -.57600579E+03 E0= -.57600579E+03  d E =0.000000E+00
  in kB      -1.11889    -0.89481    -5.99339    -0.07698    -0.11727     0.10714
  largest force 38.3 meV/Å
point 6
DAV:  13    -0.576010799238E+03   -0.17815E-07   -0.88786E-06 19635   0.361E-02
   1 F= -.57601080E+03 E0= -.57601080E+03  d E =0.000000E+00
  in kB      -0.65886    -0.46167    -4.25719    -0.16011    -0.03861    -0.12266
  largest force 43.9 meV/Å
point 7
DAV:  14    -0.576012359434E+03    0.70250E-06   -0.38636E-06 14340   0.225E-02
   1 F= -.57601236E+03 E0= -.57601236E+03  d E =0.000000E+00
  in kB      -0.51511    -0.28460    -3.24134    -0.13295    -0.04101    -0.17546
  largest force 40.4 meV/Å
point 8
DAV:  12    -0.576009163098E+03   -0.46559E-07   -0.87271E-06 20715   0.194E-02
   1 F= -.57600916E+03 E0= -.57600916E+03  d E =0.000000E+00
  in kB      -0.60490    -0.47743    -3.22015    -0.04891     0.13688    -0.09166
  largest force 78.8 meV/Å
point 9
DAV:  13    -0.576014715136E+03    0.15512E-07   -0.28324E-06 12720   0.169E-02
   1 F= -.57601472E+03 E0= -.57601472E+03  d E =0.000000E+00
  in kB      -0.89477    -0.62496    -4.12509    -0.14802    -0.06937     0.03303
  largest force 26.2 meV/Å
point 10
DAV:  12    -0.576014503703E+03    0.64999E-06   -0.52508E-06 15675   0.204E-02
   1 F= -.57601450E+03 E0= -.57601450E+03  d E =0.000000E+00
  in kB      -0.95626    -0.76835    -4.39668    -0.09133    -0.05468     0.17673
  largest force 17.9 meV/Å
```

The last point's cell, positions and forces are:

```
  volume of cell :      730.46
      direct lattice vectors                 reciprocal lattice vectors
     4.331519103 -0.257754272 -0.145744285     0.229537196 -0.028326562  0.010607903
     0.965814664  7.816580638 -0.025785513     0.006843809  0.127017500 -0.021237296
    -0.544786553  3.613855417 21.438438984     0.001568687 -0.000039799  0.046691759

 POSITION                                       TOTAL-FORCE (eV/Angst)
 -----------------------------------------------------------------------------------
      1.45846      8.17091     18.24046        -0.012921     -0.005350      0.002663
      4.31361      4.05072     -0.06552         0.000811      0.001009      0.012577
      1.59533      8.06096      9.45934         0.011419     -0.006409     -0.012265
      0.51804      2.18549     12.98372         0.002561      0.001135      0.006862
      1.67592      9.98685     20.04065         0.001829     -0.000529     -0.000097
      1.44518      2.34642      5.88301         0.005536      0.000189     -0.015862
      4.20161      0.87714      1.62349        -0.000257      0.003475      0.005198
      1.44170      6.00422     19.67224         0.003864      0.004151      0.000254
      4.48219      6.15249      5.47170        -0.009529      0.005997      0.002421
     -0.21398      4.29680     16.50317        -0.011004      0.003211     -0.010765
      3.38369      3.98069      9.18273         0.000452      0.004271      0.007972
      2.42584      5.93854     13.05264        -0.003281     -0.003611     -0.006374
      2.26583      4.74755      2.38569         0.000460     -0.004278     -0.012893
      3.61935      7.72026     16.56429         0.003392     -0.008024      0.003854
      2.59344      3.13141     14.33295        -0.000150     -0.006776      0.009809
      2.28410      9.98108     16.56343         0.004266      0.008020     -0.006400
      2.76959      7.13208      7.25744         0.004460     -0.005398      0.013311
      2.78308      1.94312      3.62518        -0.006334      0.002958      0.002856
      0.92628      5.20197     10.96150         0.004423      0.005960     -0.003123
 -----------------------------------------------------------------------------------
    total drift:                               -0.007522      0.009060      0.001974
```

Step 3:

```
point 1
DAV:  50    -0.575848031067E+03   -0.36000E-06   -0.87792E-07  9270   0.581E-03
   1 F= -.57584803E+03 E0= -.57584803E+03  d E =0.000000E+00
  in kB      -8.61037    -6.99003   -20.81587     0.12337    -2.05614     0.89798
  largest force 416.7 meV/Å
point 2
DAV:  15    -0.575940129075E+03    0.25386E-06   -0.99322E-07  8595   0.106E-02
   1 F= -.57594013E+03 E0= -.57594013E+03  d E =0.000000E+00
  in kB       0.29310     0.31242    -5.96862    -0.53965     0.32272    -0.34826
  largest force 73.8 meV/Å
point 3
DAV:  12    -0.575947434927E+03   -0.41820E-06   -0.36637E-06 12990   0.940E-03
   1 F= -.57594743E+03 E0= -.57594743E+03  d E =0.000000E+00
  in kB      -0.58742    -0.49528    -6.99812    -0.37013     0.03093    -0.02426
  largest force 23.7 meV/Å
point 4
DAV:  14    -0.575953987902E+03   -0.56910E-06   -0.18728E-06 10170   0.284E-02
   1 F= -.57595399E+03 E0= -.57595399E+03  d E =0.000000E+00
  in kB      -1.25251    -0.91871    -7.06635    -0.08179    -0.13704     0.16256
  largest force 44.1 meV/Å
point 5
DAV:  12    -0.575955188984E+03    0.13933E-07   -0.41535E-06 15060   0.101E-02
   1 F= -.57595519E+03 E0= -.57595519E+03  d E =0.000000E+00
  in kB      -0.99353    -0.73011    -6.44732    -0.04785    -0.11852     0.12940
  largest force 22.5 meV/Å
point 6
DAV:  14    -0.575954823898E+03    0.14851E-06   -0.19510E-06 10770   0.155E-02
   1 F= -.57595482E+03 E0= -.57595482E+03  d E =0.000000E+00
  in kB      -0.27940    -0.43490    -5.32627    -0.12064     0.04433    -0.01550
  largest force 42.3 meV/Å
point 7
DAV:  12    -0.575955986906E+03    0.94799E-06   -0.52971E-06 14580   0.201E-02
   1 F= -.57595599E+03 E0= -.57595599E+03  d E =0.000000E+00
  in kB      -0.55313    -0.50157    -5.61878    -0.14708    -0.01695    -0.01221
  largest force 24.3 meV/Å
point 8
DAV:  16    -0.575954459507E+03    0.28172E-06   -0.20262E-06 10845   0.977E-03
   1 F= -.57595446E+03 E0= -.57595446E+03  d E =0.000000E+00
  in kB      -1.34399    -0.72225    -6.74727    -0.13166    -0.18449     0.05930
  largest force 43.2 meV/Å
point 9
DAV:  13    -0.575956670136E+03    0.11208E-06   -0.28195E-06 11130   0.190E-02
   1 F= -.57595667E+03 E0= -.57595667E+03  d E =0.000000E+00
  in kB      -0.60930    -0.35836    -5.79097    -0.09034    -0.06140     0.06097
  largest force 18.2 meV/Å
point 10
DAV:  13    -0.575955956203E+03   -0.39511E-06   -0.75232E-07  9705   0.970E-03
   1 F= -.57595596E+03 E0= -.57595596E+03  d E =0.000000E+00
  in kB      -0.96359    -0.62406    -6.15315    -0.11832    -0.11044     0.02381
  largest force 18.1 meV/Å
point 11
DAV:  13    -0.575954531508E+03   -0.17570E-06   -0.23757E-06 12360   0.157E-02
   1 F= -.57595453E+03 E0= -.57595453E+03  d E =0.000000E+00
  in kB      -1.07669    -0.82639    -6.28800    -0.13889    -0.11943     0.04759
  largest force 20.7 meV/Å
point 12
DAV:  20    -0.575954533591E+03    0.77957E-06   -0.19066E-06  9900   0.146E-02
   1 F= -.57595453E+03 E0= -.57595453E+03  d E =0.000000E+00
  in kB      -1.17702    -0.94066    -6.40494    -0.12969    -0.11682     0.05858
  largest force 21.6 meV/Å
point 13
DAV:  14    -0.575955749390E+03    0.52287E-06   -0.58235E-06 17385   0.219E-02
   1 F= -.57595575E+03 E0= -.57595575E+03  d E =0.000000E+00
  in kB      -0.87274    -0.64551    -6.23586    -0.16682    -0.05718    -0.03240
  largest force 26.8 meV/Å
point 14
DAV:  12    -0.575956500694E+03   -0.82173E-06   -0.62368E-06 15420   0.144E-02
   1 F= -.57595650E+03 E0= -.57595650E+03  d E =0.000000E+00
  in kB      -0.64664    -0.50904    -6.11055    -0.13037    -0.01430    -0.03755
  largest force 11.3 meV/Å
point 15
DAV:  14    -0.575954075958E+03    0.75238E-06   -0.45014E-06 15105   0.199E-02
   1 F= -.57595408E+03 E0= -.57595408E+03  d E =0.000000E+00
  in kB      -0.66149    -0.53061    -6.03081    -0.15160    -0.05300     0.02037
  largest force 36.9 meV/Å
point 16
DAV:  13    -0.575955905170E+03   -0.18947E-06   -0.15979E-06 11400   0.130E-02
   1 F= -.57595591E+03 E0= -.57595591E+03  d E =0.000000E+00
  in kB      -0.78612    -0.60338    -6.07880    -0.12085    -0.03507     0.01826
  largest force 44.9 meV/Å
point 17
DAV:  15    -0.575951170406E+03   -0.26492E-06   -0.32289E-06 13230   0.156E-02
   1 F= -.57595117E+03 E0= -.57595117E+03  d E =0.000000E+00
  in kB      -1.00177    -0.61664    -6.17868    -0.02580     0.01314    -0.10480
  largest force 109.5 meV/Å
point 18
DAV:  16    -0.575956675313E+03    0.40391E-06   -0.17720E-06 11415   0.116E-02
   1 F= -.57595668E+03 E0= -.57595668E+03  d E =0.000000E+00
  in kB      -0.84362    -0.68551    -6.10296    -0.11178     0.00666     0.00617
  largest force 17.8 meV/Å
point 19
DAV:   9    -0.575956860045E+03   -0.14284E-06   -0.58611E-06 13725   0.176E-02
   1 F= -.57595686E+03 E0= -.57595686E+03  d E =0.000000E+00
  in kB      -0.78122    -0.58301    -6.03938    -0.11824    -0.02945    -0.01381
  largest force 10.2 meV/Å
point 20
DAV:  12    -0.575956657582E+03   -0.24079E-06   -0.27953E-06 11490   0.133E-02
   1 F= -.57595666E+03 E0= -.57595666E+03  d E =0.000000E+00
  in kB      -0.82032    -0.55023    -6.10989    -0.12268    -0.12037    -0.05334
  largest force 14.8 meV/Å
point 21
DAV:  11    -0.575956972199E+03    0.50449E-06   -0.86220E-06 17040   0.337E-02
   1 F= -.57595697E+03 E0= -.57595697E+03  d E =0.000000E+00
  in kB      -0.78862    -0.57965    -6.06261    -0.12827    -0.05119    -0.00827
  largest force 8.1 meV/Å
```

The last point's cell, positions and forces are:

```
  volume of cell :      738.49
      direct lattice vectors                 reciprocal lattice vectors
     4.316390087 -0.394009523 -0.223232554     0.230461797 -0.021388855  0.014291945
     0.711839313  7.698212941  0.042275163     0.010649094  0.129035516 -0.021840803
    -1.016909205  3.829543021 22.129126965     0.002304491 -0.000462272  0.045375209

 POSITION                                       TOTAL-FORCE (eV/Angst)
 -----------------------------------------------------------------------------------
      0.74887      8.20111     18.87290        -0.001917     -0.001048      0.000153
      4.12900      3.91516     -0.05938         0.000042     -0.001123     -0.003063
      1.36867      8.12572      9.76829        -0.000083     -0.000447     -0.001492
      0.80256      9.87194     13.43729         0.000119      0.001494      0.001230
      1.07850     10.03812     20.62599         0.001056     -0.001400      0.001087
      1.34786      2.42726      5.95985         0.000479     -0.000719      0.000345
      3.98995      0.81675      1.67920        -0.000535     -0.000792      0.000936
      0.67746      6.12581     20.42943         0.000814     -0.001535      0.000162
      4.11284      6.05877      5.75678         0.000401      0.000452     -0.000535
     -0.52228      4.35732     16.89652         0.000025     -0.000625      0.002229
      3.08123      3.97154      9.49554         0.000500      0.000956     -0.000197
      2.24721      5.92306     13.37521        -0.000235     -0.000333     -0.003578
      2.15794      4.75306      2.39972         0.000413     -0.001082     -0.000136
      2.86118      7.56550     17.18781        -0.001069     -0.001157     -0.000728
      2.23095      2.97581     14.71524        -0.000207      0.007113      0.003802
      1.63795      9.87828     17.07868         0.000567     -0.001099      0.000735
      2.52006      7.10617      7.60107        -0.004641     -0.001673     -0.001300
      2.64463      1.94310      3.70026        -0.000588      0.001560      0.000050
      0.63787      5.28630     11.35642         0.004858      0.001458      0.000301
 -----------------------------------------------------------------------------------
    total drift:                               -0.008641      0.008106     -0.005235
```

Step 4:

```
point 1
DAV:  28    -0.575847104699E+03    0.31151E-06   -0.52350E-06 11800   0.107E-02
   1 F= -.57584710E+03 E0= -.57584710E+03  d E =0.000000E+00
  in kB      -0.34419    -0.05891    -4.44524     0.07453    -0.19359    -0.26112
  largest force 61.7 meV/Å
point 2
DAV:  17    -0.575869141563E+03    0.73027E-06   -0.32979E-06 11768   0.165E-02
   1 F= -.57586914E+03 E0= -.57586914E+03  d E =0.000000E+00
  in kB      -1.07776    -0.56111    -6.36638    -0.14440    -0.18669     0.04740
  largest force 61.5 meV/Å
point 3
DAV:  17    -0.575874724516E+03    0.21840E-06   -0.94841E-07  8272   0.118E-02
   1 F= -.57587472E+03 E0= -.57587472E+03  d E =0.000000E+00
  in kB      -0.84533    -0.67703    -7.33970    -0.16274    -0.15795     0.08758
  largest force 41.1 meV/Å
point 4
DAV:  17    -0.575877555538E+03   -0.19540E-07   -0.11440E-06  9240   0.912E-03
   1 F= -.57587756E+03 E0= -.57587756E+03  d E =0.000000E+00
  in kB      -0.72046    -0.72850    -7.69788    -0.13943    -0.05309    -0.02894
  largest force 44.1 meV/Å
point 5
DAV:  18    -0.575877194853E+03   -0.62551E-06   -0.26154E-06 12024   0.123E-02
   1 F= -.57587719E+03 E0= -.57587719E+03  d E =0.000000E+00
  in kB      -0.80008    -0.92457    -7.97282    -0.08914     0.09591    -0.08595
  largest force 49.5 meV/Å
point 6
DAV:  17    -0.575880524325E+03    0.13082E-06   -0.33254E-06 12176   0.171E-02
   1 F= -.57588052E+03 E0= -.57588052E+03  d E =0.000000E+00
  in kB      -0.72644    -0.65747    -7.57743    -0.02508     0.11212    -0.04150
  largest force 70.7 meV/Å
point 7
DAV:  16    -0.575880556577E+03   -0.38524E-06   -0.59020E-06 13512   0.244E-02
   1 F= -.57588056E+03 E0= -.57588056E+03  d E =0.000000E+00
  in kB      -0.30272    -0.24817    -7.23137    -0.04203     0.18442    -0.01610
  largest force 69.7 meV/Å
point 8
DAV:  20    -0.575882022902E+03   -0.13276E-06   -0.69393E-07  9080   0.909E-03
   1 F= -.57588202E+03 E0= -.57588202E+03  d E =0.000000E+00
  in kB      -1.17867    -1.04967    -7.47147    -0.11550    -0.00337    -0.05508
  largest force 19.2 meV/Å
point 9
DAV:  19    -0.575883192423E+03   -0.78238E-07   -0.59194E-07  7784   0.851E-03
   1 F= -.57588319E+03 E0= -.57588319E+03  d E =0.000000E+00
  in kB      -0.44309    -0.19580    -6.59734    -0.12410    -0.15289     0.03687
  largest force 28.2 meV/Å
point 10
DAV:  20    -0.575883185782E+03   -0.67932E-06   -0.40930E-06 11624   0.131E-02
   1 F= -.57588319E+03 E0= -.57588319E+03  d E =0.000000E+00
  in kB      -0.93424    -0.73638    -7.07357    -0.13632    -0.06496     0.00075
  largest force 23.1 meV/Å
point 11
DAV:  13    -0.575883778991E+03   -0.43888E-06   -0.60461E-06 14488   0.163E-02
   1 F= -.57588378E+03 E0= -.57588378E+03  d E =0.000000E+00
  in kB      -0.86832    -0.73166    -7.10396    -0.12256    -0.00407    -0.01170
  largest force 14.1 meV/Å
point 12
DAV:  18    -0.575874284464E+03   -0.31669E-07   -0.17702E-06  9544   0.133E-02
   1 F= -.57587428E+03 E0= -.57587428E+03  d E =0.000000E+00
  in kB       0.10843     0.00877    -6.65490    -0.03873     0.38829     0.05874
  largest force 81.7 meV/Å
point 13
DAV:  23    -0.575884147710E+03    0.14111E-06   -0.35689E-06 11968   0.154E-02
   1 F= -.57588415E+03 E0= -.57588415E+03  d E =0.000000E+00
  in kB      -0.66927    -0.45171    -6.89604    -0.12701     0.08158    -0.01776
  largest force 42.7 meV/Å
point 14
DAV:  14    -0.575884055905E+03    0.37784E-06   -0.32540E-06  9952   0.209E-02
   1 F= -.57588406E+03 E0= -.57588406E+03  d E =0.000000E+00
  in kB      -0.46375    -0.28879    -6.74284    -0.12330     0.00880    -0.00499
  largest force 25.6 meV/Å
point 15
DAV:  14    -0.575884246878E+03    0.67756E-06   -0.18156E-06  9440   0.151E-02
   1 F= -.57588425E+03 E0= -.57588425E+03  d E =0.000000E+00
  in kB      -0.72268    -0.48131    -6.93693    -0.10436    -0.00983     0.01492
  largest force 14.7 meV/Å
point 16
DAV:  19    -0.575884828125E+03   -0.33311E-06   -0.70564E-07  7848   0.915E-03
   1 F= -.57588483E+03 E0= -.57588483E+03  d E =0.000000E+00
  in kB      -0.48093    -0.34403    -6.60250    -0.12233    -0.02763    -0.00130
  largest force 39.9 meV/Å
point 17
DAV:  21    -0.575884812912E+03   -0.52885E-07   -0.21198E-07  8256   0.443E-03
   1 F= -.57588481E+03 E0= -.57588481E+03  d E =0.000000E+00
  in kB      -0.91216    -0.75478    -7.02847    -0.11984     0.01763     0.01004
  largest force 11.9 meV/Å
point 18
DAV:  19    -0.575885554551E+03   -0.32227E-06   -0.80653E-07  7752   0.105E-02
   1 F= -.57588555E+03 E0= -.57588555E+03  d E =0.000000E+00
  in kB      -0.51013    -0.36269    -6.54407    -0.12541    -0.01323    -0.02321
  largest force 24.2 meV/Å
point 19
DAV:  16    -0.575885554801E+03   -0.80369E-06   -0.21176E-06  9870   0.120E-02
   1 F= -.57588555E+03 E0= -.57588555E+03  d E =0.000000E+00
  in kB      -0.68152    -0.55487    -6.71683    -0.12334     0.00656    -0.02136
  largest force 6.7 meV/Å
```

The last point's cell, positions and forces are:

```
  volume of cell :      748.61
      direct lattice vectors                 reciprocal lattice vectors
     4.294167400 -0.463154200 -0.300816300     0.232055433 -0.019024581  0.017606065
     0.597996000  7.643932600  0.377960400     0.012263481  0.131195084 -0.026933756
    -1.345574000  4.840550500 22.965791200     0.002837740 -0.002408341  0.044216900

 POSITION                                       TOTAL-FORCE (eV/Angst)
 -----------------------------------------------------------------------------------
      0.42743      8.79278     19.80834         0.004879      0.001031      0.001078
      4.20957      3.77197      0.03876        -0.000204      0.000215      0.000448
      0.87631      8.63673     10.27049        -0.001706      0.000842      0.000816
      0.47337     10.33684     14.28889         0.000918     -0.001580     -0.000949
      0.86477     10.77009     21.37334        -0.000525     -0.002523     -0.001901
      1.22754      2.91205      6.15225        -0.000319      0.002513      0.002425
      4.00312      0.94187      2.05293         0.000461      0.002026      0.003963
      0.34225      6.88539     21.56978         0.000169     -0.001391      0.002352
      3.56149      6.47128      6.24677         0.000669      0.004296     -0.001696
     -0.61842      4.95016     17.37040        -0.002071     -0.003874     -0.000940
      2.66298      4.43908     10.07835        -0.000782      0.001093     -0.002830
      2.00792      6.48975     13.88567         0.000190     -0.001210     -0.001763
      2.33034      4.94129      2.45281        -0.000318      0.000317      0.000039
      2.49770      8.01483     18.09216        -0.000424     -0.002477      0.000904
      2.04780      3.44515     15.19867        -0.000520      0.000153     -0.000063
      1.35301     10.36681     17.93041         0.001964     -0.000239     -0.006358
      2.05159      7.56238      8.13790        -0.000373      0.001036      0.001743
      2.66258      2.27130      3.98221        -0.001035      0.000348     -0.001093
      0.28593      5.83822     11.96274        -0.000970     -0.000574      0.003825
 -----------------------------------------------------------------------------------
    total drift:                                0.000510      0.001735     -0.007742
```

Step 5:

```
point 1
DAV:  24    -0.575692591544E+03   -0.76169E-06   -0.16861E-06 10785   0.668E-03
   1 F= -.57569259E+03 E0= -.57569259E+03  d E =0.000000E+00
  in kB      -7.95944    -6.52762   -21.65238     0.37044    -1.89572     0.49677
  largest force 372.7 meV/Å
point 2
DAV:  14    -0.575789512486E+03    0.13737E-06   -0.28904E-06 11205   0.112E-02
   1 F= -.57578951E+03 E0= -.57578951E+03  d E =0.000000E+00
  in kB       0.08810    -0.01622    -8.01242    -0.22016     0.73022    -0.18537
  largest force 44.5 meV/Å
point 3
DAV:  14    -0.575806145416E+03    0.10002E-06   -0.17368E-06  8655   0.178E-02
   1 F= -.57580615E+03 E0= -.57580615E+03  d E =0.000000E+00
  in kB      -0.25123    -0.23533    -6.04781    -0.24883     0.21589     0.11355
  largest force 46.9 meV/Å
point 4
DAV:  14    -0.575818906447E+03   -0.18411E-06   -0.11325E-06  8790   0.139E-02
   1 F= -.57581891E+03 E0= -.57581891E+03  d E =0.000000E+00
  in kB      -1.04431    -0.78466    -4.84646    -0.17058    -0.29590     0.08447
  largest force 32.3 meV/Å
point 5
DAV:  15    -0.575831716430E+03    0.68475E-06   -0.19450E-06  9705   0.204E-02
   1 F= -.57583172E+03 E0= -.57583172E+03  d E =0.000000E+00
  in kB      -1.49144    -1.59377    -3.23747    -0.03698    -0.38958    -0.02456
  largest force 38.3 meV/Å
point 6
DAV:  15    -0.575842020985E+03   -0.35247E-06   -0.75066E-06 18150   0.245E-02
   1 F= -.57584202E+03 E0= -.57584202E+03  d E =0.000000E+00
  in kB      -1.51191    -1.33674    -1.49874     0.00579    -0.26185     0.06327
  largest force 42.6 meV/Å
point 7
DAV:  25    -0.575843333763E+03   -0.85962E-06   -0.92213E-06 19980   0.192E-02
   1 F= -.57584333E+03 E0= -.57584333E+03  d E =0.000000E+00
  in kB      -0.54548    -0.42203     0.43854    -0.14833     0.26936    -0.15236
  largest force 63.4 meV/Å
point 8
DAV:  15    -0.575845913814E+03   -0.18902E-06   -0.24795E-06 10620   0.144E-02
   1 F= -.57584591E+03 E0= -.57584591E+03  d E =0.000000E+00
  in kB      -0.73139    -0.64262    -0.81790    -0.09490     0.03308     0.02967
  largest force 17.5 meV/Å
point 9
DAV:  15    -0.575847879546E+03    0.86350E-06   -0.48700E-06 15435   0.151E-02
   1 F= -.57584788E+03 E0= -.57584788E+03  d E =0.000000E+00
  in kB      -0.45828    -0.36148    -0.38408    -0.18084     0.07911    -0.02696
  largest force 29.2 meV/Å
point 10
DAV:  14    -0.575848857518E+03   -0.21045E-06   -0.34646E-06 13530   0.933E-03
   1 F= -.57584886E+03 E0= -.57584886E+03  d E =0.000000E+00
  in kB      -0.50751    -0.41371    -0.44800    -0.05290     0.15170     0.02106
  largest force 38.1 meV/Å
point 11
DAV:  14    -0.575849541920E+03   -0.90200E-07   -0.45509E-06 13785   0.118E-02
   1 F= -.57584954E+03 E0= -.57584954E+03  d E =0.000000E+00
  in kB      -0.77578    -0.71422    -0.89055    -0.11714     0.07889     0.04827
  largest force 22.1 meV/Å
point 12
DAV:  13    -0.575849792927E+03    0.75021E-06   -0.72574E-06 16155   0.207E-02
   1 F= -.57584979E+03 E0= -.57584979E+03  d E =0.000000E+00
  in kB      -0.77876    -0.56076    -0.76061    -0.12740    -0.20890    -0.04048
  largest force 16.1 meV/Å
point 13
DAV:  17    -0.575842155435E+03    0.12107E-07   -0.33349E-07  8625   0.500E-03
   1 F= -.57584216E+03 E0= -.57584216E+03  d E =0.000000E+00
  in kB      -1.37659    -0.91746    -1.49006    -0.07322    -0.72821    -0.29550
  largest force 87.0 meV/Å
point 14
DAV:  15    -0.575849721796E+03    0.30774E-07   -0.32107E-06 12030   0.171E-02
   1 F= -.57584972E+03 E0= -.57584972E+03  d E =0.000000E+00
  in kB      -0.97412    -0.73643    -1.16595    -0.09763    -0.22650    -0.07262
  largest force 25.9 meV/Å
point 15
DAV:  12    -0.575850261531E+03   -0.24207E-06   -0.52836E-06 17310   0.185E-02
   1 F= -.57585026E+03 E0= -.57585026E+03  d E =0.000000E+00
  in kB      -0.85221    -0.67092    -1.11342    -0.06120    -0.16308    -0.06819
  largest force 21.3 meV/Å
point 16
DAV:  15    -0.575847048106E+03   -0.45853E-07   -0.14307E-06  8805   0.140E-02
   1 F= -.57584705E+03 E0= -.57584705E+03  d E =0.000000E+00
  in kB      -0.68255    -0.73218    -0.90952    -0.09368     0.12177     0.05095
  largest force 48.6 meV/Å
point 17
DAV:  17    -0.575850534530E+03    0.15258E-06   -0.47997E-07  8580   0.744E-03
   1 F= -.57585053E+03 E0= -.57585053E+03  d E =0.000000E+00
  in kB      -0.72488    -0.56742    -1.04208    -0.10958    -0.04737     0.00078
  largest force 17.2 meV/Å
```

The last point's cell, positions and forces are:

```
  volume of cell :      736.55
      direct lattice vectors                 reciprocal lattice vectors
     4.318133602 -0.437584062 -0.297397178     0.230408322 -0.022633602  0.016267872
     0.652935756  7.321956356  0.939300237     0.011709270  0.140180859 -0.036243508
    -1.075450158  6.291066942 23.984831243     0.002398360 -0.005770442  0.043314107

 POSITION                                       TOTAL-FORCE (eV/Angst)
 -----------------------------------------------------------------------------------
      0.77832      9.71594     21.28698         0.000387      0.000570     -0.004959
      4.38367      3.82836      0.33600        -0.000798      0.002399      0.000443
      0.74487      9.07595     10.97075         0.001987     -0.002402     -0.003169
      0.70071     10.53264     15.57517        -0.000340     -0.001258     -0.000480
      1.22884     11.97325     22.43668         0.000593     -0.000072      0.000087
      1.31999      3.58325      6.48327         0.001122     -0.004759     -0.002529
      4.26248      1.29990      2.65206         0.001879     -0.001018     -0.006688
      0.79241      8.10754     23.31733         0.001454      0.000270      0.000754
      3.61369      6.81752      7.08538         0.003077     -0.001641     -0.000697
     -0.40338      5.81142     17.77718         0.000873      0.002702     -0.000728
      2.64520      4.81945     10.82438        -0.000734     -0.001033     -0.000596
      2.13959      7.04595     14.39094        -0.000878      0.000503      0.000158
      2.50944      5.30691      2.60288        -0.000090     -0.003286     -0.000280
      2.87017      8.69733     19.66871         0.001010     -0.001894      0.001160
      2.26024      4.06742     15.79317        -0.000558     -0.003359     -0.004156
      1.68393     10.99075     19.19120        -0.002918     -0.001914      0.004973
      2.02306      7.95338      8.90049        -0.013543      0.007001      0.007957
      2.79896      2.81992      4.35878         0.006971      0.012369      0.009366
      0.27167      6.32993     12.60126         0.000505     -0.003176     -0.000616
 -----------------------------------------------------------------------------------
    total drift:                                0.000396      0.004269      0.023558
```

The table follows the longest of each kind of bond that the unstrained crystal has, which are the contacts within 1.2 times an atom's nearest distance and under 1 Å longer than the sum of the covalent radii, or else under 1.1 times that sum, counting only a cation's distances to anions. Together, the steps are:

| strain (%) | stress (GPa) | energy (meV/atom) | volume (Å³/atom) | space group | longest Au–I (Å) | longest Cu–I (Å) | longest Hg–I (Å) | longest Sr–I (Å) |
| --- | --- | --- | --- | --- | --- | --- | --- | --- |
| 0.00 | 0.015 | 0.00 | 37.541 | P1 | 2.991 | 2.764 | 3.129 | 3.572 |
| 3.00 | 0.301 | 1.13 | 38.116 | P1 | 3.080 | 2.800 | 3.110 | 3.570 |
| 6.11 | 0.371 | 2.89 | 38.445 | P1 | 2.962 | 2.772 | 3.109 | 3.597 |
| 9.35 | 0.539 | 5.92 | 38.868 | P1 | 2.924 | 2.776 | 3.134 | 3.556 |
| 12.71 | 0.605 | 9.68 | 39.401 | P1 | 2.916 | 2.799 | 3.095 | 3.480 |
| 16.50 | 0.036 | 11.52 | 38.766 | P1 | 2.868 | 2.834 | 3.058 | 3.432 |

In the relaxed steps the other five stresses stay within 0.018 GPa of the unstrained cell's. The first step's rise in stress over its strain is 9.5 GPa, where the elastic tensor, calculated separately, gives 12.5 for a very small one. The work of a step is the mean of stress times volume at its two ends, times its logarithmic strain, summed over the components. Up to step 4 that comes to 10.2 meV per atom, against a rise in energy of 9.7.

The highest stress is 0.60 GPa, at step 4, so the peak lies at a strain between 9.4 and 16.5%. The curve doesn't bend steadily downwards before it, so the steps set no upper limit, and the strength is at least that. At step 5 the bond that has stretched most in proportion, which need not be the longest, is Cu–I, from 2.76 Å at rest to 2.83.

### The pull along [0 1 0]

In Cartesian axes the pull is along (0.18, 0.98, 0.00). Each step adds a strain of 3% to the last cell. At step 4 the stress fell when the relaxation started from the guess, so that run is set aside, and from that step on the listings are of runs without one.

Step 1:

```
point 1
DAV:  21    -0.576041483772E+03    0.25239E-06   -0.49927E-06 15255   0.167E-02
   1 F= -.57604148E+03 E0= -.57604148E+03  d E =0.000000E+00
  in kB      -0.73232    -3.17701    -0.60897    -0.44377     0.03969    -0.31547
  largest force 67.3 meV/Å
point 2
DAV:  16    -0.576047169608E+03   -0.15541E-06   -0.87138E-06 18255   0.248E-02
   1 F= -.57604717E+03 E0= -.57604717E+03  d E =0.000000E+00
  in kB      -0.91104    -3.15733    -0.71861    -0.62942     0.01546    -0.06351
  largest force 30.6 meV/Å
point 3
DAV:  13    -0.576048945134E+03    0.41919E-06   -0.26637E-06 11145   0.198E-02
   1 F= -.57604895E+03 E0= -.57604895E+03  d E =0.000000E+00
  in kB      -0.75076    -3.22283    -0.66195    -0.68529    -0.05177     0.00899
  largest force 18.5 meV/Å
point 4
DAV:  17    -0.576049150387E+03   -0.28579E-06   -0.24813E-06 11595   0.908E-03
   1 F= -.57604915E+03 E0= -.57604915E+03  d E =0.000000E+00
  in kB      -0.98233    -3.40667    -0.96858    -0.58120    -0.05974    -0.01699
  largest force 10.4 meV/Å
point 5
DAV:  11    -0.576049326773E+03    0.62591E-06   -0.33993E-06  9630   0.250E-02
   1 F= -.57604933E+03 E0= -.57604933E+03  d E =0.000000E+00
  in kB      -0.93336    -3.37413    -0.92671    -0.59904    -0.02048    -0.01205
  largest force 7.8 meV/Å
point 6
DAV:  15    -0.576042066058E+03   -0.47870E-06   -0.62085E-06 15495   0.194E-02
   1 F= -.57604207E+03 E0= -.57604207E+03  d E =0.000000E+00
  in kB      -0.55201    -3.04140    -0.44100    -0.60591     0.04298     0.01120
  largest force 51.4 meV/Å
point 7
DAV:  16    -0.576049158614E+03   -0.12900E-07   -0.12128E-06  8745   0.940E-03
   1 F= -.57604916E+03 E0= -.57604916E+03  d E =0.000000E+00
  in kB      -0.85847    -3.30122    -0.80992    -0.60559    -0.02258     0.00039
  largest force 8.3 meV/Å
```

The last point's cell, positions and forces are:

```
  volume of cell :      722.24
      direct lattice vectors                 reciprocal lattice vectors
     4.348069800  0.067833959 -0.006355052     0.230674401 -0.043719082  0.003580900
     1.579642600  8.336510933  0.022757932    -0.001911738  0.120379461 -0.023061466
     0.416845686  3.837131413 19.995039319     0.000075491 -0.000150909  0.050039791

 POSITION                                       TOTAL-FORCE (eV/Angst)
 -----------------------------------------------------------------------------------
      3.01686      8.67920     16.94962        -0.006913      0.000858      0.002991
      4.75999      4.46999      0.08431         0.000349     -0.000810     -0.000635
      5.78791      8.77130      8.99777        -0.003185     -0.000253      0.001737
      1.77017      2.44378     11.80155        -0.000133      0.001982      0.001906
      3.00804     10.53308     18.73518         0.000963      0.000092     -0.001051
      1.59923      2.77303      5.83115        -0.000752     -0.000145      0.000818
      0.42112      1.26369      1.80096         0.000799      0.000222     -0.000443
      2.99642      6.45683     18.32989         0.001248     -0.000652      0.000091
      4.79724      7.14648      5.16283         0.000237     -0.000774     -0.000089
      0.71110      4.41768     15.33722         0.000172     -0.000622     -0.000287
      3.96484      4.74210      8.63715        -0.001437      0.001131      0.000897
      3.00661      6.50727     12.35349         0.000642      0.001791      0.001962
      2.58679      5.06414      2.42831        -0.000292     -0.000022      0.000193
      5.25399      8.44271     15.36086        -0.002476     -0.000355      0.001588
      3.72499      3.36919     13.29873         0.001002      0.001167     -0.001281
      3.88500     10.67426     15.46568         0.001047      0.000069     -0.003775
      3.02686      7.98336      6.96985         0.004544      0.006073     -0.002791
      3.14762      2.26385      3.71845         0.003256     -0.001686     -0.000232
      1.34413      5.73197     10.38909         0.000931     -0.008066     -0.001598
 -----------------------------------------------------------------------------------
    total drift:                               -0.009211      0.001218     -0.002398
```

Step 2:

```
point 1
DAV:  40    -0.575996118611E+03   -0.10836E-06   -0.33912E-07  8580   0.449E-03
   1 F= -.57599612E+03 E0= -.57599612E+03  d E =0.000000E+00
  in kB      -1.08246    -4.97373    -0.88794    -0.86226    -0.01039    -0.16248
  largest force 27.1 meV/Å
point 2
DAV:  15    -0.575998288991E+03    0.70686E-07   -0.36073E-06 14010   0.111E-02
   1 F= -.57599829E+03 E0= -.57599829E+03  d E =0.000000E+00
  in kB      -0.50098    -4.68460    -0.25817    -0.91436     0.00477     0.02007
  largest force 19.3 meV/Å
point 3
DAV:  17    -0.575996457463E+03    0.22099E-06   -0.39237E-07  8610   0.458E-03
   1 F= -.57599646E+03 E0= -.57599646E+03  d E =0.000000E+00
  in kB      -0.93971    -5.07668    -0.82941    -0.94323    -0.03150     0.13475
  largest force 32.9 meV/Å
point 4
DAV:  13    -0.575998732058E+03    0.58725E-06   -0.57221E-06 14805   0.281E-02
   1 F= -.57599873E+03 E0= -.57599873E+03  d E =0.000000E+00
  in kB      -0.81494    -4.89871    -0.72089    -0.92549    -0.03568     0.03567
  largest force 16.1 meV/Å
point 5
DAV:  14    -0.575998720219E+03   -0.63446E-08   -0.67683E-06 15210   0.177E-02
   1 F= -.57599872E+03 E0= -.57599872E+03  d E =0.000000E+00
  in kB      -0.81208    -4.82810    -0.76175    -0.90229    -0.05692     0.02860
  largest force 14.7 meV/Å
point 6
DAV:  29    -0.575995360698E+03    0.26033E-06   -0.87203E-06 16365   0.172E-02
   1 F= -.57599536E+03 E0= -.57599536E+03  d E =0.000000E+00
  in kB      -1.43713    -5.10559    -1.43525    -0.83773    -0.05080    -0.01796
  largest force 15.0 meV/Å
point 7
DAV:  15    -0.575998164002E+03    0.10095E-06   -0.10763E-06  9030   0.790E-03
   1 F= -.57599816E+03 E0= -.57599816E+03  d E =0.000000E+00
  in kB      -1.21920    -5.10875    -1.14126    -0.86971    -0.04045    -0.00967
  largest force 10.2 meV/Å
point 8
DAV:  12    -0.575998627781E+03    0.84454E-06   -0.62204E-06 14685   0.158E-02
   1 F= -.57599863E+03 E0= -.57599863E+03  d E =0.000000E+00
  in kB      -1.14532    -5.11479    -1.05402    -0.88448    -0.03908    -0.00968
  largest force 16.1 meV/Å
point 9
DAV:  16    -0.575992242829E+03   -0.24204E-06   -0.43310E-06 12870   0.182E-02
   1 F= -.57599224E+03 E0= -.57599224E+03  d E =0.000000E+00
  in kB      -0.18037    -4.58609    -0.07637    -0.98345    -0.03270    -0.02958
  largest force 49.1 meV/Å
point 10
DAV:  16    -0.575998892373E+03   -0.43856E-06   -0.25847E-06 10860   0.110E-02
   1 F= -.57599889E+03 E0= -.57599889E+03  d E =0.000000E+00
  in kB      -0.79665    -4.91562    -0.70467    -0.92841    -0.04920     0.01824
  largest force 5.3 meV/Å
```

The last point's cell, positions and forces are:

```
  volume of cell :      731.89
      direct lattice vectors                 reciprocal lattice vectors
     4.345600067  0.106791456 -0.011382590     0.231221095 -0.044474181  0.003948441
     1.650353968  8.582718951  0.028554968    -0.002940603  0.117156779 -0.023487074
     0.425946544  3.966181184 19.730532406     0.000137648 -0.000195212  0.050719139

 POSITION                                       TOTAL-FORCE (eV/Angst)
 -----------------------------------------------------------------------------------
      3.06147      8.98894     16.71302         0.000311     -0.000247     -0.000842
      4.80775      4.61751      0.09921         0.000260     -0.000156      0.000145
      5.81698      9.05741      8.89713        -0.002020      0.001532      0.002534
      1.77590      2.57858     11.59906         0.000793     -0.001428     -0.001574
      3.04924     10.81606     18.52087        -0.000480     -0.000731      0.000838
      1.62059      2.82951      5.78676         0.000526     -0.001411      0.002734
      0.48603      1.33078      1.76613         0.000691     -0.000117      0.000288
      3.06371      6.73974     18.05913         0.000348     -0.000187     -0.000256
      4.84595      7.44312      5.06141        -0.000205     -0.000375     -0.000263
      0.70614      4.51573     15.14558        -0.000731      0.000859      0.000162
      3.98905      4.96948      8.49181        -0.000177     -0.000832     -0.000776
      3.01521      6.70740     12.21316        -0.000058     -0.000728      0.000871
      2.63647      5.15716      2.45139        -0.000770     -0.000197      0.000420
      5.30315      8.77694     15.12274         0.000186     -0.001177     -0.000589
      3.73594      3.46889     13.10812         0.000724      0.002537      0.001165
      3.94288     11.01231     15.26281        -0.000579      0.000321     -0.000630
      3.08638      8.27896      6.88000         0.002615      0.000806     -0.004512
      3.19850      2.32443      3.69080        -0.002001      0.000280     -0.001627
      1.36219      5.91763     10.25418         0.000567      0.001250      0.001913
 -----------------------------------------------------------------------------------
    total drift:                                0.000476      0.010672     -0.006414
```

Step 3:

```
point 1
DAV:  20    -0.575932374281E+03    0.29775E-06   -0.19004E-06 10230   0.105E-02
   1 F= -.57593237E+03 E0= -.57593237E+03  d E =0.000000E+00
  in kB      -0.25903    -4.28428    -0.33939    -0.86061     0.15538     0.04434
  largest force 27.6 meV/Å
point 2
DAV:  14    -0.575934577387E+03    0.65785E-06   -0.18009E-06 11115   0.125E-02
   1 F= -.57593458E+03 E0= -.57593458E+03  d E =0.000000E+00
  in kB      -0.98059    -4.82224    -0.81803    -0.78590    -0.08619     0.00572
  largest force 20.7 meV/Å
point 3
DAV:  13    -0.575933991701E+03   -0.33895E-06   -0.31830E-06 12600   0.149E-02
   1 F= -.57593399E+03 E0= -.57593399E+03  d E =0.000000E+00
  in kB      -1.06845    -5.04091    -0.89853    -0.82785    -0.09900    -0.00887
  largest force 17.6 meV/Å
point 4
DAV:  13    -0.575934568457E+03    0.34360E-06   -0.13766E-06  9045   0.114E-02
   1 F= -.57593457E+03 E0= -.57593457E+03  d E =0.000000E+00
  in kB      -1.00821    -5.08267    -0.88185    -0.95836    -0.06233    -0.00644
  largest force 20.2 meV/Å
point 5
DAV:  15    -0.575926007257E+03    0.50972E-07   -0.20773E-06 11445   0.959E-03
   1 F= -.57592601E+03 E0= -.57592601E+03  d E =0.000000E+00
  in kB      -0.86092    -5.19332    -0.90264    -1.19196    -0.00151    -0.02453
  largest force 54.4 meV/Å
point 6
DAV:  17    -0.575935007570E+03   -0.51135E-07   -0.46323E-07  8580   0.768E-03
   1 F= -.57593501E+03 E0= -.57593501E+03  d E =0.000000E+00
  in kB      -0.93798    -5.19894    -0.92248    -0.98333    -0.03189     0.00277
  largest force 11.4 meV/Å
point 7
DAV:  12    -0.575935471357E+03    0.80527E-06   -0.61611E-06 16350   0.158E-02
   1 F= -.57593547E+03 E0= -.57593547E+03  d E =0.000000E+00
  in kB      -0.82698    -5.07493    -0.76832    -0.96495    -0.01166     0.01460
  largest force 9.0 meV/Å
point 8
DAV:  13    -0.575935486370E+03   -0.80784E-06   -0.50053E-06 13890   0.221E-02
   1 F= -.57593549E+03 E0= -.57593549E+03  d E =0.000000E+00
  in kB      -0.81650    -4.97173    -0.70018    -0.89638    -0.01687     0.01263
  largest force 7.0 meV/Å
point 9
DAV:  12    -0.575935599756E+03   -0.25268E-06   -0.23879E-06 10635   0.104E-02
   1 F= -.57593560E+03 E0= -.57593560E+03  d E =0.000000E+00
  in kB      -0.84638    -4.97792    -0.71835    -0.89639    -0.03122    -0.00201
  largest force 8.8 meV/Å
point 10
DAV:  17    -0.575918712935E+03    0.58748E-06   -0.16558E-06  9675   0.144E-02
   1 F= -.57591871E+03 E0= -.57591871E+03  d E =0.000000E+00
  in kB      -1.95499    -5.79824    -1.73121    -0.91404    -0.22011    -0.07111
  largest force 89.5 meV/Å
point 11
DAV:  16    -0.575935372086E+03   -0.16928E-06   -0.28964E-06 12405   0.167E-02
   1 F= -.57593537E+03 E0= -.57593537E+03  d E =0.000000E+00
  in kB      -1.09506    -5.26467    -0.98581    -0.91822    -0.06420    -0.01316
  largest force 7.5 meV/Å
```

The last point's cell, positions and forces are:

```
  volume of cell :      741.92
      direct lattice vectors                 reciprocal lattice vectors
     4.350313486  0.114078367 -0.011382767     0.231015008 -0.043325903  0.003967130
     1.658863426  8.846603077  0.016313020    -0.003042431  0.113652023 -0.023745481
     0.428769234  4.060868095 19.381429534     0.000138237 -0.000121104  0.051618097

 POSITION                                       TOTAL-FORCE (eV/Angst)
 -----------------------------------------------------------------------------------
      3.07091      9.27551     16.38115         0.000608      0.007379     -0.001364
      4.83141      4.74160      0.09878        -0.000688      0.000067      0.000812
      5.82384      9.27529      8.76885        -0.001585      0.000002     -0.001561
      1.77109      2.71445     11.33368        -0.002044     -0.000698      0.001266
      3.07187     11.06217     18.22906        -0.000617      0.000518     -0.000676
      1.62678      2.82275      5.74215        -0.002008      0.001876     -0.002077
      0.50208      1.40994      1.70020         0.000247     -0.000614     -0.000674
      3.08737      6.99646     17.67267         0.000503     -0.002429      0.000220
      4.85659      7.71214      4.91461        -0.000462     -0.000053      0.001022
      0.70047      4.57679     14.91205        -0.001207     -0.001433     -0.000793
      3.98569      5.18029      8.30906        -0.000737     -0.000002     -0.000104
      3.00720      6.86130     12.05061         0.000451      0.002866      0.002654
      2.65931      5.22332      2.46431        -0.001179      0.001794     -0.001317
      5.32095      9.11063     14.78734        -0.001190      0.000709      0.000746
      3.73993      3.55952     12.85585         0.001381     -0.002248      0.001890
      3.95220     11.33986     14.98363         0.002237     -0.004706     -0.002218
      3.09058      8.51637      6.74254         0.000751     -0.000382      0.001621
      3.20939      2.37126      3.63623         0.004596     -0.000973      0.003210
      1.34296      6.10945     10.08774         0.000944     -0.001673     -0.002655
 -----------------------------------------------------------------------------------
    total drift:                                0.008014      0.002972      0.008628
```

Step 4:

```
point 1
DAV:  37    -0.575804046699E+03    0.56023E-06   -0.92791E-07  8820   0.655E-03
   1 F= -.57580405E+03 E0= -.57580405E+03  d E =0.000000E+00
  in kB      -2.87641   -11.06100    -3.84677    -0.49000    -0.75204    -0.22916
  largest force 334.1 meV/Å
point 2
DAV:  17    -0.575834925910E+03    0.74992E-06   -0.36547E-06 12330   0.180E-02
   1 F= -.57583493E+03 E0= -.57583493E+03  d E =0.000000E+00
  in kB      -3.70396    -5.55154    -3.75888    -0.80302    -0.32608     0.09954
  largest force 86.1 meV/Å
point 3
DAV:  16    -0.575862946689E+03    0.62274E-06   -0.22073E-06 11625   0.129E-02
   1 F= -.57586295E+03 E0= -.57586295E+03  d E =0.000000E+00
  in kB      -1.63719    -4.23903    -1.32203    -1.05584    -0.03890     0.04836
  largest force 108.8 meV/Å
point 4
DAV:  15    -0.575877190447E+03   -0.85398E-06   -0.40725E-06 12555   0.119E-02
   1 F= -.57587719E+03 E0= -.57587719E+03  d E =0.000000E+00
  in kB       0.48445    -4.15562     0.23998    -1.02372     0.23672    -0.11128
  largest force 31.9 meV/Å
point 5
DAV:  12    -0.575882136631E+03    0.14476E-06   -0.17961E-06 10110   0.158E-02
   1 F= -.57588214E+03 E0= -.57588214E+03  d E =0.000000E+00
  in kB      -0.52106    -4.32882    -0.64392    -0.78233    -0.06196    -0.05745
  largest force 21.9 meV/Å
point 6
DAV:  12    -0.575884484058E+03    0.44942E-06   -0.19576E-06 10365   0.126E-02
   1 F= -.57588448E+03 E0= -.57588448E+03  d E =0.000000E+00
  in kB      -1.06046    -3.43044    -1.08158    -0.68362    -0.08344     0.01660
  largest force 17.3 meV/Å
point 7
DAV:  12    -0.575885352277E+03    0.25318E-06   -0.10827E-06  9495   0.123E-02
   1 F= -.57588535E+03 E0= -.57588535E+03  d E =0.000000E+00
  in kB      -1.06316    -3.08598    -0.96856    -0.52760    -0.05326     0.03330
  largest force 12.5 meV/Å
point 8
DAV:  12    -0.575885932865E+03   -0.49946E-07   -0.58182E-06 14055   0.127E-02
   1 F= -.57588593E+03 E0= -.57588593E+03  d E =0.000000E+00
  in kB      -0.77837    -2.90253    -0.70082    -0.51695    -0.00044     0.00765
  largest force 21.8 meV/Å
point 9
DAV:  15    -0.575878943364E+03   -0.31334E-06   -0.31909E-06 13260   0.114E-02
   1 F= -.57587894E+03 E0= -.57587894E+03  d E =0.000000E+00
  in kB      -0.03295    -2.83080    -0.16854    -0.63607     0.04972     0.01384
  largest force 65.8 meV/Å
point 10
DAV:  17    -0.575885640344E+03   -0.27914E-07   -0.96955E-07  9435   0.651E-03
   1 F= -.57588564E+03 E0= -.57588564E+03  d E =0.000000E+00
  in kB      -0.56710    -3.04618    -0.63309    -0.59541    -0.01077    -0.04183
  largest force 12.5 meV/Å
```

The last point's cell, positions and forces are:

```
  volume of cell :      741.00
      direct lattice vectors                 reciprocal lattice vectors
     4.359042570  0.081334738 -0.007863090     0.230159013 -0.039901681  0.003502578
     1.584357480  9.133134219 -0.064735515    -0.002089206  0.109686543 -0.023605700
     0.413273170  4.020493815 18.645100494     0.000089810  0.000364003  0.053552911

 POSITION                                       TOTAL-FORCE (eV/Angst)
 -----------------------------------------------------------------------------------
      3.01118      9.46965     15.64151         0.004735     -0.002060      0.009533
      4.81063      4.83168      0.06081        -0.004662     -0.005591     -0.002040
      5.74292      9.36619      8.48634         0.000983     -0.001756     -0.002175
      1.76260      2.80375     10.79060        -0.004434      0.004311      0.001984
      3.05964     11.17900     17.56428         0.001217     -0.001821     -0.005879
      1.56947      2.72195      5.59690        -0.000259      0.001192      0.004193
      0.44534      1.46563      1.51441         0.003779      0.001579     -0.002784
      3.03018      7.14098     16.83213         0.002015      0.006815     -0.005448
      4.78774      7.96929      4.58734         0.002717      0.003174     -0.002401
      0.70134      4.52412     14.43603         0.001294     -0.001475     -0.001807
      3.94116      5.33983      7.90658         0.001114      0.000111      0.004318
      2.98461      6.89942     11.69910        -0.000559     -0.004544     -0.005771
      2.63444      5.22099      2.44102         0.000760     -0.002485      0.004027
      5.28419      9.37736     14.04389        -0.005774      0.003659     -0.002932
      3.75340      3.56955     12.32662         0.007726     -0.001850      0.001667
      3.90669     11.59217     14.35755        -0.000944      0.005905     -0.000612
      3.01879      8.71572      6.44222        -0.009030      0.001838      0.004868
      3.16221      2.32735      3.48268         0.003273     -0.005280      0.010889
      1.31297      6.20643      9.71822        -0.003952     -0.001723     -0.009628
 -----------------------------------------------------------------------------------
    total drift:                                0.005402     -0.002258      0.001197
```

The table follows the longest of each kind of bond that the unstrained crystal has, which are the contacts within 1.2 times an atom's nearest distance and under 1 Å longer than the sum of the covalent radii, or else under 1.1 times that sum, counting only a cation's distances to anions. Together, the steps are:

| strain (%) | stress (GPa) | energy (meV/atom) | volume (Å³/atom) | space group | longest Au–I (Å) | longest Cu–I (Å) | longest Hg–I (Å) | longest Sr–I (Å) |
| --- | --- | --- | --- | --- | --- | --- | --- | --- |
| 0.00 | -0.003 | 0.00 | 37.541 | P1 | 2.991 | 2.764 | 3.129 | 3.572 |
| 3.00 | 0.274 | 1.07 | 38.012 | P1 | 2.954 | 2.754 | 3.134 | 3.574 |
| 6.09 | 0.443 | 3.71 | 38.521 | P1 | 2.935 | 2.757 | 3.143 | 3.585 |
| 9.27 | 0.478 | 7.06 | 39.048 | P1 | 2.925 | 2.762 | 3.132 | 3.589 |
| 12.53 | 0.250 | 9.68 | 39.000 | P1 | 2.909 | 2.780 | 3.120 | 3.589 |

In the relaxed steps the other five stresses stay within 0.029 GPa of the unstrained cell's. The first step's rise in stress over its strain is 9.2 GPa, where the elastic tensor, calculated separately, gives 10.5 for a very small one. The work of a step is the mean of stress times volume at its two ends, times its logarithmic strain, summed over the components. Up to step 3 that comes to 6.7 meV per atom, against a rise in energy of 7.1.

The highest stress is 0.48 GPa, at step 3, so the peak lies at a strain between 6.1 and 12.5%. If the curve bends downwards, no step rises by more than the one before it, so the peak is at most 2 × 0.443 − 0.274 = 0.61 GPa. The strength is then 0.48 to 0.61 GPa. At step 4 the bond that has stretched most in proportion, which need not be the longest, is Sr–I, from 3.43 Å at rest to 3.46.

### The pull along [1 0 0]

In Cartesian axes the pull is along (1.00, 0.00, 0.00). Each step adds a strain of 3% to the last cell. Step 7, where the stress falls, started without a guess.

Step 1:

```
point 1
DAV:  38    -0.575965735546E+03    0.39681E-06   -0.43892E-06 14025   0.120E-02
   1 F= -.57596574E+03 E0= -.57596574E+03  d E =0.000000E+00
  in kB     -15.99224    -6.97510   -10.08013     0.71973    -2.01253     0.24236
  largest force 292.1 meV/Å
point 2
DAV:  15    -0.576015478392E+03   -0.37345E-06   -0.22603E-06 10935   0.143E-02
   1 F= -.57601548E+03 E0= -.57601548E+03  d E =0.000000E+00
  in kB      -6.57046     0.60234     0.61573    -0.22197     0.04977     0.12825
  largest force 50.8 meV/Å
point 3
DAV:  15    -0.576018513605E+03   -0.18685E-07   -0.95409E-07  8760   0.140E-02
   1 F= -.57601851E+03 E0= -.57601851E+03  d E =0.000000E+00
  in kB      -7.36857    -0.36220    -0.34228    -0.15347     0.04876    -0.12393
  largest force 28.4 meV/Å
point 4
DAV:  12    -0.576019242128E+03    0.15101E-07   -0.17803E-06 11535   0.158E-02
   1 F= -.57601924E+03 E0= -.57601924E+03  d E =0.000000E+00
  in kB      -7.85626    -0.77695    -1.01346    -0.16107    -0.09485     0.04915
  largest force 20.3 meV/Å
point 5
DAV:  12    -0.576019764510E+03   -0.13076E-06   -0.41137E-06 13425   0.209E-02
   1 F= -.57601976E+03 E0= -.57601976E+03  d E =0.000000E+00
  in kB      -7.77434    -0.81560    -1.13125    -0.14886    -0.06284    -0.03819
  largest force 16.5 meV/Å
point 6
DAV:  11    -0.576020562762E+03    0.34059E-06   -0.53527E-06 16260   0.200E-02
   1 F= -.57602056E+03 E0= -.57602056E+03  d E =0.000000E+00
  in kB      -7.40769    -0.62363    -0.83155    -0.13145    -0.02886     0.01492
  largest force 12.9 meV/Å
point 7
DAV:  17    -0.576020796477E+03   -0.48713E-06   -0.87825E-07  8910   0.115E-02
   1 F= -.57602080E+03 E0= -.57602080E+03  d E =0.000000E+00
  in kB      -5.91530     0.13656     0.31220    -0.17611     0.08315     0.09547
  largest force 46.0 meV/Å
point 8
DAV:  16    -0.576018966949E+03   -0.61312E-06   -0.68777E-06 14745   0.189E-02
   1 F= -.57601897E+03 E0= -.57601897E+03  d E =0.000000E+00
  in kB      -5.36189     0.43469     0.68012    -0.24214     0.09136     0.09039
  largest force 83.7 meV/Å
point 9
DAV:  16    -0.576023112466E+03   -0.78660E-07   -0.35581E-06 12150   0.143E-02
   1 F= -.57602311E+03 E0= -.57602311E+03  d E =0.000000E+00
  in kB      -6.16275    -0.08101    -0.11665    -0.09748     0.02693     0.06191
  largest force 34.8 meV/Å
point 10
DAV:  12    -0.576023876295E+03    0.50770E-06   -0.56034E-06 14625   0.169E-02
   1 F= -.57602388E+03 E0= -.57602388E+03  d E =0.000000E+00
  in kB      -6.51324    -0.46373    -0.69853    -0.14706    -0.05968     0.07482
  largest force 17.3 meV/Å
point 11
DAV:  14    -0.576021774427E+03    0.37376E-06   -0.48447E-06 13635   0.200E-02
   1 F= -.57602177E+03 E0= -.57602177E+03  d E =0.000000E+00
  in kB      -6.71835    -1.12298    -1.33097    -0.12294    -0.12545     0.05814
  largest force 42.3 meV/Å
point 12
DAV:  16    -0.576012814298E+03   -0.24456E-06   -0.19429E-06  9990   0.870E-03
   1 F= -.57601281E+03 E0= -.57601281E+03  d E =0.000000E+00
  in kB      -7.22822    -1.84334    -2.34989    -0.09315    -0.31563    -0.03274
  largest force 72.5 meV/Å
point 13
DAV:  14    -0.576022699521E+03    0.37638E-06   -0.30762E-06 13155   0.215E-02
   1 F= -.57602270E+03 E0= -.57602270E+03  d E =0.000000E+00
  in kB      -6.68042    -1.07803    -1.31210    -0.02975    -0.03689    -0.05214
  largest force 29.0 meV/Å
point 14
DAV:  12    -0.576023690510E+03    0.88675E-06   -0.85254E-06 16920   0.296E-02
   1 F= -.57602369E+03 E0= -.57602369E+03  d E =0.000000E+00
  in kB      -6.46984    -0.63990    -0.98794    -0.10285    -0.13556     0.01641
  largest force 20.7 meV/Å
point 15
DAV:  17    -0.576018575567E+03    0.51645E-06   -0.27301E-06 10710   0.151E-02
   1 F= -.57601858E+03 E0= -.57601858E+03  d E =0.000000E+00
  in kB      -5.91681     0.27748    -0.13328    -0.23930    -0.10373    -0.00077
  largest force 52.4 meV/Å
point 16
DAV:  17    -0.576024229248E+03   -0.78642E-07   -0.35156E-07  8580   0.496E-03
   1 F= -.57602423E+03 E0= -.57602423E+03  d E =0.000000E+00
  in kB      -6.29869    -0.47479    -0.70331    -0.16028    -0.02092     0.01005
  largest force 15.7 meV/Å
```

The last point's cell, positions and forces are:

```
  volume of cell :      725.93
      direct lattice vectors                 reciprocal lattice vectors
     4.484206500 -0.031449868 -0.025142199     0.222746785 -0.040081065  0.004101707
     1.439504115  7.994479010 -0.053070206     0.000753485  0.124806394 -0.021730807
     0.260664183  3.516098909 20.203024867     0.000279183  0.000277967  0.049445559

 POSITION                                       TOTAL-FORCE (eV/Angst)
 -----------------------------------------------------------------------------------
      2.61645      8.22736     17.11409         0.002204      0.000002      0.005629
      4.75107      4.29456      0.02657         0.000260     -0.000664      0.000802
      1.54905      8.12547      9.04382        -0.007800      0.005572      0.010387
      1.81145      2.15859     11.96546         0.003622      0.007727     -0.002220
      2.84883     10.05758     18.89276        -0.000555      0.001731     -0.002041
      1.56648      2.58739      5.76510        -0.003705      0.007500      0.001708
      0.21110      1.19607      1.73195         0.005778     -0.004703     -0.004439
      2.71625      6.03887     18.50276        -0.000089     -0.002938     -0.001099
      4.86602      6.71561      5.15439         0.004809     -0.004479     -0.006542
      0.50870      4.18631     15.63216        -0.000702      0.003891      0.002109
      4.03231      4.23645      8.61194        -0.001562     -0.003721     -0.005975
      3.06962      6.02868     12.33539         0.002995      0.004577      0.006418
      2.52847      4.88160      2.34515         0.000507      0.000744      0.004639
      5.05036      7.93189     15.47942         0.002170     -0.005632     -0.005329
      3.38652      3.46271     13.61984        -0.008291     -0.012824     -0.003640
      3.54734     10.07771     15.55487         0.001163      0.008556     -0.004808
      3.15872      7.52883      7.01151         0.000610      0.001372     -0.004120
      3.11330      2.07717      3.66064         0.002019     -0.001561      0.002684
      1.52218      4.89735     10.36926        -0.003432     -0.005153      0.005841
 -----------------------------------------------------------------------------------
    total drift:                                0.006183     -0.002124      0.010312
```

Step 2:

```
point 1
DAV:  27    -0.575903383641E+03    0.17666E-06   -0.46777E-06 15540   0.110E-02
   1 F= -.57590338E+03 E0= -.57590338E+03  d E =0.000000E+00
  in kB     -10.26267     0.27013    -0.18627    -0.44460     0.00892     0.03341
  largest force 53.9 meV/Å
point 2
DAV:  18    -0.575908396717E+03    0.20534E-06   -0.68742E-07  9330   0.704E-03
   1 F= -.57590840E+03 E0= -.57590840E+03  d E =0.000000E+00
  in kB     -11.45769    -1.11028    -1.05397     0.11667    -0.40409    -0.18924
  largest force 82.4 meV/Å
point 3
DAV:  12    -0.575912254219E+03    0.72184E-06   -0.23061E-06 10080   0.133E-02
   1 F= -.57591225E+03 E0= -.57591225E+03  d E =0.000000E+00
  in kB     -10.99113    -0.72852    -0.96047    -0.18444     0.04640     0.05201
  largest force 20.1 meV/Å
point 4
DAV:  12    -0.575913306150E+03   -0.86497E-07   -0.14576E-06 10440   0.892E-03
   1 F= -.57591331E+03 E0= -.57591331E+03  d E =0.000000E+00
  in kB     -11.12620    -0.67287    -0.92587    -0.08141    -0.01590     0.01147
  largest force 12.6 meV/Å
point 5
DAV:  13    -0.575913022289E+03    0.26362E-06   -0.15696E-06 10965   0.162E-02
   1 F= -.57591302E+03 E0= -.57591302E+03  d E =0.000000E+00
  in kB     -11.16084    -0.35605    -0.68890    -0.03685    -0.09342    -0.08702
  largest force 15.4 meV/Å
point 6
DAV:  15    -0.575912892735E+03   -0.15398E-06   -0.25409E-06 13290   0.113E-02
   1 F= -.57591289E+03 E0= -.57591289E+03  d E =0.000000E+00
  in kB     -11.04073    -0.35717    -0.69203    -0.05940    -0.07086    -0.06580
  largest force 10.3 meV/Å
point 7
DAV:  12    -0.575912069422E+03    0.48218E-06   -0.55092E-06 15180   0.131E-02
   1 F= -.57591207E+03 E0= -.57591207E+03  d E =0.000000E+00
  in kB     -11.05708    -0.74838    -0.96853    -0.13853    -0.01971     0.02072
  largest force 10.3 meV/Å
point 8
DAV:  13    -0.575912430975E+03   -0.15550E-06   -0.17890E-06 10890   0.742E-03
   1 F= -.57591243E+03 E0= -.57591243E+03  d E =0.000000E+00
  in kB     -11.16583    -0.92212    -1.05289    -0.17287    -0.02227     0.04664
  largest force 16.1 meV/Å
point 9
DAV:  16    -0.575911093522E+03   -0.47175E-06   -0.22041E-06 11385   0.112E-02
   1 F= -.57591109E+03 E0= -.57591109E+03  d E =0.000000E+00
  in kB     -10.97008    -0.49480    -0.53530    -0.19595    -0.00737     0.04297
  largest force 31.4 meV/Å
point 10
DAV:  15    -0.575913272112E+03    0.77240E-06   -0.67427E-06 14985   0.126E-02
   1 F= -.57591327E+03 E0= -.57591327E+03  d E =0.000000E+00
  in kB     -11.18554    -0.63509    -0.83354    -0.14024    -0.05325    -0.00798
  largest force 17.9 meV/Å
```

The last point's cell, positions and forces are:

```
  volume of cell :      736.66
      direct lattice vectors                 reciprocal lattice vectors
     4.618620731 -0.017605059 -0.020151494     0.216375588 -0.040808530  0.003732372
     1.506091782  7.977283985 -0.091166095     0.000383438  0.125039485 -0.021356916
     0.298236251  3.405235080 19.942167483     0.000220400  0.000530384  0.050051138

 POSITION                                       TOTAL-FORCE (eV/Angst)
 -----------------------------------------------------------------------------------
      2.64850      8.13867     16.86326         0.004281      0.009173     -0.000533
      4.89355      4.28948     -0.00197        -0.000106     -0.000675     -0.000523
      1.64616      8.06934      8.88880         0.000690      0.001235      0.001100
      1.93844      2.08075     11.76899         0.000865      0.003428     -0.001965
      3.01658      9.95365     18.61972         0.001108     -0.000609     -0.001096
      1.67096      2.58893      5.71955        -0.000518      0.001212      0.002603
      0.21978      1.20353      1.70868         0.000188      0.000080      0.000595
      2.82916      5.94484     18.22784        -0.001189     -0.000365      0.000660
      5.01618      6.69587      5.03862         0.000523     -0.000962     -0.001512
      0.53734      4.04824     15.41610         0.001306     -0.000654      0.002092
      4.21178      4.22232      8.51548        -0.000988      0.000186     -0.000847
      3.15967      5.95349     12.20386         0.000265     -0.001536      0.000008
      2.59462      4.85573      2.27176         0.001501      0.000165      0.001739
      5.26210      7.84997     15.22283         0.001295     -0.003141      0.001310
      3.49200      3.36502     13.45330        -0.001434     -0.000991     -0.000587
      3.68322      9.94616     15.31636        -0.001267      0.000826     -0.001217
      3.31157      7.48400      6.90214        -0.008021     -0.014944     -0.005839
      3.22561      2.06798      3.63019         0.006162      0.005287     -0.004429
      1.57537      4.85290     10.25513        -0.004661      0.002284      0.008439
 -----------------------------------------------------------------------------------
    total drift:                               -0.010373      0.010579      0.003702
```

Step 3:

```
point 1
DAV:  24    -0.575687842067E+03    0.40282E-06   -0.33968E-06 12075   0.976E-03
   1 F= -.57568784E+03 E0= -.57568784E+03  d E =0.000000E+00
  in kB     -22.19533    -5.96871    -9.16156     0.90505    -1.69024     0.13178
  largest force 297.1 meV/Å
point 2
DAV:  16    -0.575745120335E+03   -0.75160E-06   -0.43276E-06 11145   0.274E-02
   1 F= -.57574512E+03 E0= -.57574512E+03  d E =0.000000E+00
  in kB     -13.09698    -0.02299    -0.01337    -0.22027     0.09998     0.17823
  largest force 110.8 meV/Å
point 3
DAV:  13    -0.575742272958E+03   -0.93846E-06   -0.39753E-06 14475   0.115E-02
   1 F= -.57574227E+03 E0= -.57574227E+03  d E =0.000000E+00
  in kB     -13.94984    -0.34942    -0.14570    -0.24157     0.18006    -0.21269
  largest force 110.1 meV/Å
point 4
DAV:  12    -0.575748311858E+03   -0.33113E-07   -0.11018E-06  9255   0.165E-02
   1 F= -.57574831E+03 E0= -.57574831E+03  d E =0.000000E+00
  in kB     -14.36349    -0.76410    -1.22567    -0.11324    -0.11454    -0.04430
  largest force 18.8 meV/Å
point 5
DAV:  12    -0.575748791622E+03   -0.21544E-06   -0.23668E-06 12225   0.825E-03
   1 F= -.57574879E+03 E0= -.57574879E+03  d E =0.000000E+00
  in kB     -14.02287    -0.52334    -0.80627    -0.13254    -0.01943    -0.01429
  largest force 18.4 meV/Å
point 6
DAV:  13    -0.575747872749E+03   -0.25393E-06   -0.97268E-07  8580   0.141E-02
   1 F= -.57574787E+03 E0= -.57574787E+03  d E =0.000000E+00
  in kB     -13.57196    -0.50794    -0.55954    -0.15208    -0.03280     0.01637
  largest force 27.6 meV/Å
point 7
DAV:  10    -0.575748664365E+03    0.67219E-06   -0.18316E-06 11550   0.137E-02
   1 F= -.57574866E+03 E0= -.57574866E+03  d E =0.000000E+00
  in kB     -13.66889    -0.61352    -0.76695    -0.13345    -0.08223     0.01550
  largest force 19.1 meV/Å
point 8
DAV:  15    -0.575727548417E+03    0.30116E-06   -0.24998E-06 11475   0.146E-02
   1 F= -.57572755E+03 E0= -.57572755E+03  d E =0.000000E+00
  in kB     -14.21477    -0.80814    -1.71112     0.00811    -0.17433    -0.11833
  largest force 115.9 meV/Å
point 9
DAV:  15    -0.575748835376E+03    0.43354E-07   -0.83640E-06 17415   0.258E-02
   1 F= -.57574884E+03 E0= -.57574884E+03  d E =0.000000E+00
  in kB     -13.76502    -0.59647    -0.91960    -0.10123    -0.02212     0.00506
  largest force 12.8 meV/Å
```

The last point's cell, positions and forces are:

```
  volume of cell :      747.67
      direct lattice vectors                 reciprocal lattice vectors
     4.757173595 -0.008555208 -0.026200640     0.210155571 -0.041260582  0.003798674
     1.566296323  7.964538832 -0.143309828     0.000110446  0.125160295 -0.020814908
     0.286650617  3.270896879 19.669464159     0.000280742  0.000856945  0.050693630

 POSITION                                       TOTAL-FORCE (eV/Angst)
 -----------------------------------------------------------------------------------
      2.62515      8.09746     16.61531         0.005988      0.004065     -0.010359
      5.00383      4.25293     -0.03575         0.000601     -0.000088      0.001611
      1.73625      7.97793      8.70132        -0.002639     -0.003028     -0.001301
      2.05143      1.96366     11.57652        -0.001496      0.006255     -0.000451
      3.26344      9.88021     18.30400         0.002768     -0.002892      0.004716
      1.77317      2.57186      5.65967        -0.000354     -0.001905     -0.001085
      4.94971      1.18509      1.64307        -0.001574     -0.002236     -0.001062
      2.86749      5.86986     17.91424        -0.001063     -0.001125     -0.001190
      5.13726      6.64086      4.88192        -0.001068      0.001652     -0.001155
      0.54039      3.93977     15.18994        -0.003607     -0.002601      0.001294
      4.35223      4.16420      8.38782         0.003952     -0.000268      0.003366
      3.18873      5.85212     12.04185         0.002338     -0.001011     -0.001926
      2.62852      4.82374      2.16865        -0.002393     -0.002709      0.002831
      5.44815      7.80322     14.93715         0.001293     -0.004423      0.011960
      3.57542      3.26100     13.27917        -0.002870      0.001282     -0.001338
      3.79426      9.85071     15.08469        -0.003936     -0.000072     -0.004509
      3.44192      7.37599      6.76579        -0.001030      0.000498      0.001670
      3.34121      2.04091      3.59390        -0.001965      0.004300     -0.002225
      1.55644      4.72622     10.15763         0.007056      0.004304     -0.000845
 -----------------------------------------------------------------------------------
    total drift:                               -0.006583      0.008025     -0.006510
```

Step 4:

```
point 1
DAV:  27    -0.575488601063E+03    0.60299E-06   -0.14152E-06  9968   0.917E-03
   1 F= -.57548860E+03 E0= -.57548860E+03  d E =0.000000E+00
  in kB     -24.07828    -5.82951    -9.46437     1.02606    -1.74985    -0.04873
  largest force 296.3 meV/Å
point 2
DAV:  24    -0.575560746719E+03    0.11523E-06   -0.10411E-06  7864   0.100E-02
   1 F= -.57556075E+03 E0= -.57556075E+03  d E =0.000000E+00
  in kB     -14.68694    -0.52540    -0.53835    -0.10447    -0.00578     0.00490
  largest force 80.6 meV/Å
point 3
DAV:  14    -0.575573183687E+03   -0.36128E-06   -0.43367E-06 12656   0.145E-02
   1 F= -.57557318E+03 E0= -.57557318E+03  d E =0.000000E+00
  in kB     -13.41008     0.01165     0.11770    -0.10473     0.06274    -0.08502
  largest force 40.6 meV/Å
point 4
DAV:  16    -0.575583365151E+03   -0.13315E-07   -0.24673E-06  9896   0.110E-02
   1 F= -.57558337E+03 E0= -.57558337E+03  d E =0.000000E+00
  in kB     -13.64781    -0.66367    -0.68091    -0.07775    -0.10412    -0.11962
  largest force 49.4 meV/Å
point 5
DAV:  14    -0.575591683506E+03   -0.84268E-06   -0.18838E-06  9816   0.182E-02
   1 F= -.57559168E+03 E0= -.57559168E+03  d E =0.000000E+00
  in kB     -13.79341    -1.00124    -1.17576    -0.11983    -0.16635    -0.02835
  largest force 46.9 meV/Å
point 6
DAV:  17    -0.575591683027E+03    0.94338E-06   -0.94248E-06 12240   0.367E-02
   1 F= -.57559168E+03 E0= -.57559168E+03  d E =0.000000E+00
  in kB     -13.70643    -0.92012    -1.08972    -0.11381    -0.16662    -0.01997
  largest force 47.2 meV/Å
point 7
DAV:  17    -0.575594320849E+03    0.11481E-06   -0.15325E-06  9512   0.835E-03
   1 F= -.57559432E+03 E0= -.57559432E+03  d E =0.000000E+00
  in kB     -13.51890    -0.53046    -0.79648    -0.06043    -0.05229    -0.00657
  largest force 13.1 meV/Å
point 8
DAV:  18    -0.575593722552E+03   -0.62843E-06   -0.50714E-06 13504   0.161E-02
   1 F= -.57559372E+03 E0= -.57559372E+03  d E =0.000000E+00
  in kB     -13.54988    -0.46762    -0.80659    -0.10126    -0.01374    -0.00393
  largest force 17.2 meV/Å
point 9
DAV:  18    -0.575594737390E+03    0.12253E-07   -0.59007E-07  8512   0.717E-03
   1 F= -.57559474E+03 E0= -.57559474E+03  d E =0.000000E+00
  in kB     -13.46536    -0.53763    -0.78280    -0.12974    -0.01537     0.00394
  largest force 29.4 meV/Å
point 10
DAV:  19    -0.575591058963E+03   -0.27864E-06   -0.12334E-06  9856   0.958E-03
   1 F= -.57559106E+03 E0= -.57559106E+03  d E =0.000000E+00
  in kB     -13.51909    -0.98856    -1.05486    -0.21977    -0.09201     0.01418
  largest force 49.6 meV/Å
point 11
DAV:  21    -0.575594678365E+03    0.24274E-06   -0.34797E-06 11560   0.120E-02
   1 F= -.57559468E+03 E0= -.57559468E+03  d E =0.000000E+00
  in kB     -13.44703    -0.59893    -0.79043    -0.14980    -0.03247     0.00054
  largest force 14.2 meV/Å
point 12
DAV:  10    -0.575594786946E+03    0.10201E-06   -0.83597E-07  9176   0.781E-03
   1 F= -.57559479E+03 E0= -.57559479E+03  d E =0.000000E+00
  in kB     -13.56372    -0.68658    -0.93909    -0.11708    -0.05290    -0.00159
  largest force 6.8 meV/Å
point 13
DAV:  15    -0.575594614315E+03   -0.52621E-06   -0.22428E-06  9360   0.113E-02
   1 F= -.57559461E+03 E0= -.57559461E+03  d E =0.000000E+00
  in kB     -13.44875    -0.51072    -0.75916    -0.12844    -0.01834     0.01600
  largest force 11.0 meV/Å
point 14
DAV:  19    -0.575594613950E+03    0.40582E-06   -0.27019E-06  9928   0.193E-02
   1 F= -.57559461E+03 E0= -.57559461E+03  d E =0.000000E+00
  in kB     -13.35234    -0.40704    -0.66459    -0.12892    -0.02154     0.01365
  largest force 10.3 meV/Å
point 15
DAV:  15    -0.575594733128E+03    0.28514E-06   -0.49800E-06 13568   0.130E-02
   1 F= -.57559473E+03 E0= -.57559473E+03  d E =0.000000E+00
  in kB     -13.31217    -0.44242    -0.68433    -0.11904    -0.03731     0.00222
  largest force 4.8 meV/Å
point 16
DAV:  26    -0.575593883210E+03   -0.40109E-07   -0.43931E-06 12304   0.200E-02
   1 F= -.57559388E+03 E0= -.57559388E+03  d E =0.000000E+00
  in kB     -13.68659    -1.00105    -1.21038    -0.12423    -0.06049     0.00721
  largest force 23.1 meV/Å
point 17
DAV:  11    -0.575594668527E+03    0.70757E-06   -0.23598E-06 11280   0.146E-02
   1 F= -.57559467E+03 E0= -.57559467E+03  d E =0.000000E+00
  in kB     -14.03896    -1.21092    -1.48337    -0.10043    -0.09863     0.01394
  largest force 58.5 meV/Å
point 18
DAV:  13    -0.575594214179E+03   -0.61074E-07   -0.65229E-07  7728   0.935E-03
   1 F= -.57559421E+03 E0= -.57559421E+03  d E =0.000000E+00
  in kB     -13.29815    -0.51088    -0.74899    -0.11783    -0.03334     0.00780
  largest force 15.6 meV/Å
point 19
DAV:  10    -0.575593803579E+03   -0.39511E-06   -0.14270E-06  9296   0.141E-02
   1 F= -.57559380E+03 E0= -.57559380E+03  d E =0.000000E+00
  in kB     -13.64273    -0.92723    -1.04488    -0.11150     0.00549    -0.01706
  largest force 62.1 meV/Å
point 20
DAV:  16    -0.575593779563E+03    0.51044E-06   -0.11150E-06 10170   0.104E-02
   1 F= -.57559378E+03 E0= -.57559378E+03  d E =0.000000E+00
  in kB     -13.69574    -1.06839    -1.26433    -0.13146    -0.04264    -0.00881
  largest force 7.6 meV/Å
point 21
DAV:  14    -0.575594780360E+03    0.91368E-07   -0.51128E-06 14250   0.204E-02
   1 F= -.57559478E+03 E0= -.57559478E+03  d E =0.000000E+00
  in kB     -13.55362    -0.67144    -0.92000    -0.11087    -0.04090     0.00652
  largest force 11.5 meV/Å
```

The last point's cell, positions and forces are:

```
  volume of cell :      759.32
      direct lattice vectors                 reciprocal lattice vectors
     4.900217082  0.081867534 -0.076557207     0.204907791 -0.044878789  0.005467071
     1.761360041  8.011015948 -0.254561147    -0.002390443  0.124730119 -0.019623817
     0.150941907  3.043371162 19.325457025     0.000780248  0.001465199  0.051508385

 POSITION                                       TOTAL-FORCE (eV/Angst)
 -----------------------------------------------------------------------------------
      2.73833      8.20843     16.29337         0.002826     -0.001676      0.002947
      4.99938      4.03533     -0.00283         0.000141      0.000407      0.000036
      1.77457      7.96607      8.40548         0.000886      0.000518      0.001564
      2.09444      1.92630     11.27036         0.001221      0.000798      0.002451
      3.98489      9.79339     17.84830         0.001179     -0.001136     -0.000170
      1.84589      2.55593      5.56630         0.003009     -0.001093      0.002350
      5.00337      1.02404      1.59012        -0.000931      0.000826      0.001293
      2.73507      5.84910     17.43929         0.000415      0.001665      0.000573
      5.17966      6.60946      4.61126        -0.000559      0.000304      0.000456
      0.46863      3.78784     14.92022         0.001665     -0.000010      0.001225
      4.52146      4.22677      8.15283        -0.000327      0.002146      0.001402
      3.26384      5.83038     11.78528        -0.001660      0.001008      0.000064
      2.55402      4.72696      2.03228         0.001498     -0.001135     -0.000547
      5.78912      7.87479     14.48659        -0.001239      0.001993      0.000134
      3.61631      3.18613     12.99784         0.000265     -0.002417     -0.005644
      3.99411      9.80867     14.66003        -0.000520      0.000056      0.000311
      3.52465      7.32326      6.53500        -0.006589     -0.003177     -0.002416
      3.40734      1.88853      3.54589        -0.005596      0.008281     -0.005683
      1.55965      4.73864      9.97057         0.004315     -0.007356     -0.000344
 -----------------------------------------------------------------------------------
    total drift:                               -0.010587     -0.007622     -0.011026
```

Step 5:

```
point 1
DAV:  16    -0.575402133632E+03   -0.29837E-06   -0.25772E-06  9675   0.153E-02
   1 F= -.57540213E+03 E0= -.57540213E+03  d E =0.000000E+00
  in kB     -14.54668    -0.53824    -0.81071    -0.17751    -0.15908    -0.10072
  largest force 33.3 meV/Å
point 2
DAV:  14    -0.575404447557E+03    0.34259E-06   -0.29336E-06 12045   0.233E-02
   1 F= -.57540445E+03 E0= -.57540445E+03  d E =0.000000E+00
  in kB     -14.67218    -0.33322    -0.64798    -0.05476    -0.06525    -0.05373
  largest force 24.4 meV/Å
point 3
DAV:  14    -0.575405215023E+03   -0.34838E-06   -0.18139E-06 11730   0.104E-02
   1 F= -.57540522E+03 E0= -.57540522E+03  d E =0.000000E+00
  in kB     -14.51443    -0.51067    -0.70633    -0.13015    -0.00836    -0.02747
  largest force 50.5 meV/Å
point 4
DAV:  17    -0.575366259221E+03   -0.25102E-09   -0.33761E-06 13755   0.137E-02
   1 F= -.57536626E+03 E0= -.57536626E+03  d E =0.000000E+00
  in kB     -14.73799    -1.99363    -1.86767    -0.33118     0.11351     0.30202
  largest force 234.4 meV/Å
point 5
DAV:  17    -0.575403683529E+03    0.61666E-06   -0.10207E-06  9105   0.104E-02
   1 F= -.57540368E+03 E0= -.57540368E+03  d E =0.000000E+00
  in kB     -14.70483    -1.02286    -1.09120    -0.17368     0.00860     0.05938
  largest force 24.7 meV/Å
point 6
DAV:  12    -0.575404816391E+03    0.33165E-06   -0.19586E-06  9645   0.833E-03
   1 F= -.57540482E+03 E0= -.57540482E+03  d E =0.000000E+00
  in kB     -14.68538    -0.75545    -0.93878    -0.15513    -0.01488     0.04618
  largest force 25.1 meV/Å
point 7
DAV:  15    -0.575403483576E+03    0.48797E-06   -0.87560E-06 18720   0.327E-02
   1 F= -.57540348E+03 E0= -.57540348E+03  d E =0.000000E+00
  in kB     -14.84016    -0.37117    -0.77645    -0.05322    -0.07628    -0.04281
  largest force 31.9 meV/Å
point 8
DAV:  13    -0.575405355887E+03   -0.44976E-06   -0.17546E-06 10665   0.110E-02
   1 F= -.57540536E+03 E0= -.57540536E+03  d E =0.000000E+00
  in kB     -14.57745    -0.44020    -0.69503    -0.12405    -0.04066     0.00308
  largest force 8.2 meV/Å
point 9
DAV:  12    -0.575405251637E+03    0.10326E-06   -0.69745E-06 14970   0.269E-02
   1 F= -.57540525E+03 E0= -.57540525E+03  d E =0.000000E+00
  in kB     -14.59185    -0.49413    -0.75140    -0.12468    -0.04463     0.01143
  largest force 3.5 meV/Å
```

The last point's cell, positions and forces are:

```
  volume of cell :      767.17
      direct lattice vectors                 reciprocal lattice vectors
     5.047612243  0.099388651 -0.082851016     0.199106134 -0.045727859  0.005621319
     1.842338727  7.986297811 -0.289014475    -0.002782202  0.125155472 -0.019365435
     0.139625131  2.946024454 19.019589369     0.000825047  0.001702621  0.052307588

 POSITION                                       TOTAL-FORCE (eV/Angst)
 -----------------------------------------------------------------------------------
      2.80305      8.13190     15.99969        -0.001099     -0.000031      0.000188
      5.13325      3.99198     -0.06109         0.000339     -0.000251     -0.001211
      1.86578      7.90335      8.20069         0.000393      0.001156     -0.001387
      2.20412      1.86449     11.04342         0.000294     -0.000607     -0.000525
      4.09047      9.68827     17.55180         0.000278     -0.000424      0.002081
      2.01230      2.56617      5.55328        -0.001521      0.000696     -0.001482
      5.15428      1.02161      1.58282         0.000591     -0.000581     -0.001271
      2.80582      5.75257     17.10154         0.000640     -0.000072      0.001072
      5.28973      6.53827      4.44282         0.000929     -0.000084     -0.001039
      0.47851      3.69318     14.65923        -0.000938     -0.001748     -0.001408
      4.71245      4.22172      8.05262         0.000636     -0.000211     -0.000265
      3.33037      5.79170     11.64909        -0.000833      0.001776     -0.001002
      2.60374      4.65711      1.92678        -0.000888      0.000056      0.001650
      5.95179      7.81991     14.23464         0.000887     -0.001449      0.001623
      3.73687      3.09309     12.77513        -0.000586      0.000649      0.000899
      4.11855      9.72163     14.38154        -0.000499     -0.000215      0.000610
      3.62954      7.24678      6.35611        -0.002398     -0.000693      0.002381
      3.53591      1.91524      3.50477         0.000664      0.002912      0.000482
      1.59265      4.75235      9.85753         0.003110     -0.000879     -0.001396
 -----------------------------------------------------------------------------------
    total drift:                               -0.015131      0.013144     -0.007137
```

Step 6:

```
point 1
DAV:  16    -0.575200501502E+03   -0.15751E-06   -0.63838E-06 12150   0.262E-02
   1 F= -.57520050E+03 E0= -.57520050E+03  d E =0.000000E+00
  in kB     -14.80818    -0.48172    -0.79327    -0.15924    -0.25679    -0.05392
  largest force 32.2 meV/Å
point 2
DAV:  13    -0.575202795620E+03    0.21458E-06   -0.33022E-07  8580   0.964E-03
   1 F= -.57520280E+03 E0= -.57520280E+03  d E =0.000000E+00
  in kB     -15.04196    -0.42611    -0.62504    -0.06652    -0.03297    -0.01723
  largest force 21.0 meV/Å
point 3
DAV:  12    -0.575203412374E+03    0.52812E-06   -0.44877E-06 12900   0.131E-02
   1 F= -.57520341E+03 E0= -.57520341E+03  d E =0.000000E+00
  in kB     -15.09516    -0.62424    -0.83554    -0.12387    -0.03186    -0.03252
  largest force 29.1 meV/Å
point 4
DAV:  16    -0.575173722715E+03    0.24338E-08   -0.18805E-06 11220   0.999E-03
   1 F= -.57517372E+03 E0= -.57517372E+03  d E =0.000000E+00
  in kB     -15.20624    -1.39745    -1.64013    -0.37503     0.09156     0.00644
  largest force 141.4 meV/Å
point 5
DAV:  15    -0.575202491622E+03    0.96341E-07   -0.65135E-06 14940   0.145E-02
   1 F= -.57520249E+03 E0= -.57520249E+03  d E =0.000000E+00
  in kB     -15.20450    -0.82291    -1.01109    -0.14323    -0.02376     0.01017
  largest force 18.8 meV/Å
point 6
DAV:  12    -0.575203202559E+03    0.40085E-06   -0.10246E-06  9450   0.105E-02
   1 F= -.57520320E+03 E0= -.57520320E+03  d E =0.000000E+00
  in kB     -15.20272    -0.73742    -0.93852    -0.13858    -0.02388     0.01658
  largest force 16.6 meV/Å
point 7
DAV:  14    -0.575202359383E+03    0.49097E-06   -0.44033E-06 12900   0.156E-02
   1 F= -.57520236E+03 E0= -.57520236E+03  d E =0.000000E+00
  in kB     -14.94584    -0.16318    -0.48980    -0.09770    -0.06024     0.02617
  largest force 19.4 meV/Å
point 8
DAV:  16    -0.575203414476E+03   -0.38097E-06   -0.13796E-06  8925   0.926E-03
   1 F= -.57520341E+03 E0= -.57520341E+03  d E =0.000000E+00
  in kB     -15.01578    -0.45236    -0.69517    -0.13515    -0.03719     0.00344
  largest force 5.6 meV/Å
```

The last point's cell, positions and forces are:

```
  volume of cell :      771.15
      direct lattice vectors                 reciprocal lattice vectors
     5.199459646  0.114831921 -0.089342053     0.193456014 -0.046558438  0.005824188
     1.922091455  7.946782910 -0.317700862    -0.003109344  0.125820040 -0.019237908
     0.125610139  2.856004290 18.658578385     0.000873374  0.001919413  0.053294974

 POSITION                                       TOTAL-FORCE (eV/Angst)
 -----------------------------------------------------------------------------------
      2.87999      8.05014     15.66911        -0.000751     -0.000042     -0.000588
      5.28126      3.95328     -0.12509        -0.000106      0.000670     -0.002128
      1.95087      7.82581      7.96317        -0.000524     -0.001130     -0.000817
      2.32123      1.79466     10.76534        -0.000574      0.000198     -0.000228
      4.17962      9.59435     17.22112         0.000485     -0.000450      0.000251
      2.16290      2.57131      5.53000         0.000123      0.000848      0.000517
      5.30875      1.02735      1.57508         0.000981      0.000145      0.000582
      2.89712      5.64830     16.70654         0.000209      0.000890      0.000143
      5.41099      6.44864      4.25694         0.000582     -0.000696     -0.000255
      0.49112      3.60894     14.33567        -0.000209     -0.000797     -0.001790
      4.88522      4.21042      7.93972        -0.001234      0.000678     -0.000237
      3.37672      5.75822     11.49150        -0.001204      0.001174     -0.001428
      2.66034      4.58196      1.82065        -0.000042      0.000488      0.000811
      6.10706      7.75776     13.97214         0.000500      0.000338     -0.000297
      3.87065      2.98662     12.49593         0.001960      0.000365     -0.000076
      4.24477      9.63495     14.06491         0.000250     -0.000948      0.000190
      3.73714      7.13084      6.16124        -0.001039     -0.005393      0.001119
      3.67504      1.94736      3.46977         0.002949      0.000091      0.002805
      1.60778      4.77047      9.72436        -0.002358      0.003572      0.001427
 -----------------------------------------------------------------------------------
    total drift:                                0.004456     -0.001057      0.011547
```

Step 7:

```
point 1
DAV:  28    -0.574920121558E+03   -0.12635E-06   -0.32293E-06 11208   0.987E-03
   1 F= -.57492012E+03 E0= -.57492012E+03  d E =0.000000E+00
  in kB     -24.93498    -6.17735    -9.63151     0.74923    -2.01603    -0.60900
  largest force 304.6 meV/Å
point 2
DAV:  15    -0.574995517836E+03   -0.32738E-07   -0.79302E-07  8112   0.191E-02
   1 F= -.57499552E+03 E0= -.57499552E+03  d E =0.000000E+00
  in kB     -15.54646    -0.49853    -0.89001    -0.11318     0.00742     0.04748
  largest force 34.7 meV/Å
point 3
DAV:  15    -0.575001157170E+03    0.14112E-06   -0.57352E-06 15504   0.135E-02
   1 F= -.57500116E+03 E0= -.57500116E+03  d E =0.000000E+00
  in kB     -14.58113    -0.57980    -0.84414    -0.13067     0.14980    -0.00543
  largest force 17.6 meV/Å
point 4
DAV:  11    -0.575001665766E+03    0.11320E-06   -0.56247E-06 16260   0.175E-02
   1 F= -.57500167E+03 E0= -.57500167E+03  d E =0.000000E+00
  in kB     -14.55842    -0.50383    -0.80076    -0.07798    -0.07830     0.00886
  largest force 10.6 meV/Å
point 5
DAV:  12    -0.575001950856E+03    0.26789E-06   -0.55098E-06 15312   0.189E-02
   1 F= -.57500195E+03 E0= -.57500195E+03  d E =0.000000E+00
  in kB     -14.45292    -0.55078    -0.81046    -0.12730    -0.08940    -0.00339
  largest force 14.2 meV/Å
point 6
DAV:  15    -0.574996297177E+03    0.39172E-06   -0.15217E-06  9240   0.161E-02
   1 F= -.57499630E+03 E0= -.57499630E+03  d E =0.000000E+00
  in kB     -13.95933    -0.77807    -1.04114    -0.29666    -0.19219    -0.01308
  largest force 57.9 meV/Å
point 7
DAV:  15    -0.575001964875E+03   -0.37928E-06   -0.32331E-06 12348   0.178E-02
   1 F= -.57500196E+03 E0= -.57500196E+03  d E =0.000000E+00
  in kB     -14.24865    -0.64276    -0.83243    -0.15654    -0.03195     0.01947
  largest force 8.7 meV/Å
```

The last point's cell, positions and forces are:

```
  volume of cell :      771.55
      direct lattice vectors                 reciprocal lattice vectors
     5.355626388  0.121435388 -0.089329689     0.187884328 -0.046965281  0.005989231
     1.990135578  7.920673804 -0.320343356    -0.003189376  0.126261621 -0.019573296
     0.125805182  2.822645190 18.187560991     0.000866634  0.001993213  0.054667299

 POSITION                                       TOTAL-FORCE (eV/Angst)
 -----------------------------------------------------------------------------------
      2.94885      8.01383     15.26651        -0.001220      0.002364     -0.000750
      5.45040      3.93593     -0.21316        -0.000337     -0.000471      0.003767
      2.02548      7.77689      7.69400        -0.001752     -0.000113      0.002865
      2.45230      1.73621     10.41202         0.001680     -0.000922      0.001203
      4.23527      9.57241     16.80775         0.001468      0.001160      0.001523
      2.32018      2.58346      5.50638         0.003582     -0.000455     -0.001120
      5.47739      1.06343      1.56811        -0.003018      0.001348      0.002349
      3.03494      5.57947     16.19965         0.000121     -0.003833      0.001184
      5.54081      6.36188      4.06662        -0.003261      0.001921     -0.000090
      0.52174      3.56277     13.89799         0.003955      0.002171      0.002367
      5.06051      4.22286      7.83055        -0.008149     -0.001160     -0.002659
      3.41368      5.77631     11.31778         0.000724     -0.000040     -0.000798
      2.72527      4.51979      1.71101         0.001702     -0.000956     -0.001264
      6.23628      7.72255     13.69809        -0.000170     -0.000527     -0.003574
      4.03731      2.88197     12.12022        -0.000233     -0.001366      0.000373
      4.36972      9.59752     13.67835        -0.000893      0.000399      0.000283
      3.83665      7.02823      5.94470         0.004323      0.002398     -0.003681
      3.81765      2.01617      3.42312        -0.004648     -0.000765     -0.001062
      1.61569      4.85922      9.57364         0.006123     -0.001153     -0.000918
 -----------------------------------------------------------------------------------
    total drift:                               -0.013691      0.003501     -0.000985
```

The table follows the longest of each kind of bond that the unstrained crystal has, which are the contacts within 1.2 times an atom's nearest distance and under 1 Å longer than the sum of the covalent radii, or else under 1.1 times that sum, counting only a cation's distances to anions. Together, the steps are:

| strain (%) | stress (GPa) | energy (meV/atom) | volume (Å³/atom) | space group | longest Au–I (Å) | longest Cu–I (Å) | longest Hg–I (Å) | longest Sr–I (Å) |
| --- | --- | --- | --- | --- | --- | --- | --- | --- |
| 0.00 | 0.010 | 0.00 | 37.541 | P1 | 2.991 | 2.764 | 3.129 | 3.572 |
| 3.00 | 0.561 | 2.38 | 38.207 | P1 | 3.615 | 2.947 | 3.152 | 3.553 |
| 6.09 | 1.051 | 8.22 | 38.771 | P1 | 3.741 | 3.099 | 3.165 | 3.576 |
| 9.27 | 1.310 | 16.88 | 39.351 | P1 | 3.892 | 3.297 | 3.207 | 3.848 |
| 12.56 | 1.290 | 24.98 | 39.964 | P1 | 4.007 | 3.561 | 3.328 | 4.917 |
| 15.94 | 1.394 | 34.96 | 40.377 | P1 | 4.114 | 3.623 | 3.298 | 5.028 |
| 19.43 | 1.437 | 45.58 | 40.587 | P1 | 4.218 | 3.658 | 3.270 | 5.114 |
| 23.02 | 1.360 | 56.18 | 40.608 | P1 | 4.301 | 3.654 | 3.224 | 5.129 |

In the relaxed steps the other five stresses stay within 0.014 GPa of the unstrained cell's. The first step's rise in stress over its strain is 18.4 GPa, where the elastic tensor, calculated separately, gives 27.2 for a very small one. The work of a step is the mean of stress times volume at its two ends, times its logarithmic strain, summed over the components. Up to step 6 that comes to 46.1 meV per atom, against a rise in energy of 45.6.

The highest stress is 1.44 GPa, at step 6, so the peak lies at a strain between 15.9 and 23.0%. The curve doesn't bend steadily downwards before it, so the steps set no upper limit, and the strength is at least that. At step 7 the bond that has stretched most in proportion, which need not be the longest, is Sr–I, from 3.43 Å at rest to 5.13.

### The shear on (0 0 −1) along [1 0 0]

In Cartesian axes the plane's normal is (0.00, 0.00, -1.00), and the side that it faces slides along (1.00, 0.00, 0.00). Each step adds a strain of 4% to the last cell. Step 2, where the stress falls, started without a guess.

Step 1:

```
point 1
DAV:  22    -0.575989832243E+03    0.36028E-06   -0.89524E-07  9225   0.836E-03
   1 F= -.57598983E+03 E0= -.57598983E+03  d E =0.000000E+00
  in kB      -0.80372    -0.70695    -1.11396     2.61546     0.86476     8.92286
  largest force 281.1 meV/Å
point 2
DAV:  14    -0.576044543345E+03    0.50028E-06   -0.89295E-06 17070   0.291E-02
   1 F= -.57604454E+03 E0= -.57604454E+03  d E =0.000000E+00
  in kB      -0.37136    -0.20055     0.01194    -0.15596     0.21646     2.34459
  largest force 53.7 meV/Å
point 3
DAV:  14    -0.576045947862E+03    0.67808E-07   -0.29406E-06 13605   0.148E-02
   1 F= -.57604595E+03 E0= -.57604595E+03  d E =0.000000E+00
  in kB      -0.56526    -0.55165    -0.60463    -0.27511     0.00928     2.20197
  largest force 35.1 meV/Å
point 4
DAV:  13    -0.576048509385E+03    0.40091E-06   -0.34909E-06 13980   0.179E-02
   1 F= -.57604851E+03 E0= -.57604851E+03  d E =0.000000E+00
  in kB      -0.98816    -0.82123    -1.19841    -0.16479    -0.12252     2.18181
  largest force 25.1 meV/Å
point 5
DAV:  18    -0.576037916105E+03   -0.18543E-06   -0.20329E-06 11220   0.159E-02
   1 F= -.57603792E+03 E0= -.57603792E+03  d E =0.000000E+00
  in kB      -1.45812    -1.20636    -2.12936    -0.12694    -0.43454     1.71970
  largest force 80.0 meV/Å
point 6
DAV:  15    -0.576049278543E+03   -0.45703E-06   -0.93450E-06 18150   0.306E-02
   1 F= -.57604928E+03 E0= -.57604928E+03  d E =0.000000E+00
  in kB      -1.07596    -0.79647    -1.16192    -0.12695    -0.11825     1.98056
  largest force 16.1 meV/Å
point 7
DAV:  12    -0.576049781925E+03    0.31141E-08   -0.53078E-06 14910   0.175E-02
   1 F= -.57604978E+03 E0= -.57604978E+03  d E =0.000000E+00
  in kB      -0.86857    -0.67740    -0.95441    -0.09076    -0.08234     1.94127
  largest force 18.8 meV/Å
point 8
DAV:  12    -0.576050176350E+03    0.26181E-06   -0.69237E-06 15765   0.163E-02
   1 F= -.57605018E+03 E0= -.57605018E+03  d E =0.000000E+00
  in kB      -0.72628    -0.53923    -0.83757    -0.09786    -0.04047     1.89854
  largest force 15.5 meV/Å
point 9
DAV:  15    -0.576041439027E+03   -0.91469E-06   -0.60667E-06 16485   0.168E-02
   1 F= -.57604144E+03 E0= -.57604144E+03  d E =0.000000E+00
  in kB      -0.59649    -0.55765    -0.70797    -0.23811     0.01188     1.62343
  largest force 67.9 meV/Å
point 10
DAV:  15    -0.576050182975E+03   -0.24788E-06   -0.28518E-07  8580   0.599E-03
   1 F= -.57605018E+03 E0= -.57605018E+03  d E =0.000000E+00
  in kB      -0.24537    -0.06579    -0.33560    -0.11277     0.00192     1.75999
  largest force 62.7 meV/Å
point 11
DAV:  18    -0.576050370858E+03   -0.22469E-06   -0.74621E-07  8940   0.638E-03
   1 F= -.57605037E+03 E0= -.57605037E+03  d E =0.000000E+00
  in kB      -0.98428    -0.82604    -0.93724    -0.16732    -0.05861     1.73638
  largest force 11.2 meV/Å
```

The last point's cell, positions and forces are:

```
  volume of cell :      719.46
      direct lattice vectors                 reciprocal lattice vectors
     4.351706353 -0.022717748 -0.000000000     0.229585585 -0.040098600  0.012307565
     1.409845754  8.083356279  0.036644664     0.000645774  0.123701470 -0.022745287
    -0.439168063  3.762754477 20.451474518    -0.000001157 -0.000221647  0.048936985

 POSITION                                       TOTAL-FORCE (eV/Angst)
 -----------------------------------------------------------------------------------
      2.10383      8.44357     17.39530        -0.006466      0.004417      0.006647
      4.67056      4.27462      0.08617         0.003664      0.000157     -0.005618
      1.23648      8.38697      9.12248         0.001381     -0.002755      0.000164
      1.03206      2.39644     12.24146         0.006067      0.003841      0.002635
      2.10697     10.29091     19.18813         0.000328     -0.000829      0.003787
      1.37579      2.62408      5.83949        -0.000231     -0.001855     -0.000865
      0.21383      1.17685      1.82180         0.001493     -0.003556     -0.001401
      2.04431      6.23836     18.78690         0.001501     -0.001973      0.000134
      4.58988      6.77401      5.30045        -0.002477     -0.001039      0.002128
      0.00199      4.42169     15.78427        -0.006179     -0.000631      0.000545
      3.49162      4.43563      8.82831         0.001747      0.010908     -0.001927
      2.46766      6.29453     12.60061        -0.001137     -0.000442     -0.003323
      2.48929      4.92366      2.43439        -0.001038     -0.000492      0.001158
      4.35290      8.17102     15.79125        -0.001034     -0.003623     -0.003902
      2.92748      3.45786     13.73706         0.003586     -0.003391     -0.005176
      2.97675     10.39602     15.88345         0.003620     -0.001299     -0.002967
      2.79373      7.61969      7.08197         0.001424      0.009429     -0.001223
      2.96662      2.16194      3.73489        -0.000212     -0.006879      0.003393
      0.93646      5.45048     10.54872        -0.006034      0.000011      0.005812
 -----------------------------------------------------------------------------------
    total drift:                               -0.002381      0.000729      0.007495
```

Step 2:

```
point 1
DAV:  46    -0.575942357331E+03    0.82514E-06   -0.47528E-06 13995   0.119E-02
   1 F= -.57594236E+03 E0= -.57594236E+03  d E =0.000000E+00
  in kB      -0.79213    -0.67594    -0.09659     2.49848     1.10615    10.23333
  largest force 284.8 meV/Å
point 2
DAV:  15    -0.576001279674E+03   -0.89411E-07   -0.34853E-06 10395   0.240E-02
   1 F= -.57600128E+03 E0= -.57600128E+03  d E =0.000000E+00
  in kB      -0.71688    -0.47399    -0.20605    -0.29422     0.17070     3.54877
  largest force 43.9 meV/Å
point 3
DAV:  15    -0.576006972140E+03    0.88476E-07   -0.82487E-07  8580   0.101E-02
   1 F= -.57600697E+03 E0= -.57600697E+03  d E =0.000000E+00
  in kB      -0.70118    -0.64014    -0.68242    -0.47500    -0.05769     2.77088
  largest force 74.4 meV/Å
point 4
DAV:  15    -0.576013518401E+03   -0.58975E-07   -0.15359E-06  8880   0.116E-02
   1 F= -.57601352E+03 E0= -.57601352E+03  d E =0.000000E+00
  in kB      -0.68287    -0.68510    -1.19153    -0.36062    -0.28897     2.45311
  largest force 41.8 meV/Å
point 5
DAV:  14    -0.576019146651E+03    0.58666E-07   -0.61317E-06 13620   0.222E-02
   1 F= -.57601915E+03 E0= -.57601915E+03  d E =0.000000E+00
  in kB      -1.13232    -0.70324    -1.40664    -0.22900    -0.39696     1.75681
  largest force 43.3 meV/Å
point 6
DAV:  14    -0.576020335709E+03    0.38304E-06   -0.60335E-06 13365   0.314E-02
   1 F= -.57602034E+03 E0= -.57602034E+03  d E =0.000000E+00
  in kB      -0.80758    -0.69771    -0.74669    -0.33181    -0.06714     1.01460
  largest force 130.6 meV/Å
point 7
DAV:  17    -0.576022232167E+03   -0.55548E-07   -0.27955E-07  8580   0.490E-03
   1 F= -.57602223E+03 E0= -.57602223E+03  d E =0.000000E+00
  in kB      -0.85211    -0.66367    -0.77011    -0.11109    -0.06639     1.83708
  largest force 23.7 meV/Å
point 8
DAV:  13    -0.576024554195E+03    0.56844E-06   -0.98109E-07  8580   0.144E-02
   1 F= -.57602455E+03 E0= -.57602455E+03  d E =0.000000E+00
  in kB      -0.53347    -0.43741    -0.51651    -0.13036     0.01583     1.63893
  largest force 24.3 meV/Å
point 9
DAV:  13    -0.576025931767E+03   -0.16081E-06   -0.19852E-06 10455   0.154E-02
   1 F= -.57602593E+03 E0= -.57602593E+03  d E =0.000000E+00
  in kB      -0.53056    -0.50383    -0.73574    -0.20102    -0.00126     1.32449
  largest force 36.9 meV/Å
point 10
DAV:  15    -0.576027614408E+03    0.17644E-07   -0.19073E-06 10155   0.147E-02
   1 F= -.57602761E+03 E0= -.57602761E+03  d E =0.000000E+00
  in kB      -0.80517    -0.60601    -0.97338    -0.19777    -0.06144     0.90175
  largest force 42.6 meV/Å
point 11
DAV:  12    -0.576028978831E+03   -0.31574E-06   -0.49228E-06 13530   0.111E-02
   1 F= -.57602898E+03 E0= -.57602898E+03  d E =0.000000E+00
  in kB      -0.83418    -0.62717    -0.90178    -0.12412    -0.12076     0.87841
  largest force 22.7 meV/Å
point 12
DAV:  15    -0.576029097642E+03   -0.45834E-06   -0.30789E-06 14220   0.128E-02
   1 F= -.57602910E+03 E0= -.57602910E+03  d E =0.000000E+00
  in kB      -0.84861    -0.59197    -0.73620    -0.11294    -0.06426     0.83002
  largest force 39.0 meV/Å
point 13
DAV:  12    -0.576029599865E+03    0.21926E-06   -0.14215E-06  8865   0.105E-02
   1 F= -.57602960E+03 E0= -.57602960E+03  d E =0.000000E+00
  in kB      -0.78878    -0.62153    -0.84427    -0.10872    -0.05490     0.77360
  largest force 18.4 meV/Å
```

The last point's cell, positions and forces are:

```
  volume of cell :      723.62
      direct lattice vectors                 reciprocal lattice vectors
     4.349874877 -0.194377373  0.000156878     0.228486148 -0.031436722  0.020758966
     1.087946421  7.895272883 -0.018266279     0.005623745  0.125833801 -0.021321613
    -1.405187223  3.609709370 20.932798480     0.000003195  0.000110040  0.047753160

 POSITION                                       TOTAL-FORCE (eV/Angst)
 -----------------------------------------------------------------------------------
      0.80181      8.20497     17.83396         0.006680     -0.005565      0.002967
      4.44818      4.10105      0.06328        -0.002346     -0.000150     -0.002298
      1.34809      8.15971      9.29308        -0.003866      0.004035      0.007641
     -0.08045      2.25415     12.67102        -0.004098      0.001677      0.002183
      0.97625     10.03182     19.63046        -0.000337      0.003024     -0.000359
      1.22960      2.38080      5.80015         0.001064      0.001796     -0.001225
      4.27125      0.92234      1.71770         0.001597     -0.000073     -0.002166
      0.78924      6.01819     19.23079        -0.001869     -0.000816     -0.001668
      4.45417      6.30511      5.43821        -0.001460      0.003265      0.004549
      3.39027      4.10654     16.17185        -0.002556     -0.005224     -0.004537
      3.01617      4.10412      8.99895         0.004103      0.002794      0.002411
      1.81925      6.03384     12.86983         0.002092     -0.001082      0.004133
      2.29804      4.77349      2.41931         0.002467      0.000117      0.002768
      3.05888      7.83364     16.23190        -0.000154      0.001901      0.002513
      1.94534      3.18701     14.09995         0.007987      0.001013      0.001216
      1.69493     10.08407     16.27093        -0.006485     -0.002548      0.004891
      2.67561      7.21145      7.19268         0.005321     -0.004448     -0.016990
      2.77382      1.96440      3.67431        -0.000420      0.000896      0.001660
      0.42907      5.29336     10.72070        -0.007721     -0.000614     -0.007687
 -----------------------------------------------------------------------------------
    total drift:                               -0.003316     -0.004174     -0.009325
```

The table follows the longest of each kind of bond that the unstrained crystal has, which are the contacts within 1.2 times an atom's nearest distance and under 1 Å longer than the sum of the covalent radii, or else under 1.1 times that sum, counting only a cation's distances to anions. Together, the steps are:

| strain (%) | stress (GPa) | energy (meV/atom) | volume (Å³/atom) | space group | longest Au–I (Å) | longest Cu–I (Å) | longest Hg–I (Å) | longest Sr–I (Å) |
| --- | --- | --- | --- | --- | --- | --- | --- | --- |
| 0.00 | 0.000 | 0.00 | 37.541 | P1 | 2.991 | 2.764 | 3.129 | 3.572 |
| 4.00 | 0.174 | 1.01 | 37.867 | P1 | 3.073 | 2.776 | 3.090 | 3.572 |
| 8.06 | 0.077 | 2.10 | 38.085 | P1 | 2.952 | 2.793 | 3.113 | 3.588 |

In the relaxed steps the other five stresses stay within 0.021 GPa of the unstrained cell's. The first step's rise in stress over its strain is 4.3 GPa, where the elastic tensor, calculated separately, gives 6.6 for a very small one. The work of a step is the mean of stress times volume at its two ends, times its logarithmic strain, summed over the components. Up to step 1 that comes to 0.8 meV per atom, against a rise in energy of 1.0.

The highest stress is 0.17 GPa, at step 1, so the peak lies at a strain between 0.0 and 8.1%. If the curve bends downwards, no step rises by more than the one before it, so the peak is at most 2 × 0.174 − 0.000 = 0.35 GPa. The strength is then 0.17 to 0.35 GPa. At step 2 the bond that has stretched most in proportion, which need not be the longest, is Cu–I, from 2.76 Å at rest to 2.79.

### All the loads

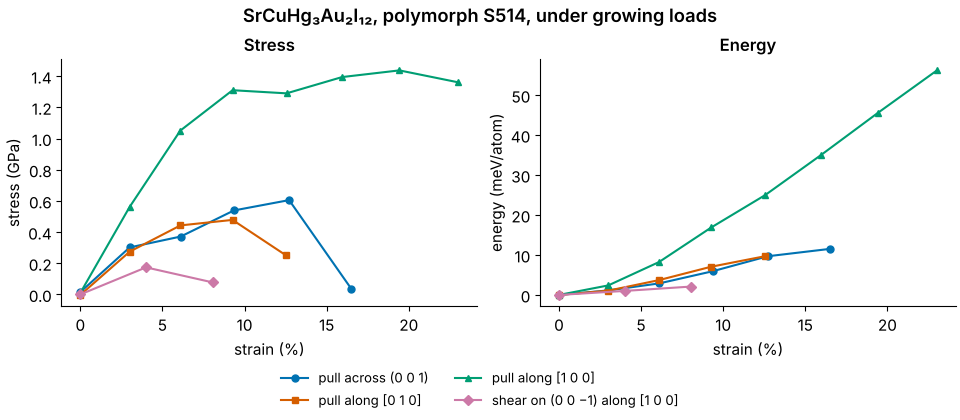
The stress (left) and the energy (right) of polymorph S514 along each load, with the other strains and the atoms relaxed at every step. A curve's peak, which lies near its highest point, is its ideal strength.

The pull along [1 0 0] passes a shallow first maximum of 1.31 GPa near 9.3%, and then dips by 0.02 GPa before it rises again. Unless that dip is noise, the crystal first gives way there. These strengths are for a perfect crystal at 0 K, with its symmetry kept, and along these loads alone. The weakest direction may be another, and vibrations and flaws would lower them all. Their ranges come from the steps' size alone, and leave out the k-mesh and the functional's error.

## Vibrations at the zone centre, in DFT: polymorph S514 of SrCuHg3Au2I12

### The relaxed cell

Frequencies are curvatures of the energy at its minimum, and a low one moves a lot with a small error in the structure. So the cell and the atoms were relaxed again with the settings that give the forces: r²SCAN+rVV10 in our DFT code, with projector-augmented waves up to 500 eV and a mesh of 8×5×2 k-points through Γ. All the runs here are without spin polarisation or spin–orbit coupling, so what follows holds for the unpolarised crystal only. Our DFT code's steps follow, between which the energy can also shift slightly as the basis follows the cell. The aim was forces under 0.004 eV/Å and stresses under 0.01 GPa.

| Step | Energy above the lowest (meV/atom) | Largest force component (eV/Å) | Pressure (GPa) |
| --- | --- | --- | --- |
| 1 | 0.262 | 0.0318 | -0.106 |
| 2 | 0.095 | 0.0283 | 0.067 |
| 3 | 0.059 | 0.0164 | 0.024 |
| 4 | 0.039 | 0.0186 | 0.032 |
| 5 | 0.045 | 0.0573 | -0.044 |
| 6 | 0.016 | 0.0055 | -0.001 |
| 7 | 0.014 | 0.0061 | -0.003 |
| 8 | 0.006 | 0.0058 | 0.003 |
| 9 | 0.002 | 0.0047 | -0.002 |
| 10 | 0.000 | 0.0036 | 0.000 |
| 11 | 0.063 | 0.0036 | -0.001 |

The volume went from 37.541 to 37.212 Å³ per atom. The total energy at rest is -8857.8313 eV per atom, which compares only with runs of the same build and settings. The space group is P1 and the point group 1. The primitive cell that it returned, averaged over that symmetry, has these vectors, as rows in Å. They fix the Cartesian axes x, y and z of every tensor below:

```
 4.3427  -0.0055  -0.0053
 1.4389   8.0814   0.0033
 0.3580   3.6778  20.1435
```

| Atom | Fractional coordinates in the primitive cell |
| --- | --- |
| Cu1 | 0.37468 0.64844 0.84772 |
| Sr1 | 0.90021 0.53029 0.00316 |
| I1 | 0.99624 0.83207 0.45063 |
| I2 | 0.33862 0.01471 0.59291 |
| I3 | 0.31002 0.83787 0.93620 |
| I4 | 0.25861 0.19750 0.28935 |
| I5 | 0.02929 0.10523 0.08868 |
| I6 | 0.46349 0.34417 0.91697 |
| I7 | 0.81833 0.72738 0.25938 |
| I8 | 0.03246 0.18403 0.76854 |
| I9 | 0.73762 0.35343 0.43173 |
| I10 | 0.47311 0.49185 0.61636 |
| I11 | 0.38466 0.55483 0.11970 |
| I12 | 0.89458 0.65196 0.76834 |
| Au1 | 0.74575 0.10843 0.66637 |
| Au2 | 0.48506 0.92465 0.77257 |
| Hg1 | 0.37806 0.79383 0.34808 |
| Hg2 | 0.62496 0.18195 0.18368 |
| Hg3 | 0.12133 0.43562 0.51744 |

On the 8×5×2 k-mesh, r²SCAN+rVV10 gives this structure no gap. The levels are filled as a metal's, with a Gaussian smearing of 0.1 eV, and the frequencies can depend on both that width and the mesh. The response to an electric field wasn't calculated, as that is done here only for gaps above 0.3 eV.

### Displaced cells and force constants

Each atom that symmetry doesn't relate to an earlier one was moved by 0.015 Å, in as many directions as its site's symmetry needs, and in both senses unless symmetry turns one into the other. That takes 114 cells, where there would be 114 without symmetry. Our DFT code returned these energies in eV (at zero smearing) and forces along x, y and z in eV/Å, with the shifts in Å:

```
at rest; energy -168298.794847
Cu1 -0.00247 -0.00269 -0.00105
Sr1 0.00157 0.00127 0.00092
I1 0.00047 -0.00094 -0.00223
I2 -0.00013 -0.00020 -0.00123
I3 0.00207 0.00180 -0.00183
I4 0.00083 0.00108 -0.00063
I5 -0.00095 -0.00051 0.00124
I6 -0.00039 0.00075 -0.00035
I7 -0.00166 -0.00010 0.00189
I8 -0.00239 0.00285 0.00188
I9 -0.00072 0.00104 -0.00084
I10 -0.00092 -0.00108 0.00009
I11 -0.00251 -0.00130 -0.00128
I12 0.00122 -0.00057 0.00106
Au1 0.00061 -0.00013 0.00361
Au2 0.00203 -0.00040 -0.00164
Hg1 0.00138 -0.00203 0.00049
Hg2 0.00030 0.00075 0.00032
Hg3 0.00164 0.00042 -0.00043

Cu1 moved by 0.01500 -0.00002 -0.00002; energy -168298.794656
Cu1 -0.02443 -0.01425 0.00205
Sr1 0.00266 0.00179 0.00142
I1 0.00050 -0.00091 -0.00229
I2 0.00008 -0.00007 -0.00109
I3 0.00034 0.00183 -0.00037
I4 0.00084 0.00109 -0.00069
I5 -0.00072 -0.00068 0.00121
I6 0.00099 0.00215 -0.00135
I7 -0.00166 -0.00008 0.00184
I8 -0.00290 0.00356 0.00202
I9 -0.00070 0.00105 -0.00090
I10 -0.00133 -0.00065 0.00012
I11 -0.00247 -0.00137 -0.00135
I12 0.01680 -0.00259 0.00582
Au1 0.00091 -0.00023 0.00301
Au2 0.00779 0.01021 -0.01022
Hg1 0.00136 -0.00205 0.00059
Hg2 0.00023 0.00081 0.00046
Hg3 0.00172 0.00041 -0.00029

Cu1 moved by -0.01500 0.00002 0.00002; energy -168298.794705
Cu1 0.01998 0.00896 -0.00205
Sr1 0.00048 0.00071 0.00049
I1 0.00044 -0.00096 -0.00216
I2 -0.00033 -0.00032 -0.00138
I3 0.00374 0.00147 -0.00359
I4 0.00083 0.00107 -0.00056
I5 -0.00117 -0.00034 0.00128
I6 -0.00172 -0.00045 0.00054
I7 -0.00165 -0.00012 0.00194
I8 -0.00188 0.00218 0.00174
I9 -0.00074 0.00102 -0.00077
I10 -0.00050 -0.00151 0.00006
I11 -0.00255 -0.00122 -0.00121
I12 -0.01480 0.00114 -0.00531
Au1 0.00031 -0.00003 0.00420
Au2 -0.00376 -0.01071 0.00678
Hg1 0.00140 -0.00201 0.00038
Hg2 0.00038 0.00068 0.00018
Hg3 0.00155 0.00042 -0.00058

Cu1 moved by 0.00263 0.01477 0.00001; energy -168298.794221
Cu1 -0.01823 -0.08092 0.00840
Sr1 0.00182 -0.00530 0.00028
I1 0.00053 -0.00089 -0.00236
I2 0.00042 -0.00019 -0.00105
I3 0.00100 0.02851 0.02364
I4 0.00093 0.00126 -0.00084
I5 -0.00069 -0.00003 0.00187
I6 -0.00011 0.03367 -0.01611
I7 -0.00168 -0.00008 0.00188
I8 -0.00387 0.00459 0.00193
I9 -0.00073 0.00106 -0.00091
I10 -0.00100 -0.00055 -0.00014
I11 -0.00258 -0.00045 -0.00161
I12 0.00795 -0.00080 0.00375
Au1 0.00095 0.00023 0.00360
Au2 0.01206 0.02169 -0.02314
Hg1 0.00135 -0.00211 0.00067
Hg2 0.00022 -0.00008 0.00040
Hg3 0.00167 0.00039 -0.00027

Cu1 moved by -0.00263 -0.01477 -0.00001; energy -168298.794284
Cu1 0.01258 0.07450 -0.01211
Sr1 0.00132 0.00779 0.00151
I1 0.00040 -0.00097 -0.00209
I2 -0.00066 -0.00021 -0.00142
I3 0.00311 -0.02354 -0.02578
I4 0.00074 0.00090 -0.00040
I5 -0.00120 -0.00098 0.00062
I6 -0.00061 -0.03418 0.01691
I7 -0.00163 -0.00012 0.00190
I8 -0.00091 0.00113 0.00181
I9 -0.00070 0.00101 -0.00076
I10 -0.00083 -0.00162 0.00033
I11 -0.00244 -0.00212 -0.00097
I12 -0.00561 -0.00028 -0.00164
Au1 0.00025 -0.00049 0.00361
Au2 -0.00721 -0.02086 0.01856
Hg1 0.00141 -0.00195 0.00029
Hg2 0.00040 0.00157 0.00023
Hg3 0.00160 0.00045 -0.00060

Cu1 moved by 0.00026 0.00269 0.01475; energy -168298.794338
Cu1 -0.00292 -0.00793 -0.07122
Sr1 0.00160 -0.00120 0.00402
I1 0.00058 -0.00075 -0.00281
I2 -0.00059 0.00008 -0.00132
I3 0.00176 0.03331 0.02729
I4 0.00089 0.00127 -0.00117
I5 -0.00064 -0.00027 0.00112
I6 -0.00049 -0.01334 0.01055
I7 -0.00171 -0.00003 0.00157
I8 -0.00011 0.00269 0.00172
I9 -0.00059 0.00098 -0.00141
I10 -0.00107 -0.00159 -0.00050
I11 -0.00248 -0.00136 -0.00218
I12 0.00545 0.00771 0.01892
Au1 -0.00035 -0.00110 0.00410
Au2 -0.00249 -0.01701 0.00780
Hg1 0.00126 -0.00219 0.00142
Hg2 -0.00002 0.00043 0.00140
Hg3 0.00193 0.00029 0.00070

Cu1 moved by -0.00026 -0.00269 -0.01475; energy -168298.794315
Cu1 -0.00184 0.00029 0.06845
Sr1 0.00154 0.00371 -0.00217
I1 0.00036 -0.00112 -0.00163
I2 0.00032 -0.00049 -0.00115
I3 0.00241 -0.02752 -0.02937
I4 0.00078 0.00088 -0.00007
I5 -0.00126 -0.00075 0.00138
I6 -0.00028 0.01439 -0.01127
I7 -0.00160 -0.00018 0.00222
I8 -0.00466 0.00304 0.00203
I9 -0.00085 0.00110 -0.00026
I10 -0.00076 -0.00059 0.00070
I11 -0.00254 -0.00124 -0.00038
I12 -0.00340 -0.00894 -0.01755
Au1 0.00158 0.00087 0.00315
Au2 0.00674 0.01679 -0.01122
Hg1 0.00150 -0.00186 -0.00047
Hg2 0.00064 0.00107 -0.00080
Hg3 0.00134 0.00055 -0.00159

Sr1 moved by 0.01500 -0.00002 -0.00002; energy -168298.794484
Cu1 -0.00138 -0.00262 -0.00106
Sr1 -0.05006 0.00348 0.00158
I1 0.00046 -0.00094 -0.00220
I2 -0.00014 -0.00020 -0.00123
I3 0.01350 0.00106 -0.00143
I4 0.00087 0.00107 -0.00061
I5 0.00009 -0.00060 0.00139
I6 0.01597 -0.00065 -0.00150
I7 -0.00157 -0.00007 0.00183
I8 -0.00234 0.00286 0.00188
I9 -0.00072 0.00104 -0.00084
I10 -0.00092 -0.00107 0.00011
I11 0.01979 -0.00147 -0.00105
I12 0.00043 -0.00056 0.00108
Au1 0.00064 -0.00012 0.00359
Au2 0.00202 -0.00045 -0.00168
Hg1 0.00138 -0.00202 0.00046
Hg2 0.00035 0.00083 0.00011
Hg3 0.00164 0.00042 -0.00046

Sr1 moved by -0.01500 0.00002 0.00002; energy -168298.794436
Cu1 -0.00356 -0.00276 -0.00106
Sr1 0.05321 -0.00117 0.00014
I1 0.00048 -0.00093 -0.00226
I2 -0.00011 -0.00019 -0.00123
I3 -0.00937 0.00310 -0.00257
I4 0.00080 0.00110 -0.00065
I5 -0.00199 -0.00043 0.00111
I6 -0.01675 0.00150 0.00017
I7 -0.00175 -0.00014 0.00195
I8 -0.00244 0.00284 0.00187
I9 -0.00072 0.00104 -0.00083
I10 -0.00091 -0.00108 0.00007
I11 -0.02482 -0.00080 -0.00043
I12 0.00201 -0.00059 0.00105
Au1 0.00058 -0.00014 0.00363
Au2 0.00205 -0.00034 -0.00160
Hg1 0.00138 -0.00204 0.00050
Hg2 0.00027 0.00062 0.00054
Hg3 0.00164 0.00041 -0.00041

Sr1 moved by 0.00263 0.01477 0.00001; energy -168298.794540
Cu1 -0.00176 -0.00932 -0.00230
Sr1 -0.00529 -0.04116 -0.00801
I1 0.00044 -0.00097 -0.00201
I2 -0.00019 -0.00027 -0.00123
I3 0.00238 0.02092 -0.00677
I4 0.00137 0.00187 -0.00069
I5 -0.00222 0.00760 0.00191
I6 0.00134 0.02058 0.01106
I7 -0.00165 -0.00007 0.00259
I8 -0.00223 0.00267 0.00267
I9 -0.00083 0.00110 -0.00045
I10 -0.00086 -0.00110 0.00051
I11 0.00090 0.00463 0.00571
I12 0.00095 0.00123 0.00209
Au1 0.00128 0.00027 0.00320
Au2 0.00188 -0.00125 -0.00474
Hg1 0.00142 -0.00206 -0.00012
Hg2 0.00153 -0.00510 -0.00231
Hg3 0.00154 0.00042 -0.00111

Sr1 moved by -0.00263 -0.01477 -0.00001; energy -168298.794508
Cu1 -0.00319 0.00393 0.00021
Sr1 0.00836 0.04390 0.01055
I1 0.00049 -0.00090 -0.00245
I2 -0.00006 -0.00013 -0.00123
I3 0.00193 -0.01671 0.00267
I4 0.00029 0.00029 -0.00057
I5 0.00035 -0.00911 0.00076
I6 -0.00234 -0.01940 -0.01223
I7 -0.00166 -0.00013 0.00118
I8 -0.00254 0.00303 0.00110
I9 -0.00061 0.00097 -0.00123
I10 -0.00098 -0.00105 -0.00033
I11 -0.00581 -0.00735 -0.00831
I12 0.00150 -0.00238 0.00005
Au1 -0.00006 -0.00053 0.00402
Au2 0.00218 0.00047 0.00146
Hg1 0.00134 -0.00200 0.00110
Hg2 -0.00094 0.00668 0.00299
Hg3 0.00174 0.00041 0.00026

Sr1 moved by 0.00026 0.00269 0.01475; energy -168298.794361
Cu1 -0.00190 -0.00459 0.00192
Sr1 0.00168 -0.01579 -0.06802
I1 0.00099 -0.00055 -0.00564
I2 0.00014 0.00026 -0.00224
I3 0.00273 -0.00372 0.00566
I4 0.00140 0.00273 -0.00295
I5 -0.00167 -0.00017 0.00349
I6 -0.00168 0.01932 0.01567
I7 -0.00193 0.00035 0.00079
I8 -0.00297 0.00257 0.00239
I9 -0.00048 0.00108 -0.00280
I10 -0.00141 -0.00025 -0.00228
I11 -0.00313 0.01182 0.03419
I12 0.00089 0.00003 0.00087
Au1 0.00123 -0.00072 0.00521
Au2 0.00224 -0.00200 -0.00199
Hg1 0.00061 -0.00272 0.00543
Hg2 0.00096 -0.00709 0.00622
Hg3 0.00231 -0.00056 0.00408

Sr1 moved by -0.00026 -0.00269 -0.01475; energy -168298.794277
Cu1 -0.00305 -0.00078 -0.00406
Sr1 0.00144 0.01851 0.06891
I1 -0.00006 -0.00131 0.00118
I2 -0.00039 -0.00065 -0.00025
I3 0.00140 0.00733 -0.00922
I4 0.00026 -0.00055 0.00170
I5 -0.00021 -0.00085 -0.00105
I6 0.00090 -0.01840 -0.01672
I7 -0.00137 -0.00056 0.00297
I8 -0.00181 0.00312 0.00138
I9 -0.00096 0.00099 0.00111
I10 -0.00043 -0.00189 0.00245
I11 -0.00187 -0.01403 -0.03552
I12 0.00155 -0.00120 0.00128
Au1 0.00000 0.00046 0.00201
Au2 0.00182 0.00124 -0.00127
Hg1 0.00215 -0.00135 -0.00443
Hg2 -0.00035 0.00855 -0.00555
Hg3 0.00097 0.00138 -0.00491

I1 moved by 0.01500 -0.00002 -0.00002; energy -168298.794581
Cu1 -0.00244 -0.00263 -0.00095
Sr1 0.00156 0.00124 0.00147
I1 -0.03576 0.01127 0.03450
I2 0.00208 0.00126 0.00059
I3 0.00211 0.00181 -0.00208
I4 0.00204 0.00342 -0.00314
I5 -0.00095 -0.00051 0.00120
I6 -0.00038 0.00078 -0.00052
I7 -0.00465 0.00217 0.00475
I8 -0.00230 0.00297 0.00209
I9 0.00127 0.00160 0.00024
I10 -0.00038 -0.00172 0.00153
I11 -0.00240 -0.00129 -0.00188
I12 0.00116 -0.00064 0.00101
Au1 0.00020 0.00021 0.00468
Au2 0.00208 -0.00038 -0.00179
Hg1 0.03535 -0.01901 -0.04154
Hg2 0.00017 0.00110 0.00048
Hg3 0.00125 -0.00164 -0.00065

I1 moved by -0.01500 0.00002 0.00002; energy -168298.794575
Cu1 -0.00250 -0.00275 -0.00115
Sr1 0.00158 0.00129 0.00039
I1 0.03584 -0.01257 -0.03712
I2 -0.00241 -0.00159 -0.00300
I3 0.00203 0.00178 -0.00158
I4 -0.00039 -0.00124 0.00187
I5 -0.00094 -0.00051 0.00128
I6 -0.00040 0.00071 -0.00019
I7 0.00152 -0.00245 -0.00115
I8 -0.00249 0.00273 0.00167
I9 -0.00267 0.00044 -0.00190
I10 -0.00150 -0.00043 -0.00136
I11 -0.00261 -0.00131 -0.00070
I12 0.00128 -0.00050 0.00111
Au1 0.00105 -0.00048 0.00254
Au2 0.00198 -0.00041 -0.00149
Hg1 -0.03183 0.01442 0.04083
Hg2 0.00043 0.00040 0.00017
Hg3 0.00201 0.00249 -0.00023

I1 moved by 0.00263 0.01477 0.00001; energy -168298.794569
Cu1 -0.00244 -0.00265 -0.00086
Sr1 0.00157 0.00123 0.00138
I1 0.00596 -0.03499 -0.01528
I2 0.00186 0.00094 -0.00013
I3 0.00210 0.00178 -0.00216
I4 0.00239 0.00326 -0.00436
I5 -0.00101 -0.00055 0.00116
I6 -0.00035 0.00079 -0.00048
I7 -0.00033 -0.00115 0.00618
I8 -0.00205 0.00328 0.00249
I9 0.00279 0.01445 0.00045
I10 -0.00394 0.00063 -0.00492
I11 -0.00245 -0.00076 -0.00183
I12 0.00109 -0.00072 0.00096
Au1 0.00007 -0.00046 0.00441
Au2 0.00200 -0.00029 -0.00202
Hg1 -0.00794 0.00586 0.01594
Hg2 0.00011 0.00143 0.00138
Hg3 0.00057 0.00793 -0.00234

I1 moved by -0.00263 -0.01477 -0.00001; energy -168298.794633
Cu1 -0.00250 -0.00274 -0.00124
Sr1 0.00157 0.00130 0.00042
I1 -0.00486 0.03348 0.01030
I2 -0.00208 -0.00131 -0.00231
I3 0.00203 0.00181 -0.00149
I4 -0.00072 -0.00114 0.00310
I5 -0.00088 -0.00047 0.00132
I6 -0.00043 0.00070 -0.00022
I7 -0.00290 0.00095 -0.00244
I8 -0.00272 0.00243 0.00128
I9 -0.00441 -0.01244 -0.00220
I10 0.00215 -0.00278 0.00517
I11 -0.00257 -0.00182 -0.00071
I12 0.00135 -0.00043 0.00116
Au1 0.00115 0.00019 0.00283
Au2 0.00206 -0.00050 -0.00127
Hg1 0.01047 -0.00963 -0.01476
Hg2 0.00049 0.00007 -0.00075
Hg3 0.00278 -0.00767 0.00180

I1 moved by 0.00026 0.00269 0.01475; energy -168298.794164
Cu1 -0.00253 -0.00281 -0.00158
Sr1 0.00159 0.00147 -0.00247
I1 0.03577 -0.02581 -0.08211
I2 0.00295 0.00166 0.00210
I3 0.00191 0.00175 -0.00061
I4 -0.00086 -0.00314 0.00360
I5 -0.00108 -0.00058 0.00186
I6 -0.00030 0.00061 0.00082
I7 0.00672 0.00139 0.00912
I8 -0.00163 0.00311 0.00234
I9 -0.00165 0.00212 -0.00299
I10 0.00190 -0.00468 0.00450
I11 -0.00254 -0.00097 0.00110
I12 0.00116 -0.00052 0.00123
Au1 -0.00038 0.00106 0.00339
Au2 0.00199 -0.00040 -0.00231
Hg1 -0.04445 0.02207 0.06318
Hg2 0.00048 0.00067 -0.00093
Hg3 0.00096 0.00301 -0.00023

I1 moved by -0.00026 -0.00269 -0.01475; energy -168298.794270
Cu1 -0.00241 -0.00258 -0.00052
Sr1 0.00155 0.00106 0.00427
I1 -0.03747 0.02503 0.08058
I2 -0.00313 -0.00198 -0.00448
I3 0.00223 0.00185 -0.00303
I4 0.00255 0.00536 -0.00488
I5 -0.00081 -0.00044 0.00063
I6 -0.00048 0.00088 -0.00151
I7 -0.01004 -0.00174 -0.00566
I8 -0.00312 0.00260 0.00145
I9 0.00023 -0.00002 0.00130
I10 -0.00370 0.00247 -0.00427
I11 -0.00248 -0.00163 -0.00365
I12 0.00128 -0.00063 0.00088
Au1 0.00159 -0.00131 0.00384
Au2 0.00207 -0.00039 -0.00098
Hg1 0.04972 -0.02719 -0.06495
Hg2 0.00013 0.00083 0.00155
Hg3 0.00230 -0.00218 -0.00058

I2 moved by 0.01500 -0.00002 -0.00002; energy -168298.794443
Cu1 -0.00227 -0.00218 -0.00161
Sr1 0.00155 0.00121 0.00121
I1 0.00274 0.00064 0.00049
I2 -0.05459 -0.02824 -0.04009
I3 0.00200 0.00193 -0.00141
I4 0.00088 0.00123 -0.00072
I5 -0.00092 -0.00052 0.00110
I6 -0.00024 0.00126 -0.00017
I7 -0.00171 -0.00002 0.00173
I8 -0.00427 0.00289 -0.00169
I9 0.00121 0.00105 -0.00043
I10 -0.00008 0.00316 -0.00045
I11 -0.00249 -0.00130 -0.00146
I12 0.00206 -0.00199 0.00176
Au1 0.05167 0.02651 0.04220
Au2 0.00195 -0.00408 -0.00083
Hg1 0.00123 -0.00215 0.00088
Hg2 0.00026 0.00071 0.00052
Hg3 0.00101 -0.00011 -0.00105

I2 moved by -0.01500 0.00002 0.00002; energy -168298.794447
Cu1 -0.00267 -0.00321 -0.00049
Sr1 0.00159 0.00133 0.00064
I1 -0.00175 -0.00255 -0.00501
I2 0.05230 0.02596 0.03501
I3 0.00214 0.00166 -0.00225
I4 0.00079 0.00094 -0.00053
I5 -0.00097 -0.00050 0.00137
I6 -0.00053 0.00022 -0.00053
I7 -0.00160 -0.00018 0.00203
I8 -0.00038 0.00294 0.00573
I9 -0.00265 0.00105 -0.00128
I10 -0.00182 -0.00522 0.00062
I11 -0.00253 -0.00130 -0.00111
I12 0.00038 0.00082 0.00040
Au1 -0.04846 -0.02507 -0.03255
Au2 0.00203 0.00332 -0.00247
Hg1 0.00151 -0.00193 0.00009
Hg2 0.00034 0.00078 0.00014
Hg3 0.00228 0.00093 0.00019

I2 moved by 0.00263 0.01477 0.00001; energy -168298.794450
Cu1 -0.00231 -0.00262 -0.00086
Sr1 0.00156 0.00119 0.00143
I1 0.00225 0.00020 -0.00014
I2 -0.03690 -0.04508 -0.03402
I3 0.00207 0.00187 -0.00191
I4 0.00079 0.00108 -0.00093
I5 -0.00092 -0.00049 0.00101
I6 -0.00046 0.00097 -0.00059
I7 -0.00178 -0.00005 0.00193
I8 -0.00189 0.00303 0.00715
I9 -0.00202 0.00184 -0.00434
I10 0.00249 0.01626 0.00148
I11 -0.00253 -0.00122 -0.00159
I12 0.00101 -0.00043 0.00035
Au1 0.03387 0.02244 0.03087
Au2 0.00211 -0.00135 0.00063
Hg1 0.00143 -0.00197 0.00071
Hg2 0.00022 0.00066 0.00079
Hg3 0.00097 0.00367 -0.00199

I2 moved by -0.00263 -0.01477 -0.00001; energy -168298.794492
Cu1 -0.00263 -0.00278 -0.00123
Sr1 0.00158 0.00135 0.00040
I1 -0.00135 -0.00210 -0.00438
I2 0.03541 0.04415 0.03072
I3 0.00206 0.00173 -0.00174
I4 0.00087 0.00108 -0.00032
I5 -0.00097 -0.00053 0.00148
I6 -0.00033 0.00052 -0.00012
I7 -0.00153 -0.00016 0.00184
I8 -0.00286 0.00266 -0.00328
I9 0.00056 0.00022 0.00262
I10 -0.00417 -0.01822 -0.00118
I11 -0.00249 -0.00138 -0.00097
I12 0.00143 -0.00071 0.00177
Au1 -0.03149 -0.02245 -0.02281
Au2 0.00194 0.00052 -0.00392
Hg1 0.00133 -0.00209 0.00027
Hg2 0.00038 0.00084 -0.00014
Hg3 0.00226 -0.00263 0.00099

I2 moved by 0.00026 0.00269 0.01475; energy -168298.794413
Cu1 -0.00230 -0.00253 -0.00112
Sr1 0.00157 0.00125 0.00001
I1 0.00251 0.00000 0.00119
I2 -0.04391 -0.03429 -0.06483
I3 0.00186 0.00177 -0.00121
I4 0.00081 0.00091 -0.00040
I5 -0.00101 -0.00057 0.00159
I6 -0.00036 0.00105 0.00014
I7 -0.00189 -0.00024 0.00224
I8 -0.00051 0.01138 0.01288
I9 0.00006 -0.00155 0.00244
I10 -0.00177 0.00379 -0.00136
I11 -0.00251 -0.00140 -0.00079
I12 0.00244 -0.00310 0.00291
Au1 0.03976 0.02252 0.04160
Au2 0.00180 -0.00133 0.00554
Hg1 0.00148 -0.00137 0.00012
Hg2 0.00044 0.00094 -0.00044
Hg3 0.00155 0.00276 -0.00049

I2 moved by -0.00026 -0.00269 -0.01475; energy -168298.794249
Cu1 -0.00263 -0.00286 -0.00097
Sr1 0.00158 0.00128 0.00181
I1 -0.00163 -0.00192 -0.00574
I2 0.04178 0.03265 0.06099
I3 0.00227 0.00183 -0.00243
I4 0.00086 0.00125 -0.00085
I5 -0.00088 -0.00045 0.00090
I6 -0.00042 0.00045 -0.00083
I7 -0.00141 0.00003 0.00154
I8 -0.00421 -0.00541 -0.00871
I9 -0.00150 0.00369 -0.00417
I10 -0.00007 -0.00591 0.00151
I11 -0.00251 -0.00120 -0.00177
I12 0.00003 0.00189 -0.00075
Au1 -0.03670 -0.02169 -0.03352
Au2 0.00228 0.00046 -0.00857
Hg1 0.00128 -0.00270 0.00084
Hg2 0.00017 0.00056 0.00108
Hg3 0.00174 -0.00195 -0.00036

I3 moved by 0.01500 -0.00002 -0.00002; energy -168298.794794
Cu1 -0.00417 -0.00345 -0.00117
Sr1 0.01301 -0.00088 0.00192
I1 0.00050 -0.00091 -0.00240
I2 -0.00019 -0.00018 -0.00144
I3 -0.01170 0.00373 -0.00252
I4 0.00089 0.00119 -0.00080
I5 -0.00105 -0.00071 0.00084
I6 -0.00132 0.00183 -0.00021
I7 -0.00167 -0.00007 0.00180
I8 -0.00301 0.00259 0.00265
I9 -0.00071 0.00104 -0.00093
I10 -0.00086 -0.00105 -0.00009
I11 -0.00282 -0.00089 -0.00184
I12 0.00755 -0.00131 0.00120
Au1 0.00006 -0.00052 0.00396
Au2 0.00231 0.00094 -0.00212
Hg1 0.00134 -0.00209 0.00076
Hg2 0.00020 0.00037 0.00059
Hg3 0.00164 0.00037 -0.00021

I3 moved by -0.01500 0.00002 0.00002; energy -168298.794693
Cu1 -0.00076 -0.00179 -0.00073
Sr1 -0.00985 0.00277 0.00032
I1 0.00043 -0.00096 -0.00205
I2 -0.00005 -0.00022 -0.00102
I3 0.01582 0.00028 -0.00170
I4 0.00078 0.00097 -0.00044
I5 -0.00084 -0.00033 0.00166
I6 0.00053 -0.00025 -0.00051
I7 -0.00164 -0.00013 0.00199
I8 -0.00174 0.00308 0.00112
I9 -0.00073 0.00104 -0.00074
I10 -0.00097 -0.00110 0.00028
I11 -0.00220 -0.00168 -0.00076
I12 -0.00513 0.00017 0.00092
Au1 0.00117 0.00027 0.00325
Au2 0.00173 -0.00175 -0.00115
Hg1 0.00142 -0.00197 0.00020
Hg2 0.00041 0.00113 0.00004
Hg3 0.00163 0.00046 -0.00067

I3 moved by 0.00263 0.01477 0.00001; energy -168298.794394
Cu1 -0.00248 0.02251 0.02381
Sr1 0.00250 0.01966 -0.00769
I1 0.00049 -0.00095 -0.00230
I2 0.00000 -0.00014 -0.00131
I3 0.00131 -0.06384 -0.02015
I4 0.00081 0.00112 -0.00048
I5 -0.00155 0.00012 0.00180
I6 0.00043 0.01734 0.00045
I7 -0.00169 -0.00011 0.00182
I8 -0.00397 0.00427 -0.00169
I9 -0.00074 0.00106 -0.00083
I10 -0.00093 -0.00111 0.00021
I11 -0.00272 -0.00087 -0.00538
I12 0.00266 0.00222 0.00574
Au1 0.00029 -0.00003 0.00383
Au2 0.00196 -0.00012 0.00168
Hg1 0.00136 -0.00197 0.00061
Hg2 0.00066 0.00050 0.00034
Hg3 0.00161 0.00037 -0.00044

I3 moved by -0.00263 -0.01477 -0.00001; energy -168298.794314
Cu1 -0.00237 -0.02918 -0.02754
Sr1 0.00047 -0.01769 0.00998
I1 0.00045 -0.00092 -0.00216
I2 -0.00025 -0.00025 -0.00115
I3 0.00296 0.06938 0.01776
I4 0.00086 0.00105 -0.00077
I5 -0.00036 -0.00112 0.00069
I6 -0.00117 -0.01603 -0.00120
I7 -0.00162 -0.00009 0.00196
I8 -0.00083 0.00140 0.00542
I9 -0.00070 0.00102 -0.00084
I10 -0.00090 -0.00103 -0.00002
I11 -0.00231 -0.00167 0.00279
I12 -0.00028 -0.00336 -0.00367
Au1 0.00094 -0.00021 0.00337
Au2 0.00209 -0.00064 -0.00488
Hg1 0.00140 -0.00209 0.00037
Hg2 -0.00004 0.00098 0.00031
Hg3 0.00166 0.00046 -0.00042

I3 moved by 0.00026 0.00269 0.01475; energy -168298.794317
Cu1 -0.00084 0.02533 0.02667
Sr1 0.00216 -0.00015 0.00758
I1 0.00022 -0.00123 -0.00098
I2 0.00031 -0.00034 -0.00061
I3 0.00163 -0.02807 -0.06134
I4 0.00034 0.00024 0.00093
I5 -0.00164 -0.00043 0.00262
I6 -0.00037 0.00667 -0.00409
I7 -0.00151 -0.00032 0.00243
I8 0.00004 -0.00261 0.00704
I9 -0.00091 0.00108 0.00003
I10 -0.00075 -0.00094 0.00132
I11 -0.00213 -0.00666 0.00720
I12 0.00007 0.00759 0.01044
Au1 0.00214 0.00112 0.00146
Au2 -0.00235 -0.00365 0.00451
Hg1 0.00162 -0.00154 -0.00144
Hg2 0.00064 0.00324 -0.00136
Hg3 0.00133 0.00068 -0.00242

I3 moved by -0.00026 -0.00269 -0.01475; energy -168298.794401
Cu1 -0.00416 -0.03291 -0.03040
Sr1 0.00098 0.00262 -0.00579
I1 0.00071 -0.00064 -0.00348
I2 -0.00056 -0.00005 -0.00185
I3 0.00253 0.03394 0.05959
I4 0.00132 0.00192 -0.00217
I5 -0.00028 -0.00054 -0.00009
I6 -0.00041 -0.00521 0.00346
I7 -0.00180 0.00011 0.00134
I8 -0.00487 0.00844 -0.00340
I9 -0.00053 0.00099 -0.00170
I10 -0.00109 -0.00121 -0.00114
I11 -0.00288 0.00396 -0.00961
I12 0.00239 -0.00890 -0.00854
Au1 -0.00096 -0.00141 0.00579
Au2 0.00655 0.00298 -0.00802
Hg1 0.00114 -0.00252 0.00242
Hg2 -0.00002 -0.00173 0.00202
Hg3 0.00195 0.00016 0.00157

I4 moved by 0.01500 -0.00002 -0.00002; energy -168298.794580
Cu1 -0.00246 -0.00260 -0.00100
Sr1 0.00161 0.00180 0.00139
I1 0.00169 0.00043 -0.00424
I2 -0.00008 -0.00024 -0.00125
I3 0.00212 0.00176 -0.00232
I4 -0.03663 0.01441 0.04692
I5 -0.00272 0.00188 0.00437
I6 -0.00038 0.00069 -0.00048
I7 0.00008 -0.00351 0.00181
I8 -0.00243 0.00286 0.00184
I9 0.00341 0.00038 -0.00215
I10 -0.00105 -0.00095 -0.00004
I11 -0.00310 0.00161 -0.00474
I12 0.00124 -0.00060 0.00103
Au1 0.00060 -0.00014 0.00371
Au2 0.00205 -0.00038 -0.00156
Hg1 0.00116 -0.00349 0.00146
Hg2 0.03405 -0.01398 -0.04498
Hg3 0.00087 0.00009 0.00022

I4 moved by -0.01500 0.00002 0.00002; energy -168298.794557
Cu1 -0.00247 -0.00278 -0.00109
Sr1 0.00153 0.00072 0.00043
I1 -0.00073 -0.00230 -0.00023
I2 -0.00017 -0.00015 -0.00122
I3 0.00202 0.00184 -0.00133
I4 0.03752 -0.01185 -0.04645
I5 0.00091 -0.00298 -0.00207
I6 -0.00041 0.00081 -0.00023
I7 -0.00343 0.00329 0.00196
I8 -0.00234 0.00284 0.00192
I9 -0.00488 0.00178 0.00059
I10 -0.00078 -0.00120 0.00024
I11 -0.00194 -0.00423 0.00220
I12 0.00120 -0.00055 0.00109
Au1 0.00061 -0.00011 0.00351
Au2 0.00202 -0.00041 -0.00172
Hg1 0.00159 -0.00057 -0.00048
Hg2 -0.03266 0.01514 0.04393
Hg3 0.00242 0.00074 -0.00107

I4 moved by 0.00263 0.01477 0.00001; energy -168298.794669
Cu1 -0.00246 -0.00250 -0.00088
Sr1 0.00157 0.00215 0.00248
I1 0.00295 0.00110 -0.00717
I2 0.00002 -0.00023 -0.00140
I3 0.00219 0.00181 -0.00275
I4 0.00732 -0.02705 -0.00723
I5 -0.00119 -0.00139 0.00407
I6 -0.00043 0.00056 -0.00059
I7 -0.00677 0.01038 0.00332
I8 -0.00252 0.00284 0.00184
I9 0.00018 0.00159 -0.00063
I10 -0.00089 -0.00081 -0.00018
I11 -0.00253 0.00330 -0.00695
I12 0.00122 -0.00068 0.00094
Au1 0.00061 -0.00024 0.00393
Au2 0.00206 -0.00035 -0.00136
Hg1 0.00200 0.00476 -0.00043
Hg2 -0.00450 0.00487 0.01242
Hg3 0.00117 -0.00012 0.00055

I4 moved by -0.00263 -0.01477 -0.00001; energy -168298.794623
Cu1 -0.00248 -0.00289 -0.00122
Sr1 0.00157 0.00038 -0.00067
I1 -0.00205 -0.00296 0.00277
I2 -0.00027 -0.00017 -0.00106
I3 0.00195 0.00179 -0.00089
I4 -0.00548 0.02966 0.00544
I5 -0.00065 0.00034 -0.00162
I6 -0.00036 0.00092 -0.00011
I7 0.00353 -0.01072 0.00038
I8 -0.00226 0.00286 0.00192
I9 -0.00160 0.00051 -0.00102
I10 -0.00094 -0.00134 0.00038
I11 -0.00246 -0.00593 0.00435
I12 0.00122 -0.00047 0.00119
Au1 0.00060 -0.00002 0.00329
Au2 0.00201 -0.00044 -0.00193
Hg1 0.00075 -0.00939 0.00165
Hg2 0.00481 -0.00307 -0.01142
Hg3 0.00209 0.00094 -0.00143

I4 moved by 0.00026 0.00269 0.01475; energy -168298.794195
Cu1 -0.00253 -0.00287 -0.00153
Sr1 0.00159 0.00135 -0.00113
I1 -0.00157 -0.00390 0.00179
I2 -0.00019 -0.00050 -0.00099
I3 0.00191 0.00198 -0.00046
I4 0.04700 -0.01835 -0.08449
I5 0.00373 -0.00127 0.00395
I6 -0.00034 0.00040 0.00047
I7 -0.00199 0.00204 0.00059
I8 -0.00214 0.00285 0.00186
I9 -0.00119 0.00256 0.00297
I10 -0.00039 -0.00146 0.00130
I11 -0.00311 -0.00766 0.00469
I12 0.00124 -0.00042 0.00135
Au1 0.00051 0.00033 0.00296
Au2 0.00199 -0.00039 -0.00207
Hg1 0.00178 0.00098 0.00031
Hg2 -0.04718 0.02282 0.07017
Hg3 0.00087 0.00151 -0.00175

I4 moved by -0.00026 -0.00269 -0.01475; energy -168298.794197
Cu1 -0.00241 -0.00252 -0.00057
Sr1 0.00156 0.00116 0.00294
I1 0.00248 0.00198 -0.00621
I2 -0.00006 0.00010 -0.00148
I3 0.00222 0.00162 -0.00318
I4 -0.04804 0.02128 0.08645
I5 -0.00557 0.00017 -0.00172
I6 -0.00044 0.00109 -0.00117
I7 -0.00133 -0.00223 0.00318
I8 -0.00264 0.00285 0.00190
I9 -0.00029 -0.00041 -0.00452
I10 -0.00143 -0.00069 -0.00110
I11 -0.00190 0.00518 -0.00732
I12 0.00121 -0.00073 0.00077
Au1 0.00071 -0.00059 0.00426
Au2 0.00207 -0.00040 -0.00121
Hg1 0.00099 -0.00501 0.00070
Hg2 0.05047 -0.02218 -0.07260
Hg3 0.00240 -0.00067 0.00090

I5 moved by 0.01500 -0.00002 -0.00002; energy -168298.794547
Cu1 -0.00224 -0.00248 -0.00078
Sr1 0.00261 -0.00024 0.00042
I1 0.00046 -0.00100 -0.00235
I2 -0.00010 -0.00018 -0.00130
I3 0.00196 0.00121 -0.00241
I4 -0.00101 0.00115 0.00421
I5 -0.03900 0.02004 0.03872
I6 0.00124 0.00057 0.00006
I7 -0.00139 0.00125 0.00047
I8 -0.00242 0.00281 0.00192
I9 -0.00059 0.00082 -0.00134
I10 -0.00091 -0.00104 -0.00008
I11 0.00147 -0.00518 0.00033
I12 0.00139 -0.00070 0.00091
Au1 0.00061 -0.00018 0.00373
Au2 0.00205 -0.00040 -0.00153
Hg1 0.00123 -0.00151 0.00072
Hg2 0.03299 -0.01538 -0.04160
Hg3 0.00167 0.00044 -0.00012

I5 moved by -0.01500 0.00002 0.00002; energy -168298.794568
Cu1 -0.00269 -0.00291 -0.00132
Sr1 0.00054 0.00277 0.00140
I1 0.00048 -0.00087 -0.00211
I2 -0.00015 -0.00022 -0.00116
I3 0.00217 0.00238 -0.00124
I4 0.00263 0.00106 -0.00530
I5 0.03807 -0.02205 -0.03801
I6 -0.00200 0.00095 -0.00082
I7 -0.00191 -0.00146 0.00330
I8 -0.00235 0.00289 0.00184
I9 -0.00086 0.00126 -0.00033
I10 -0.00092 -0.00112 0.00027
I11 -0.00645 0.00268 -0.00289
I12 0.00106 -0.00044 0.00121
Au1 0.00061 -0.00007 0.00349
Au2 0.00202 -0.00040 -0.00175
Hg1 0.00152 -0.00253 0.00025
Hg2 -0.03335 0.01769 0.04392
Hg3 0.00161 0.00039 -0.00075

I5 moved by 0.00263 0.01477 0.00001; energy -168298.794618
Cu1 -0.00260 -0.00214 -0.00085
Sr1 0.00167 0.00962 -0.00049
I1 0.00046 -0.00098 -0.00232
I2 -0.00013 -0.00017 -0.00131
I3 0.00186 0.00234 -0.00201
I4 0.00289 -0.00021 -0.00030
I5 0.01296 -0.03253 -0.01734
I6 -0.00071 -0.00024 -0.00137
I7 -0.00086 0.00060 -0.00023
I8 -0.00246 0.00286 0.00179
I9 -0.00067 0.00108 -0.00112
I10 -0.00094 -0.00105 -0.00005
I11 -0.00421 0.00964 -0.00223
I12 0.00118 -0.00076 0.00105
Au1 0.00059 -0.00018 0.00376
Au2 0.00207 -0.00024 -0.00140
Hg1 0.00129 -0.00147 0.00105
Hg2 -0.01405 0.01345 0.02346
Hg3 0.00166 0.00040 -0.00012

I5 moved by -0.00263 -0.01477 -0.00001; energy -168298.794642
Cu1 -0.00234 -0.00323 -0.00124
Sr1 0.00146 -0.00660 0.00206
I1 0.00047 -0.00088 -0.00214
I2 -0.00012 -0.00023 -0.00116
I3 0.00228 0.00124 -0.00168
I4 -0.00126 0.00235 -0.00091
I5 -0.01486 0.03123 0.01997
I6 -0.00008 0.00171 0.00071
I7 -0.00246 -0.00079 0.00403
I8 -0.00232 0.00285 0.00197
I9 -0.00077 0.00099 -0.00056
I10 -0.00089 -0.00110 0.00022
I11 -0.00076 -0.01215 -0.00031
I12 0.00127 -0.00039 0.00106
Au1 0.00063 -0.00008 0.00346
Au2 0.00200 -0.00055 -0.00187
Hg1 0.00147 -0.00261 -0.00007
Hg2 0.01468 -0.01219 -0.02282
Hg3 0.00162 0.00043 -0.00074

I5 moved by 0.00026 0.00269 0.01475; energy -168298.794297
Cu1 -0.00253 -0.00197 -0.00127
Sr1 0.00172 0.00332 0.00282
I1 0.00043 -0.00102 -0.00162
I2 -0.00026 -0.00040 -0.00086
I3 0.00164 0.00251 -0.00062
I4 0.00438 0.00317 0.00185
I5 0.04094 -0.03268 -0.07035
I6 0.00006 -0.00253 0.00425
I7 -0.00218 -0.00242 0.00420
I8 -0.00217 0.00295 0.00165
I9 -0.00102 0.00137 0.00032
I10 -0.00075 -0.00136 0.00109
I11 -0.00428 0.00398 -0.00442
I12 0.00132 -0.00069 0.00136
Au1 0.00046 0.00022 0.00307
Au2 0.00199 -0.00017 -0.00178
Hg1 0.00152 -0.00142 -0.00064
Hg2 -0.04261 0.02670 0.06320
Hg3 0.00134 0.00044 -0.00227

I5 moved by -0.00026 -0.00269 -0.01475; energy -168298.794283
Cu1 -0.00241 -0.00343 -0.00084
Sr1 0.00143 -0.00078 -0.00106
I1 0.00051 -0.00085 -0.00285
I2 0.00001 0.00001 -0.00161
I3 0.00251 0.00104 -0.00308
I4 -0.00278 -0.00092 -0.00285
I5 -0.04051 0.03020 0.07060
I6 -0.00085 0.00411 -0.00505
I7 -0.00114 0.00218 -0.00041
I8 -0.00261 0.00275 0.00211
I9 -0.00042 0.00070 -0.00200
I10 -0.00109 -0.00079 -0.00091
I11 -0.00074 -0.00659 0.00186
I12 0.00113 -0.00046 0.00076
Au1 0.00075 -0.00048 0.00415
Au2 0.00208 -0.00062 -0.00150
Hg1 0.00123 -0.00263 0.00163
Hg2 0.04096 -0.02383 -0.06037
Hg3 0.00194 0.00039 0.00141

I6 moved by 0.01500 -0.00002 -0.00002; energy -168298.794613
Cu1 -0.00113 -0.00278 -0.00111
Sr1 0.01793 0.00054 -0.00019
I1 0.00048 -0.00090 -0.00214
I2 0.00001 -0.00029 -0.00119
I3 0.00114 0.00272 -0.00198
I4 0.00085 0.00104 -0.00057
I5 0.00068 -0.00112 0.00180
I6 -0.02748 0.00152 0.00102
I7 -0.00162 -0.00006 0.00192
I8 -0.00038 0.00214 0.00160
I9 -0.00071 0.00103 -0.00082
I10 -0.00087 -0.00119 0.00003
I11 -0.00146 -0.00130 -0.00111
I12 0.00700 -0.00074 0.00073
Au1 0.00038 -0.00001 0.00359
Au2 0.00190 -0.00002 -0.00155
Hg1 0.00139 -0.00202 0.00037
Hg2 0.00025 0.00100 0.00006
Hg3 0.00163 0.00046 -0.00046

I6 moved by -0.01500 0.00002 0.00002; energy -168298.794674
Cu1 -0.00384 -0.00276 -0.00086
Sr1 -0.01479 0.00271 0.00271
I1 0.00046 -0.00097 -0.00231
I2 -0.00027 -0.00011 -0.00128
I3 0.00300 0.00080 -0.00171
I4 0.00082 0.00112 -0.00068
I5 -0.00257 0.00009 0.00072
I6 0.02671 -0.00049 -0.00241
I7 -0.00169 -0.00014 0.00186
I8 -0.00441 0.00352 0.00209
I9 -0.00073 0.00104 -0.00085
I10 -0.00096 -0.00096 0.00016
I11 -0.00356 -0.00131 -0.00145
I12 -0.00455 -0.00037 0.00133
Au1 0.00085 -0.00025 0.00363
Au2 0.00217 -0.00075 -0.00173
Hg1 0.00137 -0.00204 0.00060
Hg2 0.00036 0.00050 0.00058
Hg3 0.00164 0.00037 -0.00041

I6 moved by 0.00263 0.01477 0.00001; energy -168298.794326
Cu1 -0.00096 0.03204 -0.02190
Sr1 0.00353 0.02140 0.01615
I1 0.00050 -0.00089 -0.00236
I2 0.00041 -0.00008 -0.00096
I3 0.00293 0.01856 0.00109
I4 0.00077 0.00091 -0.00093
I5 -0.00085 -0.00154 -0.00182
I6 -0.00432 -0.07470 0.00868
I7 -0.00161 0.00001 0.00165
I8 -0.00266 0.00452 0.00419
I9 -0.00065 0.00102 -0.00102
I10 -0.00093 -0.00088 -0.00015
I11 -0.00226 -0.00167 0.00070
I12 0.00155 0.00337 -0.00644
Au1 0.00009 -0.00048 0.00254
Au2 0.00146 -0.00253 -0.00118
Hg1 0.00135 -0.00212 0.00080
Hg2 -0.00004 0.00271 0.00104
Hg3 0.00169 0.00037 -0.00008

I6 moved by -0.00263 -0.01477 -0.00001; energy -168298.794262
Cu1 -0.00403 -0.03536 0.01827
Sr1 -0.00017 -0.01857 -0.01379
I1 0.00043 -0.00098 -0.00210
I2 -0.00067 -0.00032 -0.00151
I3 0.00116 -0.01477 -0.00469
I4 0.00089 0.00126 -0.00032
I5 -0.00104 0.00056 0.00428
I6 0.00337 0.07360 -0.00829
I7 -0.00170 -0.00021 0.00213
I8 -0.00211 0.00116 -0.00045
I9 -0.00079 0.00106 -0.00065
I10 -0.00090 -0.00127 0.00033
I11 -0.00275 -0.00092 -0.00327
I12 0.00091 -0.00454 0.00849
Au1 0.00114 0.00023 0.00468
Au2 0.00262 0.00179 -0.00212
Hg1 0.00141 -0.00194 0.00017
Hg2 0.00065 -0.00122 -0.00039
Hg3 0.00158 0.00047 -0.00078

I6 moved by 0.00026 0.00269 0.01475; energy -168298.794504
Cu1 -0.00315 -0.01268 0.00917
Sr1 0.00088 0.01700 0.01790
I1 0.00031 -0.00103 -0.00107
I2 0.00014 -0.00044 -0.00066
I3 0.00239 0.00560 -0.00523
I4 0.00070 0.00083 0.00018
I5 -0.00051 -0.00183 0.00556
I6 0.00094 -0.00508 -0.04243
I7 -0.00152 -0.00023 0.00258
I8 -0.00240 0.00518 0.00538
I9 -0.00078 0.00103 -0.00011
I10 -0.00084 -0.00128 0.00070
I11 -0.00251 -0.00040 0.00173
I12 0.00102 -0.00777 0.00795
Au1 -0.00015 0.00015 0.00285
Au2 0.00212 0.00086 0.00042
Hg1 0.00162 -0.00184 -0.00131
Hg2 0.00035 0.00112 -0.00161
Hg3 0.00141 0.00081 -0.00200

I6 moved by -0.00026 -0.00269 -0.01475; energy -168298.794557
Cu1 -0.00181 0.00767 -0.01132
Sr1 0.00226 -0.01387 -0.01572
I1 0.00062 -0.00084 -0.00339
I2 -0.00040 0.00004 -0.00182
I3 0.00175 -0.00205 0.00155
I4 0.00097 0.00133 -0.00144
I5 -0.00137 0.00078 -0.00301
I6 -0.00174 0.00563 0.04155
I7 -0.00179 0.00003 0.00119
I8 -0.00236 0.00041 -0.00174
I9 -0.00066 0.00104 -0.00157
I10 -0.00099 -0.00087 -0.00052
I11 -0.00251 -0.00218 -0.00426
I12 0.00144 0.00672 -0.00588
Au1 0.00138 -0.00041 0.00439
Au2 0.00196 -0.00162 -0.00374
Hg1 0.00113 -0.00222 0.00229
Hg2 0.00025 0.00037 0.00227
Hg3 0.00187 0.00002 0.00114

I7 moved by 0.01500 -0.00002 -0.00002; energy -168298.794482
Cu1 -0.00248 -0.00272 -0.00110
Sr1 0.00166 0.00125 0.00062
I1 -0.00268 0.00095 0.00611
I2 -0.00018 -0.00031 -0.00145
I3 0.00205 0.00177 -0.00167
I4 0.00261 -0.00445 0.00003
I5 -0.00070 0.00026 0.00057
I6 -0.00036 0.00078 -0.00022
I7 -0.04574 0.01854 0.03980
I8 -0.00232 0.00286 0.00192
I9 -0.00140 0.00213 -0.00255
I10 -0.00086 -0.00120 0.00004
I11 0.00087 -0.00033 0.00033
I12 0.00122 -0.00057 0.00108
Au1 0.00061 -0.00009 0.00352
Au2 0.00201 -0.00039 -0.00170
Hg1 0.04346 -0.02016 -0.04506
Hg2 0.00050 0.00038 0.00010
Hg3 0.00171 0.00131 -0.00037

I7 moved by -0.01500 0.00002 0.00002; energy -168298.794538
Cu1 -0.00246 -0.00267 -0.00100
Sr1 0.00148 0.00128 0.00119
I1 0.00348 -0.00274 -0.01034
I2 -0.00008 -0.00008 -0.00101
I3 0.00208 0.00183 -0.00198
I4 -0.00090 0.00667 -0.00127
I5 -0.00121 -0.00128 0.00192
I6 -0.00043 0.00071 -0.00048
I7 0.04398 -0.01989 -0.03831
I8 -0.00246 0.00284 0.00185
I9 -0.00003 -0.00004 0.00085
I10 -0.00097 -0.00096 0.00014
I11 -0.00583 -0.00235 -0.00301
I12 0.00123 -0.00058 0.00104
Au1 0.00061 -0.00017 0.00369
Au2 0.00206 -0.00040 -0.00158
Hg1 -0.04220 0.01715 0.04825
Hg2 0.00010 0.00114 0.00054
Hg3 0.00157 -0.00046 -0.00049

I7 moved by 0.00263 0.01477 0.00001; energy -168298.794652
Cu1 -0.00245 -0.00268 -0.00098
Sr1 0.00162 0.00129 0.00132
I1 0.00219 -0.00207 0.00103
I2 -0.00005 -0.00018 -0.00141
I3 0.00209 0.00178 -0.00201
I4 -0.00221 0.01130 -0.00031
I5 0.00045 0.00008 -0.00131
I6 -0.00035 0.00085 -0.00048
I7 0.00930 -0.02755 -0.02000
I8 -0.00242 0.00284 0.00190
I9 -0.00083 0.00258 -0.00371
I10 -0.00090 -0.00111 0.00006
I11 -0.00083 0.00090 0.00137
I12 0.00122 -0.00059 0.00100
Au1 0.00056 -0.00010 0.00374
Au2 0.00205 -0.00041 -0.00158
Hg1 -0.01126 0.00988 0.02021
Hg2 0.00005 0.00223 0.00093
Hg3 0.00177 0.00098 0.00023

I7 moved by -0.00263 -0.01477 -0.00001; energy -168298.794665
Cu1 -0.00249 -0.00270 -0.00111
Sr1 0.00152 0.00125 0.00053
I1 -0.00129 0.00019 -0.00544
I2 -0.00020 -0.00021 -0.00105
I3 0.00204 0.00182 -0.00165
I4 0.00384 -0.00905 -0.00087
I5 -0.00230 -0.00111 0.00374
I6 -0.00044 0.00064 -0.00023
I7 -0.01270 0.02751 0.02391
I8 -0.00236 0.00286 0.00186
I9 -0.00062 -0.00051 0.00208
I10 -0.00094 -0.00103 0.00012
I11 -0.00422 -0.00353 -0.00402
I12 0.00123 -0.00056 0.00111
Au1 0.00066 -0.00016 0.00348
Au2 0.00202 -0.00039 -0.00170
Hg1 0.01421 -0.01426 -0.01935
Hg2 0.00053 -0.00058 -0.00034
Hg3 0.00151 -0.00016 -0.00108

I7 moved by 0.00026 0.00269 0.01475; energy -168298.794257
Cu1 -0.00252 -0.00269 -0.00136
Sr1 0.00152 0.00198 -0.00023
I1 0.00372 0.00269 0.00507
I2 -0.00026 -0.00012 -0.00093
I3 0.00198 0.00174 -0.00131
I4 0.00018 0.00450 -0.00215
I5 -0.00208 -0.00227 0.00344
I6 -0.00036 0.00052 0.00036
I7 0.04041 -0.03468 -0.07561
I8 -0.00216 0.00294 0.00194
I9 -0.00102 -0.00209 0.00203
I10 -0.00084 -0.00138 0.00022
I11 -0.00059 0.00147 0.00431
I12 0.00122 -0.00054 0.00122
Au1 0.00048 -0.00013 0.00316
Au2 0.00199 -0.00033 -0.00197
Hg1 -0.04357 0.02391 0.06282
Hg2 0.00021 0.00319 -0.00008
Hg3 0.00168 0.00130 -0.00094

I7 moved by -0.00026 -0.00269 -0.01475; energy -168298.794227
Cu1 -0.00242 -0.00270 -0.00073
Sr1 0.00162 0.00054 0.00205
I1 -0.00283 -0.00441 -0.00917
I2 0.00001 -0.00027 -0.00154
I3 0.00216 0.00186 -0.00235
I4 0.00148 -0.00233 0.00090
I5 0.00021 0.00130 -0.00100
I6 -0.00043 0.00097 -0.00106
I7 -0.04149 0.03338 0.07751
I8 -0.00262 0.00276 0.00182
I9 -0.00044 0.00410 -0.00366
I10 -0.00100 -0.00077 -0.00004
I11 -0.00449 -0.00420 -0.00703
I12 0.00123 -0.00061 0.00090
Au1 0.00074 -0.00013 0.00406
Au2 0.00207 -0.00046 -0.00132
Hg1 0.04420 -0.02686 -0.06014
Hg2 0.00039 -0.00171 0.00070
Hg3 0.00160 -0.00045 0.00009

I8 moved by 0.01500 -0.00002 -0.00002; energy -168298.794279
Cu1 -0.00298 -0.00411 0.00152
Sr1 0.00162 0.00141 0.00030
I1 0.00056 -0.00061 -0.00153
I2 -0.00217 0.00060 0.00043
I3 0.00142 0.00032 0.00095
I4 0.00079 0.00095 -0.00035
I5 -0.00098 -0.00057 0.00147
I6 0.00164 0.00013 -0.00026
I7 -0.00158 -0.00015 0.00213
I8 -0.07229 0.03676 -0.02770
I9 -0.00070 0.00099 -0.00086
I10 0.00232 -0.00337 0.00130
I11 -0.00248 -0.00146 -0.00075
I12 0.00185 -0.00247 0.00034
Au1 0.02941 0.01377 0.02701
Au2 0.04016 -0.04154 -0.00338
Hg1 0.00149 -0.00196 -0.00010
Hg2 0.00039 0.00092 -0.00022
Hg3 0.00155 0.00040 -0.00033

I8 moved by -0.01500 0.00002 0.00002; energy -168298.794368
Cu1 -0.00196 -0.00128 -0.00363
Sr1 0.00152 0.00112 0.00154
I1 0.00037 -0.00126 -0.00293
I2 0.00170 -0.00107 -0.00304
I3 0.00270 0.00328 -0.00461
I4 0.00088 0.00121 -0.00091
I5 -0.00091 -0.00045 0.00101
I6 -0.00239 0.00142 -0.00037
I7 -0.00173 -0.00006 0.00165
I8 0.06682 -0.02814 0.03272
I9 -0.00074 0.00109 -0.00081
I10 -0.00415 0.00126 -0.00120
I11 -0.00254 -0.00114 -0.00181
I12 0.00065 0.00104 0.00178
Au1 -0.02849 -0.01459 -0.02105
Au2 -0.03496 0.03865 0.00027
Hg1 0.00127 -0.00210 0.00107
Hg2 0.00021 0.00058 0.00087
Hg3 0.00174 0.00043 -0.00054

I8 moved by 0.00263 0.01477 0.00001; energy -168298.794327
Cu1 -0.00187 -0.00134 -0.00108
Sr1 0.00159 0.00110 0.00057
I1 0.00061 -0.00047 -0.00193
I2 -0.00053 0.00014 0.00742
I3 0.00171 0.00304 -0.00714
I4 0.00084 0.00105 -0.00058
I5 -0.00099 -0.00051 0.00138
I6 -0.00070 0.00246 0.00176
I7 -0.00163 -0.00012 0.00203
I8 0.01633 -0.08887 -0.02622
I9 -0.00066 0.00093 -0.00092
I10 -0.00058 -0.00046 -0.00337
I11 -0.00253 -0.00115 -0.00114
I12 -0.00205 0.01254 -0.00041
Au1 0.01735 0.01535 0.03196
Au2 -0.03026 0.05651 -0.00289
Hg1 0.00143 -0.00197 0.00022
Hg2 0.00034 0.00074 0.00012
Hg3 0.00160 0.00104 0.00022

I8 moved by -0.00263 -0.01477 -0.00001; energy -168298.794048
Cu1 -0.00305 -0.00407 -0.00102
Sr1 0.00156 0.00140 0.00127
I1 0.00033 -0.00139 -0.00253
I2 0.00019 -0.00052 -0.00995
I3 0.00243 0.00060 0.00348
I4 0.00083 0.00111 -0.00068
I5 -0.00090 -0.00051 0.00110
I6 -0.00007 -0.00092 -0.00241
I7 -0.00168 -0.00008 0.00175
I8 -0.02287 0.09673 0.03082
I9 -0.00078 0.00115 -0.00076
I10 -0.00123 -0.00173 0.00352
I11 -0.00249 -0.00144 -0.00143
I12 0.00459 -0.01379 0.00255
Au1 -0.01651 -0.01568 -0.02559
Au2 0.03639 -0.05933 -0.00035
Hg1 0.00133 -0.00208 0.00075
Hg2 0.00027 0.00075 0.00054
Hg3 0.00168 -0.00020 -0.00107

I8 moved by 0.00026 0.00269 0.01475; energy -168298.794279
Cu1 -0.00222 -0.00238 -0.00126
Sr1 0.00158 0.00202 0.00122
I1 0.00070 -0.00029 -0.00184
I2 -0.00383 0.00560 0.00998
I3 0.00279 -0.00169 0.00308
I4 0.00079 0.00105 -0.00064
I5 -0.00091 -0.00061 0.00105
I6 -0.00070 0.00348 0.00323
I7 -0.00162 -0.00009 0.00197
I8 -0.02641 -0.03705 -0.06748
I9 -0.00052 0.00106 -0.00116
I10 0.00019 -0.00663 0.00424
I11 -0.00248 -0.00140 -0.00109
I12 -0.00111 0.00262 -0.00172
Au1 0.03095 0.02349 0.04934
Au2 -0.00081 0.01177 -0.00038
Hg1 0.00143 -0.00204 0.00037
Hg2 0.00025 0.00089 0.00038
Hg3 0.00193 0.00020 0.00071

I8 moved by -0.00026 -0.00269 -0.01475; energy -168298.794254
Cu1 -0.00272 -0.00299 -0.00085
Sr1 0.00156 0.00052 0.00061
I1 0.00024 -0.00158 -0.00261
I2 0.00349 -0.00620 -0.01272
I3 0.00139 0.00521 -0.00667
I4 0.00087 0.00111 -0.00061
I5 -0.00098 -0.00041 0.00143
I6 -0.00006 -0.00188 -0.00379
I7 -0.00169 -0.00011 0.00181
I8 0.02411 0.04408 0.07409
I9 -0.00092 0.00101 -0.00051
I10 -0.00201 0.00459 -0.00411
I11 -0.00254 -0.00119 -0.00146
I12 0.00359 -0.00385 0.00386
Au1 -0.03195 -0.02541 -0.04497
Au2 0.00458 -0.01212 -0.00278
Hg1 0.00133 -0.00202 0.00060
Hg2 0.00035 0.00061 0.00026
Hg3 0.00134 0.00064 -0.00158

I9 moved by 0.01500 -0.00002 -0.00002; energy -168298.794504
Cu1 -0.00245 -0.00271 -0.00091
Sr1 0.00157 0.00115 0.00118
I1 0.00242 0.00240 -0.00382
I2 0.00180 -0.00188 -0.00014
I3 0.00208 0.00178 -0.00202
I4 0.00497 0.00119 -0.00125
I5 -0.00081 -0.00048 0.00092
I6 -0.00038 0.00081 -0.00043
I7 -0.00234 -0.00009 0.00161
I8 -0.00237 0.00291 0.00207
I9 -0.04494 -0.01902 -0.03355
I10 -0.00521 -0.00321 -0.00833
I11 -0.00255 -0.00101 -0.00145
I12 0.00119 -0.00058 0.00110
Au1 0.00085 -0.00123 0.00389
Au2 0.00205 -0.00027 -0.00183
Hg1 0.00112 -0.00093 0.00091
Hg2 -0.00048 0.00013 0.00015
Hg3 0.04348 0.02104 0.04190

I9 moved by -0.01500 0.00002 0.00002; energy -168298.794539
Cu1 -0.00249 -0.00267 -0.00119
Sr1 0.00157 0.00138 0.00065
I1 -0.00152 -0.00417 -0.00064
I2 -0.00206 0.00142 -0.00226
I3 0.00205 0.00182 -0.00163
I4 -0.00332 0.00087 -0.00012
I5 -0.00108 -0.00054 0.00155
I6 -0.00041 0.00068 -0.00027
I7 -0.00098 -0.00013 0.00218
I8 -0.00241 0.00279 0.00169
I9 0.04199 0.01992 0.02972
I10 0.00353 0.00115 0.00870
I11 -0.00246 -0.00159 -0.00111
I12 0.00126 -0.00057 0.00103
Au1 0.00037 0.00098 0.00334
Au2 0.00202 -0.00052 -0.00146
Hg1 0.00163 -0.00313 0.00007
Hg2 0.00108 0.00137 0.00047
Hg3 -0.03876 -0.01906 -0.04071

I9 moved by 0.00263 0.01477 0.00001; energy -168298.794550
Cu1 -0.00245 -0.00267 -0.00109
Sr1 0.00157 0.00131 0.00100
I1 0.00143 0.01299 -0.00386
I2 0.00020 0.00034 -0.00381
I3 0.00207 0.00181 -0.00182
I4 0.00086 0.00176 0.00064
I5 -0.00114 -0.00043 0.00150
I6 -0.00039 0.00074 -0.00037
I7 -0.00070 0.00126 -0.00155
I8 -0.00244 0.00276 0.00196
I9 -0.02800 -0.03629 -0.03393
I10 -0.00433 -0.00162 0.00234
I11 -0.00241 -0.00149 -0.00141
I12 0.00118 -0.00049 0.00104
Au1 0.00045 0.00060 0.00394
Au2 0.00213 -0.00042 -0.00152
Hg1 0.00077 -0.00016 0.00153
Hg2 0.00051 0.00104 0.00028
Hg3 0.03069 0.01896 0.03514

I9 moved by -0.00263 -0.01477 -0.00001; energy -168298.794522
Cu1 -0.00249 -0.00271 -0.00101
Sr1 0.00157 0.00122 0.00084
I1 -0.00044 -0.01485 -0.00056
I2 -0.00047 -0.00070 0.00136
I3 0.00206 0.00178 -0.00184
I4 0.00078 0.00038 -0.00192
I5 -0.00075 -0.00060 0.00096
I6 -0.00039 0.00075 -0.00034
I7 -0.00260 -0.00146 0.00527
I8 -0.00234 0.00294 0.00181
I9 0.02576 0.03833 0.03148
I10 0.00255 -0.00055 -0.00209
I11 -0.00261 -0.00110 -0.00116
I12 0.00127 -0.00067 0.00108
Au1 0.00078 -0.00088 0.00329
Au2 0.00193 -0.00037 -0.00175
Hg1 0.00195 -0.00379 -0.00062
Hg2 0.00009 0.00046 0.00039
Hg3 -0.02666 -0.01819 -0.03520

I9 moved by 0.00026 0.00269 0.01475; energy -168298.794269
Cu1 -0.00253 -0.00275 -0.00162
Sr1 0.00157 0.00166 -0.00109
I1 0.00166 0.00269 -0.00487
I2 0.00033 -0.00365 0.00224
I3 0.00197 0.00182 -0.00096
I4 -0.00055 0.00161 0.00325
I5 -0.00147 -0.00069 0.00248
I6 -0.00038 0.00055 0.00041
I7 -0.00313 -0.00242 0.00459
I8 -0.00242 0.00276 0.00158
I9 -0.03727 -0.03324 -0.07118
I10 -0.00540 0.00303 0.00717
I11 -0.00243 -0.00181 -0.00027
I12 0.00131 -0.00030 0.00140
Au1 0.00072 0.00043 0.00342
Au2 0.00205 -0.00046 -0.00192
Hg1 0.00127 0.00017 0.00099
Hg2 0.00099 0.00214 -0.00095
Hg3 0.04371 0.02846 0.05535

I9 moved by -0.00026 -0.00269 -0.01475; energy -168298.794299
Cu1 -0.00241 -0.00264 -0.00047
Sr1 0.00157 0.00086 0.00294
I1 -0.00073 -0.00456 0.00043
I2 -0.00058 0.00322 -0.00468
I3 0.00216 0.00177 -0.00270
I4 0.00224 0.00050 -0.00462
I5 -0.00041 -0.00034 -0.00003
I6 -0.00040 0.00094 -0.00112
I7 -0.00015 0.00227 -0.00086
I8 -0.00236 0.00294 0.00217
I9 0.03373 0.03399 0.06781
I10 0.00361 -0.00500 -0.00664
I11 -0.00259 -0.00077 -0.00230
I12 0.00113 -0.00085 0.00072
Au1 0.00049 -0.00068 0.00382
Au2 0.00202 -0.00033 -0.00135
Hg1 0.00149 -0.00424 -0.00006
Hg2 -0.00039 -0.00067 0.00161
Hg3 -0.03843 -0.02641 -0.05469

I10 moved by 0.01500 -0.00002 -0.00002; energy -168298.794592
Cu1 -0.00289 -0.00270 -0.00119
Sr1 0.00157 0.00133 0.00042
I1 0.00104 -0.00412 0.00118
I2 0.00077 0.00301 -0.00270
I3 0.00213 0.00177 -0.00165
I4 0.00069 0.00113 -0.00011
I5 -0.00094 -0.00054 0.00141
I6 -0.00035 0.00072 -0.00028
I7 -0.00160 -0.00009 0.00197
I8 0.00085 0.00259 0.00302
I9 -0.00518 -0.00171 -0.00494
I10 -0.03502 -0.01497 -0.03303
I11 -0.00252 -0.00137 -0.00098
I12 0.00354 -0.00076 0.00135
Au1 -0.00069 0.00133 0.00459
Au2 0.00264 -0.00069 -0.00218
Hg1 0.00156 -0.00230 -0.00007
Hg2 0.00039 0.00079 -0.00013
Hg3 0.03400 0.01660 0.03334

I10 moved by -0.01500 0.00002 0.00002; energy -168298.794584
Cu1 -0.00206 -0.00268 -0.00090
Sr1 0.00157 0.00120 0.00143
I1 -0.00008 0.00225 -0.00566
I2 -0.00097 -0.00340 0.00024
I3 0.00201 0.00182 -0.00200
I4 0.00096 0.00103 -0.00116
I5 -0.00095 -0.00048 0.00106
I6 -0.00044 0.00077 -0.00043
I7 -0.00171 -0.00011 0.00181
I8 -0.00563 0.00307 0.00080
I9 0.00355 0.00372 0.00310
I10 0.03418 0.01358 0.03484
I11 -0.00250 -0.00123 -0.00159
I12 -0.00106 -0.00036 0.00086
Au1 0.00190 -0.00165 0.00267
Au2 0.00142 -0.00010 -0.00110
Hg1 0.00119 -0.00175 0.00104
Hg2 0.00021 0.00070 0.00079
Hg3 -0.03160 -0.01640 -0.03582

I10 moved by 0.00263 0.01477 0.00001; energy -168298.794534
Cu1 -0.00213 -0.00224 -0.00167
Sr1 0.00158 0.00126 0.00164
I1 -0.00007 0.00030 -0.00552
I2 0.00411 0.01678 0.00022
I3 0.00210 0.00175 -0.00164
I4 0.00093 0.00133 -0.00096
I5 -0.00091 -0.00050 0.00099
I6 -0.00050 0.00095 -0.00058
I7 -0.00176 -0.00012 0.00160
I8 -0.00412 0.00387 -0.00367
I9 -0.00367 0.00041 0.00252
I10 -0.02092 -0.03907 -0.02705
I11 -0.00249 -0.00127 -0.00171
I12 0.00099 -0.00034 0.00248
Au1 0.00013 0.00248 0.00332
Au2 0.00137 0.00075 -0.00224
Hg1 0.00120 -0.00158 0.00177
Hg2 0.00023 0.00073 0.00084
Hg3 0.02392 0.01451 0.02965

I10 moved by -0.00263 -0.01477 -0.00001; energy -168298.794543
Cu1 -0.00282 -0.00316 -0.00043
Sr1 0.00157 0.00128 0.00017
I1 0.00100 -0.00222 0.00108
I2 -0.00449 -0.01736 -0.00280
I3 0.00203 0.00185 -0.00200
I4 0.00073 0.00083 -0.00028
I5 -0.00099 -0.00052 0.00150
I6 -0.00029 0.00053 -0.00012
I7 -0.00155 -0.00009 0.00218
I8 -0.00068 0.00187 0.00748
I9 0.00216 0.00167 -0.00425
I10 0.01950 0.03733 0.02768
I11 -0.00253 -0.00133 -0.00084
I12 0.00147 -0.00079 -0.00033
Au1 0.00122 -0.00310 0.00404
Au2 0.00269 -0.00161 -0.00099
Hg1 0.00156 -0.00247 -0.00081
Hg2 0.00038 0.00077 -0.00021
Hg3 -0.02097 -0.01351 -0.03105

I10 moved by 0.00026 0.00269 0.01475; energy -168298.794281
Cu1 -0.00237 -0.00285 -0.00172
Sr1 0.00159 0.00169 -0.00139
I1 0.00177 -0.00592 0.00243
I2 0.00013 0.00432 -0.00262
I3 0.00189 0.00194 -0.00058
I4 0.00071 0.00087 0.00056
I5 -0.00111 -0.00061 0.00221
I6 -0.00048 0.00056 0.00026
I7 -0.00173 -0.00013 0.00197
I8 -0.00153 -0.00066 0.00568
I9 -0.00954 0.00457 0.00606
I10 -0.03646 -0.02857 -0.07217
I11 -0.00248 -0.00171 0.00003
I12 0.00103 0.00138 0.00365
Au1 0.00063 0.00341 0.00296
Au2 0.00180 -0.00114 0.00012
Hg1 0.00143 -0.00198 -0.00051
Hg2 0.00074 0.00118 -0.00178
Hg3 0.04397 0.02367 0.05484

I10 moved by -0.00026 -0.00269 -0.01475; energy -168298.794243
Cu1 -0.00257 -0.00253 -0.00039
Sr1 0.00155 0.00085 0.00321
I1 -0.00086 0.00412 -0.00692
I2 -0.00037 -0.00466 0.00016
I3 0.00225 0.00166 -0.00305
I4 0.00095 0.00129 -0.00180
I5 -0.00078 -0.00041 0.00027
I6 -0.00031 0.00093 -0.00096
I7 -0.00158 -0.00008 0.00181
I8 -0.00327 0.00629 -0.00189
I9 0.00813 -0.00268 -0.00804
I10 0.03691 0.02766 0.07482
I11 -0.00254 -0.00088 -0.00259
I12 0.00142 -0.00246 -0.00143
Au1 0.00062 -0.00367 0.00427
Au2 0.00225 0.00034 -0.00336
Hg1 0.00133 -0.00208 0.00147
Hg2 -0.00014 0.00032 0.00242
Hg3 -0.04298 -0.02400 -0.05800

I11 moved by 0.01500 -0.00002 -0.00002; energy -168298.794592
Cu1 -0.00243 -0.00277 -0.00100
Sr1 0.02388 0.00054 -0.00067
I1 0.00058 -0.00089 -0.00227
I2 -0.00011 -0.00022 -0.00123
I3 0.00176 0.00165 -0.00140
I4 0.00028 0.00117 -0.00128
I5 0.00300 -0.00300 -0.00018
I6 0.00066 0.00080 -0.00039
I7 0.00168 0.00104 0.00363
I8 -0.00236 0.00283 0.00191
I9 -0.00076 0.00115 -0.00078
I10 -0.00092 -0.00105 0.00011
I11 -0.03173 0.00110 -0.00110
I12 0.00114 -0.00055 0.00107
Au1 0.00063 -0.00012 0.00359
Au2 0.00201 -0.00044 -0.00174
Hg1 0.00069 -0.00199 0.00021
Hg2 0.00039 0.00042 0.00196
Hg3 0.00163 0.00033 -0.00045

I11 moved by -0.01500 0.00002 0.00002; energy -168298.794664
Cu1 -0.00251 -0.00262 -0.00109
Sr1 -0.02072 0.00169 0.00131
I1 0.00036 -0.00097 -0.00219
I2 -0.00014 -0.00017 -0.00123
I3 0.00238 0.00194 -0.00222
I4 0.00144 0.00103 -0.00004
I5 -0.00491 0.00193 0.00267
I6 -0.00144 0.00068 -0.00032
I7 -0.00502 -0.00119 0.00022
I8 -0.00241 0.00287 0.00185
I9 -0.00067 0.00093 -0.00090
I10 -0.00091 -0.00110 0.00006
I11 0.02668 -0.00337 -0.00037
I12 0.00131 -0.00060 0.00105
Au1 0.00059 -0.00014 0.00364
Au2 0.00205 -0.00035 -0.00154
Hg1 0.00208 -0.00208 0.00078
Hg2 0.00020 0.00102 -0.00127
Hg3 0.00165 0.00050 -0.00040

I11 moved by 0.00263 0.01477 0.00001; energy -168298.794558
Cu1 -0.00254 -0.00185 -0.00126
Sr1 0.00512 0.00727 0.01260
I1 0.00049 -0.00040 -0.00199
I2 -0.00012 -0.00012 -0.00134
I3 0.00239 0.00208 -0.00713
I4 0.00358 0.00519 -0.00790
I5 -0.00409 0.01056 0.00418
I6 -0.00020 0.00039 0.00062
I7 -0.00004 0.00214 0.00466
I8 -0.00254 0.00302 0.00176
I9 -0.00045 0.00081 -0.00131
I10 -0.00099 -0.00103 -0.00032
I11 -0.00553 -0.03636 -0.00320
I12 0.00121 -0.00089 0.00084
Au1 0.00050 -0.00036 0.00385
Au2 0.00203 -0.00007 -0.00090
Hg1 0.00143 -0.00383 0.00039
Hg2 -0.00199 0.01299 -0.00381
Hg3 0.00174 0.00048 0.00027

I11 moved by -0.00263 -0.01477 -0.00001; energy -168298.794604
Cu1 -0.00240 -0.00353 -0.00085
Sr1 -0.00209 -0.00461 -0.01078
I1 0.00044 -0.00147 -0.00245
I2 -0.00013 -0.00027 -0.00112
I3 0.00174 0.00147 0.00348
I4 -0.00196 -0.00304 0.00676
I5 0.00222 -0.01174 -0.00180
I6 -0.00058 0.00112 -0.00129
I7 -0.00322 -0.00232 -0.00084
I8 -0.00224 0.00269 0.00201
I9 -0.00099 0.00127 -0.00036
I10 -0.00084 -0.00112 0.00051
I11 0.00040 0.03468 0.00008
I12 0.00124 -0.00026 0.00128
Au1 0.00072 0.00010 0.00337
Au2 0.00203 -0.00071 -0.00237
Hg1 0.00132 -0.00024 0.00058
Hg2 0.00281 -0.01235 0.00494
Hg3 0.00154 0.00035 -0.00114

I11 moved by 0.00026 0.00269 0.01475; energy -168298.794403
Cu1 -0.00255 -0.00285 -0.00193
Sr1 0.00164 0.00922 0.03602
I1 -0.00011 -0.00129 0.00030
I2 -0.00030 -0.00047 -0.00071
I3 0.00161 -0.00209 0.00626
I4 -0.00208 -0.00324 0.00507
I5 -0.00001 0.00035 -0.00114
I6 -0.00020 0.00262 0.00245
I7 0.00027 0.00273 0.00764
I8 -0.00189 0.00293 0.00203
I9 -0.00084 0.00090 0.00011
I10 -0.00063 -0.00155 0.00141
I11 -0.00305 -0.00927 -0.05501
I12 0.00127 -0.00039 0.00129
Au1 0.00049 0.00034 0.00248
Au2 0.00193 -0.00055 -0.00261
Hg1 0.00177 -0.00100 -0.00221
Hg2 0.00138 0.00243 0.00154
Hg3 0.00130 0.00119 -0.00299

I11 moved by -0.00026 -0.00269 -0.01475; energy -168298.794468
Cu1 -0.00239 -0.00254 -0.00017
Sr1 0.00149 -0.00703 -0.03542
I1 0.00104 -0.00057 -0.00473
I2 0.00005 0.00007 -0.00176
I3 0.00253 0.00577 -0.01007
I4 0.00371 0.00534 -0.00625
I5 -0.00190 -0.00132 0.00362
I6 -0.00058 -0.00115 -0.00317
I7 -0.00352 -0.00283 -0.00372
I8 -0.00288 0.00277 0.00174
I9 -0.00060 0.00118 -0.00179
I10 -0.00120 -0.00060 -0.00122
I11 -0.00197 0.00685 0.05360
I12 0.00117 -0.00076 0.00083
Au1 0.00073 -0.00060 0.00474
Au2 0.00213 -0.00024 -0.00066
Hg1 0.00098 -0.00305 0.00318
Hg2 -0.00075 -0.00094 -0.00088
Hg3 0.00198 -0.00035 0.00212

I12 moved by 0.01500 -0.00002 -0.00002; energy -168298.794459
Cu1 0.01355 0.00152 0.00325
Sr1 0.00079 0.00113 0.00065
I1 0.00041 -0.00105 -0.00226
I2 0.00073 -0.00055 0.00004
I3 0.00840 0.00217 -0.00314
I4 0.00085 0.00108 -0.00061
I5 -0.00078 -0.00058 0.00135
I6 0.00540 -0.00001 -0.00047
I7 -0.00166 -0.00011 0.00188
I8 -0.00188 -0.00053 0.00011
I9 -0.00075 0.00100 -0.00074
I10 0.00137 -0.00175 -0.00007
I11 -0.00259 -0.00130 -0.00123
I12 -0.05795 0.04195 -0.00441
Au1 -0.00129 -0.00037 0.00523
Au2 0.03242 -0.04196 0.00019
Hg1 0.00138 -0.00200 0.00049
Hg2 0.00027 0.00076 0.00023
Hg3 0.00135 0.00061 -0.00047

I12 moved by -0.01500 0.00002 0.00002; energy -168298.794345
Cu1 -0.01806 -0.00663 -0.00364
Sr1 0.00236 0.00141 0.00125
I1 0.00053 -0.00082 -0.00220
I2 -0.00096 0.00017 -0.00251
I3 -0.00428 0.00146 -0.00039
I4 0.00082 0.00108 -0.00064
I5 -0.00111 -0.00043 0.00113
I6 -0.00616 0.00139 -0.00010
I7 -0.00165 -0.00010 0.00189
I8 -0.00307 0.00645 0.00364
I9 -0.00069 0.00108 -0.00094
I10 -0.00322 -0.00044 0.00019
I11 -0.00242 -0.00130 -0.00134
I12 0.06055 -0.04518 0.00466
Au1 0.00250 0.00009 0.00205
Au2 -0.02880 0.04288 -0.00359
Hg1 0.00138 -0.00206 0.00050
Hg2 0.00033 0.00074 0.00043
Hg3 0.00193 0.00021 -0.00040

I12 moved by 0.00263 0.01477 0.00001; energy -168298.794094
Cu1 -0.00142 -0.00194 0.00791
Sr1 0.00145 0.00304 0.00116
I1 0.00039 -0.00109 -0.00216
I2 -0.00137 0.00012 -0.00355
I3 0.00246 0.00479 0.00569
I4 0.00081 0.00098 -0.00045
I5 -0.00104 -0.00069 0.00117
I6 0.00043 0.00463 -0.00835
I7 -0.00165 -0.00012 0.00192
I8 -0.00404 0.01573 0.00238
I9 -0.00073 0.00112 -0.00056
I10 -0.00072 -0.00094 0.00193
I11 -0.00250 -0.00161 -0.00103
I12 0.03474 -0.09618 -0.00803
Au1 0.00172 0.00297 0.00055
Au2 -0.03173 0.06966 0.00183
Hg1 0.00140 -0.00197 0.00030
Hg2 0.00037 0.00109 0.00008
Hg3 0.00143 0.00041 -0.00080

I12 moved by -0.00263 -0.01477 -0.00001; energy -168298.794298
Cu1 -0.00330 -0.00349 -0.01002
Sr1 0.00169 -0.00051 0.00069
I1 0.00055 -0.00078 -0.00231
I2 0.00111 -0.00052 0.00108
I3 0.00167 -0.00117 -0.00931
I4 0.00086 0.00118 -0.00081
I5 -0.00085 -0.00033 0.00130
I6 -0.00122 -0.00310 0.00767
I7 -0.00166 -0.00008 0.00185
I8 -0.00082 -0.00998 0.00138
I9 -0.00071 0.00095 -0.00112
I10 -0.00113 -0.00123 -0.00178
I11 -0.00252 -0.00098 -0.00154
I12 -0.03005 0.09198 0.00990
Au1 -0.00050 -0.00317 0.00661
Au2 0.03344 -0.06749 -0.00482
Hg1 0.00135 -0.00209 0.00068
Hg2 0.00023 0.00041 0.00058
Hg3 0.00186 0.00043 -0.00005

I12 moved by 0.00026 0.00269 0.01475; energy -168298.794501
Cu1 0.00320 -0.00085 0.01871
Sr1 0.00158 0.00263 0.00059
I1 0.00041 -0.00105 -0.00202
I2 0.00031 -0.00095 0.00028
I3 0.00221 0.00709 0.00829
I4 0.00080 0.00094 -0.00028
I5 -0.00111 -0.00052 0.00152
I6 -0.00064 -0.00602 0.00648
I7 -0.00164 -0.00016 0.00207
I8 -0.00341 0.00389 -0.00055
I9 -0.00069 0.00102 -0.00045
I10 -0.00068 0.00029 0.00268
I11 -0.00249 -0.00158 -0.00097
I12 0.00319 -0.02640 -0.03829
Au1 0.00007 -0.00033 0.00400
Au2 -0.00435 0.02200 -0.00087
Hg1 0.00144 -0.00188 -0.00004
Hg2 0.00047 0.00093 -0.00033
Hg3 0.00133 0.00095 -0.00082

I12 moved by -0.00026 -0.00269 -0.01475; energy -168298.794546
Cu1 -0.00768 -0.00442 -0.02011
Sr1 0.00156 -0.00006 0.00127
I1 0.00053 -0.00081 -0.00244
I2 -0.00056 0.00058 -0.00277
I3 0.00194 -0.00333 -0.01175
I4 0.00087 0.00122 -0.00098
I5 -0.00078 -0.00050 0.00095
I6 -0.00018 0.00737 -0.00715
I7 -0.00167 -0.00004 0.00171
I8 -0.00139 0.00180 0.00427
I9 -0.00075 0.00105 -0.00123
I10 -0.00118 -0.00250 -0.00258
I11 -0.00253 -0.00102 -0.00160
I12 -0.00130 0.02544 0.03984
Au1 0.00114 0.00007 0.00324
Au2 0.00857 -0.02309 -0.00265
Hg1 0.00131 -0.00218 0.00102
Hg2 0.00013 0.00057 0.00098
Hg3 0.00196 -0.00013 -0.00003

Au1 moved by 0.01500 -0.00002 -0.00002; energy -168298.794139
Cu1 -0.00216 -0.00239 -0.00208
Sr1 0.00160 0.00193 0.00142
I1 0.00005 -0.00139 -0.00313
I2 0.04890 0.02302 0.03088
I3 0.00152 0.00156 -0.00020
I4 0.00083 0.00109 -0.00073
I5 -0.00094 -0.00053 0.00110
I6 -0.00062 0.00026 -0.00103
I7 -0.00165 -0.00015 0.00177
I8 0.02669 0.01522 0.03179
I9 -0.00048 0.00083 -0.00069
I10 -0.00221 -0.00141 0.00018
I11 -0.00249 -0.00142 -0.00138
I12 -0.00069 0.00087 0.00028
Au1 -0.08860 -0.04799 -0.04404
Au2 0.01624 0.01083 -0.01672
Hg1 0.00136 -0.00196 0.00069
Hg2 0.00026 0.00080 0.00056
Hg3 0.00240 0.00084 0.00133

Au1 moved by -0.01500 0.00002 0.00002; energy -168298.794198
Cu1 -0.00276 -0.00300 0.00000
Sr1 0.00154 0.00059 0.00041
I1 0.00091 -0.00045 -0.00131
I2 -0.05121 -0.02541 -0.03609
I3 0.00262 0.00203 -0.00345
I4 0.00084 0.00108 -0.00053
I5 -0.00094 -0.00049 0.00138
I6 -0.00015 0.00124 0.00033
I7 -0.00166 -0.00006 0.00201
I8 -0.03121 -0.00873 -0.02654
I9 -0.00096 0.00125 -0.00099
I10 0.00038 -0.00076 0.00001
I11 -0.00253 -0.00118 -0.00118
I12 0.00310 -0.00205 0.00184
Au1 0.09187 0.04948 0.05176
Au2 -0.01245 -0.01210 0.01417
Hg1 0.00140 -0.00210 0.00028
Hg2 0.00035 0.00070 0.00009
Hg3 0.00086 -0.00002 -0.00221

Au1 moved by 0.00263 0.01477 0.00001; energy -168298.794376
Cu1 -0.00253 -0.00228 -0.00226
Sr1 0.00159 0.00178 0.00034
I1 0.00073 -0.00141 -0.00114
I2 0.03336 0.02186 0.02261
I3 0.00159 0.00192 -0.00031
I4 0.00082 0.00097 -0.00016
I5 -0.00100 -0.00055 0.00157
I6 -0.00032 0.00029 -0.00012
I7 -0.00162 -0.00009 0.00186
I8 0.01701 0.01800 0.02938
I9 -0.00177 0.00193 -0.00040
I10 0.00031 0.00155 0.00314
I11 -0.00249 -0.00155 -0.00079
I12 0.00068 0.00275 0.00018
Au1 -0.06260 -0.04737 -0.02653
Au2 0.01374 0.00700 -0.02081
Hg1 0.00133 -0.00227 0.00003
Hg2 0.00044 0.00093 -0.00039
Hg3 0.00073 -0.00345 -0.00620

Au1 moved by -0.00263 -0.01477 -0.00001; energy -168298.794450
Cu1 -0.00244 -0.00314 0.00021
Sr1 0.00155 0.00074 0.00149
I1 0.00021 -0.00047 -0.00332
I2 -0.03509 -0.02248 -0.02597
I3 0.00255 0.00169 -0.00337
I4 0.00085 0.00119 -0.00109
I5 -0.00089 -0.00047 0.00091
I6 -0.00046 0.00121 -0.00057
I7 -0.00169 -0.00012 0.00191
I8 -0.02119 -0.01226 -0.02458
I9 0.00032 0.00014 -0.00127
I10 -0.00218 -0.00339 -0.00299
I11 -0.00252 -0.00104 -0.00177
I12 0.00179 -0.00397 0.00198
Au1 0.06520 0.04723 0.03294
Au2 -0.01013 -0.00788 0.01820
Hg1 0.00143 -0.00179 0.00095
Hg2 0.00016 0.00057 0.00104
Hg3 0.00254 0.00425 0.00530

Au1 moved by 0.00026 0.00269 0.01475; energy -168298.794001
Cu1 -0.00307 -0.00253 -0.00081
Sr1 0.00155 0.00094 0.00249
I1 0.00157 -0.00041 -0.00238
I2 0.04116 0.02333 0.03560
I3 0.00233 0.00198 -0.00376
I4 0.00093 0.00136 -0.00125
I5 -0.00084 -0.00039 0.00074
I6 -0.00040 -0.00038 -0.00088
I7 -0.00173 0.00005 0.00141
I8 0.02550 0.03074 0.05017
I9 -0.00064 0.00148 -0.00102
I10 0.00026 -0.00112 0.00008
I11 -0.00253 -0.00110 -0.00237
I12 0.00272 -0.00334 0.00186
Au1 -0.05653 -0.02923 -0.10666
Au2 -0.01342 -0.01714 0.02284
Hg1 0.00104 -0.00239 0.00171
Hg2 0.00009 0.00042 0.00157
Hg3 0.00201 -0.00229 0.00065

Au1 moved by -0.00026 -0.00269 -0.01475; energy -168298.794008
Cu1 -0.00188 -0.00287 -0.00133
Sr1 0.00159 0.00159 -0.00064
I1 -0.00064 -0.00146 -0.00209
I2 -0.04352 -0.02455 -0.03871
I3 0.00180 0.00160 0.00013
I4 0.00074 0.00080 -0.00001
I5 -0.00106 -0.00063 0.00174
I6 -0.00039 0.00189 0.00017
I7 -0.00158 -0.00025 0.00237
I8 -0.02810 -0.02347 -0.04333
I9 -0.00079 0.00059 -0.00067
I10 -0.00211 -0.00097 0.00011
I11 -0.00249 -0.00150 -0.00020
I12 -0.00025 0.00208 0.00026
Au1 0.05871 0.02913 0.10982
Au2 0.01646 0.01547 -0.02450
Hg1 0.00171 -0.00167 -0.00073
Hg2 0.00052 0.00108 -0.00091
Hg3 0.00126 0.00314 -0.00149

Au2 moved by 0.01500 -0.00002 -0.00002; energy -168298.794207
Cu1 0.00340 0.00593 -0.00737
Sr1 0.00156 0.00112 0.00115
I1 0.00052 -0.00097 -0.00226
I2 -0.00014 -0.00012 -0.00150
I3 0.00236 0.00168 -0.00632
I4 0.00085 0.00110 -0.00067
I5 -0.00093 -0.00048 0.00119
I6 -0.00052 0.00018 -0.00016
I7 -0.00168 -0.00008 0.00185
I8 0.03460 -0.03652 0.00583
I9 -0.00070 0.00114 -0.00083
I10 -0.00031 -0.00187 0.00001
I11 -0.00253 -0.00130 -0.00138
I12 0.03207 -0.04014 0.00095
Au1 0.01509 0.00974 -0.01407
Au2 -0.08693 0.06180 0.02333
Hg1 0.00136 -0.00206 0.00060
Hg2 0.00029 0.00070 0.00041
Hg3 0.00166 0.00016 -0.00075

Au2 moved by -0.01500 0.00002 0.00002; energy -168298.794149
Cu1 -0.00816 -0.01158 0.00539
Sr1 0.00158 0.00141 0.00067
I1 0.00042 -0.00090 -0.00219
I2 -0.00007 -0.00031 -0.00096
I3 0.00180 0.00191 0.00270
I4 0.00082 0.00106 -0.00058
I5 -0.00096 -0.00054 0.00129
I6 -0.00025 0.00130 -0.00052
I7 -0.00163 -0.00012 0.00193
I8 -0.04054 0.04469 -0.00215
I9 -0.00074 0.00094 -0.00083
I10 -0.00153 -0.00032 0.00021
I11 -0.00249 -0.00130 -0.00117
I12 -0.02915 0.03710 0.00114
Au1 -0.01358 -0.00945 0.02032
Au2 0.09115 -0.06336 -0.02571
Hg1 0.00140 -0.00200 0.00037
Hg2 0.00032 0.00080 0.00022
Hg3 0.00162 0.00067 -0.00013

Au2 moved by 0.00263 0.01477 0.00001; energy -168298.793773
Cu1 0.00846 0.01748 -0.02212
Sr1 0.00151 0.00039 -0.00051
I1 0.00049 -0.00084 -0.00226
I2 -0.00379 -0.00047 -0.00202
I3 0.00344 0.00184 -0.00595
I4 0.00085 0.00113 -0.00063
I5 -0.00094 -0.00034 0.00143
I6 -0.00006 -0.00158 0.00133
I7 -0.00165 -0.00011 0.00195
I8 -0.03631 0.06169 0.00332
I9 -0.00059 0.00101 -0.00090
I10 -0.00110 0.00003 -0.00089
I11 -0.00256 -0.00097 -0.00151
I12 -0.03385 0.06714 0.01038
Au1 0.01463 0.00705 -0.01733
Au2 0.04792 -0.15256 0.03515
Hg1 0.00140 -0.00201 0.00045
Hg2 0.00035 0.00047 0.00025
Hg3 0.00180 0.00067 -0.00013

Au2 moved by -0.00263 -0.01477 -0.00001; energy -168298.793776
Cu1 -0.01416 -0.02448 0.02143
Sr1 0.00163 0.00214 0.00233
I1 0.00044 -0.00103 -0.00219
I2 0.00351 0.00007 -0.00037
I3 0.00070 0.00183 0.00231
I4 0.00081 0.00103 -0.00061
I5 -0.00095 -0.00067 0.00106
I6 -0.00073 0.00306 -0.00202
I7 -0.00166 -0.00010 0.00183
I8 0.02933 -0.05396 0.00031
I9 -0.00085 0.00107 -0.00077
I10 -0.00073 -0.00216 0.00107
I11 -0.00246 -0.00163 -0.00105
I12 0.03877 -0.07133 -0.00848
Au1 -0.01294 -0.00717 0.02369
Au2 -0.04382 0.15417 -0.03870
Hg1 0.00136 -0.00204 0.00052
Hg2 0.00026 0.00103 0.00039
Hg3 0.00148 0.00018 -0.00073

Au2 moved by 0.00026 0.00269 0.01475; energy -168298.794503
Cu1 -0.00892 -0.01862 0.00827
Sr1 0.00152 -0.00201 0.00085
I1 0.00032 -0.00126 -0.00283
I2 0.00004 0.00187 0.00522
I3 0.00186 0.00521 0.00323
I4 0.00091 0.00136 -0.00110
I5 -0.00084 -0.00026 0.00110
I6 -0.00023 0.00078 0.00196
I7 -0.00172 -0.00003 0.00156
I8 -0.01071 0.01296 0.00343
I9 -0.00088 0.00118 -0.00116
I10 -0.00149 -0.00140 0.00176
I11 -0.00262 -0.00048 -0.00244
I12 -0.00398 0.01562 0.00319
Au1 -0.01175 -0.01530 0.02644
Au2 0.03530 0.00320 -0.05195
Hg1 0.00127 -0.00222 0.00135
Hg2 0.00019 0.00006 0.00117
Hg3 0.00172 -0.00066 -0.00004

Au2 moved by -0.00026 -0.00269 -0.01475; energy -168298.794459
Cu1 0.00386 0.01266 -0.01036
Sr1 0.00162 0.00449 0.00096
I1 0.00061 -0.00061 -0.00163
I2 -0.00026 -0.00229 -0.00779
I3 0.00229 -0.00151 -0.00672
I4 0.00076 0.00080 -0.00015
I5 -0.00105 -0.00075 0.00139
I6 -0.00055 0.00071 -0.00264
I7 -0.00160 -0.00017 0.00222
I8 0.00593 -0.00741 0.00019
I9 -0.00056 0.00090 -0.00051
I10 -0.00034 -0.00076 -0.00158
I11 -0.00240 -0.00211 -0.00013
I12 0.00642 -0.01672 -0.00087
Au1 0.01401 0.01598 -0.02059
Au2 -0.03219 -0.00429 0.04990
Hg1 0.00149 -0.00184 -0.00038
Hg2 0.00041 0.00143 -0.00052
Hg3 0.00156 0.00151 -0.00081

Hg1 moved by 0.01500 -0.00002 -0.00002; energy -168298.794295
Cu1 -0.00249 -0.00272 -0.00116
Sr1 0.00157 0.00131 0.00012
I1 0.03368 -0.01594 -0.04697
I2 -0.00028 -0.00012 -0.00114
I3 0.00203 0.00178 -0.00158
I4 0.00062 0.00171 -0.00034
I5 -0.00109 -0.00058 0.00141
I6 -0.00038 0.00071 -0.00009
I7 0.04197 -0.02131 -0.04110
I8 -0.00228 0.00288 0.00192
I9 -0.00098 0.00048 -0.00085
I10 -0.00073 -0.00129 0.00018
I11 -0.00319 -0.00112 -0.00090
I12 0.00122 -0.00055 0.00112
Au1 0.00059 -0.00018 0.00328
Au2 0.00201 -0.00038 -0.00176
Hg1 -0.07447 0.03230 0.08832
Hg2 0.00035 0.00127 0.00007
Hg3 0.00185 0.00172 -0.00053

Hg1 moved by -0.01500 0.00002 0.00002; energy -168298.794265
Cu1 -0.00245 -0.00266 -0.00093
Sr1 0.00158 0.00122 0.00171
I1 -0.03350 0.01475 0.04456
I2 0.00001 -0.00027 -0.00132
I3 0.00211 0.00181 -0.00208
I4 0.00105 0.00038 -0.00089
I5 -0.00080 -0.00044 0.00108
I6 -0.00040 0.00078 -0.00061
I7 -0.04370 0.01987 0.04234
I8 -0.00250 0.00282 0.00184
I9 -0.00046 0.00160 -0.00083
I10 -0.00110 -0.00085 0.00000
I11 -0.00180 -0.00148 -0.00167
I12 0.00122 -0.00060 0.00100
Au1 0.00063 -0.00009 0.00394
Au2 0.00205 -0.00042 -0.00152
Hg1 0.07641 -0.03576 -0.08688
Hg2 0.00025 0.00024 0.00058
Hg3 0.00142 -0.00089 -0.00032

Hg1 moved by 0.00263 0.01477 0.00001; energy -168298.794678
Cu1 -0.00250 -0.00277 -0.00122
Sr1 0.00158 0.00124 0.00009
I1 -0.01009 0.00687 0.01276
I2 -0.00026 -0.00010 -0.00057
I3 0.00200 0.00187 -0.00130
I4 -0.00064 0.00874 0.00106
I5 -0.00046 -0.00004 0.00178
I6 -0.00038 0.00064 -0.00010
I7 -0.01245 0.01175 0.01755
I8 -0.00230 0.00290 0.00187
I9 0.00030 0.00254 0.00103
I10 -0.00115 -0.00063 0.00007
I11 -0.00258 -0.00309 0.00014
I12 0.00125 -0.00051 0.00121
Au1 0.00067 -0.00039 0.00324
Au2 0.00200 -0.00038 -0.00185
Hg1 0.02159 -0.02505 -0.02727
Hg2 0.00150 -0.00138 -0.00568
Hg3 0.00192 -0.00221 -0.00281

Hg1 moved by -0.00263 -0.01477 -0.00001; energy -168298.794731
Cu1 -0.00244 -0.00261 -0.00088
Sr1 0.00157 0.00129 0.00173
I1 0.01101 -0.00909 -0.01726
I2 0.00000 -0.00029 -0.00191
I3 0.00213 0.00173 -0.00234
I4 0.00229 -0.00615 -0.00240
I5 -0.00142 -0.00098 0.00071
I6 -0.00040 0.00084 -0.00060
I7 0.00923 -0.01172 -0.01377
I8 -0.00248 0.00280 0.00189
I9 -0.00178 -0.00051 -0.00275
I10 -0.00068 -0.00153 0.00011
I11 -0.00243 0.00045 -0.00269
I12 0.00119 -0.00063 0.00091
Au1 0.00055 0.00013 0.00398
Au2 0.00206 -0.00042 -0.00143
Hg1 -0.01889 0.02070 0.02851
Hg2 -0.00087 0.00285 0.00621
Hg3 0.00136 0.00314 0.00199

Hg1 moved by 0.00026 0.00269 0.01475; energy -168298.793840
Cu1 -0.00237 -0.00254 -0.00017
Sr1 0.00156 0.00065 0.00581
I1 -0.04366 0.02378 0.06323
I2 0.00023 -0.00003 -0.00152
I3 0.00233 0.00188 -0.00368
I4 0.00152 0.00120 -0.00028
I5 -0.00062 0.00009 0.00010
I6 -0.00051 0.00106 -0.00216
I7 -0.04884 0.02968 0.06172
I8 -0.00295 0.00270 0.00180
I9 -0.00011 0.00232 -0.00018
I10 -0.00151 0.00040 -0.00115
I11 -0.00279 -0.00166 -0.00371
I12 0.00122 -0.00076 0.00059
Au1 0.00083 -0.00068 0.00485
Au2 0.00214 -0.00045 -0.00080
Hg1 0.09225 -0.04978 -0.13000
Hg2 0.00009 -0.00220 0.00288
Hg3 0.00120 -0.00568 0.00265

Hg1 moved by -0.00026 -0.00269 -0.01475; energy -168298.793833
Cu1 -0.00257 -0.00285 -0.00193
Sr1 0.00158 0.00188 -0.00400
I1 0.04199 -0.02460 -0.06490
I2 -0.00050 -0.00037 -0.00096
I3 0.00181 0.00171 0.00004
I4 0.00014 0.00091 -0.00091
I5 -0.00126 -0.00112 0.00238
I6 -0.00027 0.00043 0.00147
I7 0.04792 -0.03099 -0.05959
I8 -0.00183 0.00301 0.00196
I9 -0.00133 -0.00025 -0.00153
I10 -0.00032 -0.00255 0.00133
I11 -0.00222 -0.00093 0.00116
I12 0.00122 -0.00039 0.00153
Au1 0.00040 0.00041 0.00236
Au2 0.00192 -0.00034 -0.00247
Hg1 -0.08926 0.04582 0.12981
Hg2 0.00052 0.00371 -0.00224
Hg3 0.00207 0.00652 -0.00349

Hg2 moved by 0.01500 -0.00002 -0.00002; energy -168298.794355
Cu1 -0.00254 -0.00277 -0.00137
Sr1 0.00161 0.00253 0.00135
I1 0.00034 -0.00111 -0.00202
I2 -0.00016 -0.00027 -0.00108
I3 0.00197 0.00217 -0.00156
I4 0.03380 -0.00937 -0.04804
I5 0.03273 -0.02152 -0.03912
I6 -0.00044 0.00040 -0.00023
I7 -0.00145 -0.00037 0.00183
I8 -0.00230 0.00287 0.00182
I9 -0.00151 0.00140 -0.00017
I10 -0.00083 -0.00117 0.00056
I11 -0.00239 -0.00381 0.00026
I12 0.00119 -0.00050 0.00122
Au1 0.00056 0.00002 0.00336
Au2 0.00201 -0.00034 -0.00176
Hg1 0.00143 -0.00083 0.00006
Hg2 -0.06569 0.03233 0.08624
Hg3 0.00168 0.00035 -0.00137

Hg2 moved by -0.01500 0.00002 0.00002; energy -168298.794349
Cu1 -0.00239 -0.00261 -0.00073
Sr1 0.00153 0.00001 0.00047
I1 0.00060 -0.00076 -0.00244
I2 -0.00009 -0.00012 -0.00138
I3 0.00217 0.00142 -0.00210
I4 -0.03291 0.01198 0.04873
I5 -0.03361 0.01954 0.03971
I6 -0.00033 0.00109 -0.00047
I7 -0.00185 0.00019 0.00193
I8 -0.00248 0.00283 0.00194
I9 0.00004 0.00069 -0.00148
I10 -0.00101 -0.00098 -0.00037
I11 -0.00258 0.00112 -0.00279
I12 0.00126 -0.00065 0.00090
Au1 0.00065 -0.00028 0.00386
Au2 0.00205 -0.00045 -0.00152
Hg1 0.00132 -0.00323 0.00093
Hg2 0.06602 -0.03027 -0.08569
Hg3 0.00160 0.00048 0.00050

Hg2 moved by 0.00263 0.01477 0.00001; energy -168298.794699
Cu1 -0.00242 -0.00354 -0.00127
Sr1 0.00166 -0.00445 -0.00579
I1 0.00079 -0.00035 -0.00240
I2 -0.00017 -0.00029 -0.00100
I3 0.00168 0.00168 0.00076
I4 -0.00761 0.00555 0.01241
I5 -0.01130 0.01169 0.01700
I6 -0.00015 0.00261 -0.00031
I7 -0.00199 0.00129 0.00403
I8 -0.00221 0.00282 0.00201
I9 -0.00147 0.00151 0.00062
I10 -0.00086 -0.00112 0.00061
I11 -0.00283 0.01136 -0.00180
I12 0.00122 -0.00022 0.00120
Au1 0.00065 0.00006 0.00321
Au2 0.00198 -0.00066 -0.00229
Hg1 0.00188 -0.00398 -0.00211
Hg2 0.01948 -0.02408 -0.02333
Hg3 0.00165 0.00012 -0.00157

Hg2 moved by -0.00263 -0.01477 -0.00001; energy -168298.794683
Cu1 -0.00252 -0.00184 -0.00082
Sr1 0.00147 0.00691 0.00756
I1 0.00014 -0.00153 -0.00208
I2 -0.00008 -0.00010 -0.00147
I3 0.00246 0.00190 -0.00439
I4 0.00935 -0.00375 -0.01388
I5 0.00959 -0.01256 -0.01467
I6 -0.00063 -0.00111 -0.00039
I7 -0.00131 -0.00155 -0.00033
I8 -0.00257 0.00288 0.00175
I9 0.00002 0.00059 -0.00230
I10 -0.00098 -0.00103 -0.00042
I11 -0.00230 -0.01321 -0.00107
I12 0.00122 -0.00093 0.00092
Au1 0.00057 -0.00032 0.00402
Au2 0.00208 -0.00014 -0.00099
Hg1 0.00086 0.00002 0.00317
Hg2 -0.01899 0.02507 0.02468
Hg3 0.00163 0.00070 0.00070

Hg2 moved by 0.00026 0.00269 0.01475; energy -168298.793780
Cu1 -0.00232 -0.00278 0.00000
Sr1 0.00138 -0.00239 0.00605
I1 0.00068 0.00022 -0.00369
I2 0.00005 0.00022 -0.00204
I3 0.00227 0.00174 -0.00305
I4 -0.04621 0.02213 0.07260
I5 -0.04408 0.03186 0.06058
I6 -0.00060 0.00185 -0.00241
I7 -0.00193 0.00083 0.00176
I8 -0.00289 0.00273 0.00200
I9 -0.00102 0.00109 -0.00186
I10 -0.00136 -0.00047 -0.00202
I11 -0.00098 -0.00370 0.00071
I12 0.00112 -0.00074 0.00047
Au1 0.00085 -0.00085 0.00491
Au2 0.00212 -0.00053 -0.00090
Hg1 0.00121 -0.00831 0.00367
Hg2 0.08932 -0.04282 -0.14008
Hg3 0.00239 -0.00006 0.00330

Hg2 moved by -0.00026 -0.00269 -0.01475; energy -168298.793756
Cu1 -0.00262 -0.00260 -0.00210
Sr1 0.00176 0.00494 -0.00424
I1 0.00025 -0.00208 -0.00076
I2 -0.00031 -0.00062 -0.00043
I3 0.00187 0.00186 -0.00060
I4 0.04510 -0.01918 -0.07073
I5 0.04460 -0.03429 -0.06023
I6 -0.00018 -0.00036 0.00173
I7 -0.00137 -0.00104 0.00198
I8 -0.00189 0.00297 0.00176
I9 -0.00045 0.00099 0.00018
I10 -0.00047 -0.00168 0.00221
I11 -0.00405 0.00106 -0.00317
I12 0.00132 -0.00041 0.00165
Au1 0.00037 0.00059 0.00231
Au2 0.00194 -0.00026 -0.00238
Hg1 0.00153 0.00425 -0.00267
Hg2 -0.08833 0.04497 0.13966
Hg3 0.00089 0.00089 -0.00416

Hg3 moved by 0.01500 -0.00002 -0.00002; energy -168298.794326
Cu1 -0.00238 -0.00267 -0.00075
Sr1 0.00157 0.00117 0.00161
I1 0.00009 -0.00203 -0.00270
I2 -0.00077 -0.00073 -0.00123
I3 0.00208 0.00177 -0.00213
I4 0.00005 0.00074 -0.00133
I5 -0.00092 -0.00049 0.00093
I6 -0.00040 0.00080 -0.00060
I7 -0.00159 0.00002 0.00190
I8 -0.00248 0.00283 0.00218
I9 0.03964 0.02211 0.03495
I10 0.03232 0.01623 0.04150
I11 -0.00252 -0.00120 -0.00165
I12 0.00094 -0.00074 0.00078
Au1 0.00138 -0.00118 0.00418
Au2 0.00205 -0.00024 -0.00159
Hg1 0.00159 -0.00177 0.00000
Hg2 0.00034 0.00075 0.00108
Hg3 -0.07099 -0.03536 -0.07713

Hg3 moved by -0.01500 0.00002 0.00002; energy -168298.794276
Cu1 -0.00256 -0.00271 -0.00135
Sr1 0.00157 0.00137 0.00022
I1 0.00085 0.00009 -0.00173
I2 0.00050 0.00035 -0.00125
I3 0.00206 0.00183 -0.00152
I4 0.00160 0.00140 0.00007
I5 -0.00098 -0.00053 0.00155
I6 -0.00039 0.00069 -0.00011
I7 -0.00173 -0.00022 0.00188
I8 -0.00229 0.00287 0.00158
I9 -0.04259 -0.02134 -0.03896
I10 -0.03329 -0.01756 -0.03935
I11 -0.00250 -0.00140 -0.00092
I12 0.00152 -0.00041 0.00135
Au1 -0.00015 0.00091 0.00306
Au2 0.00201 -0.00056 -0.00170
Hg1 0.00116 -0.00228 0.00097
Hg2 0.00026 0.00075 -0.00043
Hg3 0.07493 0.03676 0.07663

Hg3 moved by 0.00263 0.01477 0.00001; energy -168298.794533
Cu1 -0.00246 -0.00272 -0.00112
Sr1 0.00158 0.00125 0.00007
I1 -0.00165 0.00727 -0.00125
I2 -0.00072 0.00289 0.00054
I3 0.00203 0.00176 -0.00161
I4 0.00037 0.00054 0.00044
I5 -0.00091 -0.00053 0.00121
I6 -0.00035 0.00070 0.00000
I7 -0.00076 0.00033 0.00268
I8 -0.00243 0.00347 0.00159
I9 0.02581 0.01993 0.02958
I10 0.02142 0.01288 0.02910
I11 -0.00259 -0.00120 -0.00059
I12 0.00137 -0.00065 0.00156
Au1 0.00115 -0.00419 0.00173
Au2 0.00179 -0.00008 -0.00275
Hg1 0.00270 -0.00491 -0.00524
Hg2 0.00024 0.00047 0.00004
Hg3 -0.04656 -0.03722 -0.05597

Hg3 moved by -0.00263 -0.01477 -0.00001; energy -168298.794479
Cu1 -0.00248 -0.00267 -0.00098
Sr1 0.00156 0.00128 0.00176
I1 0.00252 -0.00868 -0.00335
I2 0.00052 -0.00339 -0.00302
I3 0.00211 0.00184 -0.00204
I4 0.00128 0.00160 -0.00168
I5 -0.00097 -0.00049 0.00126
I6 -0.00043 0.00079 -0.00071
I7 -0.00253 -0.00054 0.00111
I8 -0.00236 0.00223 0.00215
I9 -0.02824 -0.01780 -0.03217
I10 -0.02269 -0.01528 -0.02820
I11 -0.00243 -0.00139 -0.00197
I12 0.00108 -0.00049 0.00056
Au1 0.00005 0.00404 0.00554
Au2 0.00228 -0.00073 -0.00050
Hg1 0.00008 0.00080 0.00612
Hg2 0.00036 0.00102 0.00062
Hg3 0.05029 0.03786 0.05549

Hg3 moved by 0.00026 0.00269 0.01475; energy -168298.793879
Cu1 -0.00233 -0.00256 0.00005
Sr1 0.00156 0.00058 0.00536
I1 -0.00011 -0.00151 -0.00145
I2 -0.00084 -0.00101 -0.00075
I3 0.00228 0.00174 -0.00377
I4 0.00139 0.00187 -0.00191
I5 -0.00063 -0.00026 -0.00065
I6 -0.00041 0.00109 -0.00191
I7 -0.00143 0.00061 0.00140
I8 -0.00229 0.00360 0.00285
I9 0.04322 0.03144 0.05273
I10 0.03794 0.02606 0.05728
I11 -0.00255 -0.00057 -0.00383
I12 0.00122 -0.00095 0.00083
Au1 0.00245 -0.00692 0.00541
Au2 0.00168 0.00001 -0.00152
Hg1 0.00152 -0.00493 0.00296
Hg2 -0.00062 -0.00027 0.00418
Hg3 -0.08204 -0.04801 -0.11727

Hg3 moved by -0.00026 -0.00269 -0.01475; energy -168298.793945
Cu1 -0.00261 -0.00283 -0.00215
Sr1 0.00159 0.00195 -0.00355
I1 0.00105 -0.00039 -0.00295
I2 0.00059 0.00059 -0.00179
I3 0.00185 0.00185 0.00013
I4 0.00026 0.00030 0.00068
I5 -0.00125 -0.00077 0.00313
I6 -0.00037 0.00040 0.00122
I7 -0.00188 -0.00083 0.00238
I8 -0.00249 0.00212 0.00091
I9 -0.04690 -0.03056 -0.05586
I10 -0.03738 -0.02706 -0.05476
I11 -0.00247 -0.00202 0.00128
I12 0.00123 -0.00019 0.00129
Au1 -0.00121 0.00666 0.00183
Au2 0.00238 -0.00081 -0.00175
Hg1 0.00124 0.00089 -0.00200
Hg2 0.00123 0.00177 -0.00354
Hg3 0.08514 0.04894 0.11551
```

The force constants are Φ(iα, jβ) = −ΔF(jβ)/Δu(iα), with the forces at rest taken off. In the first cell the force on Cu1 changes by -0.02195 eV/Å along its shift, so its spring that way is 0.02195/0.015 = 1.463 eV/Å² from this one sense. The two senses are averaged, and symmetry supplies the other atoms.

An exact Φ is symmetric, and each row sums to zero over the atoms, since moving the whole crystal costs nothing. The raw one is asymmetric by 0.00019 eV/Å² in root mean square and 0.002 at most, and its sums miss zero by up to 0.00012. Both faults were taken out. That repair, weighted by the masses and applied to a mode's eigenvector, measures the mode's noise, which is taken as no less than the root-mean-square asymmetry divided by the mode's mean mass, weighted by the squared displacements. For the lowest mode its size is 1.67e-06 eV/Å²/amu, which is worth 521.47 × √1.67e-06 = 0.7 cm⁻¹. A mode whose frequency is under its own noise can't be told from zero.

Each site's own block of Φ gives the springs that hold it when all other atoms stand still, and the frequencies at which it would rattle alone:

| Site | Atoms | Principal springs (eV/Å²) | Lone frequencies (cm⁻¹) |
| --- | --- | --- | --- |
| Cu1 | 1 | 1.32 4.35 5.79 | 75 137 157 |
| Sr1 | 1 | 2.67 3.46 4.75 | 91 104 121 |
| I1 | 1 | 1.05 1.97 7.14 | 47 65 124 |
| I2 | 1 | 1.16 1.46 7.55 | 50 56 127 |
| I3 | 1 | 0.91 2.88 5.52 | 44 79 109 |
| I4 | 1 | 0.53 1.83 7.85 | 34 63 130 |
| I5 | 1 | 0.77 1.45 7.27 | 40 56 125 |
| I6 | 1 | 1.79 2.83 5.17 | 62 78 105 |
| I7 | 1 | 1.07 1.21 7.67 | 48 51 128 |
| I8 | 1 | 1.25 6.47 8.06 | 52 118 131 |
| I9 | 1 | 1.20 1.39 6.94 | 51 54 122 |
| I10 | 1 | 0.93 1.73 6.75 | 45 61 120 |
| I11 | 1 | 1.90 2.46 3.67 | 64 73 89 |
| I12 | 1 | 1.77 2.92 8.68 | 62 79 136 |
| Au1 | 1 | 0.61 4.02 11.03 | 29 74 123 |
| Au2 | 1 | 1.20 6.16 13.58 | 41 92 137 |
| Hg1 | 1 | 0.62 0.82 13.90 | 29 33 137 |
| Hg2 | 1 | 0.45 1.18 13.87 | 25 40 137 |
| Hg3 | 1 | 0.69 0.90 12.67 | 31 35 131 |

### The modes

Dividing Φ by the square roots of the two masses gives the dynamical matrix, whose eigenvalues are the squared frequencies. Three are the crystal's rigid translations, which leaves 54 optical modes. The matrix was first split by the point group's representations, so that each mode has a label however close two frequencies lie. By symmetry the optical modes are 54A, allowed in both Raman and infrared spectra.

For the highest mode the eigenvalue is 0.1302 eV/Å²/amu, and 521.47 × √0.1302 = 188.1 cm⁻¹. The number of atoms that take part is the inverse of the sum of the squares of their shares of the kinetic energy.

| Mode | cm⁻¹ | THz | Symmetry | Allowed in | Atoms taking part | Kinetic energy and motion |
| --- | --- | --- | --- | --- | --- | --- |
| 1 | 11.6 | 0.35 | A | Raman and infrared | 6.7 | Au 37%, I 34%, Hg 27% |
| 2 | 13.8 | 0.42 | A | Raman and infrared | 6.8 | Hg 62%, I 32% |
| 3 | 15.2 | 0.46 | A | Raman and infrared | 10.8 | Hg 40%, I 37%, Au 21% |
| 4 | 17.7 | 0.53 | A | Raman and infrared | 9.0 | I 48%, Hg 37% |
| 5 | 18.4 | 0.55 | A | Raman and infrared | 4.5 | Hg 62%, I 31% |
| 6 | 19.8 | 0.59 | A | Raman and infrared | 11.9 | I 53%, Hg 36% |
| 7 | 22.5 | 0.68 | A | Raman and infrared | 9.3 | Hg 41%, I 39%, Au 17% |
| 8 | 23.1 | 0.69 | A | Raman and infrared | 8.6 | I 35%, Au 32%, Hg 30% |
| 9 | 25.7 | 0.77 | A | Raman and infrared | 13.0 | I 50%, Au 18%, Hg 18% |
| 10 | 29.9 | 0.90 | A | Raman and infrared | 12.8 | I 55%, Hg 28% |
| 11 | 30.9 | 0.93 | A | Raman and infrared | 3.9 | I 72%, Hg 19% |
| 12 | 31.9 | 0.96 | A | Raman and infrared | 11.5 | I 50%, Hg 33% |
| 13 | 32.5 | 0.98 | A | Raman and infrared | 7.2 | I 53%, Hg 43% |
| 14 | 35.9 | 1.08 | A | Raman and infrared | 11.9 | I 55%, Hg 28% |
| 15 | 38.7 | 1.16 | A | Raman and infrared | 11.6 | I 54%, Au 23% |
| 16 | 41.4 | 1.24 | A | Raman and infrared | 6.1 | I 93% |
| 17 | 42.2 | 1.27 | A | Raman and infrared | 6.5 | I 76%, Hg 21% |
| 18 | 43.1 | 1.29 | A | Raman and infrared | 11.0 | I 69%, Hg 17% |
| 19 | 45.1 | 1.35 | A | Raman and infrared | 11.7 | I 67%, Hg 23% |
| 20 | 46.5 | 1.39 | A | Raman and infrared | 12.4 | I 69% |
| 21 | 48.5 | 1.45 | A | Raman and infrared | 10.3 | I 81% |
| 22 | 49.0 | 1.47 | A | Raman and infrared | 10.5 | I 83% |
| 23 | 51.6 | 1.55 | A | Raman and infrared | 8.6 | I 89% |
| 24 | 52.7 | 1.58 | A | Raman and infrared | 9.9 | I 80% |
| 25 | 55.2 | 1.65 | A | Raman and infrared | 9.5 | I 81% |
| 26 | 55.9 | 1.68 | A | Raman and infrared | 4.8 | I 82% |
| 27 | 56.4 | 1.69 | A | Raman and infrared | 7.9 | I 75%, Au 17% |
| 28 | 58.7 | 1.76 | A | Raman and infrared | 6.1 | I 83% |
| 29 | 59.2 | 1.77 | A | Raman and infrared | 7.1 | I 82% |
| 30 | 60.9 | 1.83 | A | Raman and infrared | 11.5 | I 66%, Au 19% |
| 31 | 62.5 | 1.87 | A | Raman and infrared | 11.3 | I 80% |
| 32 | 67.0 | 2.01 | A | Raman and infrared | 4.3 | I 92% |
| 33 | 69.1 | 2.07 | A | Raman and infrared | 7.4 | I 93% |
| 34 | 77.9 | 2.34 | A | Raman and infrared | 4.9 | I 96% |
| 35 | 81.3 | 2.44 | A | Raman and infrared | 3.9 | I 93% |
| 36 | 85.8 | 2.57 | A | Raman and infrared | 5.3 | I 54%, Cu 26%, Au 19% |
| 37 | 95.5 | 2.86 | A | Raman and infrared | 4.9 | I 87% |
| 38 | 101.0 | 3.03 | A | Raman and infrared | 6.9 | I 40%, Au 28%, Sr 16% |
| 39 | 104.9 | 3.14 | A | Raman and infrared | 3.7 | I 47%, Sr 40% |
| 40 | 110.8 | 3.32 | A | Raman and infrared | 5.5 | I 49%, Au 40% |
| 41 | 116.3 | 3.49 | A | Raman and infrared | 1.7 | Sr 76%, I 24% |
| 42 | 122.5 | 3.67 | A | Raman and infrared | 2.4 | I 99% |
| 43 | 126.2 | 3.78 | A | Raman and infrared | 4.6 | I 98% |
| 44 | 127.3 | 3.82 | A | Raman and infrared | 6.4 | I 97% |
| 45 | 128.6 | 3.86 | A | Raman and infrared | 5.7 | I 94% |
| 46 | 139.7 | 4.19 | A | Raman and infrared | 3.3 | Sr 51%, I 44% |
| 47 | 143.1 | 4.29 | A | Raman and infrared | 3.5 | I 83% |
| 48 | 162.0 | 4.86 | A | Raman and infrared | 2.1 | Cu 63%, I 34%; stretches Cu–I |
| 49 | 168.6 | 5.05 | A | Raman and infrared | 2.7 | Au 50%, I 48%; stretches Au–I |
| 50 | 171.6 | 5.15 | A | Raman and infrared | 3.4 | Cu 49%, I 31%, Au 18%; stretches Cu–I and Au–I |
| 51 | 177.4 | 5.32 | A | Raman and infrared | 2.7 | Hg 53%, I 46% |
| 52 | 185.1 | 5.55 | A | Raman and infrared | 4.1 | Hg 54%, I 46% |
| 53 | 186.4 | 5.59 | A | Raman and infrared | 4.6 | Hg 51%, I 47% |
| 54 | 188.1 | 5.64 | A | Raman and infrared | 3.9 | Au 39%, I 35%, Cu 24%; stretches Au–I |

The eigenvectors of the lowest and highest modes follow, weighted by mass and of unit length, with one partner of any degenerate set:

| Atom | 12 cm⁻¹ (A) | 14 cm⁻¹ (A) | 15 cm⁻¹ (A) | 186 cm⁻¹ (A) | 188 cm⁻¹ (A) |
| --- | --- | --- | --- | --- | --- |
| Cu1 | -0.075 0.086 0.016 | -0.062 0.002 -0.001 | -0.090 -0.113 0.001 | -0.019 -0.047 0.040 | -0.108 -0.371 0.305 |
| Sr1 | -0.032 0.064 0.002 | 0.012 -0.011 0.005 | -0.009 -0.040 0.015 | 0.001 0.022 0.011 | 0.007 -0.041 -0.024 |
| I1 | 0.194 -0.167 0.001 | 0.132 0.038 -0.160 | 0.019 -0.016 0.035 | -0.127 0.055 0.194 | 0.004 -0.001 -0.008 |
| I2 | -0.080 0.066 0.126 | -0.154 0.048 -0.038 | -0.089 -0.070 -0.026 | -0.003 -0.005 -0.001 | 0.011 0.003 0.009 |
| I3 | -0.038 0.098 0.048 | -0.009 0.003 -0.007 | -0.044 -0.111 -0.042 | -0.003 0.005 0.008 | -0.014 0.016 0.026 |
| I4 | 0.008 -0.170 -0.049 | 0.192 -0.059 0.023 | 0.106 0.235 0.040 | 0.233 -0.095 -0.353 | -0.050 0.021 0.078 |
| I5 | -0.024 -0.027 -0.102 | 0.163 0.046 -0.006 | 0.141 0.127 0.096 | 0.212 -0.151 -0.274 | -0.049 0.037 0.068 |
| I6 | -0.052 0.109 -0.006 | -0.018 0.000 -0.019 | -0.031 -0.110 0.065 | -0.003 0.010 -0.008 | -0.009 0.186 -0.091 |
| I7 | 0.171 -0.133 -0.021 | 0.211 -0.111 -0.070 | 0.025 0.246 -0.038 | -0.153 0.093 0.175 | 0.004 -0.003 -0.004 |
| I8 | -0.087 0.174 0.116 | -0.143 -0.008 -0.032 | -0.113 -0.174 0.060 | 0.035 -0.051 -0.003 | 0.169 -0.248 -0.002 |
| I9 | 0.041 -0.167 -0.051 | -0.164 0.073 0.008 | 0.044 0.009 -0.112 | 0.032 0.031 0.052 | -0.001 -0.001 -0.003 |
| I10 | 0.057 -0.025 -0.069 | -0.219 0.079 0.023 | 0.034 -0.134 -0.031 | 0.026 0.020 0.041 | -0.006 0.003 -0.001 |
| I11 | -0.027 -0.044 0.025 | 0.045 -0.001 -0.008 | 0.015 0.136 -0.005 | -0.010 -0.004 -0.009 | 0.001 0.006 0.006 |
| I12 | -0.069 0.163 -0.005 | -0.090 0.022 -0.002 | -0.100 -0.192 -0.021 | 0.047 -0.076 -0.009 | 0.230 -0.375 -0.052 |
| Au1 | -0.284 0.460 0.162 | -0.121 -0.104 -0.038 | -0.280 0.054 0.071 | 0.000 0.000 0.006 | -0.016 0.000 0.030 |
| Au2 | -0.145 0.170 0.069 | -0.143 0.019 0.008 | -0.196 -0.280 -0.080 | -0.051 0.111 -0.017 | -0.232 0.567 -0.108 |
| Hg1 | 0.238 -0.182 -0.010 | 0.286 -0.308 -0.006 | 0.107 0.319 0.009 | 0.213 -0.095 -0.284 | -0.006 0.000 0.008 |
| Hg2 | -0.032 -0.138 -0.096 | 0.449 0.091 0.148 | 0.224 0.312 0.092 | -0.330 0.163 0.482 | 0.075 -0.042 -0.110 |
| Hg3 | 0.209 -0.296 -0.145 | -0.402 0.206 0.114 | 0.191 -0.274 -0.121 | -0.051 -0.035 -0.068 | 0.002 0.001 0.002 |

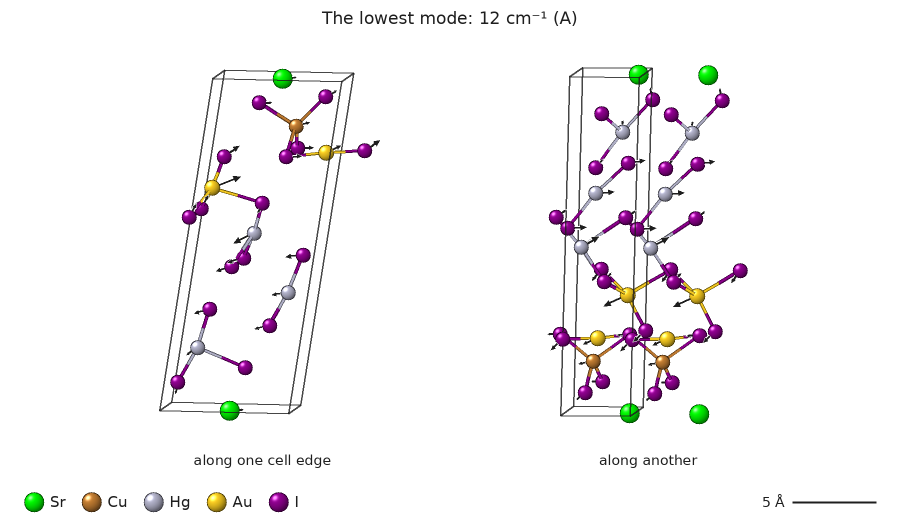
The lowest mode of polymorph S514 of SrCuHg3Au2I12, at 12 cm⁻¹ (A). Its kinetic energy and motion: Au 37%, I 34%, Hg 27%. The arrows give the atoms' displacements, much enlarged and seen along two edges of the cell. Those under 15% of the largest are left out.

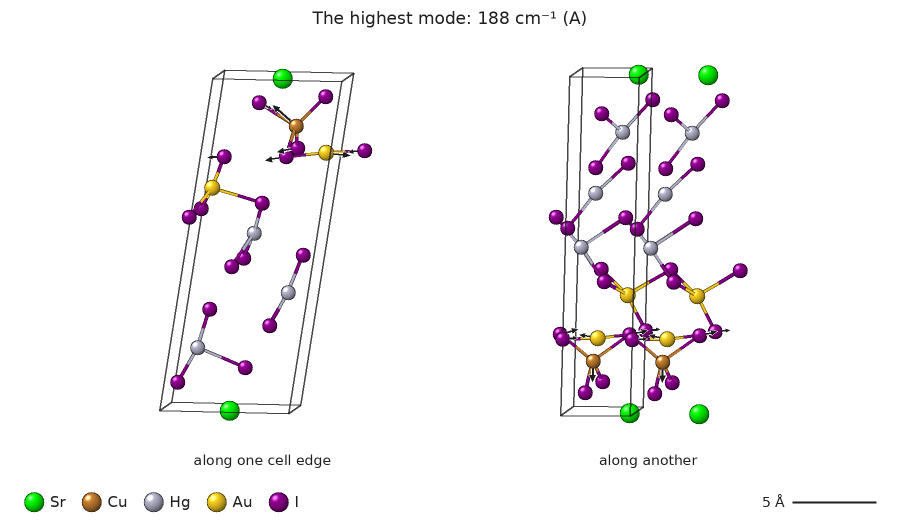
The highest mode of polymorph S514 of SrCuHg3Au2I12, at 188 cm⁻¹ (A). Its kinetic energy and motion: Au 39%, I 35%, Cu 24%; stretches Au–I. The arrows give the atoms' displacements, much enlarged and seen along two edges of the cell. Those under 15% of the largest are left out.

### Convergence and error bars

To test the settings, a mode was frozen in, by 0.03 Å for the atom that moves most, in both senses. The table has its normal coordinate Q in Å √amu, and the returned forces projected on it, in eV/(Å √amu). The frequency is 521.47 times the root of (F₋ − F₊)/2Q.

| Mode | k-mesh | Cutoff (eV) | Q | F₊ | F₋ | cm⁻¹ |
| --- | --- | --- | --- | --- | --- | --- |
| 12 cm⁻¹ (A) | 8×5×2 | 500 | 0.74678 | -0.000299 | 0.000443 | 11.63 |
| 12 cm⁻¹ (A) | 12×7×3 | 500 | 0.74678 | -0.000354 | 0.000384 | 11.59 |
| 12 cm⁻¹ (A) | 8×5×2 | 650 | 0.74678 | -0.000303 | 0.000442 | 11.65 |
| 188 cm⁻¹ (A) | 8×5×2 | 500 | 0.48616 | -0.061922 | 0.065203 | 188.56 |
| 188 cm⁻¹ (A) | 12×7×3 | 500 | 0.48616 | -0.061802 | 0.065316 | 188.55 |
| 188 cm⁻¹ (A) | 8×5×2 | 650 | 0.48616 | -0.061889 | 0.065190 | 188.52 |

So the mode at 12 cm⁻¹ (A) moves by 0.04 for the finer mesh, 0.02 for the higher cutoff, 0.03 for freezing the mode in place of single atoms and 0.02 for the noise in the force constants, which add in quadrature to ±0.1 cm⁻¹.

So the mode at 188 cm⁻¹ (A) moves by 0.01 for the finer mesh, 0.03 for the higher cutoff, 0.43 for freezing the mode in place of single atoms and 0.01 for the noise in the force constants, which add in quadrature to ±0.5 cm⁻¹.

The error bars are numerical, and rounded up. They leave out the functional's own error, which is usually the larger, and all effects of temperature.

### Against the learned potential

The search for structures calculated the same modes in its learned interatomic potential, which is neither PET-MAD nor PET-OMat, and returned the frequencies in the last column.

| Place | DFT (cm⁻¹) | Potential (cm⁻¹) |
| --- | --- | --- |
| 1 | 12 | 12 |
| 2 | 14 | 13 |
| 3 | 15 | 16 |
| 4 | 18 | 17 |
| 5 | 18 | 18 |
| 6 | 20 | 19 |
| 7 | 23 | 21 |
| 8 | 23 | 22 |
| 9 | 26 | 26 |
| 10 | 30 | 28 |
| 11 | 31 | 30 |
| 12 | 32 | 32 |
| 13 | 33 | 32 |
| 14 | 36 | 36 |
| 15 | 39 | 38 |
| 16 | 41 | 39 |
| 17 | 42 | 41 |
| 18 | 43 | 42 |
| 19 | 45 | 45 |
| 20 | 46 | 45 |
| 21 | 49 | 47 |
| 22 | 49 | 49 |
| 23 | 52 | 49 |
| 24 | 53 | 52 |
| 25 | 55 | 53 |
| 26 | 56 | 55 |
| 27 | 56 | 56 |
| 28 | 59 | 56 |
| 29 | 59 | 60 |
| 30 | 61 | 61 |
| 31 | 62 | 65 |
| 32 | 67 | 67 |
| 33 | 69 | 69 |
| 34 | 78 | 73 |
| 35 | 81 | 77 |
| 36 | 86 | 90 |
| 37 | 95 | 95 |
| 38 | 101 | 103 |
| 39 | 105 | 108 |
| 40 | 111 | 112 |
| 41 | 116 | 122 |
| 42 | 122 | 130 |
| 43 | 126 | 136 |
| 44 | 127 | 137 |
| 45 | 129 | 139 |
| 46 | 140 | 143 |
| 47 | 143 | 146 |
| 48 | 162 | 151 |
| 49 | 169 | 169 |
| 50 | 172 | 173 |
| 51 | 177 | 187 |
| 52 | 185 | 198 |
| 53 | 186 | 201 |
| 54 | 188 | 203 |

Paired in order of frequency, the learned potential's 54 optical modes differ from DFT's by 5 cm⁻¹ in root mean square, and by 15 at most. Above 100 cm⁻¹ the potential is 4.7% higher at the median. Its lowest is 12 cm⁻¹ and its highest 203. Each method is on its own relaxed cell.

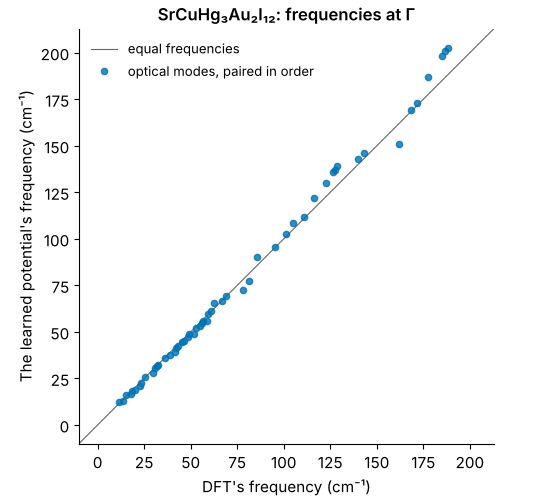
The optical frequencies at Γ of polymorph S514 of SrCuHg3Au2I12, in the learned potential against DFT, paired in order of frequency and not by symmetry. An imaginary frequency is drawn as negative.

```
Our DFT code, r²SCAN+rVV10, a relaxation of the cell and the atoms: 19 atoms (P1 at rest), 8×5×2 k-points, 500 eV, 24.7 min on 16 CPU threads (Intel(R) Xeon(R) Processor @ 2.30GHz)
Our DFT code, r²SCAN+rVV10, the forces and stress at rest: 19 atoms (P1 at rest), 8×5×2 k-points, 500 eV, 169 s on 16 CPU threads (Intel(R) Xeon(R) Processor)
Our DFT code, r²SCAN+rVV10, the forces of a displaced cell: 19 atoms (P1 at rest), 8×5×2 k-points, 500 eV, 160 s (median of 99 runs) on 16 CPU threads (Intel(R) Xeon(R) Processor @ 2.30GHz)
Our DFT code, r²SCAN+rVV10, the forces of a displaced cell: 19 atoms (P1 at rest), 8×5×2 k-points, 500 eV, 160 s (median of 15 runs) on 16 CPU threads (Intel(R) Xeon(R) Processor)
Our DFT code, r²SCAN+rVV10, the forces of a frozen mode: 19 atoms (P1 at rest), 8×5×2 k-points, 500 eV, 3.0 min (median of 2 runs) on 16 CPU threads (Intel(R) Xeon(R) Processor)
Our DFT code, r²SCAN+rVV10, the forces of a frozen mode: 19 atoms (P1 at rest), 8×5×2 k-points, 500 eV, 3.6 min (median of 2 runs) on 16 CPU threads (Intel(R) Xeon(R) Processor @ 2.30GHz)
Our DFT code, r²SCAN+rVV10, the forces of a frozen mode: 19 atoms (P1 at rest), 12×7×3 k-points, 500 eV, 5.9 min (median of 4 runs) on 16 CPU threads (Intel(R) Xeon(R) Processor @ 2.30GHz)
Our DFT code, r²SCAN+rVV10, the forces of a frozen mode: 19 atoms (P1 at rest), 8×5×2 k-points, 650 eV, 3.8 min (median of 4 runs) on 16 CPU threads (Intel(R) Xeon(R) Processor)
```

### Limits

Only Γ was calculated, so these modes say nothing of distortions that enlarge the cell. They are harmonic, at 0 K.

## The vibrations under pressure: polymorph S514 of SrCuHg3Au2I12

The modes are from r²SCAN+rVV10, in our DFT code. The log of the vibrations tells of the occupations.

Pressure shortens bonds and usually raises their frequencies, and a mode that falls instead may point to a coming distortion. The elastic constants and the atoms' shifts under strain, from strained cells, gave the cell and the atoms for a small pressure of each sign. Each of those cells then had its force constants calculated as the relaxed one had, by displacements of 0.015 Å in r²SCAN+rVV10, in our DFT code.

The relaxed cell was strained in each of the six ways, in both senses, with the atoms held at their fractional places. The stress in GPa, positive in tension, and the forces in eV/Å are from r²SCAN+rVV10 on a mesh of 9×5×2 k-points. Shears are engineering strains, and tensors are listed as xx, yy, zz, yz, xz and xy. Our DFT code returned:

```
strain xx +1%
stress 0.5345 0.2084 0.3149 0.0738 -0.0117 -0.0254
Cu1 -0.00685 0.00293 -0.03170
Sr1 0.00121 -0.00060 0.00599
I1 0.03409 -0.02877 -0.05209
I2 0.05469 0.05027 0.06287
I3 0.00509 -0.01745 -0.00140
I4 0.03212 -0.02114 -0.04669
I5 -0.03565 0.03430 0.04872
I6 -0.00195 0.03001 0.00797
I7 -0.04945 0.03625 0.06561
I8 0.01194 -0.08863 -0.04404
I9 0.04222 0.03800 0.05986
I10 -0.02718 -0.03598 -0.04144
I11 0.00092 -0.02176 -0.03108
I12 -0.01901 0.06572 0.03940
Au1 -0.05097 -0.01945 0.00286
Au2 0.00019 0.00445 -0.02033
Hg1 0.01826 -0.01013 -0.01385
Hg2 -0.00038 -0.00267 0.00151
Hg3 -0.00930 -0.01533 -0.01217

strain xx -1%
stress -0.5693 -0.2203 -0.3359 -0.0826 0.0025 0.0314
Cu1 0.00157 -0.00881 0.03426
Sr1 0.00190 0.00274 -0.00461
I1 -0.03293 0.02720 0.05011
I2 -0.05725 -0.05394 -0.07085
I3 -0.00083 0.02220 -0.00287
I4 -0.03066 0.02379 0.04839
I5 0.03410 -0.03674 -0.04953
I6 0.00102 -0.02953 -0.00980
I7 0.04679 -0.03858 -0.06676
I8 -0.01751 0.09850 0.04991
I9 -0.04450 -0.03864 -0.06619
I10 0.02572 0.03516 0.04501
I11 -0.00582 0.01947 0.03050
I12 0.02182 -0.06920 -0.04146
Au1 0.05451 0.02274 0.00627
Au2 0.00451 -0.00659 0.01882
Hg1 -0.01639 0.00748 0.01682
Hg2 0.00062 0.00499 -0.00074
Hg3 0.01333 0.01778 0.01271

strain yy +1%
stress 0.2091 0.4512 0.2440 0.0121 -0.0116 -0.0553
Cu1 0.00746 0.01370 0.02460
Sr1 0.00113 -0.00504 -0.01418
I1 0.01344 -0.02698 -0.01958
I2 0.02250 0.04420 0.02955
I3 0.00887 -0.09265 -0.04835
I4 0.01551 -0.02711 -0.01871
I5 -0.02492 0.04617 0.03162
I6 -0.00202 0.10648 -0.01110
I7 -0.02467 0.02767 0.02666
I8 0.04491 -0.10323 -0.02696
I9 0.02891 0.02560 0.02784
I10 -0.02366 -0.03449 -0.03019
I11 0.00240 -0.04790 -0.00227
I12 -0.06013 0.11127 0.02436
Au1 -0.01765 -0.02220 0.02694
Au2 -0.00390 -0.02697 0.00321
Hg1 0.00789 0.00195 -0.00519
Hg2 0.00611 0.00539 -0.01855
Hg3 -0.00216 0.00414 0.00029

strain yy -1%
stress -0.2197 -0.4931 -0.2561 -0.0070 0.0032 0.0684
Cu1 -0.01439 -0.02005 -0.03091
Sr1 0.00203 0.00885 0.01631
I1 -0.01232 0.02668 0.01409
I2 -0.02378 -0.04582 -0.03182
I3 -0.00492 0.10117 0.04693
I4 -0.01463 0.03236 0.01743
I5 0.02375 -0.04971 -0.02943
I6 0.00139 -0.11132 0.01300
I7 0.02214 -0.02926 -0.02352
I8 -0.05658 0.11391 0.03086
I9 -0.03187 -0.02406 -0.03038
I10 0.02287 0.03510 0.03153
I11 -0.00811 0.04910 -0.00214
I12 0.07064 -0.12043 -0.02240
Au1 0.02002 0.02072 -0.02100
Au2 0.00886 0.03149 -0.00608
Hg1 -0.00565 -0.00772 0.00724
Hg2 -0.00509 -0.00659 0.02100
Hg3 0.00564 -0.00442 -0.00070

strain zz +1%
stress 0.3139 0.2406 0.5557 0.0678 -0.0405 -0.0039
Cu1 0.00204 0.02622 0.01276
Sr1 0.00121 0.00595 0.03394
I1 0.06214 -0.04659 -0.09140
I2 0.02589 0.04259 0.06315
I3 0.00011 -0.05476 -0.03673
I4 0.05649 -0.03251 -0.09889
I5 -0.04502 0.03576 0.06846
I6 -0.00026 0.04850 -0.01028
I7 -0.04079 0.03329 0.07794
I8 -0.03353 -0.05465 -0.07050
I9 0.03102 0.03963 0.06283
I10 -0.03997 -0.04867 -0.07161
I11 0.00127 -0.02799 -0.04652
I12 -0.00381 0.01839 0.04521
Au1 -0.01405 -0.00377 0.05385
Au2 0.01197 -0.00305 -0.03134
Hg1 -0.01096 0.00653 0.01417
Hg2 -0.01923 0.01270 0.01788
Hg3 0.01548 0.00245 0.00706

strain zz -1%
stress -0.3371 -0.2595 -0.5839 -0.0749 0.0360 0.0098
Cu1 -0.00840 -0.03537 -0.01516
Sr1 0.00191 -0.00417 -0.03516
I1 -0.06626 0.04719 0.09238
I2 -0.02775 -0.04443 -0.06777
I3 0.00437 0.06154 0.03547
I4 -0.06029 0.03685 0.10505
I5 0.04660 -0.03946 -0.06983
I6 -0.00067 -0.04824 0.01000
I7 0.03995 -0.03548 -0.07772
I8 0.03151 0.06393 0.07941
I9 -0.03452 -0.03995 -0.06680
I10 0.04163 0.04936 0.07658
I11 -0.00633 0.02611 0.04701
I12 0.00732 -0.01981 -0.04461
Au1 0.01588 0.00384 -0.05542
Au2 -0.00879 0.00238 0.03245
Hg1 0.01555 -0.01118 -0.01561
Hg2 0.02211 -0.01131 -0.02025
Hg3 -0.01383 -0.00179 -0.01002

strain yz +2%
stress 0.1484 0.0111 0.1240 0.3139 0.0221 -0.0082
Cu1 -0.02217 0.04634 0.04370
Sr1 0.00517 -0.04212 -0.00122
I1 0.02168 -0.01963 -0.05697
I2 0.03069 0.03502 0.06463
I3 0.00078 -0.04684 -0.08416
I4 0.01294 -0.02456 -0.02451
I5 -0.03015 0.02685 0.07318
I6 -0.00121 -0.02225 0.07782
I7 -0.03685 0.03527 0.05599
I8 -0.05250 -0.02144 -0.06634
I9 0.02092 0.03660 0.06208
I10 -0.01730 -0.03536 -0.05772
I11 0.00725 0.00544 -0.01932
I12 0.00663 0.03858 -0.00092
Au1 0.02896 0.03896 -0.03680
Au2 0.00136 -0.00839 0.01105
Hg1 0.00695 -0.01026 -0.00689
Hg2 0.02429 -0.02318 -0.02054
Hg3 -0.00745 -0.00903 -0.01308

strain yz -2%
stress -0.1642 -0.0274 -0.1612 -0.3108 -0.0279 0.0095
Cu1 0.01334 -0.05983 -0.05445
Sr1 -0.00209 0.04767 0.00341
I1 -0.02469 0.01752 0.05461
I2 -0.03439 -0.03544 -0.06908
I3 0.00410 0.06117 0.08871
I4 -0.01300 0.02652 0.02542
I5 0.03219 -0.02981 -0.07412
I6 0.00010 0.01214 -0.07412
I7 0.03668 -0.03459 -0.05572
I8 0.05179 0.02728 0.07599
I9 -0.02610 -0.03592 -0.06795
I10 0.01868 0.03492 0.06195
I11 -0.01240 -0.00607 0.01586
I12 -0.00465 -0.03730 0.00163
Au1 -0.02329 -0.03876 0.03468
Au2 0.00280 0.01205 -0.01278
Hg1 -0.00492 0.00556 0.00858
Hg2 -0.02492 0.02320 0.02428
Hg3 0.01079 0.00968 0.01310

strain xz +2%
stress -0.0329 -0.0250 -0.1103 0.0131 0.4495 0.1350
Cu1 -0.04328 -0.03173 0.01007
Sr1 0.01621 0.00332 0.00328
I1 -0.08008 0.01801 0.12252
I2 0.07484 0.05262 0.06120
I3 0.00260 0.00532 -0.01112
I4 -0.07521 0.04909 0.10886
I5 0.07255 -0.03594 -0.09837
I6 0.01653 -0.00129 0.00009
I7 0.07685 -0.05322 -0.09041
I8 -0.07566 -0.03579 -0.06223
I9 0.06850 0.03167 0.07417
I10 -0.04237 -0.04385 -0.06368
I11 -0.07322 0.02219 -0.01022
I12 0.07976 -0.00893 0.00635
Au1 0.01708 0.02091 -0.06145
Au2 -0.03893 0.02046 0.03042
Hg1 -0.00219 -0.00777 -0.00531
Hg2 0.00842 0.00057 -0.01742
Hg3 -0.00238 -0.00564 0.00326

strain xz -2%
stress -0.0043 0.0047 0.0428 -0.0368 -0.4523 -0.1323
Cu1 0.03927 0.02511 -0.00439
Sr1 -0.01371 -0.00239 -0.00891
I1 0.06629 -0.01475 -0.11172
I2 -0.08802 -0.06113 -0.07324
I3 0.00139 0.00060 0.00819
I4 0.06350 -0.04240 -0.09395
I5 -0.06294 0.02777 0.08782
I6 -0.01694 -0.00041 -0.00290
I7 -0.06392 0.04574 0.07914
I8 0.08040 0.04490 0.07900
I9 -0.08470 -0.03577 -0.08854
I10 0.05486 0.04879 0.07713
I11 0.06870 -0.02225 0.01823
I12 -0.07871 0.00820 -0.01293
Au1 -0.00745 -0.01691 0.05882
Au2 0.03861 -0.02182 -0.02668
Hg1 0.00359 0.00531 0.00574
Hg2 -0.00630 0.00257 0.01476
Hg3 0.00609 0.00885 -0.00554

strain xy +2%
stress -0.0620 -0.1391 -0.0216 -0.0098 0.1279 0.2723
Cu1 -0.00545 0.00944 -0.00919
Sr1 0.01068 -0.00007 0.00953
I1 -0.03189 0.00435 0.02882
I2 0.06332 0.04097 0.03261
I3 -0.04008 0.00397 0.00535
I4 -0.02494 0.02068 0.02370
I5 0.06608 -0.03242 -0.04938
I6 0.04712 -0.00587 -0.00248
I7 0.04654 -0.03259 -0.04800
I8 -0.13525 0.11800 -0.02913
I9 0.03728 0.03238 0.04024
I10 -0.03254 -0.02809 -0.01930
I11 -0.03725 0.01736 0.00091
I12 0.10161 -0.12405 0.00088
Au1 -0.04069 -0.02864 0.00492
Au2 0.02898 0.00106 -0.01372
Hg1 -0.01615 0.00328 0.01444
Hg2 -0.02217 0.00679 0.03561
Hg3 -0.01520 -0.00656 -0.02581

strain xy -2%
stress 0.0516 0.1084 0.0056 0.0079 -0.1392 -0.2566
Cu1 -0.00076 -0.01831 0.00885
Sr1 -0.00746 0.00136 0.00031
I1 0.03111 -0.00507 -0.03251
I2 -0.06921 -0.04402 -0.03928
I3 0.04434 0.00488 -0.01282
I4 0.02647 -0.01750 -0.02487
I5 -0.06594 0.02869 0.04809
I6 -0.04798 0.00444 -0.00224
I7 -0.04727 0.03061 0.04905
I8 0.11776 -0.09008 0.03514
I9 -0.04231 -0.03331 -0.04589
I10 0.03282 0.02840 0.02136
I11 0.03221 -0.01768 -0.00363
I12 -0.08655 0.10258 0.00050
Au1 0.04626 0.02935 0.00212
Au2 -0.02178 -0.00056 0.01268
Hg1 0.01726 -0.00698 -0.01175
Hg2 0.02077 -0.00487 -0.03172
Hg3 0.02026 0.00811 0.02660
```

### The squeezed cell

Its vectors, as rows in Å, are:

```
 4.3319  -0.0063  -0.0037
 1.4338   8.0432   0.0004
 0.3636   3.6520  20.0449
```

It returned this stress in GPa, positive in tension:

```
-0.1486   0.0034  -0.0033
 0.0034  -0.1528  -0.0008
-0.0033  -0.0008  -0.1510
```

So its pressure is +0.1523 GPa from the relaxed cell's -0.0015, at a volume -1.20% from it. The largest force left on an atom is 3.7 meV/Å. Its displaced cells returned these forces in eV/Å, with the shifts in Å:

```
at rest
Cu1 -0.00239 -0.00266 -0.00108
Sr1 0.00157 0.00119 0.00097
I1 0.00069 -0.00102 -0.00231
I2 -0.00018 0.00041 -0.00057
I3 0.00199 0.00110 -0.00208
I4 0.00100 0.00080 -0.00149
I5 -0.00088 -0.00002 0.00118
I6 -0.00043 0.00152 -0.00009
I7 -0.00110 -0.00013 0.00153
I8 -0.00251 0.00166 0.00135
I9 -0.00077 0.00136 -0.00078
I10 -0.00086 -0.00168 -0.00008
I11 -0.00256 -0.00179 -0.00167
I12 0.00083 0.00074 0.00152
Au1 0.00038 -0.00028 0.00364
Au2 0.00223 -0.00051 -0.00141
Hg1 0.00126 -0.00204 0.00072
Hg2 -0.00012 0.00098 0.00077
Hg3 0.00185 0.00037 -0.00012

Cu1 moved by 0.01500 -0.00002 -0.00001
Cu1 -0.02502 -0.01415 0.00208
Sr1 0.00272 0.00171 0.00150
I1 0.00072 -0.00100 -0.00237
I2 0.00002 0.00052 -0.00044
I3 0.00024 0.00103 -0.00068
I4 0.00101 0.00081 -0.00155
I5 -0.00064 -0.00020 0.00114
I6 0.00086 0.00298 -0.00112
I7 -0.00110 -0.00010 0.00148
I8 -0.00301 0.00240 0.00145
I9 -0.00075 0.00138 -0.00084
I10 -0.00131 -0.00126 -0.00003
I11 -0.00252 -0.00186 -0.00173
I12 0.01720 -0.00145 0.00625
Au1 0.00070 -0.00036 0.00303
Au2 0.00788 0.01021 -0.00992
Hg1 0.00125 -0.00206 0.00081
Hg2 -0.00019 0.00104 0.00091
Hg3 0.00194 0.00036 0.00002

Cu1 moved by -0.01500 0.00002 0.00001
Cu1 0.02071 0.00892 -0.00211
Sr1 0.00043 0.00063 0.00051
I1 0.00066 -0.00104 -0.00225
I2 -0.00038 0.00029 -0.00070
I3 0.00370 0.00088 -0.00377
I4 0.00100 0.00079 -0.00143
I5 -0.00111 0.00016 0.00122
I6 -0.00167 0.00027 0.00084
I7 -0.00109 -0.00015 0.00158
I8 -0.00201 0.00095 0.00126
I9 -0.00079 0.00135 -0.00072
I10 -0.00042 -0.00212 -0.00013
I11 -0.00261 -0.00171 -0.00161
I12 -0.01597 0.00262 -0.00486
Au1 0.00004 -0.00020 0.00423
Au2 -0.00348 -0.01094 0.00693
Hg1 0.00128 -0.00201 0.00061
Hg2 -0.00005 0.00091 0.00063
Hg3 0.00176 0.00039 -0.00025

Cu1 moved by 0.00263 0.01477 0.00000
Cu1 -0.01823 -0.08158 0.00881
Sr1 0.00182 -0.00530 0.00036
I1 0.00075 -0.00099 -0.00244
I2 0.00034 0.00041 -0.00041
I3 0.00076 0.02780 0.02353
I4 0.00109 0.00098 -0.00171
I5 -0.00061 0.00046 0.00181
I6 -0.00011 0.03491 -0.01619
I7 -0.00112 -0.00010 0.00153
I8 -0.00404 0.00347 0.00140
I9 -0.00079 0.00139 -0.00085
I10 -0.00095 -0.00113 -0.00030
I11 -0.00263 -0.00098 -0.00198
I12 0.00763 0.00027 0.00411
Au1 0.00077 0.00011 0.00364
Au2 0.01240 0.02189 -0.02311
Hg1 0.00123 -0.00212 0.00090
Hg2 -0.00022 0.00017 0.00085
Hg3 0.00188 0.00034 0.00004

Cu1 moved by -0.00263 -0.01477 0.00000
Cu1 0.01272 0.07520 -0.01259
Sr1 0.00132 0.00763 0.00152
I1 0.00062 -0.00106 -0.00217
I2 -0.00069 0.00040 -0.00073
I3 0.00318 -0.02422 -0.02617
I4 0.00091 0.00063 -0.00126
I5 -0.00115 -0.00050 0.00056
I6 -0.00069 -0.03390 0.01753
I7 -0.00107 -0.00015 0.00154
I8 -0.00098 -0.00013 0.00129
I9 -0.00075 0.00134 -0.00071
I10 -0.00077 -0.00224 0.00014
I11 -0.00251 -0.00257 -0.00137
I12 -0.00607 0.00127 -0.00109
Au1 -0.00003 -0.00066 0.00363
Au2 -0.00715 -0.02125 0.01897
Hg1 0.00130 -0.00195 0.00052
Hg2 -0.00001 0.00177 0.00067
Hg3 0.00181 0.00041 -0.00028

Cu1 moved by 0.00027 0.00269 0.01475
Cu1 -0.00278 -0.00758 -0.07123
Sr1 0.00162 -0.00125 0.00416
I1 0.00079 -0.00084 -0.00288
I2 -0.00064 0.00067 -0.00064
I3 0.00158 0.03258 0.02685
I4 0.00105 0.00099 -0.00203
I5 -0.00056 0.00022 0.00107
I6 -0.00057 -0.01277 0.01075
I7 -0.00115 -0.00005 0.00121
I8 -0.00024 0.00151 0.00121
I9 -0.00063 0.00130 -0.00136
I10 -0.00101 -0.00219 -0.00069
I11 -0.00253 -0.00186 -0.00256
I12 0.00508 0.00898 0.01977
Au1 -0.00057 -0.00123 0.00416
Au2 -0.00228 -0.01721 0.00770
Hg1 0.00116 -0.00220 0.00164
Hg2 -0.00045 0.00067 0.00185
Hg3 0.00214 0.00026 0.00102

Cu1 moved by -0.00027 -0.00269 -0.01475
Cu1 -0.00182 0.00002 0.06841
Sr1 0.00152 0.00361 -0.00221
I1 0.00059 -0.00121 -0.00172
I2 0.00026 0.00013 -0.00050
I3 0.00243 -0.02819 -0.02946
I4 0.00096 0.00061 -0.00093
I5 -0.00120 -0.00026 0.00131
I6 -0.00029 0.01536 -0.01095
I7 -0.00104 -0.00021 0.00187
I8 -0.00477 0.00184 0.00149
I9 -0.00091 0.00142 -0.00020
I10 -0.00071 -0.00119 0.00055
I11 -0.00260 -0.00171 -0.00077
I12 -0.00382 -0.00759 -0.01750
Au1 0.00133 0.00070 0.00314
Au2 0.00690 0.01677 -0.01066
Hg1 0.00138 -0.00187 -0.00024
Hg2 0.00022 0.00129 -0.00035
Hg3 0.00155 0.00049 -0.00128

Sr1 moved by 0.01500 -0.00002 -0.00001
Cu1 -0.00124 -0.00260 -0.00107
Sr1 -0.05114 0.00332 0.00145
I1 0.00068 -0.00102 -0.00228
I2 -0.00019 0.00040 -0.00057
I3 0.01367 0.00040 -0.00169
I4 0.00104 0.00079 -0.00147
I5 0.00016 -0.00010 0.00133
I6 0.01630 0.00017 -0.00118
I7 -0.00099 -0.00008 0.00148
I8 -0.00245 0.00166 0.00136
I9 -0.00077 0.00136 -0.00078
I10 -0.00086 -0.00168 -0.00006
I11 0.02011 -0.00195 -0.00134
I12 0.00003 0.00075 0.00154
Au1 0.00041 -0.00026 0.00362
Au2 0.00221 -0.00056 -0.00145
Hg1 0.00126 -0.00203 0.00069
Hg2 -0.00007 0.00106 0.00056
Hg3 0.00185 0.00038 -0.00014

Sr1 moved by -0.01500 0.00002 0.00001
Cu1 -0.00354 -0.00272 -0.00111
Sr1 0.05429 -0.00116 0.00037
I1 0.00070 -0.00102 -0.00234
I2 -0.00016 0.00041 -0.00057
I3 -0.00970 0.00238 -0.00282
I4 0.00097 0.00082 -0.00151
I5 -0.00192 0.00005 0.00105
I6 -0.01717 0.00222 0.00036
I7 -0.00120 -0.00017 0.00159
I8 -0.00256 0.00165 0.00134
I9 -0.00077 0.00136 -0.00078
I10 -0.00086 -0.00169 -0.00010
I11 -0.02525 -0.00129 -0.00090
I12 0.00163 0.00071 0.00150
Au1 0.00034 -0.00029 0.00366
Au2 0.00224 -0.00045 -0.00137
Hg1 0.00127 -0.00205 0.00073
Hg2 -0.00015 0.00085 0.00098
Hg3 0.00185 0.00037 -0.00010

Sr1 moved by 0.00263 0.01477 0.00000
Cu1 -0.00168 -0.00922 -0.00232
Sr1 -0.00558 -0.04199 -0.00819
I1 0.00067 -0.00105 -0.00210
I2 -0.00025 0.00033 -0.00058
I3 0.00236 0.02052 -0.00721
I4 0.00158 0.00158 -0.00157
I5 -0.00215 0.00820 0.00180
I6 0.00141 0.02169 0.01167
I7 -0.00109 -0.00009 0.00226
I8 -0.00235 0.00147 0.00217
I9 -0.00089 0.00143 -0.00039
I10 -0.00080 -0.00170 0.00034
I11 0.00095 0.00403 0.00552
I12 0.00056 0.00253 0.00251
Au1 0.00106 0.00014 0.00322
Au2 0.00209 -0.00137 -0.00456
Hg1 0.00130 -0.00208 0.00010
Hg2 0.00106 -0.00478 -0.00190
Hg3 0.00175 0.00037 -0.00080

Sr1 moved by -0.00263 -0.01477 0.00000
Cu1 -0.00312 0.00388 0.00017
Sr1 0.00866 0.04459 0.01084
I1 0.00071 -0.00099 -0.00252
I2 -0.00010 0.00048 -0.00056
I3 0.00180 -0.01768 0.00260
I4 0.00042 0.00002 -0.00142
I5 0.00042 -0.00874 0.00075
I6 -0.00250 -0.01896 -0.01233
I7 -0.00110 -0.00015 0.00079
I8 -0.00266 0.00184 0.00055
I9 -0.00065 0.00130 -0.00118
I10 -0.00092 -0.00166 -0.00051
I11 -0.00596 -0.00772 -0.00891
I12 0.00110 -0.00106 0.00055
Au1 -0.00031 -0.00069 0.00406
Au2 0.00236 0.00037 0.00174
Hg1 0.00122 -0.00200 0.00133
Hg2 -0.00131 0.00682 0.00348
Hg3 0.00194 0.00038 0.00057

Sr1 moved by 0.00027 0.00269 0.01475
Cu1 -0.00179 -0.00452 0.00196
Sr1 0.00147 -0.01622 -0.06880
I1 0.00115 -0.00067 -0.00571
I2 0.00014 0.00085 -0.00156
I3 0.00265 -0.00454 0.00539
I4 0.00156 0.00245 -0.00380
I5 -0.00160 0.00025 0.00341
I6 -0.00165 0.02042 0.01610
I7 -0.00140 0.00035 0.00046
I8 -0.00310 0.00139 0.00187
I9 -0.00050 0.00141 -0.00275
I10 -0.00132 -0.00089 -0.00243
I11 -0.00308 0.01150 0.03434
I12 0.00050 0.00136 0.00131
Au1 0.00098 -0.00083 0.00527
Au2 0.00244 -0.00215 -0.00178
Hg1 0.00053 -0.00272 0.00569
Hg2 0.00053 -0.00687 0.00668
Hg3 0.00250 -0.00057 0.00435

Sr1 moved by -0.00027 -0.00269 -0.01475
Cu1 -0.00300 -0.00080 -0.00417
Sr1 0.00166 0.01879 0.06976
I1 0.00022 -0.00136 0.00108
I2 -0.00049 -0.00005 0.00040
I3 0.00132 0.00676 -0.00945
I4 0.00044 -0.00082 0.00083
I5 -0.00014 -0.00030 -0.00110
I6 0.00079 -0.01797 -0.01663
I7 -0.00078 -0.00061 0.00258
I8 -0.00192 0.00193 0.00084
I9 -0.00104 0.00131 0.00116
I10 -0.00041 -0.00247 0.00225
I11 -0.00202 -0.01468 -0.03642
I12 0.00116 0.00009 0.00176
Au1 -0.00022 0.00027 0.00201
Au2 0.00201 0.00117 -0.00103
Hg1 0.00199 -0.00135 -0.00423
Hg2 -0.00077 0.00878 -0.00512
Hg3 0.00121 0.00131 -0.00455

I1 moved by 0.01500 -0.00002 -0.00001
Cu1 -0.00236 -0.00260 -0.00099
Sr1 0.00156 0.00117 0.00146
I1 -0.03568 0.01100 0.03321
I2 0.00256 0.00190 0.00136
I3 0.00203 0.00112 -0.00232
I4 0.00228 0.00319 -0.00404
I5 -0.00089 -0.00003 0.00115
I6 -0.00042 0.00155 -0.00023
I7 -0.00442 0.00223 0.00462
I8 -0.00238 0.00182 0.00161
I9 0.00121 0.00188 0.00031
I10 -0.00015 -0.00237 0.00143
I11 -0.00247 -0.00178 -0.00224
I12 0.00077 0.00066 0.00148
Au1 -0.00017 0.00010 0.00478
Au2 0.00229 -0.00049 -0.00162
Hg1 0.03512 -0.01895 -0.04057
Hg2 -0.00025 0.00135 0.00090
Hg3 0.00138 -0.00176 -0.00030

I1 moved by -0.01500 0.00002 0.00001
Cu1 -0.00242 -0.00272 -0.00116
Sr1 0.00158 0.00121 0.00050
I1 0.03620 -0.01249 -0.03602
I2 -0.00299 -0.00102 -0.00242
I3 0.00195 0.00109 -0.00184
I4 -0.00029 -0.00156 0.00104
I5 -0.00086 -0.00002 0.00120
I6 -0.00045 0.00148 0.00004
I7 0.00242 -0.00255 -0.00173
I8 -0.00265 0.00149 0.00110
I9 -0.00272 0.00080 -0.00186
I10 -0.00162 -0.00099 -0.00160
I11 -0.00265 -0.00180 -0.00111
I12 0.00089 0.00081 0.00155
Au1 0.00097 -0.00066 0.00250
Au2 0.00216 -0.00052 -0.00120
Hg1 -0.03182 0.01434 0.04032
Hg2 0.00001 0.00060 0.00065
Hg3 0.00229 0.00252 0.00006

I1 moved by 0.00263 0.01477 0.00000
Cu1 -0.00237 -0.00262 -0.00088
Sr1 0.00157 0.00115 0.00139
I1 0.00596 -0.03655 -0.01522
I2 0.00199 0.00161 0.00072
I3 0.00202 0.00109 -0.00240
I4 0.00261 0.00308 -0.00529
I5 -0.00095 -0.00006 0.00112
I6 -0.00039 0.00156 -0.00020
I7 0.00031 -0.00109 0.00593
I8 -0.00213 0.00213 0.00201
I9 0.00279 0.01545 0.00051
I10 -0.00401 0.00010 -0.00524
I11 -0.00250 -0.00125 -0.00220
I12 0.00069 0.00058 0.00142
Au1 -0.00021 -0.00063 0.00445
Au2 0.00219 -0.00040 -0.00183
Hg1 -0.00804 0.00568 0.01620
Hg2 -0.00030 0.00168 0.00181
Hg3 0.00075 0.00850 -0.00230

I1 moved by -0.00263 -0.01477 0.00000
Cu1 -0.00242 -0.00270 -0.00128
Sr1 0.00158 0.00122 0.00051
I1 -0.00442 0.03489 0.01008
I2 -0.00231 -0.00077 -0.00182
I3 0.00196 0.00112 -0.00174
I4 -0.00060 -0.00152 0.00231
I5 -0.00081 0.00001 0.00124
I6 -0.00048 0.00147 0.00003
I7 -0.00242 0.00084 -0.00290
I8 -0.00287 0.00120 0.00071
I9 -0.00452 -0.01278 -0.00216
I10 0.00234 -0.00346 0.00515
I11 -0.00263 -0.00231 -0.00113
I12 0.00097 0.00089 0.00162
Au1 0.00096 0.00006 0.00284
Au2 0.00226 -0.00061 -0.00101
Hg1 0.01035 -0.00947 -0.01458
Hg2 0.00006 0.00029 -0.00028
Hg3 0.00302 -0.00836 0.00241

I1 moved by 0.00027 0.00269 0.01475
Cu1 -0.00245 -0.00278 -0.00160
Sr1 0.00160 0.00139 -0.00241
I1 0.03481 -0.02585 -0.08164
I2 0.00306 0.00251 0.00311
I3 0.00182 0.00105 -0.00087
I4 -0.00073 -0.00353 0.00281
I5 -0.00101 -0.00009 0.00179
I6 -0.00033 0.00140 0.00108
I7 0.00760 0.00147 0.00902
I8 -0.00174 0.00195 0.00184
I9 -0.00167 0.00256 -0.00298
I10 0.00200 -0.00538 0.00439
I11 -0.00257 -0.00142 0.00074
I12 0.00077 0.00078 0.00168
Au1 -0.00063 0.00089 0.00340
Au2 0.00217 -0.00052 -0.00208
Hg1 -0.04389 0.02182 0.06205
Hg2 0.00006 0.00091 -0.00049
Hg3 0.00113 0.00286 0.00015

I1 moved by -0.00027 -0.00269 -0.01475
Cu1 -0.00233 -0.00254 -0.00056
Sr1 0.00155 0.00099 0.00431
I1 -0.03602 0.02488 0.07987
I2 -0.00333 -0.00162 -0.00416
I3 0.00215 0.00116 -0.00328
I4 0.00275 0.00520 -0.00582
I5 -0.00074 0.00004 0.00057
I6 -0.00053 0.00163 -0.00124
I7 -0.00981 -0.00187 -0.00628
I8 -0.00326 0.00138 0.00090
I9 0.00015 0.00019 0.00140
I10 -0.00370 0.00195 -0.00451
I11 -0.00255 -0.00216 -0.00407
I12 0.00088 0.00069 0.00135
Au1 0.00137 -0.00144 0.00389
Au2 0.00227 -0.00049 -0.00076
Hg1 0.04888 -0.02695 -0.06329
Hg2 -0.00029 0.00105 0.00200
Hg3 0.00255 -0.00212 -0.00033

I2 moved by 0.01500 -0.00002 -0.00001
Cu1 -0.00219 -0.00218 -0.00163
Sr1 0.00156 0.00112 0.00130
I1 0.00349 0.00064 0.00053
I2 -0.05587 -0.02747 -0.03883
I3 0.00192 0.00126 -0.00167
I4 0.00105 0.00098 -0.00160
I5 -0.00084 -0.00003 0.00103
I6 -0.00028 0.00204 0.00010
I7 -0.00116 -0.00003 0.00134
I8 -0.00445 0.00153 -0.00246
I9 0.00126 0.00141 -0.00044
I10 -0.00012 0.00261 -0.00064
I11 -0.00255 -0.00179 -0.00188
I12 0.00170 -0.00068 0.00218
Au1 0.05230 0.02619 0.04177
Au2 0.00213 -0.00420 -0.00049
Hg1 0.00104 -0.00219 0.00113
Hg2 -0.00016 0.00093 0.00099
Hg3 0.00118 -0.00012 -0.00074

I2 moved by -0.01500 0.00002 0.00001
Cu1 -0.00259 -0.00315 -0.00053
Sr1 0.00159 0.00126 0.00064
I1 -0.00206 -0.00273 -0.00524
I2 0.05352 0.02636 0.03507
I3 0.00206 0.00094 -0.00249
I4 0.00095 0.00064 -0.00138
I5 -0.00091 -0.00001 0.00132
I6 -0.00058 0.00099 -0.00027
I7 -0.00102 -0.00022 0.00171
I8 -0.00043 0.00193 0.00545
I9 -0.00280 0.00135 -0.00117
I10 -0.00167 -0.00587 0.00046
I11 -0.00258 -0.00179 -0.00146
I12 -0.00005 0.00212 0.00089
Au1 -0.04958 -0.02501 -0.03203
Au2 0.00223 0.00322 -0.00235
Hg1 0.00147 -0.00190 0.00029
Hg2 -0.00008 0.00102 0.00056
Hg3 0.00253 0.00086 0.00052

I2 moved by 0.00263 0.01477 0.00000
Cu1 -0.00225 -0.00260 -0.00090
Sr1 0.00157 0.00110 0.00149
I1 0.00260 0.00019 0.00003
I2 -0.03698 -0.04526 -0.03334
I3 0.00200 0.00118 -0.00216
I4 0.00095 0.00079 -0.00181
I5 -0.00085 0.00000 0.00093
I6 -0.00050 0.00174 -0.00032
I7 -0.00123 -0.00007 0.00159
I8 -0.00201 0.00183 0.00662
I9 -0.00197 0.00226 -0.00445
I10 0.00254 0.01627 0.00128
I11 -0.00258 -0.00171 -0.00199
I12 0.00065 0.00089 0.00080
Au1 0.03358 0.02209 0.03087
Au2 0.00229 -0.00144 0.00087
Hg1 0.00132 -0.00196 0.00094
Hg2 -0.00020 0.00089 0.00125
Hg3 0.00109 0.00380 -0.00171

I2 moved by -0.00263 -0.01477 0.00000
Cu1 -0.00255 -0.00274 -0.00125
Sr1 0.00158 0.00127 0.00044
I1 -0.00126 -0.00227 -0.00472
I2 0.03539 0.04555 0.03138
I3 0.00198 0.00103 -0.00199
I4 0.00105 0.00082 -0.00117
I5 -0.00090 -0.00005 0.00142
I6 -0.00036 0.00129 0.00014
I7 -0.00096 -0.00019 0.00146
I8 -0.00297 0.00147 -0.00380
I9 0.00041 0.00045 0.00284
I10 -0.00410 -0.01945 -0.00132
I11 -0.00254 -0.00187 -0.00135
I12 0.00101 0.00059 0.00224
Au1 -0.03165 -0.02240 -0.02275
Au2 0.00215 0.00038 -0.00371
Hg1 0.00121 -0.00211 0.00050
Hg2 -0.00004 0.00107 0.00029
Hg3 0.00256 -0.00284 0.00135

I2 moved by 0.00027 0.00269 0.01475
Cu1 -0.00224 -0.00252 -0.00114
Sr1 0.00157 0.00117 0.00007
I1 0.00284 0.00009 0.00146
I2 -0.04334 -0.03394 -0.06457
I3 0.00178 0.00107 -0.00147
I4 0.00099 0.00063 -0.00128
I5 -0.00094 -0.00008 0.00152
I6 -0.00040 0.00182 0.00041
I7 -0.00135 -0.00026 0.00191
I8 -0.00062 0.01017 0.01234
I9 -0.00012 -0.00134 0.00261
I10 -0.00173 0.00323 -0.00145
I11 -0.00257 -0.00188 -0.00118
I12 0.00204 -0.00179 0.00341
Au1 0.03895 0.02247 0.04136
Au2 0.00202 -0.00134 0.00586
Hg1 0.00136 -0.00133 0.00035
Hg2 0.00001 0.00117 0.00001
Hg3 0.00178 0.00267 -0.00022

I2 moved by -0.00027 -0.00269 -0.01475
Cu1 -0.00254 -0.00281 -0.00102
Sr1 0.00158 0.00121 0.00185
I1 -0.00152 -0.00219 -0.00618
I2 0.04115 0.03351 0.06207
I3 0.00219 0.00114 -0.00266
I4 0.00101 0.00098 -0.00168
I5 -0.00081 0.00004 0.00083
I6 -0.00046 0.00122 -0.00058
I7 -0.00082 0.00001 0.00115
I8 -0.00434 -0.00658 -0.00922
I9 -0.00141 0.00413 -0.00424
I10 -0.00001 -0.00656 0.00125
I11 -0.00256 -0.00170 -0.00215
I12 -0.00036 0.00321 -0.00034
Au1 -0.03639 -0.02195 -0.03324
Au2 0.00245 0.00026 -0.00844
Hg1 0.00117 -0.00276 0.00107
Hg2 -0.00025 0.00079 0.00152
Hg3 0.00193 -0.00194 0.00001

I3 moved by 0.01500 -0.00002 -0.00001
Cu1 -0.00412 -0.00357 -0.00127
Sr1 0.01327 -0.00097 0.00197
I1 0.00073 -0.00100 -0.00248
I2 -0.00025 0.00043 -0.00078
I3 -0.01207 0.00310 -0.00258
I4 0.00106 0.00092 -0.00167
I5 -0.00098 -0.00027 0.00072
I6 -0.00131 0.00272 0.00003
I7 -0.00111 -0.00009 0.00144
I8 -0.00316 0.00139 0.00213
I9 -0.00076 0.00136 -0.00088
I10 -0.00079 -0.00166 -0.00027
I11 -0.00288 -0.00138 -0.00224
I12 0.00716 -0.00002 0.00165
Au1 -0.00019 -0.00068 0.00400
Au2 0.00256 0.00088 -0.00191
Hg1 0.00123 -0.00210 0.00100
Hg2 -0.00023 0.00059 0.00104
Hg3 0.00185 0.00033 0.00011

I3 moved by -0.01500 0.00002 0.00001
Cu1 -0.00065 -0.00161 -0.00068
Sr1 -0.01011 0.00268 0.00038
I1 0.00065 -0.00105 -0.00213
I2 -0.00010 0.00038 -0.00035
I3 0.01603 -0.00047 -0.00215
I4 0.00095 0.00069 -0.00130
I5 -0.00078 0.00021 0.00165
I6 0.00043 0.00041 -0.00023
I7 -0.00108 -0.00016 0.00163
I8 -0.00184 0.00190 0.00060
I9 -0.00079 0.00136 -0.00068
I10 -0.00093 -0.00170 0.00012
I11 -0.00225 -0.00217 -0.00113
I12 -0.00552 0.00150 0.00138
Au1 0.00096 0.00013 0.00326
Au2 0.00187 -0.00191 -0.00091
Hg1 0.00130 -0.00197 0.00042
Hg2 -0.00001 0.00137 0.00048
Hg3 0.00184 0.00042 -0.00036

I3 moved by 0.00263 0.01477 0.00000
Cu1 -0.00252 0.02251 0.02373
Sr1 0.00258 0.01986 -0.00781
I1 0.00071 -0.00104 -0.00240
I2 -0.00003 0.00046 -0.00065
I3 0.00123 -0.06534 -0.02024
I4 0.00097 0.00085 -0.00134
I5 -0.00154 0.00069 0.00188
I6 0.00050 0.01842 0.00063
I7 -0.00113 -0.00014 0.00145
I8 -0.00413 0.00317 -0.00232
I9 -0.00079 0.00138 -0.00078
I10 -0.00088 -0.00171 0.00004
I11 -0.00278 -0.00130 -0.00586
I12 0.00228 0.00352 0.00625
Au1 0.00003 -0.00020 0.00385
Au2 0.00218 -0.00022 0.00199
Hg1 0.00124 -0.00198 0.00085
Hg2 0.00026 0.00072 0.00081
Hg3 0.00182 0.00033 -0.00012

I3 moved by -0.00263 -0.01477 0.00000
Cu1 -0.00218 -0.02913 -0.02753
Sr1 0.00039 -0.01806 0.01021
I1 0.00067 -0.00101 -0.00223
I2 -0.00031 0.00035 -0.00048
I3 0.00288 0.06949 0.01734
I4 0.00103 0.00077 -0.00164
I5 -0.00023 -0.00072 0.00049
I6 -0.00133 -0.01555 -0.00087
I7 -0.00106 -0.00011 0.00161
I8 -0.00090 0.00011 0.00500
I9 -0.00075 0.00134 -0.00078
I10 -0.00084 -0.00165 -0.00020
I11 -0.00236 -0.00221 0.00249
I12 -0.00068 -0.00205 -0.00327
Au1 0.00074 -0.00034 0.00340
Au2 0.00225 -0.00077 -0.00474
Hg1 0.00129 -0.00210 0.00058
Hg2 -0.00049 0.00121 0.00073
Hg3 0.00188 0.00042 -0.00011

I3 moved by 0.00027 0.00269 0.01475
Cu1 -0.00085 0.02551 0.02644
Sr1 0.00216 -0.00036 0.00761
I1 0.00046 -0.00131 -0.00106
I2 0.00026 0.00026 0.00004
I3 0.00175 -0.02878 -0.06219
I4 0.00051 -0.00003 0.00009
I5 -0.00167 0.00023 0.00279
I6 -0.00040 0.00745 -0.00380
I7 -0.00093 -0.00035 0.00207
I8 -0.00002 -0.00395 0.00666
I9 -0.00098 0.00141 0.00009
I10 -0.00071 -0.00152 0.00117
I11 -0.00220 -0.00719 0.00693
I12 -0.00034 0.00899 0.01099
Au1 0.00195 0.00099 0.00143
Au2 -0.00227 -0.00389 0.00499
Hg1 0.00149 -0.00154 -0.00123
Hg2 0.00026 0.00347 -0.00091
Hg3 0.00155 0.00062 -0.00211

I3 moved by -0.00027 -0.00269 -0.01475
Cu1 -0.00399 -0.03303 -0.03021
Sr1 0.00098 0.00267 -0.00572
I1 0.00092 -0.00073 -0.00356
I2 -0.00060 0.00055 -0.00117
I3 0.00223 0.03326 0.05994
I4 0.00149 0.00164 -0.00305
I5 -0.00011 -0.00021 -0.00038
I6 -0.00046 -0.00446 0.00369
I7 -0.00126 0.00010 0.00099
I8 -0.00505 0.00741 -0.00408
I9 -0.00056 0.00132 -0.00166
I10 -0.00102 -0.00185 -0.00133
I11 -0.00292 0.00350 -0.01011
I12 0.00202 -0.00769 -0.00817
Au1 -0.00124 -0.00158 0.00587
Au2 0.00687 0.00300 -0.00806
Hg1 0.00104 -0.00253 0.00267
Hg2 -0.00048 -0.00150 0.00246
Hg3 0.00215 0.00013 0.00189

I4 moved by 0.01500 -0.00002 -0.00001
Cu1 -0.00239 -0.00257 -0.00105
Sr1 0.00161 0.00176 0.00142
I1 0.00198 0.00038 -0.00436
I2 -0.00013 0.00035 -0.00057
I3 0.00204 0.00106 -0.00257
I4 -0.03697 0.01438 0.04560
I5 -0.00278 0.00245 0.00459
I6 -0.00042 0.00144 -0.00020
I7 0.00071 -0.00367 0.00148
I8 -0.00255 0.00167 0.00131
I9 0.00380 0.00067 -0.00212
I10 -0.00102 -0.00155 -0.00020
I11 -0.00314 0.00124 -0.00523
I12 0.00085 0.00071 0.00149
Au1 0.00037 -0.00028 0.00373
Au2 0.00224 -0.00049 -0.00134
Hg1 0.00097 -0.00348 0.00170
Hg2 0.03381 -0.01410 -0.04422
Hg3 0.00101 0.00004 0.00053

I4 moved by -0.01500 0.00002 0.00001
Cu1 -0.00239 -0.00275 -0.00111
Sr1 0.00154 0.00060 0.00050
I1 -0.00058 -0.00243 -0.00027
I2 -0.00022 0.00046 -0.00057
I3 0.00194 0.00114 -0.00159
I4 0.03818 -0.01237 -0.04686
I5 0.00110 -0.00257 -0.00241
I6 -0.00045 0.00160 0.00002
I7 -0.00294 0.00341 0.00158
I8 -0.00247 0.00165 0.00140
I9 -0.00539 0.00215 0.00068
I10 -0.00070 -0.00180 0.00005
I11 -0.00201 -0.00484 0.00191
I12 0.00081 0.00076 0.00154
Au1 0.00039 -0.00027 0.00355
Au2 0.00221 -0.00053 -0.00149
Hg1 0.00154 -0.00060 -0.00027
Hg2 -0.03325 0.01569 0.04406
Hg3 0.00270 0.00071 -0.00075

I4 moved by 0.00263 0.01477 0.00000
Cu1 -0.00238 -0.00247 -0.00092
Sr1 0.00157 0.00207 0.00253
I1 0.00323 0.00111 -0.00739
I2 0.00000 0.00035 -0.00074
I3 0.00211 0.00112 -0.00300
I4 0.00761 -0.02854 -0.00834
I5 -0.00104 -0.00086 0.00403
I6 -0.00047 0.00133 -0.00032
I7 -0.00634 0.01075 0.00293
I8 -0.00264 0.00165 0.00131
I9 0.00025 0.00201 -0.00039
I10 -0.00083 -0.00141 -0.00033
I11 -0.00254 0.00290 -0.00743
I12 0.00083 0.00063 0.00140
Au1 0.00037 -0.00037 0.00396
Au2 0.00225 -0.00046 -0.00113
Hg1 0.00192 0.00518 -0.00033
Hg2 -0.00524 0.00520 0.01328
Hg3 0.00134 -0.00019 0.00087

I4 moved by -0.00263 -0.01477 0.00000
Cu1 -0.00240 -0.00286 -0.00124
Sr1 0.00158 0.00031 -0.00062
I1 -0.00189 -0.00315 0.00283
I2 -0.00035 0.00046 -0.00039
I3 0.00187 0.00109 -0.00114
I4 -0.00544 0.03062 0.00483
I5 -0.00066 0.00079 -0.00171
I6 -0.00040 0.00170 0.00015
I7 0.00422 -0.01114 0.00006
I8 -0.00238 0.00167 0.00140
I9 -0.00176 0.00074 -0.00115
I10 -0.00089 -0.00195 0.00019
I11 -0.00256 -0.00651 0.00406
I12 0.00083 0.00084 0.00164
Au1 0.00038 -0.00018 0.00331
Au2 0.00220 -0.00055 -0.00170
Hg1 0.00060 -0.00985 0.00202
Hg2 0.00471 -0.00294 -0.01140
Hg3 0.00235 0.00092 -0.00112

I4 moved by 0.00027 0.00269 0.01475
Cu1 -0.00245 -0.00284 -0.00156
Sr1 0.00159 0.00125 -0.00106
I1 -0.00137 -0.00403 0.00177
I2 -0.00025 0.00009 -0.00034
I3 0.00183 0.00129 -0.00070
I4 0.04678 -0.01905 -0.08500
I5 0.00391 -0.00068 0.00391
I6 -0.00038 0.00119 0.00073
I7 -0.00144 0.00214 0.00021
I8 -0.00226 0.00166 0.00133
I9 -0.00121 0.00314 0.00344
I10 -0.00034 -0.00205 0.00113
I11 -0.00321 -0.00829 0.00442
I12 0.00084 0.00090 0.00181
Au1 0.00029 0.00018 0.00299
Au2 0.00219 -0.00050 -0.00184
Hg1 0.00167 0.00089 0.00056
Hg2 -0.04724 0.02325 0.06960
Hg3 0.00106 0.00147 -0.00139

I4 moved by -0.00027 -0.00269 -0.01475
Cu1 -0.00233 -0.00249 -0.00060
Sr1 0.00156 0.00111 0.00297
I1 0.00273 0.00194 -0.00636
I2 -0.00010 0.00071 -0.00080
I3 0.00215 0.00092 -0.00345
I4 -0.04745 0.02144 0.08515
I5 -0.00561 0.00055 -0.00181
I6 -0.00049 0.00185 -0.00090
I7 -0.00076 -0.00238 0.00286
I8 -0.00276 0.00166 0.00138
I9 -0.00037 -0.00033 -0.00488
I10 -0.00137 -0.00131 -0.00127
I11 -0.00190 0.00483 -0.00783
I12 0.00081 0.00057 0.00122
Au1 0.00047 -0.00073 0.00429
Au2 0.00226 -0.00051 -0.00098
Hg1 0.00087 -0.00494 0.00091
Hg2 0.04966 -0.02218 -0.07106
Hg3 0.00264 -0.00071 0.00116

I5 moved by 0.01500 -0.00002 -0.00001
Cu1 -0.00216 -0.00243 -0.00080
Sr1 0.00261 -0.00032 0.00047
I1 0.00068 -0.00109 -0.00244
I2 -0.00014 0.00042 -0.00064
I3 0.00189 0.00045 -0.00275
I4 -0.00097 0.00099 0.00344
I5 -0.03895 0.02054 0.03860
I6 0.00128 0.00132 0.00034
I7 -0.00080 0.00133 0.00000
I8 -0.00255 0.00162 0.00140
I9 -0.00064 0.00114 -0.00130
I10 -0.00085 -0.00164 -0.00025
I11 0.00138 -0.00569 -0.00006
I12 0.00100 0.00059 0.00136
Au1 0.00037 -0.00033 0.00377
Au2 0.00224 -0.00051 -0.00130
Hg1 0.00112 -0.00148 0.00096
Hg2 0.03260 -0.01530 -0.04099
Hg3 0.00188 0.00040 0.00019

I5 moved by -0.01500 0.00002 0.00001
Cu1 -0.00262 -0.00290 -0.00135
Sr1 0.00054 0.00269 0.00145
I1 0.00070 -0.00095 -0.00218
I2 -0.00021 0.00039 -0.00050
I3 0.00209 0.00175 -0.00141
I4 0.00292 0.00068 -0.00625
I5 0.03816 -0.02157 -0.03802
I6 -0.00213 0.00174 -0.00058
I7 -0.00138 -0.00158 0.00306
I8 -0.00247 0.00170 0.00131
I9 -0.00091 0.00159 -0.00025
I10 -0.00087 -0.00172 0.00010
I11 -0.00648 0.00222 -0.00328
I12 0.00066 0.00088 0.00167
Au1 0.00038 -0.00022 0.00351
Au2 0.00221 -0.00050 -0.00153
Hg1 0.00141 -0.00258 0.00047
Hg2 -0.03381 0.01807 0.04421
Hg3 0.00182 0.00035 -0.00043

I5 moved by 0.00263 0.01477 0.00000
Cu1 -0.00253 -0.00211 -0.00087
Sr1 0.00168 0.00966 -0.00052
I1 0.00068 -0.00107 -0.00239
I2 -0.00018 0.00043 -0.00064
I3 0.00174 0.00173 -0.00212
I4 0.00311 -0.00045 -0.00105
I5 0.01302 -0.03240 -0.01738
I6 -0.00075 0.00052 -0.00118
I7 -0.00025 0.00063 -0.00071
I8 -0.00258 0.00167 0.00126
I9 -0.00071 0.00141 -0.00107
I10 -0.00089 -0.00166 -0.00021
I11 -0.00430 0.00938 -0.00263
I12 0.00078 0.00054 0.00152
Au1 0.00036 -0.00032 0.00379
Au2 0.00226 -0.00034 -0.00117
Hg1 0.00117 -0.00146 0.00129
Hg2 -0.01448 0.01347 0.02390
Hg3 0.00187 0.00036 0.00019

I5 moved by -0.00263 -0.01477 0.00000
Cu1 -0.00226 -0.00321 -0.00127
Sr1 0.00145 -0.00679 0.00219
I1 0.00070 -0.00097 -0.00223
I2 -0.00017 0.00038 -0.00049
I3 0.00224 0.00046 -0.00206
I4 -0.00115 0.00203 -0.00189
I5 -0.01478 0.03207 0.01989
I6 -0.00012 0.00248 0.00104
I7 -0.00195 -0.00087 0.00379
I8 -0.00244 0.00165 0.00145
I9 -0.00083 0.00131 -0.00050
I10 -0.00084 -0.00170 0.00005
I11 -0.00078 -0.01287 -0.00068
I12 0.00088 0.00092 0.00151
Au1 0.00040 -0.00023 0.00349
Au2 0.00219 -0.00067 -0.00165
Hg1 0.00135 -0.00263 0.00015
Hg2 0.01427 -0.01175 -0.02236
Hg3 0.00183 0.00039 -0.00042

I5 moved by 0.00027 0.00269 0.01475
Cu1 -0.00246 -0.00194 -0.00128
Sr1 0.00173 0.00321 0.00285
I1 0.00067 -0.00108 -0.00171
I2 -0.00032 0.00019 -0.00020
I3 0.00150 0.00197 -0.00064
I4 0.00483 0.00287 0.00103
I5 0.04095 -0.03224 -0.07096
I6 0.00002 -0.00186 0.00470
I7 -0.00167 -0.00260 0.00402
I8 -0.00229 0.00176 0.00112
I9 -0.00109 0.00171 0.00040
I10 -0.00071 -0.00196 0.00092
I11 -0.00432 0.00350 -0.00477
I12 0.00093 0.00062 0.00184
Au1 0.00024 0.00006 0.00308
Au2 0.00218 -0.00027 -0.00156
Hg1 0.00141 -0.00147 -0.00042
Hg2 -0.04314 0.02716 0.06351
Hg3 0.00155 0.00038 -0.00196

I5 moved by -0.00027 -0.00269 -0.01475
Cu1 -0.00233 -0.00340 -0.00088
Sr1 0.00142 -0.00083 -0.00099
I1 0.00071 -0.00096 -0.00293
I2 -0.00003 0.00062 -0.00094
I3 0.00250 0.00018 -0.00356
I4 -0.00289 -0.00117 -0.00375
I5 -0.04039 0.03074 0.07109
I6 -0.00090 0.00499 -0.00499
I7 -0.00053 0.00231 -0.00094
I8 -0.00272 0.00155 0.00159
I9 -0.00046 0.00102 -0.00198
I10 -0.00102 -0.00140 -0.00108
I11 -0.00081 -0.00708 0.00142
I12 0.00073 0.00086 0.00119
Au1 0.00051 -0.00062 0.00419
Au2 0.00227 -0.00074 -0.00127
Hg1 0.00112 -0.00258 0.00188
Hg2 0.04066 -0.02383 -0.05978
Hg3 0.00215 0.00036 0.00173

I6 moved by 0.01500 -0.00002 -0.00001
Cu1 -0.00114 -0.00272 -0.00117
Sr1 0.01831 0.00052 -0.00008
I1 0.00071 -0.00098 -0.00222
I2 -0.00003 0.00031 -0.00053
I3 0.00112 0.00212 -0.00225
I4 0.00101 0.00077 -0.00142
I5 0.00083 -0.00065 0.00175
I6 -0.02818 0.00217 0.00133
I7 -0.00105 -0.00008 0.00156
I8 -0.00031 0.00091 0.00102
I9 -0.00076 0.00136 -0.00077
I10 -0.00081 -0.00180 -0.00015
I11 -0.00150 -0.00179 -0.00149
I12 0.00664 0.00056 0.00120
Au1 0.00015 -0.00017 0.00361
Au2 0.00210 -0.00014 -0.00134
Hg1 0.00127 -0.00203 0.00059
Hg2 -0.00018 0.00124 0.00050
Hg3 0.00184 0.00042 -0.00014

I6 moved by -0.01500 0.00002 0.00001
Cu1 -0.00367 -0.00278 -0.00086
Sr1 -0.01516 0.00259 0.00271
I1 0.00067 -0.00107 -0.00240
I2 -0.00032 0.00050 -0.00061
I3 0.00286 0.00001 -0.00194
I4 0.00099 0.00084 -0.00155
I5 -0.00258 0.00060 0.00065
I6 0.02734 0.00040 -0.00220
I7 -0.00114 -0.00017 0.00151
I8 -0.00472 0.00236 0.00162
I9 -0.00078 0.00137 -0.00079
I10 -0.00091 -0.00156 0.00000
I11 -0.00362 -0.00180 -0.00185
I12 -0.00498 0.00094 0.00177
Au1 0.00062 -0.00039 0.00367
Au2 0.00236 -0.00085 -0.00150
Hg1 0.00126 -0.00204 0.00084
Hg2 -0.00006 0.00072 0.00104
Hg3 0.00185 0.00033 -0.00010

I6 moved by 0.00263 0.01477 0.00000
Cu1 -0.00083 0.03256 -0.02222
Sr1 0.00365 0.02166 0.01649
I1 0.00073 -0.00098 -0.00242
I2 0.00036 0.00052 -0.00030
I3 0.00298 0.01816 0.00081
I4 0.00093 0.00063 -0.00177
I5 -0.00079 -0.00106 -0.00199
I6 -0.00462 -0.07522 0.00890
I7 -0.00105 -0.00001 0.00129
I8 -0.00282 0.00344 0.00389
I9 -0.00070 0.00135 -0.00097
I10 -0.00087 -0.00150 -0.00031
I11 -0.00231 -0.00215 0.00033
I12 0.00114 0.00477 -0.00607
Au1 -0.00016 -0.00064 0.00257
Au2 0.00167 -0.00266 -0.00093
Hg1 0.00124 -0.00212 0.00101
Hg2 -0.00044 0.00293 0.00148
Hg3 0.00190 0.00033 0.00021

I6 moved by -0.00263 -0.01477 0.00000
Cu1 -0.00400 -0.03579 0.01851
Sr1 -0.00028 -0.01898 -0.01402
I1 0.00065 -0.00107 -0.00220
I2 -0.00072 0.00029 -0.00084
I3 0.00095 -0.01578 -0.00490
I4 0.00108 0.00098 -0.00120
I5 -0.00097 0.00105 0.00432
I6 0.00359 0.07564 -0.00797
I7 -0.00114 -0.00024 0.00178
I8 -0.00220 -0.00014 -0.00119
I9 -0.00084 0.00138 -0.00059
I10 -0.00085 -0.00186 0.00015
I11 -0.00281 -0.00143 -0.00368
I12 0.00052 -0.00333 0.00903
Au1 0.00093 0.00010 0.00470
Au2 0.00280 0.00171 -0.00192
Hg1 0.00129 -0.00195 0.00042
Hg2 0.00021 -0.00099 0.00007
Hg3 0.00180 0.00042 -0.00045

I6 moved by 0.00027 0.00269 0.01475
Cu1 -0.00310 -0.01291 0.00910
Sr1 0.00097 0.01732 0.01810
I1 0.00056 -0.00110 -0.00116
I2 0.00009 0.00017 0.00001
I3 0.00231 0.00488 -0.00545
I4 0.00088 0.00056 -0.00069
I5 -0.00042 -0.00141 0.00569
I6 0.00091 -0.00458 -0.04307
I7 -0.00095 -0.00026 0.00223
I8 -0.00259 0.00427 0.00529
I9 -0.00084 0.00136 -0.00005
I10 -0.00081 -0.00188 0.00052
I11 -0.00256 -0.00089 0.00136
I12 0.00065 -0.00648 0.00849
Au1 -0.00040 -0.00004 0.00284
Au2 0.00228 0.00075 0.00070
Hg1 0.00149 -0.00186 -0.00110
Hg2 -0.00008 0.00135 -0.00117
Hg3 0.00162 0.00075 -0.00167

I6 moved by -0.00027 -0.00269 -0.01475
Cu1 -0.00170 0.00797 -0.01130
Sr1 0.00218 -0.01434 -0.01582
I1 0.00082 -0.00094 -0.00347
I2 -0.00046 0.00064 -0.00116
I3 0.00167 -0.00272 0.00127
I4 0.00112 0.00105 -0.00229
I5 -0.00131 0.00133 -0.00325
I6 -0.00180 0.00668 0.04271
I7 -0.00124 0.00001 0.00082
I8 -0.00241 -0.00106 -0.00272
I9 -0.00070 0.00137 -0.00152
I10 -0.00091 -0.00149 -0.00068
I11 -0.00257 -0.00266 -0.00467
I12 0.00103 0.00805 -0.00552
Au1 0.00117 -0.00052 0.00445
Au2 0.00218 -0.00173 -0.00357
Hg1 0.00103 -0.00222 0.00253
Hg2 -0.00017 0.00061 0.00273
Hg3 0.00207 -0.00001 0.00144

I7 moved by 0.01500 -0.00002 -0.00001
Cu1 -0.00240 -0.00269 -0.00113
Sr1 0.00168 0.00117 0.00064
I1 -0.00280 0.00101 0.00634
I2 -0.00025 0.00028 -0.00081
I3 0.00197 0.00107 -0.00190
I4 0.00284 -0.00487 -0.00083
I5 -0.00060 0.00079 0.00045
I6 -0.00039 0.00155 0.00005
I7 -0.04505 0.01789 0.03822
I8 -0.00243 0.00167 0.00139
I9 -0.00149 0.00257 -0.00265
I10 -0.00080 -0.00181 -0.00014
I11 0.00109 -0.00070 0.00012
I12 0.00082 0.00074 0.00153
Au1 0.00039 -0.00025 0.00353
Au2 0.00220 -0.00050 -0.00148
Hg1 0.04324 -0.01987 -0.04386
Hg2 0.00006 0.00060 0.00057
Hg3 0.00192 0.00134 -0.00004

I7 moved by -0.01500 0.00002 0.00001
Cu1 -0.00239 -0.00264 -0.00103
Sr1 0.00147 0.00120 0.00127
I1 0.00403 -0.00298 -0.01074
I2 -0.00011 0.00054 -0.00032
I3 0.00201 0.00114 -0.00225
I4 -0.00080 0.00654 -0.00214
I5 -0.00117 -0.00083 0.00191
I6 -0.00047 0.00148 -0.00022
I7 0.04440 -0.01928 -0.03743
I8 -0.00258 0.00165 0.00132
I9 -0.00005 0.00017 0.00106
I10 -0.00092 -0.00156 -0.00002
I11 -0.00615 -0.00297 -0.00359
I12 0.00083 0.00073 0.00150
Au1 0.00036 -0.00031 0.00374
Au2 0.00225 -0.00051 -0.00135
Hg1 -0.04219 0.01684 0.04751
Hg2 -0.00030 0.00138 0.00097
Hg3 0.00178 -0.00057 -0.00018

I7 moved by 0.00263 0.01477 0.00000
Cu1 -0.00237 -0.00265 -0.00101
Sr1 0.00163 0.00121 0.00139
I1 0.00242 -0.00207 0.00110
I2 -0.00010 0.00043 -0.00076
I3 0.00202 0.00108 -0.00227
I4 -0.00217 0.01141 -0.00112
I5 0.00062 0.00061 -0.00155
I6 -0.00038 0.00163 -0.00022
I7 0.00924 -0.02847 -0.02031
I8 -0.00254 0.00165 0.00138
I9 -0.00088 0.00308 -0.00387
I10 -0.00084 -0.00171 -0.00010
I11 -0.00075 0.00055 0.00126
I12 0.00082 0.00072 0.00146
Au1 0.00033 -0.00025 0.00378
Au2 0.00224 -0.00052 -0.00135
Hg1 -0.01090 0.00967 0.02035
Hg2 -0.00038 0.00270 0.00127
Hg3 0.00198 0.00093 0.00057

I7 moved by -0.00263 -0.01477 0.00000
Cu1 -0.00241 -0.00268 -0.00114
Sr1 0.00151 0.00117 0.00055
I1 -0.00109 0.00001 -0.00567
I2 -0.00025 0.00038 -0.00038
I3 0.00196 0.00113 -0.00189
I4 0.00413 -0.00971 -0.00178
I5 -0.00234 -0.00066 0.00385
I6 -0.00048 0.00140 0.00004
I7 -0.01152 0.02837 0.02350
I8 -0.00248 0.00167 0.00133
I9 -0.00067 -0.00035 0.00234
I10 -0.00088 -0.00165 -0.00006
I11 -0.00442 -0.00417 -0.00470
I12 0.00083 0.00075 0.00157
Au1 0.00043 -0.00031 0.00351
Au2 0.00221 -0.00049 -0.00148
Hg1 0.01363 -0.01406 -0.01903
Hg2 0.00012 -0.00059 0.00020
Hg3 0.00171 -0.00020 -0.00079

I7 moved by 0.00027 0.00269 0.01475
Cu1 -0.00244 -0.00266 -0.00139
Sr1 0.00153 0.00193 -0.00016
I1 0.00417 0.00269 0.00526
I2 -0.00035 0.00051 -0.00023
I3 0.00190 0.00104 -0.00156
I4 0.00035 0.00425 -0.00302
I5 -0.00211 -0.00187 0.00355
I6 -0.00040 0.00129 0.00063
I7 0.03962 -0.03460 -0.07599
I8 -0.00227 0.00176 0.00142
I9 -0.00110 -0.00199 0.00227
I10 -0.00078 -0.00198 0.00003
I11 -0.00049 0.00127 0.00434
I12 0.00082 0.00077 0.00168
Au1 0.00026 -0.00030 0.00316
Au2 0.00219 -0.00044 -0.00175
Hg1 -0.04259 0.02363 0.06202
Hg2 -0.00019 0.00348 0.00031
Hg3 0.00189 0.00125 -0.00059

I7 moved by -0.00027 -0.00269 -0.01475
Cu1 -0.00235 -0.00267 -0.00076
Sr1 0.00162 0.00043 0.00207
I1 -0.00284 -0.00458 -0.00951
I2 -0.00001 0.00030 -0.00091
I3 0.00208 0.00117 -0.00259
I4 0.00165 -0.00264 0.00005
I5 0.00037 0.00187 -0.00123
I6 -0.00047 0.00175 -0.00081
I7 -0.03963 0.03328 0.07722
I8 -0.00274 0.00156 0.00129
I9 -0.00046 0.00465 -0.00379
I10 -0.00094 -0.00138 -0.00020
I11 -0.00470 -0.00498 -0.00784
I12 0.00084 0.00070 0.00135
Au1 0.00050 -0.00025 0.00412
Au2 0.00226 -0.00057 -0.00108
Hg1 0.04306 -0.02662 -0.05894
Hg2 -0.00005 -0.00155 0.00120
Hg3 0.00182 -0.00048 0.00037

I8 moved by 0.01500 -0.00002 -0.00001
Cu1 -0.00290 -0.00413 0.00150
Sr1 0.00163 0.00134 0.00034
I1 0.00082 -0.00067 -0.00161
I2 -0.00229 0.00121 0.00111
I3 0.00132 -0.00041 0.00077
I4 0.00096 0.00068 -0.00121
I5 -0.00091 -0.00008 0.00141
I6 0.00179 0.00083 -0.00005
I7 -0.00102 -0.00017 0.00177
I8 -0.07277 0.03607 -0.02813
I9 -0.00075 0.00131 -0.00081
I10 0.00256 -0.00398 0.00104
I11 -0.00254 -0.00194 -0.00114
I12 0.00147 -0.00110 0.00084
Au1 0.02879 0.01363 0.02699
Au2 0.04076 -0.04209 -0.00319
Hg1 0.00137 -0.00197 0.00013
Hg2 -0.00003 0.00114 0.00023
Hg3 0.00174 0.00036 0.00001

I8 moved by -0.01500 0.00002 0.00001
Cu1 -0.00189 -0.00120 -0.00367
Sr1 0.00152 0.00104 0.00159
I1 0.00055 -0.00137 -0.00302
I2 0.00172 -0.00047 -0.00240
I3 0.00264 0.00262 -0.00493
I4 0.00104 0.00093 -0.00176
I5 -0.00084 0.00004 0.00095
I6 -0.00262 0.00226 -0.00004
I7 -0.00117 -0.00008 0.00129
I8 0.06701 -0.02982 0.03206
I9 -0.00079 0.00141 -0.00075
I10 -0.00428 0.00066 -0.00128
I11 -0.00259 -0.00163 -0.00220
I12 0.00025 0.00228 0.00219
Au1 -0.02831 -0.01474 -0.02094
Au2 -0.03515 0.03896 0.00055
Hg1 0.00116 -0.00210 0.00130
Hg2 -0.00021 0.00081 0.00131
Hg3 0.00196 0.00039 -0.00025

I8 moved by 0.00263 0.01477 0.00000
Cu1 -0.00176 -0.00126 -0.00111
Sr1 0.00159 0.00101 0.00062
I1 0.00088 -0.00052 -0.00199
I2 -0.00076 0.00078 0.00806
I3 0.00163 0.00243 -0.00755
I4 0.00101 0.00077 -0.00144
I5 -0.00093 -0.00002 0.00132
I6 -0.00075 0.00333 0.00227
I7 -0.00107 -0.00015 0.00168
I8 0.01661 -0.09141 -0.02662
I9 -0.00071 0.00127 -0.00088
I10 -0.00045 -0.00099 -0.00372
I11 -0.00258 -0.00163 -0.00153
I12 -0.00250 0.01464 0.00001
Au1 0.01718 0.01510 0.03219
Au2 -0.03041 0.05669 -0.00288
Hg1 0.00131 -0.00199 0.00044
Hg2 -0.00009 0.00097 0.00056
Hg3 0.00180 0.00098 0.00056

I8 moved by -0.00263 -0.01477 0.00000
Cu1 -0.00301 -0.00409 -0.00105
Sr1 0.00156 0.00133 0.00131
I1 0.00050 -0.00152 -0.00264
I2 0.00032 0.00005 -0.00926
I3 0.00236 -0.00018 0.00339
I4 0.00100 0.00084 -0.00154
I5 -0.00083 -0.00002 0.00103
I6 -0.00010 -0.00025 -0.00239
I7 -0.00112 -0.00010 0.00138
I8 -0.02340 0.09686 0.03017
I9 -0.00083 0.00145 -0.00070
I10 -0.00125 -0.00242 0.00352
I11 -0.00255 -0.00193 -0.00182
I12 0.00425 -0.01325 0.00303
Au1 -0.01680 -0.01572 -0.02576
Au2 0.03694 -0.05971 0.00011
Hg1 0.00122 -0.00209 0.00099
Hg2 -0.00016 0.00098 0.00099
Hg3 0.00190 -0.00022 -0.00078

I8 moved by 0.00027 0.00269 0.01475
Cu1 -0.00218 -0.00234 -0.00127
Sr1 0.00159 0.00197 0.00128
I1 0.00098 -0.00033 -0.00190
I2 -0.00416 0.00625 0.01062
I3 0.00271 -0.00247 0.00297
I4 0.00096 0.00077 -0.00149
I5 -0.00084 -0.00012 0.00098
I6 -0.00080 0.00450 0.00395
I7 -0.00106 -0.00011 0.00162
I8 -0.02636 -0.03836 -0.06839
I9 -0.00056 0.00141 -0.00111
I10 0.00021 -0.00742 0.00422
I11 -0.00254 -0.00189 -0.00147
I12 -0.00156 0.00409 -0.00128
Au1 0.03071 0.02343 0.04923
Au2 -0.00038 0.01145 -0.00042
Hg1 0.00131 -0.00205 0.00058
Hg2 -0.00017 0.00112 0.00083
Hg3 0.00215 0.00011 0.00107

I8 moved by -0.00027 -0.00269 -0.01475
Cu1 -0.00261 -0.00297 -0.00090
Sr1 0.00156 0.00041 0.00065
I1 0.00041 -0.00172 -0.00271
I2 0.00372 -0.00565 -0.01203
I3 0.00131 0.00460 -0.00705
I4 0.00105 0.00084 -0.00148
I5 -0.00091 0.00008 0.00137
I6 -0.00004 -0.00135 -0.00398
I7 -0.00113 -0.00014 0.00145
I8 0.02381 0.04300 0.07396
I9 -0.00099 0.00132 -0.00045
I10 -0.00192 0.00417 -0.00444
I11 -0.00259 -0.00168 -0.00186
I12 0.00325 -0.00270 0.00433
Au1 -0.03215 -0.02565 -0.04481
Au2 0.00453 -0.01201 -0.00229
Hg1 0.00122 -0.00202 0.00084
Hg2 -0.00007 0.00084 0.00071
Hg3 0.00155 0.00064 -0.00131

I9 moved by 0.01500 -0.00002 -0.00001
Cu1 -0.00237 -0.00268 -0.00093
Sr1 0.00157 0.00107 0.00126
I1 0.00263 0.00236 -0.00388
I2 0.00185 -0.00120 0.00037
I3 0.00201 0.00108 -0.00228
I4 0.00559 0.00095 -0.00211
I5 -0.00074 0.00001 0.00085
I6 -0.00042 0.00159 -0.00018
I7 -0.00182 -0.00011 0.00123
I8 -0.00249 0.00171 0.00156
I9 -0.04490 -0.01850 -0.03270
I10 -0.00549 -0.00382 -0.00855
I11 -0.00261 -0.00147 -0.00186
I12 0.00079 0.00073 0.00154
Au1 0.00062 -0.00139 0.00391
Au2 0.00225 -0.00038 -0.00159
Hg1 0.00100 -0.00089 0.00113
Hg2 -0.00097 0.00033 0.00060
Hg3 0.04351 0.02061 0.04162

I9 moved by -0.01500 0.00002 0.00001
Cu1 -0.00242 -0.00264 -0.00123
Sr1 0.00157 0.00131 0.00067
I1 -0.00130 -0.00431 -0.00074
I2 -0.00221 0.00194 -0.00144
I3 0.00197 0.00113 -0.00186
I4 -0.00361 0.00055 -0.00101
I5 -0.00101 -0.00006 0.00150
I6 -0.00045 0.00145 0.00000
I7 -0.00038 -0.00015 0.00185
I8 -0.00253 0.00160 0.00114
I9 0.04187 0.02007 0.02900
I10 0.00393 0.00054 0.00857
I11 -0.00251 -0.00211 -0.00148
I12 0.00088 0.00074 0.00150
Au1 0.00012 0.00084 0.00337
Au2 0.00221 -0.00064 -0.00124
Hg1 0.00152 -0.00318 0.00029
Hg2 0.00073 0.00163 0.00092
Hg3 -0.03840 -0.01871 -0.03982

I9 moved by 0.00263 0.01477 0.00000
Cu1 -0.00237 -0.00264 -0.00111
Sr1 0.00157 0.00123 0.00106
I1 0.00162 0.01359 -0.00394
I2 0.00020 0.00104 -0.00330
I3 0.00200 0.00112 -0.00207
I4 0.00107 0.00159 0.00001
I5 -0.00107 0.00007 0.00145
I6 -0.00043 0.00151 -0.00011
I7 -0.00003 0.00138 -0.00217
I8 -0.00255 0.00158 0.00145
I9 -0.02784 -0.03682 -0.03362
I10 -0.00450 -0.00211 0.00226
I11 -0.00246 -0.00200 -0.00181
I12 0.00078 0.00082 0.00149
Au1 0.00022 0.00042 0.00396
Au2 0.00233 -0.00053 -0.00131
Hg1 0.00060 -0.00006 0.00172
Hg2 0.00010 0.00125 0.00073
Hg3 0.03079 0.01855 0.03532

I9 moved by -0.00263 -0.01477 0.00000
Cu1 -0.00241 -0.00268 -0.00104
Sr1 0.00158 0.00114 0.00089
I1 -0.00018 -0.01563 -0.00064
I2 -0.00057 -0.00020 0.00218
I3 0.00198 0.00109 -0.00209
I4 0.00090 0.00000 -0.00302
I5 -0.00068 -0.00012 0.00089
I6 -0.00043 0.00152 -0.00007
I7 -0.00214 -0.00163 0.00518
I8 -0.00246 0.00173 0.00126
I9 0.02551 0.03951 0.03127
I10 0.00282 -0.00127 -0.00235
I11 -0.00267 -0.00157 -0.00154
I12 0.00088 0.00064 0.00154
Au1 0.00054 -0.00099 0.00332
Au2 0.00212 -0.00048 -0.00151
Hg1 0.00189 -0.00390 -0.00036
Hg2 -0.00035 0.00070 0.00084
Hg3 -0.02634 -0.01786 -0.03475

I9 moved by 0.00027 0.00269 0.01475
Cu1 -0.00245 -0.00272 -0.00166
Sr1 0.00157 0.00159 -0.00104
I1 0.00189 0.00273 -0.00500
I2 0.00022 -0.00319 0.00302
I3 0.00189 0.00113 -0.00120
I4 -0.00041 0.00155 0.00280
I5 -0.00142 -0.00020 0.00245
I6 -0.00042 0.00133 0.00067
I7 -0.00270 -0.00260 0.00441
I8 -0.00255 0.00156 0.00106
I9 -0.03649 -0.03297 -0.07175
I10 -0.00569 0.00254 0.00725
I11 -0.00248 -0.00232 -0.00066
I12 0.00091 0.00102 0.00186
Au1 0.00049 0.00028 0.00347
Au2 0.00224 -0.00058 -0.00170
Hg1 0.00119 0.00019 0.00127
Hg2 0.00059 0.00241 -0.00051
Hg3 0.04363 0.02826 0.05523

I9 moved by -0.00027 -0.00269 -0.01475
Cu1 -0.00234 -0.00261 -0.00050
Sr1 0.00158 0.00078 0.00299
I1 -0.00052 -0.00478 0.00039
I2 -0.00057 0.00396 -0.00414
I3 0.00209 0.00108 -0.00296
I4 0.00244 0.00000 -0.00591
I5 -0.00031 0.00016 -0.00013
I6 -0.00045 0.00171 -0.00086
I7 0.00054 0.00241 -0.00140
I8 -0.00247 0.00176 0.00165
I9 0.03288 0.03437 0.06849
I10 0.00401 -0.00573 -0.00706
I11 -0.00265 -0.00124 -0.00269
I12 0.00075 0.00045 0.00117
Au1 0.00026 -0.00082 0.00383
Au2 0.00221 -0.00044 -0.00112
Hg1 0.00134 -0.00427 0.00012
Hg2 -0.00084 -0.00049 0.00206
Hg3 -0.03795 -0.02629 -0.05394

I10 moved by 0.01500 -0.00002 -0.00001
Cu1 -0.00284 -0.00267 -0.00122
Sr1 0.00157 0.00125 0.00050
I1 0.00144 -0.00437 0.00117
I2 0.00062 0.00361 -0.00205
I3 0.00206 0.00107 -0.00192
I4 0.00084 0.00086 -0.00098
I5 -0.00086 -0.00005 0.00133
I6 -0.00038 0.00149 -0.00004
I7 -0.00103 -0.00012 0.00161
I8 0.00091 0.00143 0.00245
I9 -0.00558 -0.00155 -0.00520
I10 -0.03520 -0.01502 -0.03227
I11 -0.00257 -0.00185 -0.00139
I12 0.00341 0.00050 0.00176
Au1 -0.00092 0.00106 0.00469
Au2 0.00283 -0.00082 -0.00196
Hg1 0.00144 -0.00231 0.00013
Hg2 -0.00003 0.00102 0.00035
Hg3 0.03431 0.01647 0.03303

I10 moved by -0.01500 0.00002 0.00001
Cu1 -0.00195 -0.00265 -0.00093
Sr1 0.00158 0.00113 0.00145
I1 -0.00003 0.00234 -0.00582
I2 -0.00092 -0.00280 0.00091
I3 0.00193 0.00113 -0.00224
I4 0.00115 0.00075 -0.00201
I5 -0.00089 0.00001 0.00101
I6 -0.00048 0.00154 -0.00015
I7 -0.00116 -0.00013 0.00145
I8 -0.00593 0.00184 0.00032
I9 0.00384 0.00421 0.00347
I10 0.03450 0.01242 0.03374
I11 -0.00256 -0.00172 -0.00196
I12 -0.00171 0.00101 0.00137
Au1 0.00166 -0.00169 0.00263
Au2 0.00161 -0.00018 -0.00087
Hg1 0.00108 -0.00176 0.00129
Hg2 -0.00021 0.00094 0.00121
Hg3 -0.03151 -0.01637 -0.03488

I10 moved by 0.00263 0.01477 0.00000
Cu1 -0.00205 -0.00219 -0.00170
Sr1 0.00158 0.00118 0.00167
I1 0.00014 0.00027 -0.00570
I2 0.00410 0.01800 0.00082
I3 0.00202 0.00107 -0.00187
I4 0.00110 0.00106 -0.00181
I5 -0.00084 -0.00002 0.00093
I6 -0.00054 0.00171 -0.00031
I7 -0.00120 -0.00013 0.00125
I8 -0.00421 0.00276 -0.00439
I9 -0.00378 0.00082 0.00261
I10 -0.02036 -0.04043 -0.02669
I11 -0.00254 -0.00177 -0.00208
I12 0.00057 0.00104 0.00316
Au1 -0.00028 0.00260 0.00339
Au2 0.00160 0.00065 -0.00210
Hg1 0.00109 -0.00159 0.00201
Hg2 -0.00019 0.00096 0.00128
Hg3 0.02380 0.01400 0.02953

I10 moved by -0.00263 -0.01477 0.00000
Cu1 -0.00274 -0.00314 -0.00046
Sr1 0.00157 0.00120 0.00024
I1 0.00123 -0.00236 0.00108
I2 -0.00457 -0.01736 -0.00208
I3 0.00196 0.00115 -0.00227
I4 0.00091 0.00054 -0.00115
I5 -0.00092 -0.00003 0.00143
I6 -0.00032 0.00132 0.00013
I7 -0.00099 -0.00012 0.00182
I8 -0.00083 0.00060 0.00715
I9 0.00217 0.00191 -0.00423
I10 0.01904 0.03747 0.02696
I11 -0.00259 -0.00181 -0.00124
I12 0.00110 0.00046 -0.00010
Au1 0.00117 -0.00353 0.00402
Au2 0.00286 -0.00173 -0.00068
Hg1 0.00143 -0.00248 -0.00059
Hg2 -0.00004 0.00100 0.00024
Hg3 -0.02043 -0.01307 -0.03029

I10 moved by 0.00027 0.00269 0.01475
Cu1 -0.00227 -0.00281 -0.00177
Sr1 0.00159 0.00161 -0.00132
I1 0.00205 -0.00616 0.00242
I2 0.00007 0.00500 -0.00188
I3 0.00180 0.00125 -0.00081
I4 0.00090 0.00061 -0.00030
I5 -0.00104 -0.00012 0.00215
I6 -0.00053 0.00134 0.00051
I7 -0.00117 -0.00014 0.00160
I8 -0.00174 -0.00200 0.00531
I9 -0.00963 0.00501 0.00636
I10 -0.03541 -0.02898 -0.07220
I11 -0.00254 -0.00220 -0.00037
I12 0.00056 0.00292 0.00444
Au1 0.00045 0.00322 0.00287
Au2 0.00197 -0.00126 0.00043
Hg1 0.00131 -0.00199 -0.00027
Hg2 0.00032 0.00140 -0.00134
Hg3 0.04332 0.02329 0.05416

I10 moved by -0.00027 -0.00269 -0.01475
Cu1 -0.00251 -0.00252 -0.00040
Sr1 0.00155 0.00077 0.00324
I1 -0.00071 0.00418 -0.00708
I2 -0.00040 -0.00414 0.00074
I3 0.00218 0.00096 -0.00333
I4 0.00110 0.00100 -0.00266
I5 -0.00071 0.00007 0.00020
I6 -0.00034 0.00169 -0.00069
I7 -0.00101 -0.00011 0.00147
I8 -0.00331 0.00524 -0.00256
I9 0.00813 -0.00247 -0.00824
I10 0.03591 0.02682 0.07443
I11 -0.00259 -0.00137 -0.00297
I12 0.00111 -0.00138 -0.00131
Au1 0.00033 -0.00377 0.00442
Au2 0.00246 0.00024 -0.00321
Hg1 0.00122 -0.00209 0.00168
Hg2 -0.00056 0.00056 0.00287
Hg3 -0.04185 -0.02367 -0.05661

I11 moved by 0.01500 -0.00002 -0.00001
Cu1 -0.00235 -0.00273 -0.00103
Sr1 0.02427 0.00048 -0.00054
I1 0.00078 -0.00097 -0.00234
I2 -0.00016 0.00038 -0.00057
I3 0.00167 0.00094 -0.00166
I4 0.00046 0.00093 -0.00219
I5 0.00304 -0.00255 -0.00022
I6 0.00063 0.00157 -0.00012
I7 0.00252 0.00112 0.00342
I8 -0.00248 0.00163 0.00139
I9 -0.00082 0.00148 -0.00072
I10 -0.00087 -0.00165 -0.00006
I11 -0.03232 0.00050 -0.00167
I12 0.00074 0.00075 0.00153
Au1 0.00040 -0.00027 0.00362
Au2 0.00220 -0.00055 -0.00152
Hg1 0.00052 -0.00200 0.00044
Hg2 -0.00007 0.00063 0.00238
Hg3 0.00184 0.00029 -0.00013

I11 moved by -0.01500 0.00002 0.00001
Cu1 -0.00243 -0.00259 -0.00112
Sr1 -0.02110 0.00158 0.00126
I1 0.00060 -0.00107 -0.00229
I2 -0.00019 0.00043 -0.00057
I3 0.00231 0.00125 -0.00246
I4 0.00159 0.00071 -0.00085
I5 -0.00482 0.00246 0.00258
I6 -0.00149 0.00145 -0.00006
I7 -0.00473 -0.00131 -0.00027
I8 -0.00253 0.00168 0.00132
I9 -0.00072 0.00124 -0.00085
I10 -0.00085 -0.00171 -0.00010
I11 0.02717 -0.00375 -0.00057
I12 0.00091 0.00072 0.00150
Au1 0.00036 -0.00029 0.00366
Au2 0.00225 -0.00046 -0.00131
Hg1 0.00201 -0.00208 0.00102
Hg2 -0.00018 0.00127 -0.00081
Hg3 0.00186 0.00046 -0.00009

I11 moved by 0.00263 0.01477 0.00000
Cu1 -0.00246 -0.00186 -0.00130
Sr1 0.00519 0.00709 0.01284
I1 0.00072 -0.00048 -0.00204
I2 -0.00017 0.00048 -0.00067
I3 0.00232 0.00144 -0.00744
I4 0.00387 0.00499 -0.00893
I5 -0.00405 0.01128 0.00410
I6 -0.00024 0.00117 0.00087
I7 0.00069 0.00226 0.00459
I8 -0.00265 0.00183 0.00123
I9 -0.00047 0.00111 -0.00127
I10 -0.00093 -0.00164 -0.00049
I11 -0.00580 -0.03732 -0.00378
I12 0.00081 0.00043 0.00131
Au1 0.00026 -0.00051 0.00388
Au2 0.00222 -0.00017 -0.00067
Hg1 0.00128 -0.00385 0.00058
Hg2 -0.00253 0.01332 -0.00339
Hg3 0.00194 0.00046 0.00058

I11 moved by -0.00263 -0.01477 0.00000
Cu1 -0.00232 -0.00346 -0.00087
Sr1 -0.00216 -0.00458 -0.01092
I1 0.00066 -0.00156 -0.00257
I2 -0.00018 0.00033 -0.00046
I3 0.00166 0.00072 0.00328
I4 -0.00192 -0.00340 0.00607
I5 0.00232 -0.01148 -0.00184
I6 -0.00063 0.00187 -0.00102
I7 -0.00283 -0.00249 -0.00148
I8 -0.00236 0.00149 0.00148
I9 -0.00107 0.00161 -0.00030
I10 -0.00079 -0.00172 0.00034
I11 0.00056 0.03467 -0.00012
I12 0.00084 0.00104 0.00172
Au1 0.00049 -0.00005 0.00340
Au2 0.00223 -0.00083 -0.00215
Hg1 0.00124 -0.00023 0.00085
Hg2 0.00250 -0.01223 0.00541
Hg3 0.00176 0.00029 -0.00082

I11 moved by 0.00027 0.00269 0.01475
Cu1 -0.00247 -0.00281 -0.00196
Sr1 0.00174 0.00932 0.03658
I1 0.00013 -0.00136 0.00025
I2 -0.00038 0.00014 -0.00005
I3 0.00151 -0.00286 0.00614
I4 -0.00200 -0.00358 0.00431
I5 0.00006 0.00085 -0.00116
I6 -0.00023 0.00342 0.00273
I7 0.00105 0.00300 0.00771
I8 -0.00201 0.00174 0.00151
I9 -0.00090 0.00121 0.00016
I10 -0.00059 -0.00215 0.00123
I11 -0.00332 -0.01001 -0.05655
I12 0.00088 0.00092 0.00175
Au1 0.00028 0.00017 0.00247
Au2 0.00212 -0.00067 -0.00241
Hg1 0.00161 -0.00102 -0.00204
Hg2 0.00100 0.00253 0.00199
Hg3 0.00152 0.00114 -0.00266

I11 moved by -0.00027 -0.00269 -0.01475
Cu1 -0.00232 -0.00252 -0.00020
Sr1 0.00139 -0.00730 -0.03590
I1 0.00123 -0.00068 -0.00484
I2 0.00003 0.00067 -0.00109
I3 0.00247 0.00516 -0.01045
I4 0.00396 0.00513 -0.00721
I5 -0.00183 -0.00085 0.00351
I6 -0.00063 -0.00040 -0.00293
I7 -0.00316 -0.00313 -0.00449
I8 -0.00300 0.00157 0.00120
I9 -0.00064 0.00151 -0.00173
I10 -0.00113 -0.00122 -0.00139
I11 -0.00181 0.00661 0.05437
I12 0.00078 0.00055 0.00129
Au1 0.00047 -0.00073 0.00480
Au2 0.00233 -0.00034 -0.00042
Hg1 0.00091 -0.00305 0.00346
Hg2 -0.00122 -0.00059 -0.00043
Hg3 0.00218 -0.00038 0.00242

I12 moved by 0.01500 -0.00002 -0.00001
Cu1 0.01441 0.00148 0.00325
Sr1 0.00078 0.00105 0.00070
I1 0.00063 -0.00115 -0.00235
I2 0.00071 0.00007 0.00069
I3 0.00833 0.00148 -0.00342
I4 0.00102 0.00080 -0.00147
I5 -0.00070 -0.00010 0.00129
I6 0.00539 0.00074 -0.00019
I7 -0.00110 -0.00013 0.00152
I8 -0.00199 -0.00179 -0.00046
I9 -0.00082 0.00132 -0.00070
I10 0.00169 -0.00243 -0.00031
I11 -0.00265 -0.00179 -0.00162
I12 -0.05940 0.04374 -0.00369
Au1 -0.00155 -0.00053 0.00526
Au2 0.03262 -0.04232 0.00025
Hg1 0.00126 -0.00200 0.00071
Hg2 -0.00016 0.00098 0.00067
Hg3 0.00152 0.00058 -0.00015

I12 moved by -0.01500 0.00002 0.00001
Cu1 -0.01878 -0.00653 -0.00367
Sr1 0.00237 0.00133 0.00130
I1 0.00075 -0.00089 -0.00228
I2 -0.00104 0.00075 -0.00184
I3 -0.00436 0.00076 -0.00061
I4 0.00098 0.00080 -0.00151
I5 -0.00105 0.00006 0.00106
I6 -0.00623 0.00219 0.00014
I7 -0.00109 -0.00012 0.00154
I8 -0.00320 0.00532 0.00316
I9 -0.00072 0.00141 -0.00088
I10 -0.00343 -0.00097 0.00008
I11 -0.00248 -0.00179 -0.00173
I12 0.06123 -0.04434 0.00481
Au1 0.00230 -0.00005 0.00208
Au2 -0.02861 0.04302 -0.00319
Hg1 0.00126 -0.00207 0.00073
Hg2 -0.00009 0.00097 0.00088
Hg3 0.00218 0.00017 -0.00008

I12 moved by 0.00263 0.01477 0.00000
Cu1 -0.00137 -0.00213 0.00788
Sr1 0.00146 0.00295 0.00123
I1 0.00060 -0.00118 -0.00225
I2 -0.00141 0.00074 -0.00290
I3 0.00237 0.00410 0.00553
I4 0.00098 0.00071 -0.00131
I5 -0.00099 -0.00020 0.00111
I6 0.00040 0.00549 -0.00811
I7 -0.00109 -0.00014 0.00157
I8 -0.00409 0.01530 0.00187
I9 -0.00078 0.00144 -0.00050
I10 -0.00067 -0.00148 0.00196
I11 -0.00256 -0.00210 -0.00142
I12 0.03460 -0.09624 -0.00806
Au1 0.00149 0.00295 0.00049
Au2 -0.03183 0.07008 0.00236
Hg1 0.00129 -0.00197 0.00053
Hg2 -0.00004 0.00132 0.00052
Hg3 0.00163 0.00038 -0.00049

I12 moved by -0.00263 -0.01477 0.00000
Cu1 -0.00320 -0.00325 -0.01005
Sr1 0.00169 -0.00059 0.00073
I1 0.00078 -0.00086 -0.00238
I2 0.00104 0.00006 0.00176
I3 0.00161 -0.00187 -0.00965
I4 0.00102 0.00090 -0.00167
I5 -0.00077 0.00016 0.00124
I6 -0.00127 -0.00242 0.00796
I7 -0.00110 -0.00011 0.00150
I8 -0.00101 -0.01194 0.00084
I9 -0.00076 0.00128 -0.00107
I10 -0.00107 -0.00189 -0.00215
I11 -0.00257 -0.00148 -0.00193
I12 -0.03068 0.09466 0.01082
Au1 -0.00074 -0.00345 0.00673
Au2 0.03391 -0.06812 -0.00487
Hg1 0.00124 -0.00210 0.00091
Hg2 -0.00020 0.00063 0.00103
Hg3 0.00207 0.00038 0.00027

I12 moved by 0.00027 0.00269 0.01475
Cu1 0.00325 -0.00094 0.01910
Sr1 0.00158 0.00251 0.00063
I1 0.00064 -0.00114 -0.00212
I2 0.00023 -0.00035 0.00099
I3 0.00212 0.00645 0.00813
I4 0.00098 0.00067 -0.00114
I5 -0.00105 -0.00003 0.00148
I6 -0.00066 -0.00531 0.00685
I7 -0.00108 -0.00019 0.00171
I8 -0.00348 0.00279 -0.00109
I9 -0.00075 0.00135 -0.00038
I10 -0.00067 -0.00008 0.00283
I11 -0.00255 -0.00205 -0.00136
I12 0.00311 -0.02584 -0.03876
Au1 -0.00015 -0.00051 0.00401
Au2 -0.00443 0.02250 -0.00068
Hg1 0.00133 -0.00188 0.00018
Hg2 0.00006 0.00115 0.00010
Hg3 0.00152 0.00092 -0.00051

I12 moved by -0.00027 -0.00269 -0.01475
Cu1 -0.00757 -0.00427 -0.02055
Sr1 0.00157 -0.00010 0.00133
I1 0.00074 -0.00090 -0.00250
I2 -0.00058 0.00119 -0.00215
I3 0.00187 -0.00409 -0.01209
I4 0.00103 0.00094 -0.00184
I5 -0.00071 -0.00002 0.00086
I6 -0.00023 0.00821 -0.00698
I7 -0.00111 -0.00006 0.00135
I8 -0.00156 0.00051 0.00375
I9 -0.00079 0.00137 -0.00119
I10 -0.00107 -0.00336 -0.00308
I11 -0.00258 -0.00152 -0.00199
I12 -0.00201 0.02749 0.04121
Au1 0.00089 -0.00004 0.00328
Au2 0.00903 -0.02379 -0.00240
Hg1 0.00120 -0.00219 0.00126
Hg2 -0.00030 0.00081 0.00145
Hg3 0.00218 -0.00018 0.00028

Au1 moved by 0.01500 -0.00002 -0.00001
Cu1 -0.00205 -0.00232 -0.00211
Sr1 0.00161 0.00188 0.00145
I1 0.00013 -0.00151 -0.00322
I2 0.04974 0.02339 0.03098
I3 0.00142 0.00084 -0.00040
I4 0.00099 0.00080 -0.00158
I5 -0.00088 -0.00004 0.00104
I6 -0.00066 0.00101 -0.00079
I7 -0.00108 -0.00018 0.00142
I8 0.02615 0.01418 0.03122
I9 -0.00052 0.00115 -0.00064
I10 -0.00215 -0.00220 0.00009
I11 -0.00254 -0.00191 -0.00175
I12 -0.00111 0.00219 0.00076
Au1 -0.08917 -0.04771 -0.04337
Au2 0.01640 0.01056 -0.01669
Hg1 0.00127 -0.00195 0.00091
Hg2 -0.00016 0.00103 0.00099
Hg3 0.00262 0.00079 0.00168

Au1 moved by -0.01500 0.00002 0.00001
Cu1 -0.00271 -0.00301 -0.00003
Sr1 0.00154 0.00050 0.00048
I1 0.00127 -0.00052 -0.00139
I2 -0.05213 -0.02461 -0.03490
I3 0.00257 0.00136 -0.00375
I4 0.00101 0.00081 -0.00140
I5 -0.00087 0.00000 0.00131
I6 -0.00019 0.00203 0.00061
I7 -0.00111 -0.00007 0.00164
I8 -0.03094 -0.01007 -0.02703
I9 -0.00102 0.00158 -0.00094
I10 0.00044 -0.00119 -0.00025
I11 -0.00258 -0.00167 -0.00159
I12 0.00274 -0.00076 0.00228
Au1 0.09197 0.04893 0.05121
Au2 -0.01221 -0.01205 0.01458
Hg1 0.00125 -0.00212 0.00053
Hg2 -0.00008 0.00092 0.00056
Hg3 0.00107 -0.00005 -0.00193

Au1 moved by 0.00263 0.01477 0.00000
Cu1 -0.00243 -0.00222 -0.00228
Sr1 0.00159 0.00171 0.00042
I1 0.00096 -0.00152 -0.00124
I2 0.03327 0.02225 0.02331
I3 0.00149 0.00120 -0.00052
I4 0.00100 0.00071 -0.00103
I5 -0.00093 -0.00006 0.00150
I6 -0.00036 0.00104 0.00010
I7 -0.00106 -0.00011 0.00148
I8 0.01681 0.01673 0.02895
I9 -0.00183 0.00222 -0.00035
I10 0.00025 0.00121 0.00289
I11 -0.00255 -0.00204 -0.00119
I12 0.00027 0.00420 0.00058
Au1 -0.06248 -0.04735 -0.02653
Au2 0.01380 0.00660 -0.02047
Hg1 0.00120 -0.00228 0.00028
Hg2 0.00002 0.00115 0.00007
Hg3 0.00099 -0.00343 -0.00598

Au1 moved by -0.00263 -0.01477 0.00000
Cu1 -0.00239 -0.00314 0.00017
Sr1 0.00155 0.00065 0.00150
I1 0.00042 -0.00053 -0.00339
I2 -0.03511 -0.02167 -0.02534
I3 0.00249 0.00102 -0.00365
I4 0.00101 0.00090 -0.00194
I5 -0.00082 0.00002 0.00085
I6 -0.00050 0.00201 -0.00027
I7 -0.00113 -0.00014 0.00158
I8 -0.02123 -0.01337 -0.02519
I9 0.00028 0.00049 -0.00122
I10 -0.00202 -0.00426 -0.00309
I11 -0.00258 -0.00153 -0.00215
I12 0.00142 -0.00280 0.00249
Au1 0.06462 0.04689 0.03299
Au2 -0.00978 -0.00770 0.01830
Hg1 0.00132 -0.00179 0.00116
Hg2 -0.00026 0.00080 0.00147
Hg3 0.00270 0.00414 0.00572

Au1 moved by 0.00027 0.00269 0.01475
Cu1 -0.00299 -0.00248 -0.00081
Sr1 0.00155 0.00086 0.00257
I1 0.00187 -0.00050 -0.00248
I2 0.04064 0.02397 0.03602
I3 0.00227 0.00128 -0.00406
I4 0.00109 0.00110 -0.00212
I5 -0.00076 0.00010 0.00066
I6 -0.00045 0.00038 -0.00065
I7 -0.00119 0.00003 0.00102
I8 0.02529 0.02976 0.04950
I9 -0.00070 0.00179 -0.00095
I10 0.00037 -0.00165 -0.00023
I11 -0.00258 -0.00159 -0.00279
I12 0.00232 -0.00210 0.00231
Au1 -0.05608 -0.02953 -0.10630
Au2 -0.01346 -0.01734 0.02337
Hg1 0.00092 -0.00241 0.00198
Hg2 -0.00034 0.00064 0.00205
Hg3 0.00223 -0.00233 0.00092

Au1 moved by -0.00027 -0.00269 -0.01475
Cu1 -0.00180 -0.00286 -0.00139
Sr1 0.00159 0.00152 -0.00063
I1 -0.00049 -0.00154 -0.00215
I2 -0.04307 -0.02397 -0.03778
I3 0.00171 0.00091 -0.00007
I4 0.00092 0.00051 -0.00086
I5 -0.00099 -0.00014 0.00169
I6 -0.00042 0.00267 0.00047
I7 -0.00100 -0.00028 0.00204
I8 -0.02815 -0.02486 -0.04371
I9 -0.00084 0.00093 -0.00064
I10 -0.00210 -0.00166 0.00009
I11 -0.00254 -0.00199 -0.00055
I12 -0.00065 0.00346 0.00072
Au1 0.05779 0.02912 0.10947
Au2 0.01688 0.01544 -0.02455
Hg1 0.00161 -0.00166 -0.00054
Hg2 0.00010 0.00131 -0.00050
Hg3 0.00146 0.00310 -0.00113

Au2 moved by 0.01500 -0.00002 -0.00001
Cu1 0.00338 0.00610 -0.00740
Sr1 0.00156 0.00106 0.00121
I1 0.00075 -0.00107 -0.00235
I2 -0.00020 0.00047 -0.00081
I3 0.00234 0.00100 -0.00669
I4 0.00102 0.00083 -0.00153
I5 -0.00086 0.00001 0.00113
I6 -0.00056 0.00096 0.00006
I7 -0.00112 -0.00010 0.00149
I8 0.03486 -0.03814 0.00558
I9 -0.00075 0.00146 -0.00079
I10 -0.00026 -0.00245 -0.00019
I11 -0.00259 -0.00179 -0.00177
I12 0.03168 -0.03915 0.00116
Au1 0.01482 0.00943 -0.01424
Au2 -0.08706 0.06240 0.02387
Hg1 0.00124 -0.00206 0.00083
Hg2 -0.00014 0.00093 0.00086
Hg3 0.00188 0.00012 -0.00044

Au2 moved by -0.01500 0.00002 0.00001
Cu1 -0.00798 -0.01169 0.00535
Sr1 0.00159 0.00132 0.00071
I1 0.00062 -0.00098 -0.00226
I2 -0.00011 0.00030 -0.00033
I3 0.00166 0.00120 0.00257
I4 0.00099 0.00078 -0.00144
I5 -0.00089 -0.00005 0.00123
I6 -0.00030 0.00206 -0.00023
I7 -0.00107 -0.00015 0.00158
I8 -0.04106 0.04396 -0.00296
I9 -0.00079 0.00126 -0.00078
I10 -0.00147 -0.00095 0.00006
I11 -0.00254 -0.00179 -0.00156
I12 -0.02956 0.03872 0.00184
Au1 -0.01379 -0.00944 0.02054
Au2 0.09169 -0.06419 -0.02577
Hg1 0.00129 -0.00201 0.00059
Hg2 -0.00010 0.00102 0.00066
Hg3 0.00182 0.00063 0.00019

Au2 moved by 0.00263 0.01477 0.00000
Cu1 0.00865 0.01779 -0.02229
Sr1 0.00151 0.00030 -0.00050
I1 0.00071 -0.00093 -0.00235
I2 -0.00385 0.00016 -0.00126
I3 0.00343 0.00116 -0.00636
I4 0.00102 0.00085 -0.00150
I5 -0.00088 0.00015 0.00138
I6 -0.00011 -0.00083 0.00159
I7 -0.00109 -0.00013 0.00159
I8 -0.03677 0.06077 0.00260
I9 -0.00064 0.00133 -0.00085
I10 -0.00107 -0.00056 -0.00108
I11 -0.00261 -0.00145 -0.00191
I12 -0.03447 0.06895 0.01132
Au1 0.01424 0.00661 -0.01738
Au2 0.04871 -0.15347 0.03543
Hg1 0.00128 -0.00202 0.00068
Hg2 -0.00007 0.00069 0.00069
Hg3 0.00201 0.00063 0.00020

Au2 moved by -0.00263 -0.01477 0.00000
Cu1 -0.01420 -0.02476 0.02155
Sr1 0.00164 0.00207 0.00242
I1 0.00066 -0.00112 -0.00227
I2 0.00347 0.00065 0.00020
I3 0.00056 0.00113 0.00222
I4 0.00098 0.00075 -0.00147
I5 -0.00088 -0.00019 0.00099
I6 -0.00076 0.00386 -0.00176
I7 -0.00110 -0.00012 0.00147
I8 0.02954 -0.05545 -0.00003
I9 -0.00090 0.00139 -0.00072
I10 -0.00066 -0.00279 0.00092
I11 -0.00252 -0.00212 -0.00142
I12 0.03861 -0.07055 -0.00853
Au1 -0.01302 -0.00704 0.02380
Au2 -0.04419 0.15494 -0.03852
Hg1 0.00125 -0.00205 0.00074
Hg2 -0.00017 0.00126 0.00083
Hg3 0.00169 0.00013 -0.00043

Au2 moved by 0.00027 0.00269 0.01475
Cu1 -0.00876 -0.01873 0.00791
Sr1 0.00152 -0.00214 0.00088
I1 0.00049 -0.00138 -0.00291
I2 0.00010 0.00247 0.00600
I3 0.00176 0.00461 0.00320
I4 0.00108 0.00109 -0.00197
I5 -0.00076 0.00023 0.00103
I6 -0.00029 0.00158 0.00227
I7 -0.00116 -0.00005 0.00120
I8 -0.01092 0.01156 0.00264
I9 -0.00092 0.00148 -0.00110
I10 -0.00144 -0.00209 0.00168
I11 -0.00267 -0.00096 -0.00285
I12 -0.00455 0.01730 0.00365
Au1 -0.01220 -0.01533 0.02671
Au2 0.03587 0.00298 -0.05183
Hg1 0.00116 -0.00222 0.00159
Hg2 -0.00023 0.00029 0.00163
Hg3 0.00194 -0.00069 0.00026

Au2 moved by -0.00027 -0.00269 -0.01475
Cu1 0.00385 0.01284 -0.01008
Sr1 0.00163 0.00446 0.00103
I1 0.00089 -0.00066 -0.00171
I2 -0.00042 -0.00168 -0.00724
I3 0.00222 -0.00230 -0.00718
I4 0.00093 0.00052 -0.00100
I5 -0.00099 -0.00027 0.00133
I6 -0.00057 0.00146 -0.00242
I7 -0.00103 -0.00020 0.00187
I8 0.00590 -0.00842 -0.00008
I9 -0.00062 0.00123 -0.00046
I10 -0.00028 -0.00128 -0.00184
I11 -0.00246 -0.00260 -0.00050
I12 0.00621 -0.01580 -0.00042
Au1 0.01401 0.01572 -0.02083
Au2 -0.03239 -0.00429 0.05026
Hg1 0.00137 -0.00185 -0.00016
Hg2 0.00000 0.00166 -0.00008
Hg3 0.00176 0.00146 -0.00048

Hg1 moved by 0.01500 -0.00002 -0.00001
Cu1 -0.00241 -0.00269 -0.00118
Sr1 0.00157 0.00123 0.00021
I1 0.03378 -0.01601 -0.04634
I2 -0.00040 0.00050 -0.00048
I3 0.00195 0.00109 -0.00184
I4 0.00072 0.00148 -0.00119
I5 -0.00102 -0.00009 0.00134
I6 -0.00043 0.00149 0.00015
I7 0.04240 -0.02085 -0.04047
I8 -0.00240 0.00169 0.00139
I9 -0.00103 0.00075 -0.00075
I10 -0.00069 -0.00189 -0.00001
I11 -0.00329 -0.00163 -0.00133
I12 0.00083 0.00076 0.00157
Au1 0.00039 -0.00034 0.00329
Au2 0.00220 -0.00048 -0.00152
Hg1 -0.07417 0.03183 0.08687
Hg2 -0.00005 0.00151 0.00048
Hg3 0.00206 0.00167 -0.00020

Hg1 moved by -0.01500 0.00002 0.00001
Cu1 -0.00237 -0.00263 -0.00097
Sr1 0.00158 0.00115 0.00171
I1 -0.03316 0.01465 0.04376
I2 0.00002 0.00032 -0.00065
I3 0.00203 0.00112 -0.00231
I4 0.00128 0.00006 -0.00175
I5 -0.00073 0.00004 0.00102
I6 -0.00044 0.00154 -0.00033
I7 -0.04302 0.01937 0.04100
I8 -0.00262 0.00163 0.00132
I9 -0.00051 0.00198 -0.00082
I10 -0.00104 -0.00147 -0.00016
I11 -0.00180 -0.00194 -0.00202
I12 0.00083 0.00071 0.00146
Au1 0.00037 -0.00022 0.00398
Au2 0.00225 -0.00053 -0.00130
Hg1 0.07590 -0.03531 -0.08497
Hg2 -0.00019 0.00046 0.00106
Hg3 0.00164 -0.00093 -0.00001

Hg1 moved by 0.00263 0.01477 0.00000
Cu1 -0.00242 -0.00275 -0.00125
Sr1 0.00158 0.00115 0.00015
I1 -0.00981 0.00661 0.01256
I2 -0.00036 0.00052 0.00014
I3 0.00192 0.00117 -0.00155
I4 -0.00046 0.00893 0.00004
I5 -0.00035 0.00045 0.00167
I6 -0.00042 0.00142 0.00015
I7 -0.01160 0.01155 0.01712
I8 -0.00242 0.00170 0.00134
I9 0.00030 0.00295 0.00109
I10 -0.00110 -0.00123 -0.00010
I11 -0.00265 -0.00360 -0.00026
I12 0.00086 0.00080 0.00167
Au1 0.00046 -0.00055 0.00325
Au2 0.00219 -0.00048 -0.00162
Hg1 0.02105 -0.02506 -0.02654
Hg2 0.00107 -0.00128 -0.00528
Hg3 0.00216 -0.00230 -0.00259

Hg1 moved by -0.00263 -0.01477 0.00000
Cu1 -0.00237 -0.00258 -0.00091
Sr1 0.00157 0.00123 0.00177
I1 0.01117 -0.00900 -0.01722
I2 0.00000 0.00030 -0.00129
I3 0.00205 0.00104 -0.00260
I4 0.00245 -0.00686 -0.00311
I5 -0.00139 -0.00050 0.00070
I6 -0.00044 0.00161 -0.00033
I7 0.00949 -0.01156 -0.01406
I8 -0.00259 0.00162 0.00137
I9 -0.00188 -0.00028 -0.00271
I10 -0.00062 -0.00215 -0.00006
I11 -0.00246 -0.00002 -0.00307
I12 0.00080 0.00067 0.00136
Au1 0.00029 -0.00001 0.00402
Au2 0.00226 -0.00053 -0.00121
Hg1 -0.01858 0.02066 0.02824
Hg2 -0.00129 0.00321 0.00670
Hg3 0.00154 0.00316 0.00241

Hg1 moved by 0.00027 0.00269 0.01475
Cu1 -0.00230 -0.00250 -0.00020
Sr1 0.00156 0.00057 0.00589
I1 -0.04268 0.02359 0.06169
I2 0.00020 0.00056 -0.00084
I3 0.00226 0.00120 -0.00395
I4 0.00170 0.00086 -0.00112
I5 -0.00054 0.00059 0.00001
I6 -0.00056 0.00182 -0.00191
I7 -0.04731 0.02939 0.06039
I8 -0.00307 0.00149 0.00127
I9 -0.00015 0.00263 -0.00007
I10 -0.00148 -0.00019 -0.00131
I11 -0.00285 -0.00219 -0.00414
I12 0.00083 0.00056 0.00104
Au1 0.00058 -0.00080 0.00491
Au2 0.00234 -0.00056 -0.00056
Hg1 0.09041 -0.04904 -0.12745
Hg2 -0.00035 -0.00211 0.00340
Hg3 0.00141 -0.00586 0.00295

Hg1 moved by -0.00027 -0.00269 -0.01475
Cu1 -0.00249 -0.00282 -0.00196
Sr1 0.00159 0.00181 -0.00398
I1 0.04150 -0.02460 -0.06360
I2 -0.00057 0.00024 -0.00032
I3 0.00172 0.00100 -0.00019
I4 0.00029 0.00069 -0.00179
I5 -0.00121 -0.00064 0.00234
I6 -0.00031 0.00121 0.00175
I7 0.04744 -0.03072 -0.05893
I8 -0.00194 0.00183 0.00145
I9 -0.00139 0.00009 -0.00155
I10 -0.00025 -0.00317 0.00114
I11 -0.00226 -0.00137 0.00082
I12 0.00083 0.00092 0.00199
Au1 0.00018 0.00024 0.00236
Au2 0.00211 -0.00045 -0.00227
Hg1 -0.08765 0.04505 0.12775
Hg2 0.00012 0.00408 -0.00187
Hg3 0.00229 0.00662 -0.00315

Hg2 moved by 0.01500 -0.00002 -0.00001
Cu1 -0.00247 -0.00276 -0.00140
Sr1 0.00162 0.00240 0.00141
I1 0.00056 -0.00119 -0.00210
I2 -0.00022 0.00033 -0.00042
I3 0.00188 0.00150 -0.00178
I4 0.03413 -0.01001 -0.04844
I5 0.03282 -0.02106 -0.03931
I6 -0.00049 0.00119 0.00002
I7 -0.00092 -0.00039 0.00149
I8 -0.00242 0.00168 0.00130
I9 -0.00163 0.00175 -0.00010
I10 -0.00077 -0.00177 0.00038
I11 -0.00249 -0.00441 -0.00006
I12 0.00080 0.00082 0.00168
Au1 0.00034 -0.00013 0.00339
Au2 0.00221 -0.00045 -0.00154
Hg1 0.00133 -0.00085 0.00027
Hg2 -0.06619 0.03306 0.08625
Hg3 0.00191 0.00029 -0.00105

Hg2 moved by -0.01500 0.00002 0.00001
Cu1 -0.00232 -0.00257 -0.00076
Sr1 0.00153 -0.00001 0.00051
I1 0.00082 -0.00086 -0.00252
I2 -0.00013 0.00048 -0.00072
I3 0.00210 0.00070 -0.00238
I4 -0.03293 0.01209 0.04742
I5 -0.03357 0.02006 0.03976
I6 -0.00037 0.00184 -0.00019
I7 -0.00127 0.00017 0.00155
I8 -0.00260 0.00164 0.00141
I9 0.00007 0.00099 -0.00144
I10 -0.00095 -0.00159 -0.00054
I11 -0.00259 0.00075 -0.00325
I12 0.00086 0.00065 0.00135
Au1 0.00042 -0.00042 0.00389
Au2 0.00224 -0.00056 -0.00129
Hg1 0.00119 -0.00323 0.00118
Hg2 0.06571 -0.03057 -0.08481
Hg3 0.00179 0.00045 0.00082

Hg2 moved by 0.00263 0.01477 0.00000
Cu1 -0.00234 -0.00349 -0.00130
Sr1 0.00166 -0.00445 -0.00577
I1 0.00103 -0.00043 -0.00248
I2 -0.00023 0.00031 -0.00033
I3 0.00159 0.00099 0.00052
I4 -0.00772 0.00537 0.01179
I5 -0.01135 0.01199 0.01715
I6 -0.00019 0.00339 -0.00005
I7 -0.00144 0.00151 0.00370
I8 -0.00233 0.00163 0.00149
I9 -0.00157 0.00183 0.00072
I10 -0.00081 -0.00172 0.00043
I11 -0.00291 0.01097 -0.00231
I12 0.00083 0.00109 0.00165
Au1 0.00042 -0.00009 0.00323
Au2 0.00218 -0.00077 -0.00207
Hg1 0.00177 -0.00411 -0.00200
Hg2 0.01952 -0.02406 -0.02314
Hg3 0.00188 0.00008 -0.00125

Hg2 moved by -0.00263 -0.01477 0.00000
Cu1 -0.00244 -0.00183 -0.00086
Sr1 0.00147 0.00675 0.00763
I1 0.00034 -0.00163 -0.00216
I2 -0.00012 0.00050 -0.00080
I3 0.00239 0.00120 -0.00465
I4 0.00979 -0.00412 -0.01498
I5 0.00978 -0.01188 -0.01495
I6 -0.00068 -0.00034 -0.00012
I7 -0.00074 -0.00182 -0.00071
I8 -0.00269 0.00169 0.00122
I9 0.00001 0.00091 -0.00229
I10 -0.00092 -0.00164 -0.00058
I11 -0.00232 -0.01379 -0.00133
I12 0.00083 0.00038 0.00138
Au1 0.00033 -0.00046 0.00405
Au2 0.00227 -0.00024 -0.00076
Hg1 0.00073 0.00014 0.00353
Hg2 -0.01986 0.02550 0.02537
Hg3 0.00182 0.00066 0.00102

Hg2 moved by 0.00027 0.00269 0.01475
Cu1 -0.00224 -0.00275 -0.00003
Sr1 0.00139 -0.00250 0.00611
I1 0.00087 0.00011 -0.00377
I2 0.00003 0.00083 -0.00137
I3 0.00219 0.00107 -0.00329
I4 -0.04578 0.02229 0.07061
I5 -0.04388 0.03231 0.06043
I6 -0.00065 0.00261 -0.00216
I7 -0.00135 0.00075 0.00137
I8 -0.00301 0.00153 0.00147
I9 -0.00108 0.00141 -0.00180
I10 -0.00128 -0.00109 -0.00220
I11 -0.00106 -0.00419 0.00030
I12 0.00072 0.00056 0.00091
Au1 0.00060 -0.00098 0.00497
Au2 0.00232 -0.00064 -0.00066
Hg1 0.00106 -0.00837 0.00395
Hg2 0.08856 -0.04288 -0.13846
Hg3 0.00259 -0.00008 0.00362

Hg2 moved by -0.00027 -0.00269 -0.01475
Cu1 -0.00254 -0.00258 -0.00213
Sr1 0.00176 0.00488 -0.00421
I1 0.00050 -0.00215 -0.00085
I2 -0.00038 -0.00002 0.00022
I3 0.00179 0.00113 -0.00085
I4 0.04504 -0.01987 -0.07054
I5 0.04454 -0.03376 -0.06020
I6 -0.00021 0.00042 0.00200
I7 -0.00083 -0.00100 0.00165
I8 -0.00201 0.00179 0.00124
I9 -0.00050 0.00131 0.00023
I10 -0.00044 -0.00227 0.00204
I11 -0.00408 0.00057 -0.00354
I12 0.00094 0.00090 0.00212
Au1 0.00016 0.00043 0.00230
Au2 0.00214 -0.00037 -0.00216
Hg1 0.00145 0.00430 -0.00249
Hg2 -0.08843 0.04546 0.13901
Hg3 0.00112 0.00082 -0.00385

Hg3 moved by 0.01500 -0.00002 -0.00001
Cu1 -0.00230 -0.00264 -0.00078
Sr1 0.00157 0.00109 0.00164
I1 0.00024 -0.00214 -0.00281
I2 -0.00086 -0.00021 -0.00053
I3 0.00199 0.00108 -0.00237
I4 0.00014 0.00044 -0.00222
I5 -0.00085 -0.00001 0.00087
I6 -0.00044 0.00157 -0.00033
I7 -0.00103 0.00000 0.00154
I8 -0.00261 0.00162 0.00167
I9 0.03945 0.02237 0.03474
I10 0.03250 0.01528 0.04050
I11 -0.00257 -0.00170 -0.00202
I12 0.00051 0.00057 0.00122
Au1 0.00115 -0.00129 0.00421
Au2 0.00225 -0.00035 -0.00136
Hg1 0.00147 -0.00174 0.00022
Hg2 -0.00006 0.00100 0.00151
Hg3 -0.07056 -0.03493 -0.07570

Hg3 moved by -0.01500 0.00002 0.00001
Cu1 -0.00249 -0.00268 -0.00137
Sr1 0.00157 0.00128 0.00030
I1 0.00115 0.00002 -0.00178
I2 0.00049 0.00104 -0.00062
I3 0.00199 0.00113 -0.00178
I4 0.00184 0.00115 -0.00077
I5 -0.00091 -0.00004 0.00148
I6 -0.00043 0.00146 0.00015
I7 -0.00117 -0.00025 0.00152
I8 -0.00240 0.00170 0.00104
I9 -0.04246 -0.02095 -0.03864
I10 -0.03333 -0.01782 -0.03868
I11 -0.00255 -0.00188 -0.00132
I12 0.00117 0.00090 0.00182
Au1 -0.00039 0.00071 0.00308
Au2 0.00220 -0.00067 -0.00148
Hg1 0.00105 -0.00231 0.00121
Hg2 -0.00018 0.00096 0.00003
Hg3 0.07485 0.03624 0.07580

Hg3 moved by 0.00263 0.01477 0.00000
Cu1 -0.00239 -0.00269 -0.00114
Sr1 0.00158 0.00116 0.00015
I1 -0.00152 0.00783 -0.00156
I2 -0.00075 0.00365 0.00113
I3 0.00195 0.00106 -0.00188
I4 0.00051 0.00023 -0.00043
I5 -0.00084 -0.00004 0.00113
I6 -0.00039 0.00147 0.00026
I7 -0.00013 0.00030 0.00232
I8 -0.00255 0.00225 0.00103
I9 0.02533 0.01995 0.02947
I10 0.02141 0.01175 0.02849
I11 -0.00265 -0.00167 -0.00098
I12 0.00098 0.00067 0.00202
Au1 0.00091 -0.00426 0.00174
Au2 0.00198 -0.00019 -0.00251
Hg1 0.00258 -0.00497 -0.00515
Hg2 -0.00019 0.00070 0.00051
Hg3 -0.04582 -0.03721 -0.05458

Hg3 moved by -0.00263 -0.01477 0.00000
Cu1 -0.00240 -0.00264 -0.00102
Sr1 0.00157 0.00121 0.00178
I1 0.00283 -0.00939 -0.00322
I2 0.00044 -0.00294 -0.00228
I3 0.00203 0.00115 -0.00227
I4 0.00147 0.00136 -0.00255
I5 -0.00091 0.00000 0.00122
I6 -0.00048 0.00156 -0.00044
I7 -0.00204 -0.00055 0.00076
I8 -0.00248 0.00106 0.00166
I9 -0.02786 -0.01717 -0.03194
I10 -0.02256 -0.01537 -0.02795
I11 -0.00248 -0.00190 -0.00235
I12 0.00069 0.00080 0.00102
Au1 -0.00018 0.00382 0.00558
Au2 0.00247 -0.00084 -0.00029
Hg1 -0.00003 0.00085 0.00648
Hg2 -0.00005 0.00125 0.00104
Hg3 0.04996 0.03775 0.05476

Hg3 moved by 0.00027 0.00269 0.01475
Cu1 -0.00226 -0.00253 0.00003
Sr1 0.00156 0.00050 0.00537
I1 0.00012 -0.00177 -0.00145
I2 -0.00089 -0.00041 -0.00014
I3 0.00221 0.00105 -0.00402
I4 0.00155 0.00159 -0.00272
I5 -0.00056 0.00022 -0.00072
I6 -0.00045 0.00184 -0.00163
I7 -0.00085 0.00061 0.00107
I8 -0.00238 0.00242 0.00236
I9 0.04253 0.03169 0.05234
I10 0.03734 0.02503 0.05605
I11 -0.00260 -0.00106 -0.00420
I12 0.00083 0.00035 0.00129
Au1 0.00224 -0.00716 0.00540
Au2 0.00187 -0.00008 -0.00130
Hg1 0.00141 -0.00504 0.00316
Hg2 -0.00105 -0.00004 0.00463
Hg3 -0.08059 -0.04721 -0.11550

Hg3 moved by -0.00027 -0.00269 -0.01475
Cu1 -0.00253 -0.00280 -0.00219
Sr1 0.00159 0.00187 -0.00347
I1 0.00126 -0.00030 -0.00310
I2 0.00055 0.00120 -0.00107
I3 0.00177 0.00116 -0.00011
I4 0.00044 0.00002 -0.00023
I5 -0.00119 -0.00027 0.00308
I6 -0.00042 0.00119 0.00147
I7 -0.00133 -0.00087 0.00200
I8 -0.00264 0.00091 0.00035
I9 -0.04628 -0.03017 -0.05537
I10 -0.03671 -0.02728 -0.05395
I11 -0.00253 -0.00251 0.00087
I12 0.00084 0.00112 0.00175
Au1 -0.00147 0.00660 0.00189
Au2 0.00258 -0.00094 -0.00152
Hg1 0.00112 0.00099 -0.00174
Hg2 0.00081 0.00200 -0.00310
Hg3 0.08414 0.04809 0.11445
```

### The stretched cell

Its vectors, as rows in Å, are:

```
 4.3535  -0.0047  -0.0068
 1.4440   8.1196   0.0062
 0.3525   3.7036  20.2421
```

It returned this stress in GPa, positive in tension:

```
 0.1440   0.0032  -0.0033
 0.0032   0.1401  -0.0008
-0.0033  -0.0008   0.1421
```

So its pressure is -0.1406 GPa from the relaxed cell's -0.0015, at a volume +1.20% from it. The largest force left on an atom is 3.8 meV/Å. Its displaced cells returned these forces in eV/Å, with the shifts in Å:

```
at rest
Cu1 -0.00241 -0.00270 -0.00110
Sr1 0.00158 0.00121 0.00094
I1 0.00056 -0.00098 -0.00228
I2 -0.00007 0.00032 -0.00070
I3 0.00199 0.00119 -0.00204
I4 0.00095 0.00088 -0.00143
I5 -0.00086 -0.00010 0.00115
I6 -0.00042 0.00143 -0.00010
I7 -0.00111 -0.00016 0.00152
I8 -0.00258 0.00173 0.00142
I9 -0.00078 0.00132 -0.00083
I10 -0.00083 -0.00159 -0.00009
I11 -0.00258 -0.00174 -0.00165
I12 0.00092 0.00065 0.00146
Au1 0.00038 -0.00030 0.00365
Au2 0.00224 -0.00044 -0.00137
Hg1 0.00130 -0.00207 0.00072
Hg2 -0.00006 0.00094 0.00079
Hg3 0.00179 0.00040 -0.00006

Cu1 moved by 0.01500 -0.00002 -0.00002
Cu1 -0.02371 -0.01432 0.00194
Sr1 0.00261 0.00173 0.00141
I1 0.00059 -0.00096 -0.00235
I2 0.00013 0.00046 -0.00054
I3 0.00029 0.00133 -0.00051
I4 0.00096 0.00089 -0.00150
I5 -0.00064 -0.00027 0.00112
I6 0.00106 0.00279 -0.00106
I7 -0.00112 -0.00014 0.00147
I8 -0.00311 0.00240 0.00159
I9 -0.00076 0.00133 -0.00090
I10 -0.00122 -0.00117 -0.00008
I11 -0.00255 -0.00181 -0.00172
I12 0.01571 -0.00120 0.00625
Au1 0.00065 -0.00042 0.00305
Au2 0.00808 0.01004 -0.01002
Hg1 0.00128 -0.00209 0.00083
Hg2 -0.00014 0.00100 0.00093
Hg3 0.00187 0.00040 0.00008

Cu1 moved by -0.01500 0.00002 0.00002
Cu1 0.01939 0.00903 -0.00207
Sr1 0.00055 0.00064 0.00054
I1 0.00053 -0.00100 -0.00221
I2 -0.00028 0.00019 -0.00086
I3 0.00363 0.00075 -0.00387
I4 0.00094 0.00087 -0.00137
I5 -0.00107 0.00007 0.00118
I6 -0.00184 0.00029 0.00077
I7 -0.00111 -0.00018 0.00157
I8 -0.00207 0.00109 0.00124
I9 -0.00079 0.00131 -0.00075
I10 -0.00044 -0.00202 -0.00010
I11 -0.00261 -0.00166 -0.00158
I12 -0.01432 0.00220 -0.00489
Au1 0.00011 -0.00018 0.00423
Au2 -0.00365 -0.01063 0.00711
Hg1 0.00132 -0.00204 0.00061
Hg2 0.00001 0.00087 0.00064
Hg3 0.00171 0.00041 -0.00022

Cu1 moved by 0.00263 0.01477 0.00001
Cu1 -0.01810 -0.08024 0.00789
Sr1 0.00182 -0.00543 0.00026
I1 0.00062 -0.00093 -0.00241
I2 0.00050 0.00034 -0.00049
I3 0.00107 0.02790 0.02329
I4 0.00104 0.00107 -0.00164
I5 -0.00063 0.00038 0.00179
I6 -0.00017 0.03390 -0.01552
I7 -0.00114 -0.00014 0.00151
I8 -0.00401 0.00341 0.00148
I9 -0.00079 0.00134 -0.00090
I10 -0.00091 -0.00108 -0.00034
I11 -0.00266 -0.00085 -0.00200
I12 0.00757 0.00066 0.00424
Au1 0.00068 0.00003 0.00362
Au2 0.01212 0.02134 -0.02266
Hg1 0.00127 -0.00214 0.00090
Hg2 -0.00013 0.00009 0.00087
Hg3 0.00183 0.00038 0.00010

Cu1 moved by -0.00263 -0.01477 -0.00001
Cu1 0.01256 0.07382 -0.01171
Sr1 0.00133 0.00781 0.00156
I1 0.00050 -0.00102 -0.00214
I2 -0.00063 0.00031 -0.00090
I3 0.00288 -0.02416 -0.02585
I4 0.00086 0.00069 -0.00122
I5 -0.00110 -0.00057 0.00052
I6 -0.00060 -0.03301 0.01681
I7 -0.00109 -0.00018 0.00153
I8 -0.00115 0.00006 0.00134
I9 -0.00076 0.00130 -0.00075
I10 -0.00075 -0.00211 0.00016
I11 -0.00251 -0.00260 -0.00132
I12 -0.00584 0.00071 -0.00132
Au1 0.00007 -0.00063 0.00366
Au2 -0.00687 -0.02063 0.01863
Hg1 0.00133 -0.00199 0.00053
Hg2 0.00001 0.00178 0.00069
Hg3 0.00176 0.00043 -0.00024

Cu1 moved by 0.00026 0.00270 0.01475
Cu1 -0.00294 -0.00825 -0.07129
Sr1 0.00160 -0.00128 0.00396
I1 0.00068 -0.00080 -0.00287
I2 -0.00054 0.00061 -0.00080
I3 0.00179 0.03272 0.02725
I4 0.00101 0.00108 -0.00198
I5 -0.00056 0.00014 0.00102
I6 -0.00049 -0.01246 0.01086
I7 -0.00116 -0.00009 0.00120
I8 -0.00030 0.00156 0.00124
I9 -0.00066 0.00126 -0.00139
I10 -0.00098 -0.00210 -0.00066
I11 -0.00256 -0.00178 -0.00255
I12 0.00513 0.00897 0.01893
Au1 -0.00059 -0.00128 0.00410
Au2 -0.00231 -0.01694 0.00839
Hg1 0.00117 -0.00223 0.00165
Hg2 -0.00039 0.00061 0.00187
Hg3 0.00209 0.00027 0.00107

Cu1 moved by -0.00026 -0.00270 -0.01475
Cu1 -0.00172 0.00059 0.06839
Sr1 0.00156 0.00368 -0.00208
I1 0.00044 -0.00116 -0.00167
I2 0.00037 0.00002 -0.00060
I3 0.00223 -0.02815 -0.02974
I4 0.00088 0.00068 -0.00087
I5 -0.00116 -0.00033 0.00130
I6 -0.00034 0.01488 -0.01107
I7 -0.00106 -0.00023 0.00185
I8 -0.00485 0.00193 0.00158
I9 -0.00090 0.00138 -0.00025
I10 -0.00067 -0.00110 0.00051
I11 -0.00260 -0.00169 -0.00075
I12 -0.00368 -0.00775 -0.01674
Au1 0.00137 0.00072 0.00321
Au2 0.00696 0.01664 -0.01128
Hg1 0.00143 -0.00190 -0.00024
Hg2 0.00027 0.00127 -0.00033
Hg3 0.00149 0.00055 -0.00122

Sr1 moved by 0.01500 -0.00002 -0.00002
Cu1 -0.00139 -0.00262 -0.00113
Sr1 -0.04899 0.00351 0.00177
I1 0.00055 -0.00098 -0.00225
I2 -0.00009 0.00032 -0.00070
I3 0.01316 0.00042 -0.00163
I4 0.00099 0.00087 -0.00142
I5 0.00017 -0.00020 0.00130
I6 0.01557 0.00000 -0.00131
I7 -0.00103 -0.00013 0.00146
I8 -0.00254 0.00173 0.00142
I9 -0.00078 0.00132 -0.00082
I10 -0.00083 -0.00159 -0.00007
I11 0.01934 -0.00192 -0.00152
I12 0.00014 0.00066 0.00148
Au1 0.00042 -0.00028 0.00363
Au2 0.00222 -0.00049 -0.00140
Hg1 0.00130 -0.00206 0.00070
Hg2 -0.00002 0.00103 0.00057
Hg3 0.00179 0.00041 -0.00009

Sr1 moved by -0.01500 0.00002 0.00002
Cu1 -0.00344 -0.00277 -0.00110
Sr1 0.05214 -0.00132 -0.00001
I1 0.00057 -0.00098 -0.00231
I2 -0.00005 0.00033 -0.00069
I3 -0.00920 0.00252 -0.00279
I4 0.00092 0.00090 -0.00146
I5 -0.00190 -0.00001 0.00102
I6 -0.01640 0.00224 0.00049
I7 -0.00120 -0.00019 0.00158
I8 -0.00262 0.00172 0.00142
I9 -0.00078 0.00132 -0.00082
I10 -0.00083 -0.00159 -0.00011
I11 -0.02451 -0.00124 -0.00071
I12 0.00170 0.00064 0.00145
Au1 0.00035 -0.00031 0.00367
Au2 0.00225 -0.00039 -0.00134
Hg1 0.00130 -0.00207 0.00074
Hg2 -0.00009 0.00081 0.00100
Hg3 0.00179 0.00040 -0.00004

Sr1 moved by 0.00263 0.01477 0.00001
Cu1 -0.00171 -0.00941 -0.00236
Sr1 -0.00499 -0.04047 -0.00777
I1 0.00054 -0.00101 -0.00206
I2 -0.00012 0.00025 -0.00069
I3 0.00224 0.02002 -0.00681
I4 0.00145 0.00168 -0.00148
I5 -0.00214 0.00790 0.00187
I6 0.00119 0.02095 0.01097
I7 -0.00111 -0.00013 0.00219
I8 -0.00243 0.00156 0.00218
I9 -0.00088 0.00138 -0.00044
I10 -0.00077 -0.00161 0.00033
I11 0.00074 0.00430 0.00513
I12 0.00065 0.00246 0.00254
Au1 0.00103 0.00009 0.00324
Au2 0.00207 -0.00129 -0.00441
Hg1 0.00134 -0.00209 0.00012
Hg2 0.00121 -0.00499 -0.00180
Hg3 0.00169 0.00041 -0.00075

Sr1 moved by -0.00263 -0.01477 -0.00001
Cu1 -0.00313 0.00400 0.00016
Sr1 0.00808 0.04309 0.01033
I1 0.00059 -0.00094 -0.00250
I2 -0.00002 0.00039 -0.00070
I3 0.00190 -0.01703 0.00229
I4 0.00044 0.00008 -0.00140
I5 0.00044 -0.00858 0.00061
I6 -0.00224 -0.01838 -0.01162
I7 -0.00112 -0.00019 0.00084
I8 -0.00273 0.00189 0.00067
I9 -0.00068 0.00125 -0.00121
I10 -0.00089 -0.00156 -0.00051
I11 -0.00579 -0.00789 -0.00848
I12 0.00120 -0.00116 0.00042
Au1 -0.00026 -0.00069 0.00405
Au2 0.00240 0.00042 0.00168
Hg1 0.00125 -0.00205 0.00133
Hg2 -0.00136 0.00696 0.00341
Hg3 0.00190 0.00040 0.00063

Sr1 moved by 0.00026 0.00270 0.01475
Cu1 -0.00187 -0.00464 0.00179
Sr1 0.00189 -0.01550 -0.06718
I1 0.00114 -0.00056 -0.00570
I2 0.00016 0.00078 -0.00171
I3 0.00265 -0.00420 0.00546
I4 0.00152 0.00253 -0.00377
I5 -0.00158 0.00030 0.00341
I6 -0.00178 0.01968 0.01575
I7 -0.00136 0.00027 0.00039
I8 -0.00316 0.00145 0.00191
I9 -0.00057 0.00136 -0.00279
I10 -0.00136 -0.00073 -0.00248
I11 -0.00330 0.01122 0.03329
I12 0.00059 0.00125 0.00130
Au1 0.00102 -0.00092 0.00522
Au2 0.00243 -0.00200 -0.00170
Hg1 0.00048 -0.00275 0.00564
Hg2 0.00061 -0.00689 0.00668
Hg3 0.00248 -0.00060 0.00448

Sr1 moved by -0.00026 -0.00270 -0.01475
Cu1 -0.00297 -0.00074 -0.00404
Sr1 0.00125 0.01810 0.06812
I1 -0.00002 -0.00138 0.00114
I2 -0.00030 -0.00014 0.00029
I3 0.00132 0.00660 -0.00945
I4 0.00037 -0.00075 0.00091
I5 -0.00012 -0.00050 -0.00115
I6 0.00095 -0.01738 -0.01628
I7 -0.00086 -0.00059 0.00263
I8 -0.00200 0.00200 0.00093
I9 -0.00099 0.00127 0.00112
I10 -0.00030 -0.00243 0.00229
I11 -0.00185 -0.01432 -0.03538
I12 0.00125 0.00004 0.00166
Au1 -0.00024 0.00033 0.00206
Au2 0.00204 0.00115 -0.00102
Hg1 0.00211 -0.00138 -0.00417
Hg2 -0.00073 0.00873 -0.00508
Hg3 0.00111 0.00140 -0.00458

I1 moved by 0.01500 -0.00002 -0.00002
Cu1 -0.00238 -0.00264 -0.00099
Sr1 0.00157 0.00118 0.00155
I1 -0.03559 0.01141 0.03566
I2 0.00169 0.00172 0.00101
I3 0.00202 0.00120 -0.00231
I4 0.00208 0.00317 -0.00391
I5 -0.00086 -0.00010 0.00109
I6 -0.00041 0.00146 -0.00029
I7 -0.00380 0.00203 0.00415
I8 -0.00253 0.00181 0.00159
I9 0.00121 0.00192 0.00023
I10 -0.00044 -0.00218 0.00127
I11 -0.00246 -0.00174 -0.00227
I12 0.00086 0.00059 0.00141
Au1 0.00010 0.00000 0.00464
Au2 0.00227 -0.00042 -0.00146
Hg1 0.03540 -0.01909 -0.04203
Hg2 -0.00019 0.00127 0.00097
Hg3 0.00147 -0.00157 -0.00030

I1 moved by -0.01500 0.00002 0.00002
Cu1 -0.00244 -0.00276 -0.00121
Sr1 0.00159 0.00123 0.00034
I1 0.03587 -0.01280 -0.03837
I2 -0.00190 -0.00102 -0.00235
I3 0.00195 0.00118 -0.00178
I4 -0.00020 -0.00139 0.00102
I5 -0.00085 -0.00010 0.00120
I6 -0.00043 0.00140 0.00009
I7 0.00175 -0.00243 -0.00128
I8 -0.00264 0.00164 0.00125
I9 -0.00273 0.00068 -0.00187
I10 -0.00126 -0.00099 -0.00146
I11 -0.00269 -0.00174 -0.00104
I12 0.00098 0.00071 0.00152
Au1 0.00070 -0.00060 0.00265
Au2 0.00220 -0.00046 -0.00126
Hg1 -0.03205 0.01444 0.04178
Hg2 0.00006 0.00061 0.00061
Hg3 0.00210 0.00240 0.00016

I1 moved by 0.00263 0.01477 0.00001
Cu1 -0.00239 -0.00265 -0.00091
Sr1 0.00158 0.00117 0.00144
I1 0.00628 -0.03362 -0.01545
I2 0.00173 0.00139 0.00024
I3 0.00202 0.00118 -0.00237
I4 0.00245 0.00296 -0.00510
I5 -0.00092 -0.00014 0.00104
I6 -0.00039 0.00148 -0.00024
I7 0.00012 -0.00129 0.00570
I8 -0.00228 0.00212 0.00198
I9 0.00267 0.01408 0.00044
I10 -0.00371 0.00005 -0.00496
I11 -0.00254 -0.00121 -0.00223
I12 0.00080 0.00052 0.00137
Au1 -0.00010 -0.00062 0.00442
Au2 0.00221 -0.00034 -0.00170
Hg1 -0.00803 0.00598 0.01615
Hg2 -0.00026 0.00161 0.00187
Hg3 0.00075 0.00735 -0.00171

I1 moved by -0.00263 -0.01477 -0.00001
Cu1 -0.00244 -0.00275 -0.00130
Sr1 0.00158 0.00125 0.00040
I1 -0.00498 0.03199 0.01038
I2 -0.00184 -0.00072 -0.00160
I3 0.00195 0.00121 -0.00170
I4 -0.00055 -0.00124 0.00222
I5 -0.00079 -0.00006 0.00125
I6 -0.00045 0.00139 0.00006
I7 -0.00228 0.00097 -0.00270
I8 -0.00287 0.00134 0.00087
I9 -0.00440 -0.01152 -0.00216
I10 0.00210 -0.00323 0.00484
I11 -0.00262 -0.00226 -0.00106
I12 0.00104 0.00079 0.00156
Au1 0.00087 0.00002 0.00288
Au2 0.00226 -0.00054 -0.00104
Hg1 0.01040 -0.00982 -0.01449
Hg2 0.00014 0.00028 -0.00031
Hg3 0.00290 -0.00708 0.00188

I1 moved by 0.00026 0.00270 0.01475
Cu1 -0.00248 -0.00281 -0.00165
Sr1 0.00160 0.00142 -0.00245
I1 0.03705 -0.02591 -0.08275
I2 0.00282 0.00195 0.00231
I3 0.00183 0.00115 -0.00083
I4 -0.00071 -0.00322 0.00271
I5 -0.00098 -0.00018 0.00176
I6 -0.00033 0.00128 0.00108
I7 0.00693 0.00122 0.00851
I8 -0.00185 0.00197 0.00184
I9 -0.00173 0.00229 -0.00293
I10 0.00192 -0.00511 0.00425
I11 -0.00262 -0.00144 0.00070
I12 0.00086 0.00072 0.00165
Au1 -0.00058 0.00090 0.00343
Au2 0.00220 -0.00044 -0.00203
Hg1 -0.04519 0.02226 0.06479
Hg2 0.00011 0.00086 -0.00047
Hg3 0.00115 0.00309 0.00007

I1 moved by -0.00026 -0.00270 -0.01475
Cu1 -0.00235 -0.00259 -0.00056
Sr1 0.00156 0.00100 0.00429
I1 -0.03861 0.02504 0.08120
I2 -0.00289 -0.00124 -0.00363
I3 0.00214 0.00123 -0.00324
I4 0.00263 0.00505 -0.00561
I5 -0.00073 -0.00002 0.00054
I6 -0.00051 0.00158 -0.00126
I7 -0.00916 -0.00169 -0.00577
I8 -0.00330 0.00150 0.00102
I9 0.00019 0.00038 0.00126
I10 -0.00355 0.00186 -0.00439
I11 -0.00254 -0.00204 -0.00399
I12 0.00097 0.00059 0.00128
Au1 0.00134 -0.00148 0.00387
Au2 0.00227 -0.00044 -0.00072
Hg1 0.05035 -0.02746 -0.06617
Hg2 -0.00024 0.00103 0.00202
Hg3 0.00241 -0.00228 -0.00014

I2 moved by 0.01500 -0.00002 -0.00002
Cu1 -0.00221 -0.00217 -0.00167
Sr1 0.00156 0.00116 0.00119
I1 0.00238 0.00050 0.00028
I2 -0.05341 -0.02784 -0.04005
I3 0.00192 0.00131 -0.00162
I4 0.00098 0.00100 -0.00152
I5 -0.00083 -0.00011 0.00102
I6 -0.00028 0.00195 0.00007
I7 -0.00115 -0.00009 0.00139
I8 -0.00439 0.00193 -0.00191
I9 0.00105 0.00130 -0.00037
I10 0.00010 0.00260 -0.00061
I11 -0.00256 -0.00174 -0.00180
I12 0.00172 -0.00077 0.00219
Au1 0.05064 0.02648 0.04265
Au2 0.00217 -0.00411 -0.00066
Hg1 0.00120 -0.00215 0.00109
Hg2 -0.00010 0.00091 0.00096
Hg3 0.00120 -0.00015 -0.00066

I2 moved by -0.01500 0.00002 0.00002
Cu1 -0.00262 -0.00324 -0.00054
Sr1 0.00159 0.00126 0.00070
I1 -0.00120 -0.00248 -0.00490
I2 0.05121 0.02663 0.03606
I3 0.00205 0.00107 -0.00247
I4 0.00091 0.00076 -0.00135
I5 -0.00088 -0.00009 0.00127
I6 -0.00056 0.00091 -0.00026
I7 -0.00108 -0.00023 0.00163
I8 -0.00063 0.00166 0.00502
I9 -0.00260 0.00136 -0.00132
I10 -0.00182 -0.00569 0.00041
I11 -0.00259 -0.00174 -0.00151
I12 0.00011 0.00205 0.00077
Au1 -0.04786 -0.02540 -0.03296
Au2 0.00222 0.00326 -0.00208
Hg1 0.00137 -0.00199 0.00035
Hg2 -0.00003 0.00096 0.00063
Hg3 0.00240 0.00095 0.00054

I2 moved by 0.00263 0.01477 0.00001
Cu1 -0.00225 -0.00262 -0.00091
Sr1 0.00157 0.00113 0.00145
I1 0.00222 0.00008 -0.00043
I2 -0.03678 -0.04381 -0.03351
I3 0.00199 0.00126 -0.00212
I4 0.00092 0.00089 -0.00173
I5 -0.00083 -0.00008 0.00092
I6 -0.00048 0.00165 -0.00034
I7 -0.00123 -0.00011 0.00154
I8 -0.00207 0.00190 0.00669
I9 -0.00216 0.00204 -0.00417
I10 0.00259 0.01516 0.00131
I11 -0.00260 -0.00166 -0.00196
I12 0.00068 0.00079 0.00077
Au1 0.03368 0.02246 0.03095
Au2 0.00234 -0.00141 0.00089
Hg1 0.00134 -0.00201 0.00095
Hg2 -0.00014 0.00085 0.00124
Hg3 0.00122 0.00348 -0.00158

I2 moved by -0.00263 -0.01477 -0.00001
Cu1 -0.00258 -0.00279 -0.00130
Sr1 0.00158 0.00129 0.00042
I1 -0.00112 -0.00207 -0.00419
I2 0.03540 0.04391 0.03127
I3 0.00198 0.00112 -0.00196
I4 0.00098 0.00087 -0.00114
I5 -0.00088 -0.00012 0.00137
I6 -0.00036 0.00121 0.00014
I7 -0.00100 -0.00021 0.00149
I8 -0.00306 0.00153 -0.00375
I9 0.00059 0.00058 0.00248
I10 -0.00408 -0.01814 -0.00138
I11 -0.00256 -0.00182 -0.00135
I12 0.00116 0.00053 0.00217
Au1 -0.03175 -0.02280 -0.02281
Au2 0.00212 0.00049 -0.00364
Hg1 0.00125 -0.00212 0.00050
Hg2 0.00001 0.00103 0.00034
Hg3 0.00233 -0.00247 0.00132

I2 moved by 0.00026 0.00270 0.01475
Cu1 -0.00223 -0.00251 -0.00120
Sr1 0.00157 0.00120 0.00001
I1 0.00247 -0.00020 0.00081
I2 -0.04438 -0.03355 -0.06394
I3 0.00179 0.00116 -0.00141
I4 0.00092 0.00072 -0.00118
I5 -0.00092 -0.00016 0.00150
I6 -0.00038 0.00174 0.00038
I7 -0.00133 -0.00029 0.00184
I8 -0.00072 0.01028 0.01244
I9 0.00013 -0.00117 0.00234
I10 -0.00167 0.00322 -0.00162
I11 -0.00258 -0.00184 -0.00115
I12 0.00214 -0.00186 0.00327
Au1 0.04005 0.02227 0.04192
Au2 0.00197 -0.00147 0.00571
Hg1 0.00140 -0.00144 0.00034
Hg2 0.00008 0.00113 0.00001
Hg3 0.00169 0.00280 -0.00007

I2 moved by -0.00026 -0.00270 -0.01475
Cu1 -0.00259 -0.00289 -0.00101
Sr1 0.00158 0.00121 0.00184
I1 -0.00140 -0.00180 -0.00546
I2 0.04233 0.03295 0.06114
I3 0.00218 0.00122 -0.00265
I4 0.00098 0.00104 -0.00168
I5 -0.00080 -0.00004 0.00080
I6 -0.00046 0.00113 -0.00057
I7 -0.00089 -0.00003 0.00120
I8 -0.00438 -0.00655 -0.00919
I9 -0.00168 0.00387 -0.00405
I10 0.00000 -0.00637 0.00141
I11 -0.00258 -0.00163 -0.00215
I12 -0.00028 0.00311 -0.00030
Au1 -0.03741 -0.02177 -0.03376
Au2 0.00251 0.00051 -0.00820
Hg1 0.00119 -0.00270 0.00109
Hg2 -0.00020 0.00075 0.00155
Hg3 0.00190 -0.00201 -0.00004

I3 moved by 0.01500 -0.00002 -0.00002
Cu1 -0.00408 -0.00331 -0.00115
Sr1 0.01277 -0.00094 0.00194
I1 0.00060 -0.00095 -0.00244
I2 -0.00013 0.00034 -0.00090
I3 -0.01150 0.00305 -0.00292
I4 0.00100 0.00099 -0.00160
I5 -0.00097 -0.00026 0.00080
I6 -0.00140 0.00241 0.00006
I7 -0.00113 -0.00013 0.00143
I8 -0.00319 0.00148 0.00219
I9 -0.00076 0.00132 -0.00092
I10 -0.00078 -0.00156 -0.00026
I11 -0.00289 -0.00134 -0.00219
I12 0.00724 -0.00006 0.00162
Au1 -0.00015 -0.00068 0.00398
Au2 0.00246 0.00085 -0.00182
Hg1 0.00126 -0.00212 0.00099
Hg2 -0.00016 0.00057 0.00105
Hg3 0.00180 0.00036 0.00015

I3 moved by -0.01500 0.00002 0.00002
Cu1 -0.00074 -0.00194 -0.00086
Sr1 -0.00960 0.00272 0.00033
I1 0.00053 -0.00101 -0.00211
I2 0.00000 0.00031 -0.00049
I3 0.01545 -0.00026 -0.00172
I4 0.00090 0.00077 -0.00126
I5 -0.00075 0.00005 0.00151
I6 0.00056 0.00054 -0.00027
I7 -0.00110 -0.00019 0.00161
I8 -0.00195 0.00196 0.00067
I9 -0.00079 0.00132 -0.00073
I10 -0.00087 -0.00162 0.00009
I11 -0.00227 -0.00212 -0.00115
I12 -0.00542 0.00138 0.00132
Au1 0.00092 0.00009 0.00330
Au2 0.00199 -0.00174 -0.00090
Hg1 0.00134 -0.00201 0.00045
Hg2 0.00003 0.00131 0.00051
Hg3 0.00178 0.00045 -0.00030

I3 moved by 0.00263 0.01477 0.00001
Cu1 -0.00231 0.02252 0.02379
Sr1 0.00242 0.01933 -0.00751
I1 0.00058 -0.00099 -0.00234
I2 0.00004 0.00037 -0.00077
I3 0.00122 -0.06369 -0.02053
I4 0.00092 0.00091 -0.00129
I5 -0.00140 0.00045 0.00159
I6 0.00030 0.01775 0.00077
I7 -0.00115 -0.00017 0.00146
I8 -0.00412 0.00306 -0.00205
I9 -0.00080 0.00133 -0.00082
I10 -0.00084 -0.00163 0.00002
I11 -0.00278 -0.00136 -0.00566
I12 0.00236 0.00344 0.00609
Au1 0.00009 -0.00018 0.00386
Au2 0.00215 -0.00019 0.00186
Hg1 0.00128 -0.00201 0.00083
Hg2 0.00028 0.00069 0.00077
Hg3 0.00176 0.00037 -0.00008

I3 moved by -0.00263 -0.01477 -0.00001
Cu1 -0.00244 -0.02920 -0.02763
Sr1 0.00056 -0.01746 0.00983
I1 0.00055 -0.00097 -0.00222
I2 -0.00018 0.00027 -0.00062
I3 0.00289 0.06802 0.01771
I4 0.00098 0.00086 -0.00158
I5 -0.00033 -0.00064 0.00072
I6 -0.00110 -0.01508 -0.00101
I7 -0.00108 -0.00015 0.00158
I8 -0.00106 0.00037 0.00486
I9 -0.00076 0.00130 -0.00083
I10 -0.00082 -0.00154 -0.00020
I11 -0.00239 -0.00206 0.00232
I12 -0.00057 -0.00213 -0.00321
Au1 0.00069 -0.00040 0.00340
Au2 0.00231 -0.00066 -0.00452
Hg1 0.00132 -0.00212 0.00062
Hg2 -0.00039 0.00116 0.00081
Hg3 0.00182 0.00044 -0.00005

I3 moved by 0.00026 0.00270 0.01475
Cu1 -0.00069 0.02516 0.02680
Sr1 0.00216 -0.00008 0.00762
I1 0.00031 -0.00127 -0.00102
I2 0.00037 0.00018 -0.00007
I3 0.00135 -0.02866 -0.06098
I4 0.00045 0.00005 0.00011
I5 -0.00146 -0.00017 0.00232
I6 -0.00040 0.00734 -0.00386
I7 -0.00098 -0.00036 0.00206
I8 -0.00021 -0.00358 0.00644
I9 -0.00095 0.00136 0.00003
I10 -0.00065 -0.00147 0.00112
I11 -0.00219 -0.00706 0.00671
I12 -0.00021 0.00872 0.01076
Au1 0.00187 0.00094 0.00155
Au2 -0.00203 -0.00358 0.00455
Hg1 0.00155 -0.00158 -0.00118
Hg2 0.00024 0.00342 -0.00091
Hg3 0.00148 0.00068 -0.00205

I3 moved by -0.00026 -0.00270 -0.01475
Cu1 -0.00420 -0.03276 -0.03066
Sr1 0.00099 0.00243 -0.00578
I1 0.00082 -0.00068 -0.00354
I2 -0.00051 0.00047 -0.00133
I3 0.00265 0.03334 0.05882
I4 0.00144 0.00171 -0.00296
I5 -0.00028 0.00002 0.00002
I6 -0.00044 -0.00451 0.00373
I7 -0.00125 0.00004 0.00098
I8 -0.00501 0.00717 -0.00372
I9 -0.00060 0.00127 -0.00168
I10 -0.00101 -0.00170 -0.00130
I11 -0.00297 0.00348 -0.00987
I12 0.00207 -0.00758 -0.00804
Au1 -0.00114 -0.00155 0.00577
Au2 0.00664 0.00281 -0.00750
Hg1 0.00104 -0.00255 0.00264
Hg2 -0.00036 -0.00153 0.00249
Hg3 0.00211 0.00013 0.00193

I4 moved by 0.01500 -0.00002 -0.00002
Cu1 -0.00241 -0.00261 -0.00105
Sr1 0.00162 0.00171 0.00143
I1 0.00172 0.00035 -0.00424
I2 -0.00003 0.00029 -0.00072
I3 0.00204 0.00115 -0.00254
I4 -0.03602 0.01393 0.04649
I5 -0.00252 0.00221 0.00400
I6 -0.00040 0.00139 -0.00024
I7 0.00056 -0.00342 0.00142
I8 -0.00263 0.00174 0.00138
I9 0.00294 0.00070 -0.00211
I10 -0.00095 -0.00146 -0.00024
I11 -0.00318 0.00105 -0.00500
I12 0.00094 0.00062 0.00142
Au1 0.00038 -0.00032 0.00375
Au2 0.00225 -0.00043 -0.00128
Hg1 0.00114 -0.00355 0.00169
Hg2 0.03347 -0.01342 -0.04476
Hg3 0.00109 0.00009 0.00059

I4 moved by -0.01500 0.00002 0.00002
Cu1 -0.00242 -0.00279 -0.00116
Sr1 0.00154 0.00069 0.00044
I1 -0.00057 -0.00231 -0.00032
I2 -0.00011 0.00036 -0.00067
I3 0.00193 0.00123 -0.00154
I4 0.03715 -0.01179 -0.04765
I5 0.00088 -0.00249 -0.00189
I6 -0.00044 0.00148 0.00005
I7 -0.00282 0.00309 0.00162
I8 -0.00253 0.00172 0.00146
I9 -0.00453 0.00202 0.00056
I10 -0.00071 -0.00172 0.00008
I11 -0.00200 -0.00455 0.00172
I12 0.00090 0.00068 0.00150
Au1 0.00038 -0.00027 0.00354
Au2 0.00222 -0.00046 -0.00145
Hg1 0.00145 -0.00059 -0.00024
Hg2 -0.03284 0.01498 0.04466
Hg3 0.00251 0.00072 -0.00071

I4 moved by 0.00263 0.01477 0.00001
Cu1 -0.00240 -0.00250 -0.00093
Sr1 0.00157 0.00210 0.00251
I1 0.00298 0.00096 -0.00708
I2 0.00005 0.00031 -0.00086
I3 0.00210 0.00119 -0.00296
I4 0.00728 -0.02608 -0.00778
I5 -0.00118 -0.00101 0.00395
I6 -0.00045 0.00125 -0.00034
I7 -0.00610 0.00995 0.00298
I8 -0.00271 0.00172 0.00139
I9 0.00002 0.00178 -0.00079
I10 -0.00081 -0.00133 -0.00038
I11 -0.00265 0.00277 -0.00722
I12 0.00092 0.00055 0.00134
Au1 0.00040 -0.00042 0.00395
Au2 0.00226 -0.00040 -0.00109
Hg1 0.00189 0.00431 -0.00007
Hg2 -0.00454 0.00496 0.01246
Hg3 0.00137 -0.00010 0.00091

I4 moved by -0.00263 -0.01477 -0.00001
Cu1 -0.00243 -0.00290 -0.00128
Sr1 0.00158 0.00032 -0.00066
I1 -0.00189 -0.00291 0.00258
I2 -0.00019 0.00034 -0.00053
I3 0.00187 0.00119 -0.00111
I4 -0.00522 0.02828 0.00437
I5 -0.00048 0.00079 -0.00169
I6 -0.00038 0.00161 0.00015
I7 0.00395 -0.01041 -0.00001
I8 -0.00245 0.00173 0.00145
I9 -0.00155 0.00088 -0.00084
I10 -0.00085 -0.00185 0.00021
I11 -0.00249 -0.00628 0.00389
I12 0.00092 0.00076 0.00159
Au1 0.00037 -0.00017 0.00333
Au2 0.00221 -0.00048 -0.00165
Hg1 0.00070 -0.00899 0.00175
Hg2 0.00411 -0.00279 -0.01051
Hg3 0.00221 0.00090 -0.00105

I4 moved by 0.00026 0.00270 0.01475
Cu1 -0.00248 -0.00287 -0.00159
Sr1 0.00159 0.00131 -0.00113
I1 -0.00144 -0.00390 0.00168
I2 -0.00013 0.00004 -0.00043
I3 0.00184 0.00137 -0.00069
I4 0.04742 -0.01812 -0.08565
I5 0.00371 -0.00097 0.00384
I6 -0.00038 0.00108 0.00074
I7 -0.00143 0.00186 0.00025
I8 -0.00233 0.00173 0.00139
I9 -0.00126 0.00260 0.00259
I10 -0.00029 -0.00199 0.00112
I11 -0.00313 -0.00797 0.00420
I12 0.00094 0.00081 0.00176
Au1 0.00027 0.00017 0.00300
Au2 0.00220 -0.00043 -0.00179
Hg1 0.00168 0.00101 0.00052
Hg2 -0.04784 0.02277 0.07160
Hg3 0.00105 0.00149 -0.00143

I4 moved by -0.00026 -0.00270 -0.01475
Cu1 -0.00235 -0.00253 -0.00062
Sr1 0.00156 0.00109 0.00297
I1 0.00255 0.00189 -0.00620
I2 -0.00001 0.00060 -0.00097
I3 0.00213 0.00101 -0.00338
I4 -0.04827 0.02064 0.08607
I5 -0.00538 0.00069 -0.00179
I6 -0.00046 0.00179 -0.00093
I7 -0.00081 -0.00217 0.00279
I8 -0.00284 0.00172 0.00145
I9 -0.00033 0.00010 -0.00414
I10 -0.00135 -0.00119 -0.00129
I11 -0.00201 0.00460 -0.00758
I12 0.00090 0.00050 0.00117
Au1 0.00049 -0.00076 0.00429
Au2 0.00228 -0.00045 -0.00095
Hg1 0.00092 -0.00512 0.00096
Hg2 0.05043 -0.02174 -0.07317
Hg3 0.00253 -0.00068 0.00131

I5 moved by 0.01500 -0.00002 -0.00002
Cu1 -0.00220 -0.00250 -0.00084
Sr1 0.00262 -0.00030 0.00044
I1 0.00056 -0.00104 -0.00240
I2 -0.00004 0.00034 -0.00076
I3 0.00187 0.00066 -0.00254
I4 -0.00078 0.00085 0.00330
I5 -0.03889 0.02045 0.03870
I6 0.00113 0.00128 0.00029
I7 -0.00088 0.00110 0.00021
I8 -0.00262 0.00169 0.00146
I9 -0.00065 0.00111 -0.00130
I10 -0.00082 -0.00155 -0.00026
I11 0.00142 -0.00560 -0.00003
I12 0.00108 0.00053 0.00133
Au1 0.00039 -0.00035 0.00376
Au2 0.00225 -0.00044 -0.00126
Hg1 0.00115 -0.00159 0.00095
Hg2 0.03258 -0.01505 -0.04129
Hg3 0.00182 0.00043 0.00024

I5 moved by -0.01500 0.00002 0.00002
Cu1 -0.00263 -0.00290 -0.00137
Sr1 0.00055 0.00271 0.00142
I1 0.00057 -0.00092 -0.00216
I2 -0.00010 0.00030 -0.00063
I3 0.00209 0.00171 -0.00154
I4 0.00262 0.00097 -0.00601
I5 0.03814 -0.02163 -0.03818
I6 -0.00195 0.00161 -0.00054
I7 -0.00133 -0.00142 0.00283
I8 -0.00255 0.00177 0.00138
I9 -0.00091 0.00153 -0.00034
I10 -0.00083 -0.00163 0.00009
I11 -0.00655 0.00222 -0.00326
I12 0.00077 0.00077 0.00160
Au1 0.00038 -0.00024 0.00353
Au2 0.00222 -0.00044 -0.00147
Hg1 0.00144 -0.00253 0.00050
Hg2 -0.03368 0.01773 0.04454
Hg3 0.00176 0.00038 -0.00038

I5 moved by 0.00263 0.01477 0.00001
Cu1 -0.00254 -0.00215 -0.00091
Sr1 0.00166 0.00944 -0.00039
I1 0.00056 -0.00103 -0.00237
I2 -0.00008 0.00035 -0.00077
I3 0.00182 0.00167 -0.00233
I4 0.00295 -0.00045 -0.00123
I5 0.01307 -0.03179 -0.01746
I6 -0.00073 0.00045 -0.00105
I7 -0.00036 0.00049 -0.00049
I8 -0.00265 0.00173 0.00133
I9 -0.00073 0.00135 -0.00110
I10 -0.00086 -0.00157 -0.00023
I11 -0.00425 0.00899 -0.00259
I12 0.00088 0.00047 0.00145
Au1 0.00037 -0.00035 0.00379
Au2 0.00227 -0.00029 -0.00113
Hg1 0.00121 -0.00152 0.00128
Hg2 -0.01442 0.01384 0.02393
Hg3 0.00182 0.00038 0.00025

I5 moved by -0.00263 -0.01477 -0.00001
Cu1 -0.00229 -0.00323 -0.00129
Sr1 0.00147 -0.00655 0.00200
I1 0.00056 -0.00093 -0.00219
I2 -0.00006 0.00029 -0.00062
I3 0.00216 0.00070 -0.00177
I4 -0.00109 0.00219 -0.00160
I5 -0.01479 0.03131 0.01990
I6 -0.00011 0.00239 0.00090
I7 -0.00188 -0.00080 0.00354
I8 -0.00252 0.00172 0.00151
I9 -0.00082 0.00128 -0.00056
I10 -0.00080 -0.00161 0.00005
I11 -0.00087 -0.01237 -0.00069
I12 0.00096 0.00083 0.00147
Au1 0.00040 -0.00025 0.00350
Au2 0.00220 -0.00059 -0.00160
Hg1 0.00139 -0.00262 0.00018
Hg2 0.01431 -0.01219 -0.02236
Hg3 0.00177 0.00043 -0.00038

I5 moved by 0.00026 0.00270 0.01475
Cu1 -0.00247 -0.00197 -0.00133
Sr1 0.00172 0.00330 0.00286
I1 0.00051 -0.00108 -0.00167
I2 -0.00019 0.00012 -0.00032
I3 0.00162 0.00176 -0.00104
I4 0.00421 0.00298 0.00100
I5 0.04111 -0.03223 -0.06993
I6 0.00002 -0.00174 0.00432
I7 -0.00160 -0.00232 0.00366
I8 -0.00236 0.00182 0.00120
I9 -0.00106 0.00164 0.00030
I10 -0.00065 -0.00188 0.00091
I11 -0.00437 0.00353 -0.00484
I12 0.00101 0.00054 0.00174
Au1 0.00023 0.00005 0.00312
Au2 0.00220 -0.00023 -0.00150
Hg1 0.00145 -0.00141 -0.00039
Hg2 -0.04286 0.02668 0.06380
Hg3 0.00149 0.00045 -0.00189

I5 moved by -0.00026 -0.00270 -0.01475
Cu1 -0.00236 -0.00344 -0.00088
Sr1 0.00144 -0.00087 -0.00106
I1 0.00062 -0.00088 -0.00290
I2 0.00005 0.00052 -0.00108
I3 0.00237 0.00058 -0.00308
I4 -0.00238 -0.00114 -0.00362
I5 -0.04049 0.03057 0.06999
I6 -0.00087 0.00469 -0.00461
I7 -0.00064 0.00197 -0.00061
I8 -0.00280 0.00164 0.00164
I9 -0.00049 0.00100 -0.00196
I10 -0.00101 -0.00130 -0.00109
I11 -0.00079 -0.00701 0.00153
I12 0.00083 0.00077 0.00119
Au1 0.00054 -0.00065 0.00417
Au2 0.00228 -0.00066 -0.00123
Hg1 0.00115 -0.00271 0.00186
Hg2 0.04047 -0.02342 -0.06004
Hg3 0.00210 0.00036 0.00177

I6 moved by 0.01500 -0.00002 -0.00002
Cu1 -0.00098 -0.00283 -0.00114
Sr1 0.01756 0.00042 -0.00023
I1 0.00057 -0.00095 -0.00219
I2 0.00007 0.00024 -0.00065
I3 0.00101 0.00202 -0.00218
I4 0.00096 0.00084 -0.00138
I5 0.00068 -0.00069 0.00170
I6 -0.02687 0.00232 0.00124
I7 -0.00108 -0.00012 0.00155
I8 -0.00075 0.00106 0.00119
I9 -0.00076 0.00132 -0.00081
I10 -0.00079 -0.00170 -0.00015
I11 -0.00154 -0.00174 -0.00149
I12 0.00666 0.00048 0.00112
Au1 0.00016 -0.00018 0.00363
Au2 0.00210 -0.00005 -0.00126
Hg1 0.00131 -0.00206 0.00061
Hg2 -0.00012 0.00119 0.00054
Hg3 0.00179 0.00045 -0.00009

I6 moved by -0.01500 0.00002 0.00002
Cu1 -0.00387 -0.00273 -0.00095
Sr1 -0.01441 0.00270 0.00278
I1 0.00055 -0.00101 -0.00236
I2 -0.00021 0.00041 -0.00075
I3 0.00296 0.00029 -0.00193
I4 0.00093 0.00092 -0.00148
I5 -0.00240 0.00048 0.00064
I6 0.02605 0.00009 -0.00212
I7 -0.00115 -0.00020 0.00149
I8 -0.00443 0.00236 0.00158
I9 -0.00079 0.00132 -0.00084
I10 -0.00087 -0.00148 -0.00003
I11 -0.00362 -0.00175 -0.00181
I12 -0.00482 0.00086 0.00175
Au1 0.00061 -0.00042 0.00366
Au2 0.00238 -0.00081 -0.00147
Hg1 0.00129 -0.00207 0.00083
Hg2 -0.00001 0.00070 0.00104
Hg3 0.00180 0.00036 -0.00004

I6 moved by 0.00263 0.01477 0.00001
Cu1 -0.00095 0.03155 -0.02167
Sr1 0.00343 0.02100 0.01588
I1 0.00060 -0.00093 -0.00243
I2 0.00046 0.00044 -0.00042
I3 0.00274 0.01769 0.00091
I4 0.00090 0.00071 -0.00175
I5 -0.00076 -0.00113 -0.00181
I6 -0.00410 -0.07279 0.00896
I7 -0.00108 -0.00006 0.00128
I8 -0.00283 0.00330 0.00353
I9 -0.00072 0.00130 -0.00101
I10 -0.00085 -0.00138 -0.00034
I11 -0.00233 -0.00213 0.00030
I12 0.00125 0.00451 -0.00596
Au1 -0.00011 -0.00062 0.00258
Au2 0.00166 -0.00253 -0.00092
Hg1 0.00127 -0.00216 0.00106
Hg2 -0.00043 0.00290 0.00151
Hg3 0.00185 0.00035 0.00030

I6 moved by -0.00263 -0.01477 -0.00001
Cu1 -0.00393 -0.03491 0.01794
Sr1 -0.00006 -0.01830 -0.01350
I1 0.00053 -0.00103 -0.00213
I2 -0.00061 0.00020 -0.00098
I3 0.00119 -0.01511 -0.00493
I4 0.00099 0.00106 -0.00111
I5 -0.00096 0.00096 0.00408
I6 0.00310 0.07308 -0.00807
I7 -0.00115 -0.00026 0.00176
I8 -0.00233 0.00014 -0.00070
I9 -0.00084 0.00134 -0.00064
I10 -0.00081 -0.00180 0.00016
I11 -0.00282 -0.00135 -0.00361
I12 0.00060 -0.00323 0.00882
Au1 0.00090 0.00004 0.00471
Au2 0.00283 0.00171 -0.00183
Hg1 0.00133 -0.00197 0.00039
Hg2 0.00031 -0.00103 0.00007
Hg3 0.00173 0.00046 -0.00043

I6 moved by 0.00026 0.00270 0.01475
Cu1 -0.00307 -0.01242 0.00915
Sr1 0.00080 0.01654 0.01775
I1 0.00038 -0.00109 -0.00111
I2 0.00018 0.00008 -0.00013
I3 0.00230 0.00501 -0.00547
I4 0.00080 0.00063 -0.00062
I5 -0.00044 -0.00135 0.00529
I6 0.00090 -0.00414 -0.04133
I7 -0.00099 -0.00028 0.00220
I8 -0.00254 0.00380 0.00451
I9 -0.00083 0.00131 -0.00010
I10 -0.00074 -0.00180 0.00054
I11 -0.00258 -0.00084 0.00133
I12 0.00071 -0.00653 0.00827
Au1 -0.00035 0.00001 0.00291
Au2 0.00235 0.00083 0.00065
Hg1 0.00156 -0.00187 -0.00106
Hg2 -0.00001 0.00132 -0.00114
Hg3 0.00155 0.00080 -0.00165

I6 moved by -0.00026 -0.00270 -0.01475
Cu1 -0.00178 0.00740 -0.01142
Sr1 0.00235 -0.01353 -0.01554
I1 0.00074 -0.00087 -0.00345
I2 -0.00034 0.00057 -0.00128
I3 0.00167 -0.00268 0.00137
I4 0.00109 0.00114 -0.00225
I5 -0.00126 0.00112 -0.00292
I6 -0.00176 0.00607 0.04094
I7 -0.00123 -0.00004 0.00084
I8 -0.00262 -0.00044 -0.00179
I9 -0.00072 0.00133 -0.00155
I10 -0.00092 -0.00137 -0.00071
I11 -0.00258 -0.00262 -0.00461
I12 0.00115 0.00793 -0.00539
Au1 0.00113 -0.00061 0.00439
Au2 0.00213 -0.00168 -0.00342
Hg1 0.00103 -0.00226 0.00251
Hg2 -0.00013 0.00056 0.00273
Hg3 0.00203 0.00000 0.00152

I7 moved by 0.01500 -0.00002 -0.00002
Cu1 -0.00242 -0.00272 -0.00115
Sr1 0.00166 0.00119 0.00067
I1 -0.00227 0.00076 0.00574
I2 -0.00011 0.00021 -0.00090
I3 0.00197 0.00116 -0.00189
I4 0.00265 -0.00451 -0.00079
I5 -0.00064 0.00063 0.00053
I6 -0.00039 0.00146 0.00002
I7 -0.04535 0.01909 0.04063
I8 -0.00251 0.00174 0.00145
I9 -0.00141 0.00230 -0.00240
I10 -0.00077 -0.00171 -0.00013
I11 0.00054 -0.00088 -0.00021
I12 0.00091 0.00066 0.00148
Au1 0.00038 -0.00026 0.00357
Au2 0.00222 -0.00043 -0.00143
Hg1 0.04352 -0.02050 -0.04576
Hg2 0.00015 0.00058 0.00054
Hg3 0.00187 0.00122 0.00000

I7 moved by -0.01500 0.00002 0.00002
Cu1 -0.00241 -0.00268 -0.00106
Sr1 0.00150 0.00122 0.00118
I1 0.00327 -0.00264 -0.01007
I2 -0.00004 0.00043 -0.00049
I3 0.00200 0.00122 -0.00218
I4 -0.00072 0.00632 -0.00208
I5 -0.00109 -0.00083 0.00177
I6 -0.00045 0.00140 -0.00021
I7 0.04468 -0.02056 -0.03990
I8 -0.00265 0.00172 0.00138
I9 -0.00013 0.00034 0.00072
I10 -0.00088 -0.00148 -0.00005
I11 -0.00564 -0.00268 -0.00321
I12 0.00093 0.00065 0.00145
Au1 0.00039 -0.00034 0.00371
Au2 0.00226 -0.00045 -0.00131
Hg1 -0.04244 0.01742 0.04942
Hg2 -0.00028 0.00132 0.00102
Hg3 0.00172 -0.00039 -0.00012

I7 moved by 0.00263 0.01477 0.00001
Cu1 -0.00240 -0.00269 -0.00104
Sr1 0.00162 0.00123 0.00132
I1 0.00226 -0.00220 0.00083
I2 -0.00001 0.00034 -0.00087
I3 0.00201 0.00117 -0.00222
I4 -0.00197 0.01072 -0.00118
I5 0.00043 0.00044 -0.00123
I6 -0.00038 0.00153 -0.00022
I7 0.01044 -0.02678 -0.02045
I8 -0.00261 0.00171 0.00144
I9 -0.00089 0.00271 -0.00350
I10 -0.00081 -0.00163 -0.00012
I11 -0.00104 0.00032 0.00073
I12 0.00092 0.00064 0.00141
Au1 0.00034 -0.00027 0.00377
Au2 0.00225 -0.00045 -0.00130
Hg1 -0.01179 0.01005 0.02057
Hg2 -0.00031 0.00219 0.00149
Hg3 0.00192 0.00097 0.00057

I7 moved by -0.00263 -0.01477 -0.00001
Cu1 -0.00243 -0.00271 -0.00116
Sr1 0.00153 0.00119 0.00056
I1 -0.00117 0.00023 -0.00534
I2 -0.00013 0.00031 -0.00052
I3 0.00196 0.00121 -0.00187
I4 0.00383 -0.00887 -0.00162
I5 -0.00212 -0.00065 0.00348
I6 -0.00046 0.00133 0.00002
I7 -0.01275 0.02663 0.02362
I8 -0.00255 0.00174 0.00140
I9 -0.00068 -0.00007 0.00189
I10 -0.00085 -0.00154 -0.00006
I11 -0.00415 -0.00383 -0.00412
I12 0.00093 0.00067 0.00152
Au1 0.00042 -0.00033 0.00352
Au2 0.00222 -0.00043 -0.00143
Hg1 0.01457 -0.01450 -0.01924
Hg2 0.00016 -0.00018 0.00003
Hg3 0.00166 -0.00017 -0.00069

I7 moved by 0.00026 0.00270 0.01475
Cu1 -0.00246 -0.00270 -0.00142
Sr1 0.00152 0.00189 -0.00024
I1 0.00358 0.00256 0.00476
I2 -0.00018 0.00037 -0.00042
I3 0.00190 0.00114 -0.00152
I4 0.00029 0.00426 -0.00294
I5 -0.00190 -0.00177 0.00319
I6 -0.00039 0.00120 0.00060
I7 0.04228 -0.03487 -0.07604
I8 -0.00235 0.00181 0.00147
I9 -0.00105 -0.00159 0.00186
I10 -0.00075 -0.00190 0.00005
I11 -0.00080 0.00077 0.00355
I12 0.00091 0.00069 0.00162
Au1 0.00025 -0.00027 0.00321
Au2 0.00220 -0.00038 -0.00168
Hg1 -0.04471 0.02418 0.06411
Hg2 -0.00017 0.00332 0.00043
Hg3 0.00183 0.00130 -0.00060

I7 moved by -0.00026 -0.00270 -0.01475
Cu1 -0.00237 -0.00270 -0.00079
Sr1 0.00163 0.00051 0.00210
I1 -0.00250 -0.00437 -0.00896
I2 0.00003 0.00027 -0.00098
I3 0.00207 0.00124 -0.00256
I4 0.00160 -0.00250 0.00008
I5 0.00021 0.00162 -0.00093
I6 -0.00045 0.00166 -0.00080
I7 -0.04221 0.03342 0.07716
I8 -0.00281 0.00164 0.00137
I9 -0.00052 0.00417 -0.00347
I10 -0.00091 -0.00128 -0.00024
I11 -0.00441 -0.00437 -0.00700
I12 0.00093 0.00062 0.00131
Au1 0.00051 -0.00032 0.00408
Au2 0.00228 -0.00050 -0.00105
Hg1 0.04512 -0.02717 -0.06091
Hg2 0.00004 -0.00146 0.00111
Hg3 0.00176 -0.00047 0.00049

I8 moved by 0.01500 -0.00002 -0.00002
Cu1 -0.00293 -0.00406 0.00146
Sr1 0.00162 0.00135 0.00032
I1 0.00062 -0.00069 -0.00160
I2 -0.00205 0.00111 0.00095
I3 0.00136 -0.00025 0.00067
I4 0.00090 0.00075 -0.00115
I5 -0.00089 -0.00016 0.00138
I6 0.00143 0.00087 0.00005
I7 -0.00105 -0.00020 0.00176
I8 -0.07213 0.03512 -0.02824
I9 -0.00075 0.00126 -0.00084
I10 0.00223 -0.00388 0.00120
I11 -0.00255 -0.00190 -0.00112
I12 0.00152 -0.00130 0.00071
Au1 0.02956 0.01360 0.02710
Au2 0.03996 -0.04113 -0.00306
Hg1 0.00141 -0.00199 0.00014
Hg2 0.00003 0.00111 0.00025
Hg3 0.00171 0.00038 0.00001

I8 moved by -0.01500 0.00002 0.00002
Cu1 -0.00190 -0.00134 -0.00368
Sr1 0.00154 0.00106 0.00155
I1 0.00050 -0.00127 -0.00296
I2 0.00169 -0.00054 -0.00249
I3 0.00259 0.00263 -0.00476
I4 0.00100 0.00101 -0.00172
I5 -0.00082 -0.00004 0.00091
I6 -0.00224 0.00204 -0.00017
I7 -0.00118 -0.00012 0.00128
I8 0.06633 -0.02878 0.03237
I9 -0.00080 0.00137 -0.00081
I10 -0.00388 0.00074 -0.00146
I11 -0.00260 -0.00158 -0.00218
I12 0.00037 0.00233 0.00222
Au1 -0.02912 -0.01476 -0.02108
Au2 -0.03437 0.03819 0.00049
Hg1 0.00118 -0.00214 0.00130
Hg2 -0.00015 0.00077 0.00133
Hg3 0.00188 0.00042 -0.00015

I8 moved by 0.00263 0.01477 0.00001
Cu1 -0.00185 -0.00139 -0.00114
Sr1 0.00159 0.00105 0.00058
I1 0.00066 -0.00055 -0.00200
I2 -0.00030 0.00063 0.00797
I3 0.00164 0.00235 -0.00719
I4 0.00095 0.00085 -0.00138
I5 -0.00090 -0.00010 0.00128
I6 -0.00072 0.00305 0.00178
I7 -0.00109 -0.00018 0.00165
I8 0.01572 -0.08869 -0.02680
I9 -0.00071 0.00119 -0.00090
I10 -0.00055 -0.00105 -0.00338
I11 -0.00259 -0.00160 -0.00151
I12 -0.00229 0.01303 0.00002
Au1 0.01706 0.01529 0.03180
Au2 -0.02970 0.05616 -0.00240
Hg1 0.00135 -0.00201 0.00047
Hg2 -0.00003 0.00093 0.00058
Hg3 0.00177 0.00105 0.00056

I8 moved by -0.00263 -0.01477 -0.00001
Cu1 -0.00296 -0.00403 -0.00108
Sr1 0.00156 0.00133 0.00129
I1 0.00047 -0.00140 -0.00256
I2 0.00007 0.00003 -0.00943
I3 0.00234 0.00008 0.00311
I4 0.00095 0.00091 -0.00149
I5 -0.00081 -0.00010 0.00101
I6 -0.00010 -0.00014 -0.00192
I7 -0.00114 -0.00014 0.00139
I8 -0.02263 0.09434 0.03048
I9 -0.00085 0.00144 -0.00076
I10 -0.00108 -0.00217 0.00317
I11 -0.00256 -0.00187 -0.00180
I12 0.00422 -0.01184 0.00292
Au1 -0.01667 -0.01594 -0.02534
Au2 0.03623 -0.05909 -0.00030
Hg1 0.00124 -0.00213 0.00098
Hg2 -0.00010 0.00094 0.00100
Hg3 0.00182 -0.00023 -0.00068

I8 moved by 0.00026 0.00270 0.01475
Cu1 -0.00214 -0.00239 -0.00134
Sr1 0.00158 0.00194 0.00123
I1 0.00075 -0.00038 -0.00192
I2 -0.00351 0.00607 0.01054
I3 0.00270 -0.00221 0.00274
I4 0.00091 0.00085 -0.00145
I5 -0.00082 -0.00019 0.00096
I6 -0.00068 0.00393 0.00306
I7 -0.00108 -0.00015 0.00159
I8 -0.02675 -0.03805 -0.06757
I9 -0.00059 0.00132 -0.00114
I10 0.00031 -0.00697 0.00391
I11 -0.00255 -0.00184 -0.00147
I12 -0.00136 0.00370 -0.00130
Au1 0.03073 0.02323 0.04950
Au2 -0.00083 0.01194 0.00015
Hg1 0.00135 -0.00207 0.00062
Hg2 -0.00011 0.00107 0.00085
Hg3 0.00208 0.00022 0.00103

I8 moved by -0.00026 -0.00270 -0.01475
Cu1 -0.00270 -0.00299 -0.00089
Sr1 0.00157 0.00048 0.00063
I1 0.00038 -0.00158 -0.00263
I2 0.00327 -0.00563 -0.01221
I3 0.00131 0.00452 -0.00675
I4 0.00098 0.00091 -0.00141
I5 -0.00089 -0.00001 0.00133
I6 -0.00014 -0.00096 -0.00313
I7 -0.00115 -0.00017 0.00145
I8 0.02408 0.04284 0.07325
I9 -0.00096 0.00131 -0.00051
I10 -0.00196 0.00390 -0.00414
I11 -0.00261 -0.00164 -0.00182
I12 0.00324 -0.00246 0.00425
Au1 -0.03219 -0.02546 -0.04505
Au2 0.00502 -0.01239 -0.00275
Hg1 0.00125 -0.00206 0.00082
Hg2 -0.00001 0.00081 0.00072
Hg3 0.00151 0.00059 -0.00117

I9 moved by 0.01500 -0.00002 -0.00002
Cu1 -0.00240 -0.00271 -0.00098
Sr1 0.00158 0.00111 0.00117
I1 0.00251 0.00229 -0.00388
I2 0.00175 -0.00142 0.00053
I3 0.00200 0.00117 -0.00221
I4 0.00468 0.00097 -0.00206
I5 -0.00073 -0.00008 0.00085
I6 -0.00041 0.00149 -0.00017
I7 -0.00176 -0.00016 0.00126
I8 -0.00256 0.00179 0.00159
I9 -0.04511 -0.01895 -0.03433
I10 -0.00479 -0.00372 -0.00846
I11 -0.00262 -0.00148 -0.00180
I12 0.00090 0.00064 0.00151
Au1 0.00061 -0.00138 0.00392
Au2 0.00225 -0.00032 -0.00156
Hg1 0.00104 -0.00101 0.00114
Hg2 -0.00078 0.00036 0.00061
Hg3 0.04382 0.02142 0.04286

I9 moved by -0.01500 0.00002 0.00002
Cu1 -0.00243 -0.00268 -0.00123
Sr1 0.00158 0.00131 0.00069
I1 -0.00143 -0.00416 -0.00068
I2 -0.00190 0.00201 -0.00187
I3 0.00197 0.00121 -0.00186
I4 -0.00280 0.00071 -0.00092
I5 -0.00099 -0.00013 0.00144
I6 -0.00043 0.00137 -0.00002
I7 -0.00048 -0.00018 0.00179
I8 -0.00261 0.00166 0.00124
I9 0.04203 0.02039 0.03050
I10 0.00328 0.00063 0.00847
I11 -0.00254 -0.00200 -0.00149
I12 0.00094 0.00066 0.00143
Au1 0.00015 0.00080 0.00337
Au2 0.00222 -0.00056 -0.00118
Hg1 0.00155 -0.00312 0.00031
Hg2 0.00064 0.00152 0.00094
Hg3 -0.03876 -0.01946 -0.04092

I9 moved by 0.00263 0.01477 0.00001
Cu1 -0.00240 -0.00268 -0.00114
Sr1 0.00158 0.00125 0.00102
I1 0.00156 0.01229 -0.00392
I2 0.00021 0.00077 -0.00313
I3 0.00199 0.00120 -0.00203
I4 0.00094 0.00146 -0.00038
I5 -0.00104 -0.00003 0.00140
I6 -0.00042 0.00143 -0.00011
I7 -0.00026 0.00106 -0.00167
I8 -0.00263 0.00163 0.00148
I9 -0.02828 -0.03522 -0.03418
I10 -0.00401 -0.00224 0.00207
I11 -0.00249 -0.00192 -0.00178
I12 0.00088 0.00074 0.00144
Au1 0.00022 0.00047 0.00398
Au2 0.00234 -0.00047 -0.00124
Hg1 0.00074 -0.00029 0.00181
Hg2 0.00014 0.00124 0.00074
Hg3 0.03096 0.01931 0.03565

I9 moved by -0.00263 -0.01477 -0.00001
Cu1 -0.00243 -0.00272 -0.00106
Sr1 0.00158 0.00116 0.00087
I1 -0.00037 -0.01422 -0.00061
I2 -0.00037 -0.00010 0.00175
I3 0.00198 0.00118 -0.00205
I4 0.00093 0.00028 -0.00252
I5 -0.00067 -0.00017 0.00088
I6 -0.00042 0.00144 -0.00008
I7 -0.00196 -0.00138 0.00466
I8 -0.00253 0.00183 0.00136
I9 0.02593 0.03782 0.03174
I10 0.00241 -0.00096 -0.00219
I11 -0.00267 -0.00155 -0.00154
I12 0.00096 0.00056 0.00149
Au1 0.00055 -0.00108 0.00332
Au2 0.00214 -0.00041 -0.00149
Hg1 0.00182 -0.00373 -0.00042
Hg2 -0.00027 0.00064 0.00086
Hg3 -0.02661 -0.01856 -0.03498

I9 moved by 0.00026 0.00270 0.01475
Cu1 -0.00248 -0.00276 -0.00167
Sr1 0.00157 0.00160 -0.00107
I1 0.00174 0.00251 -0.00487
I2 0.00043 -0.00301 0.00266
I3 0.00190 0.00122 -0.00119
I4 -0.00040 0.00122 0.00206
I5 -0.00136 -0.00027 0.00236
I6 -0.00041 0.00124 0.00066
I7 -0.00247 -0.00233 0.00405
I8 -0.00261 0.00164 0.00112
I9 -0.03815 -0.03291 -0.07062
I10 -0.00497 0.00240 0.00674
I11 -0.00250 -0.00224 -0.00064
I12 0.00102 0.00092 0.00179
Au1 0.00049 0.00027 0.00344
Au2 0.00226 -0.00051 -0.00165
Hg1 0.00116 0.00011 0.00117
Hg2 0.00061 0.00228 -0.00049
Hg3 0.04418 0.02862 0.05614

I9 moved by -0.00026 -0.00270 -0.01475
Cu1 -0.00234 -0.00264 -0.00054
Sr1 0.00158 0.00081 0.00296
I1 -0.00062 -0.00448 0.00033
I2 -0.00056 0.00361 -0.00403
I3 0.00208 0.00117 -0.00290
I4 0.00232 0.00050 -0.00503
I5 -0.00034 0.00007 -0.00009
I6 -0.00043 0.00163 -0.00086
I7 0.00027 0.00206 -0.00106
I8 -0.00256 0.00181 0.00171
I9 0.03448 0.03423 0.06727
I10 0.00336 -0.00541 -0.00659
I11 -0.00266 -0.00123 -0.00267
I12 0.00083 0.00038 0.00113
Au1 0.00027 -0.00085 0.00387
Au2 0.00222 -0.00038 -0.00107
Hg1 0.00144 -0.00425 0.00024
Hg2 -0.00074 -0.00043 0.00207
Hg3 -0.03857 -0.02659 -0.05474

I10 moved by 0.01500 -0.00002 -0.00002
Cu1 -0.00281 -0.00271 -0.00125
Sr1 0.00158 0.00127 0.00040
I1 0.00098 -0.00400 0.00103
I2 0.00091 0.00353 -0.00215
I3 0.00204 0.00117 -0.00186
I4 0.00082 0.00092 -0.00091
I5 -0.00085 -0.00013 0.00133
I6 -0.00038 0.00140 0.00000
I7 -0.00106 -0.00015 0.00160
I8 0.00048 0.00144 0.00259
I9 -0.00490 -0.00126 -0.00462
I10 -0.03472 -0.01602 -0.03405
I11 -0.00258 -0.00181 -0.00134
I12 0.00300 0.00051 0.00178
Au1 -0.00091 0.00126 0.00455
Au2 0.00285 -0.00071 -0.00191
Hg1 0.00149 -0.00234 0.00019
Hg2 0.00003 0.00099 0.00031
Hg3 0.03405 0.01664 0.03429

I10 moved by -0.01500 0.00002 0.00002
Cu1 -0.00203 -0.00268 -0.00096
Sr1 0.00158 0.00114 0.00149
I1 0.00017 0.00204 -0.00561
I2 -0.00100 -0.00287 0.00076
I3 0.00194 0.00121 -0.00223
I4 0.00106 0.00084 -0.00197
I5 -0.00086 -0.00007 0.00095
I6 -0.00046 0.00146 -0.00020
I7 -0.00117 -0.00017 0.00144
I8 -0.00564 0.00198 0.00029
I9 0.00316 0.00382 0.00280
I10 0.03402 0.01359 0.03550
I11 -0.00258 -0.00166 -0.00198
I12 -0.00112 0.00082 0.00122
Au1 0.00167 -0.00192 0.00278
Au2 0.00162 -0.00016 -0.00083
Hg1 0.00111 -0.00179 0.00125
Hg2 -0.00016 0.00089 0.00128
Hg3 -0.03131 -0.01646 -0.03601

I10 moved by 0.00263 0.01477 0.00001
Cu1 -0.00207 -0.00227 -0.00172
Sr1 0.00158 0.00119 0.00168
I1 0.00004 0.00021 -0.00548
I2 0.00414 0.01672 0.00080
I3 0.00202 0.00114 -0.00188
I4 0.00105 0.00112 -0.00178
I5 -0.00082 -0.00009 0.00089
I6 -0.00052 0.00165 -0.00033
I7 -0.00122 -0.00018 0.00123
I8 -0.00433 0.00267 -0.00393
I9 -0.00367 0.00062 0.00249
I10 -0.02132 -0.03888 -0.02777
I11 -0.00256 -0.00171 -0.00208
I12 0.00071 0.00083 0.00268
Au1 0.00007 0.00205 0.00332
Au2 0.00155 0.00069 -0.00188
Hg1 0.00110 -0.00162 0.00199
Hg2 -0.00015 0.00092 0.00132
Hg3 0.02438 0.01495 0.03045

I10 moved by -0.00263 -0.01477 -0.00001
Cu1 -0.00277 -0.00314 -0.00049
Sr1 0.00157 0.00123 0.00017
I1 0.00108 -0.00221 0.00094
I2 -0.00440 -0.01626 -0.00231
I3 0.00195 0.00125 -0.00219
I4 0.00084 0.00063 -0.00108
I5 -0.00090 -0.00011 0.00141
I6 -0.00032 0.00121 0.00014
I7 -0.00101 -0.00014 0.00181
I8 -0.00084 0.00083 0.00682
I9 0.00204 0.00203 -0.00420
I10 0.02008 0.03612 0.02805
I11 -0.00260 -0.00178 -0.00121
I12 0.00114 0.00050 0.00028
Au1 0.00082 -0.00301 0.00411
Au2 0.00293 -0.00163 -0.00081
Hg1 0.00149 -0.00250 -0.00057
Hg2 0.00002 0.00096 0.00024
Hg3 -0.02113 -0.01397 -0.03113

I10 moved by 0.00026 0.00270 0.01475
Cu1 -0.00234 -0.00287 -0.00176
Sr1 0.00159 0.00162 -0.00139
I1 0.00179 -0.00581 0.00230
I2 0.00020 0.00475 -0.00216
I3 0.00182 0.00133 -0.00082
I4 0.00081 0.00066 -0.00024
I5 -0.00102 -0.00021 0.00212
I6 -0.00050 0.00123 0.00052
I7 -0.00118 -0.00019 0.00162
I8 -0.00165 -0.00165 0.00508
I9 -0.00954 0.00474 0.00584
I10 -0.03728 -0.02932 -0.07255
I11 -0.00255 -0.00215 -0.00033
I12 0.00079 0.00239 0.00374
Au1 0.00035 0.00329 0.00311
Au2 0.00203 -0.00117 0.00032
Hg1 0.00136 -0.00202 -0.00029
Hg2 0.00037 0.00138 -0.00131
Hg3 0.04492 0.02399 0.05620

I10 moved by -0.00026 -0.00270 -0.01475
Cu1 -0.00249 -0.00253 -0.00046
Sr1 0.00156 0.00079 0.00325
I1 -0.00070 0.00392 -0.00690
I2 -0.00032 -0.00405 0.00077
I3 0.00215 0.00106 -0.00324
I4 0.00108 0.00110 -0.00261
I5 -0.00069 0.00001 0.00017
I6 -0.00034 0.00163 -0.00072
I7 -0.00105 -0.00013 0.00142
I8 -0.00354 0.00503 -0.00221
I9 0.00801 -0.00228 -0.00780
I10 0.03795 0.02741 0.07492
I11 -0.00261 -0.00132 -0.00297
I12 0.00106 -0.00103 -0.00073
Au1 0.00045 -0.00389 0.00419
Au2 0.00243 0.00028 -0.00301
Hg1 0.00124 -0.00212 0.00172
Hg2 -0.00050 0.00050 0.00288
Hg3 -0.04367 -0.02438 -0.05870

I11 moved by 0.01500 -0.00002 -0.00002
Cu1 -0.00238 -0.00278 -0.00106
Sr1 0.02351 0.00046 -0.00073
I1 0.00068 -0.00095 -0.00233
I2 -0.00005 0.00030 -0.00069
I3 0.00168 0.00105 -0.00161
I4 0.00038 0.00093 -0.00204
I5 0.00311 -0.00256 -0.00030
I6 0.00062 0.00149 -0.00013
I7 0.00197 0.00089 0.00313
I8 -0.00256 0.00171 0.00145
I9 -0.00081 0.00141 -0.00077
I10 -0.00083 -0.00157 -0.00007
I11 -0.03127 0.00077 -0.00130
I12 0.00084 0.00067 0.00148
Au1 0.00040 -0.00029 0.00362
Au2 0.00222 -0.00048 -0.00147
Hg1 0.00066 -0.00201 0.00045
Hg2 0.00007 0.00063 0.00244
Hg3 0.00178 0.00033 -0.00009

I11 moved by -0.01500 0.00002 0.00002
Cu1 -0.00245 -0.00262 -0.00114
Sr1 -0.02033 0.00166 0.00143
I1 0.00044 -0.00100 -0.00223
I2 -0.00009 0.00034 -0.00070
I3 0.00230 0.00132 -0.00244
I4 0.00156 0.00087 -0.00090
I5 -0.00485 0.00231 0.00259
I6 -0.00146 0.00136 -0.00006
I7 -0.00422 -0.00116 -0.00003
I8 -0.00261 0.00175 0.00139
I9 -0.00074 0.00122 -0.00089
I10 -0.00082 -0.00161 -0.00012
I11 0.02609 -0.00392 -0.00092
I12 0.00100 0.00063 0.00145
Au1 0.00037 -0.00031 0.00367
Au2 0.00226 -0.00040 -0.00127
Hg1 0.00195 -0.00213 0.00102
Hg2 -0.00021 0.00120 -0.00083
Hg3 0.00181 0.00048 -0.00003

I11 moved by 0.00263 0.01477 0.00001
Cu1 -0.00248 -0.00182 -0.00131
Sr1 0.00505 0.00732 0.01244
I1 0.00058 -0.00045 -0.00208
I2 -0.00006 0.00039 -0.00081
I3 0.00230 0.00143 -0.00729
I4 0.00357 0.00491 -0.00855
I5 -0.00398 0.01075 0.00411
I6 -0.00023 0.00106 0.00087
I7 0.00034 0.00194 0.00403
I8 -0.00273 0.00189 0.00130
I9 -0.00053 0.00111 -0.00128
I10 -0.00090 -0.00154 -0.00050
I11 -0.00538 -0.03635 -0.00339
I12 0.00091 0.00033 0.00123
Au1 0.00027 -0.00053 0.00389
Au2 0.00224 -0.00013 -0.00063
Hg1 0.00138 -0.00385 0.00067
Hg2 -0.00225 0.01307 -0.00333
Hg3 0.00190 0.00046 0.00064

I11 moved by -0.00263 -0.01477 -0.00001
Cu1 -0.00235 -0.00357 -0.00091
Sr1 -0.00200 -0.00478 -0.01058
I1 0.00054 -0.00151 -0.00247
I2 -0.00008 0.00025 -0.00058
I3 0.00167 0.00091 0.00321
I4 -0.00172 -0.00317 0.00579
I5 0.00229 -0.01112 -0.00191
I6 -0.00061 0.00182 -0.00104
I7 -0.00252 -0.00224 -0.00095
I8 -0.00243 0.00157 0.00154
I9 -0.00102 0.00153 -0.00037
I10 -0.00075 -0.00164 0.00033
I11 0.00011 0.03379 -0.00047
I12 0.00093 0.00097 0.00169
Au1 0.00049 -0.00007 0.00340
Au2 0.00223 -0.00075 -0.00210
Hg1 0.00121 -0.00030 0.00078
Hg2 0.00233 -0.01205 0.00539
Hg3 0.00169 0.00036 -0.00078

I11 moved by 0.00026 0.00270 0.01475
Cu1 -0.00250 -0.00287 -0.00198
Sr1 0.00155 0.00899 0.03553
I1 -0.00004 -0.00136 0.00021
I2 -0.00021 0.00006 -0.00017
I3 0.00155 -0.00262 0.00593
I4 -0.00188 -0.00338 0.00415
I5 0.00009 0.00073 -0.00127
I6 -0.00024 0.00327 0.00268
I7 0.00062 0.00241 0.00687
I8 -0.00209 0.00181 0.00155
I9 -0.00088 0.00118 0.00012
I10 -0.00052 -0.00208 0.00124
I11 -0.00293 -0.00947 -0.05425
I12 0.00097 0.00084 0.00170
Au1 0.00025 0.00019 0.00254
Au2 0.00213 -0.00058 -0.00232
Hg1 0.00173 -0.00104 -0.00193
Hg2 0.00097 0.00274 0.00201
Hg3 0.00144 0.00118 -0.00263

I11 moved by -0.00026 -0.00270 -0.01475
Cu1 -0.00233 -0.00254 -0.00023
Sr1 0.00159 -0.00691 -0.03488
I1 0.00116 -0.00060 -0.00475
I2 0.00007 0.00059 -0.00123
I3 0.00243 0.00509 -0.01016
I4 0.00373 0.00509 -0.00695
I5 -0.00182 -0.00088 0.00357
I6 -0.00060 -0.00043 -0.00290
I7 -0.00279 -0.00263 -0.00370
I8 -0.00307 0.00165 0.00129
I9 -0.00067 0.00145 -0.00178
I10 -0.00113 -0.00110 -0.00141
I11 -0.00223 0.00617 0.05209
I12 0.00087 0.00047 0.00124
Au1 0.00052 -0.00078 0.00475
Au2 0.00234 -0.00029 -0.00041
Hg1 0.00086 -0.00309 0.00337
Hg2 -0.00107 -0.00088 -0.00042
Hg3 0.00215 -0.00037 0.00250

I12 moved by 0.01500 -0.00002 -0.00002
Cu1 0.01282 0.00158 0.00315
Sr1 0.00080 0.00106 0.00067
I1 0.00050 -0.00109 -0.00232
I2 0.00075 -0.00006 0.00059
I3 0.00831 0.00156 -0.00334
I4 0.00097 0.00088 -0.00142
I5 -0.00070 -0.00017 0.00125
I6 0.00534 0.00070 -0.00024
I7 -0.00112 -0.00016 0.00151
I8 -0.00209 -0.00158 -0.00031
I9 -0.00080 0.00128 -0.00073
I10 0.00122 -0.00219 -0.00019
I11 -0.00266 -0.00174 -0.00160
I12 -0.05719 0.04269 -0.00425
Au1 -0.00148 -0.00052 0.00526
Au2 0.03259 -0.04174 0.00063
Hg1 0.00130 -0.00204 0.00072
Hg2 -0.00010 0.00095 0.00069
Hg3 0.00154 0.00060 -0.00010

I12 moved by -0.01500 0.00002 0.00002
Cu1 -0.01721 -0.00669 -0.00369
Sr1 0.00236 0.00136 0.00126
I1 0.00062 -0.00087 -0.00225
I2 -0.00087 0.00071 -0.00199
I3 -0.00435 0.00086 -0.00062
I4 0.00093 0.00089 -0.00145
I5 -0.00101 -0.00003 0.00104
I6 -0.00615 0.00206 0.00018
I7 -0.00111 -0.00015 0.00152
I8 -0.00324 0.00525 0.00313
I9 -0.00076 0.00135 -0.00093
I10 -0.00289 -0.00102 -0.00005
I11 -0.00249 -0.00174 -0.00171
I12 0.05919 -0.04348 0.00535
Au1 0.00224 -0.00009 0.00210
Au2 -0.02857 0.04256 -0.00349
Hg1 0.00130 -0.00210 0.00073
Hg2 -0.00003 0.00093 0.00089
Hg3 0.00205 0.00021 -0.00003

I12 moved by 0.00263 0.01477 0.00001
Cu1 -0.00134 -0.00174 0.00786
Sr1 0.00146 0.00298 0.00116
I1 0.00049 -0.00112 -0.00220
I2 -0.00132 0.00063 -0.00301
I3 0.00240 0.00417 0.00539
I4 0.00092 0.00078 -0.00126
I5 -0.00095 -0.00027 0.00108
I6 0.00039 0.00523 -0.00806
I7 -0.00111 -0.00018 0.00156
I8 -0.00430 0.01391 0.00190
I9 -0.00079 0.00140 -0.00056
I10 -0.00062 -0.00151 0.00157
I11 -0.00257 -0.00206 -0.00140
I12 0.03417 -0.09363 -0.00716
Au1 0.00148 0.00268 0.00068
Au2 -0.03122 0.06906 0.00180
Hg1 0.00132 -0.00201 0.00053
Hg2 0.00000 0.00128 0.00054
Hg3 0.00158 0.00039 -0.00043

I12 moved by -0.00263 -0.01477 -0.00001
Cu1 -0.00327 -0.00372 -0.01008
Sr1 0.00170 -0.00058 0.00072
I1 0.00064 -0.00083 -0.00236
I2 0.00117 0.00001 0.00160
I3 0.00157 -0.00177 -0.00943
I4 0.00097 0.00098 -0.00161
I5 -0.00077 0.00007 0.00121
I6 -0.00124 -0.00233 0.00789
I7 -0.00112 -0.00014 0.00148
I8 -0.00095 -0.01039 0.00094
I9 -0.00076 0.00123 -0.00110
I10 -0.00104 -0.00168 -0.00177
I11 -0.00259 -0.00142 -0.00191
I12 -0.03009 0.09190 0.00985
Au1 -0.00071 -0.00322 0.00656
Au2 0.03335 -0.06700 -0.00427
Hg1 0.00127 -0.00212 0.00092
Hg2 -0.00013 0.00060 0.00104
Hg3 0.00201 0.00043 0.00031

I12 moved by 0.00026 0.00270 0.01475
Cu1 0.00327 -0.00073 0.01824
Sr1 0.00158 0.00261 0.00062
I1 0.00050 -0.00109 -0.00206
I2 0.00039 -0.00043 0.00077
I3 0.00214 0.00641 0.00798
I4 0.00090 0.00074 -0.00109
I5 -0.00101 -0.00012 0.00141
I6 -0.00068 -0.00526 0.00664
I7 -0.00110 -0.00022 0.00169
I8 -0.00366 0.00268 -0.00101
I9 -0.00074 0.00130 -0.00045
I10 -0.00055 -0.00045 0.00220
I11 -0.00256 -0.00203 -0.00134
I12 0.00259 -0.02446 -0.03700
Au1 -0.00017 -0.00046 0.00405
Au2 -0.00387 0.02136 -0.00056
Hg1 0.00137 -0.00192 0.00020
Hg2 0.00010 0.00113 0.00015
Hg3 0.00150 0.00094 -0.00045

I12 moved by -0.00026 -0.00270 -0.01475
Cu1 -0.00764 -0.00454 -0.01976
Sr1 0.00157 -0.00016 0.00128
I1 0.00063 -0.00086 -0.00250
I2 -0.00053 0.00109 -0.00219
I3 0.00185 -0.00388 -0.01187
I4 0.00099 0.00102 -0.00178
I5 -0.00070 -0.00008 0.00088
I6 -0.00019 0.00800 -0.00680
I7 -0.00113 -0.00010 0.00134
I8 -0.00153 0.00076 0.00381
I9 -0.00082 0.00133 -0.00121
I10 -0.00113 -0.00279 -0.00245
I11 -0.00260 -0.00145 -0.00197
I12 -0.00131 0.02595 0.03936
Au1 0.00093 -0.00013 0.00326
Au2 0.00851 -0.02255 -0.00241
Hg1 0.00123 -0.00222 0.00125
Hg2 -0.00023 0.00075 0.00144
Hg3 0.00210 -0.00013 0.00033

Au1 moved by 0.01500 -0.00002 -0.00002
Cu1 -0.00214 -0.00244 -0.00214
Sr1 0.00161 0.00185 0.00146
I1 0.00027 -0.00141 -0.00317
I2 0.04813 0.02373 0.03192
I3 0.00146 0.00098 -0.00046
I4 0.00095 0.00089 -0.00155
I5 -0.00085 -0.00012 0.00099
I6 -0.00064 0.00096 -0.00076
I7 -0.00112 -0.00020 0.00139
I8 0.02690 0.01395 0.03137
I9 -0.00055 0.00111 -0.00068
I10 -0.00212 -0.00175 -0.00009
I11 -0.00256 -0.00185 -0.00177
I12 -0.00096 0.00208 0.00068
Au1 -0.08853 -0.04851 -0.04461
Au2 0.01646 0.01094 -0.01626
Hg1 0.00125 -0.00202 0.00094
Hg2 -0.00011 0.00098 0.00104
Hg3 0.00255 0.00083 0.00168

Au1 moved by -0.01500 0.00002 0.00002
Cu1 -0.00267 -0.00296 -0.00005
Sr1 0.00154 0.00056 0.00041
I1 0.00088 -0.00053 -0.00138
I2 -0.05036 -0.02505 -0.03603
I3 0.00252 0.00140 -0.00362
I4 0.00095 0.00087 -0.00132
I5 -0.00086 -0.00008 0.00130
I6 -0.00019 0.00190 0.00056
I7 -0.00110 -0.00012 0.00164
I8 -0.03179 -0.00970 -0.02701
I9 -0.00101 0.00153 -0.00098
I10 0.00047 -0.00145 -0.00008
I11 -0.00260 -0.00163 -0.00154
I12 0.00276 -0.00081 0.00226
Au1 0.09136 0.04964 0.05234
Au2 -0.01227 -0.01230 0.01425
Hg1 0.00135 -0.00212 0.00050
Hg2 -0.00002 0.00090 0.00054
Hg3 0.00103 -0.00003 -0.00182

Au1 moved by 0.00263 0.01477 0.00001
Cu1 -0.00250 -0.00232 -0.00233
Sr1 0.00160 0.00170 0.00033
I1 0.00081 -0.00143 -0.00118
I2 0.03344 0.02256 0.02313
I3 0.00152 0.00133 -0.00055
I4 0.00092 0.00076 -0.00097
I5 -0.00091 -0.00014 0.00148
I6 -0.00034 0.00100 0.00016
I7 -0.00108 -0.00014 0.00152
I8 0.01689 0.01695 0.02881
I9 -0.00182 0.00225 -0.00040
I10 0.00050 0.00078 0.00305
I11 -0.00256 -0.00199 -0.00115
I12 0.00040 0.00386 0.00064
Au1 -0.06311 -0.04769 -0.02649
Au2 0.01407 0.00723 -0.02064
Hg1 0.00126 -0.00231 0.00024
Hg2 0.00008 0.00112 0.00006
Hg3 0.00083 -0.00351 -0.00572

Au1 moved by -0.00263 -0.01477 -0.00001
Cu1 -0.00236 -0.00311 0.00017
Sr1 0.00156 0.00070 0.00154
I1 0.00032 -0.00053 -0.00338
I2 -0.03505 -0.02216 -0.02542
I3 0.00246 0.00106 -0.00354
I4 0.00097 0.00100 -0.00190
I5 -0.00080 -0.00005 0.00081
I6 -0.00050 0.00188 -0.00035
I7 -0.00115 -0.00018 0.00152
I8 -0.02145 -0.01346 -0.02494
I9 0.00025 0.00038 -0.00126
I10 -0.00220 -0.00366 -0.00326
I11 -0.00260 -0.00148 -0.00216
I12 0.00147 -0.00262 0.00233
Au1 0.06527 0.04725 0.03297
Au2 -0.01006 -0.00822 0.01859
Hg1 0.00133 -0.00183 0.00121
Hg2 -0.00020 0.00076 0.00151
Hg3 0.00275 0.00429 0.00555

Au1 moved by 0.00026 0.00270 0.01475
Cu1 -0.00302 -0.00255 -0.00090
Sr1 0.00156 0.00089 0.00248
I1 0.00160 -0.00046 -0.00242
I2 0.04164 0.02383 0.03640
I3 0.00224 0.00138 -0.00392
I4 0.00105 0.00115 -0.00205
I5 -0.00075 0.00002 0.00066
I6 -0.00042 0.00031 -0.00059
I7 -0.00118 -0.00002 0.00107
I8 0.02539 0.02940 0.04984
I9 -0.00069 0.00177 -0.00103
I10 0.00030 -0.00170 0.00004
I11 -0.00260 -0.00153 -0.00271
I12 0.00241 -0.00204 0.00228
Au1 -0.05740 -0.02928 -0.10692
Au2 -0.01297 -0.01709 0.02281
Hg1 0.00098 -0.00241 0.00191
Hg2 -0.00028 0.00062 0.00200
Hg3 0.00216 -0.00227 0.00106

Au1 moved by -0.00026 -0.00270 -0.01475
Cu1 -0.00182 -0.00285 -0.00135
Sr1 0.00159 0.00153 -0.00059
I1 -0.00046 -0.00150 -0.00215
I2 -0.04392 -0.02402 -0.03845
I3 0.00173 0.00098 -0.00013
I4 0.00085 0.00061 -0.00082
I5 -0.00096 -0.00022 0.00163
I6 -0.00042 0.00258 0.00039
I7 -0.00105 -0.00030 0.00197
I8 -0.02835 -0.02438 -0.04393
I9 -0.00086 0.00087 -0.00064
I10 -0.00197 -0.00141 -0.00020
I11 -0.00255 -0.00194 -0.00060
I12 -0.00055 0.00324 0.00065
Au1 0.05913 0.02885 0.11019
Au2 0.01644 0.01533 -0.02394
Hg1 0.00162 -0.00172 -0.00046
Hg2 0.00015 0.00126 -0.00041
Hg3 0.00142 0.00311 -0.00116

Au2 moved by 0.01500 -0.00002 -0.00002
Cu1 0.00354 0.00578 -0.00743
Sr1 0.00156 0.00105 0.00116
I1 0.00060 -0.00101 -0.00231
I2 -0.00007 0.00041 -0.00100
I3 0.00223 0.00106 -0.00642
I4 0.00096 0.00090 -0.00147
I5 -0.00084 -0.00007 0.00110
I6 -0.00055 0.00086 0.00013
I7 -0.00113 -0.00014 0.00148
I8 0.03402 -0.03720 0.00509
I9 -0.00076 0.00142 -0.00082
I10 -0.00022 -0.00242 -0.00014
I11 -0.00260 -0.00173 -0.00175
I12 0.03174 -0.03859 0.00161
Au1 0.01489 0.00972 -0.01383
Au2 -0.08637 0.06102 0.02327
Hg1 0.00128 -0.00209 0.00083
Hg2 -0.00008 0.00089 0.00088
Hg3 0.00180 0.00014 -0.00038

Au2 moved by -0.01500 0.00002 0.00002
Cu1 -0.00819 -0.01144 0.00534
Sr1 0.00159 0.00137 0.00070
I1 0.00053 -0.00095 -0.00224
I2 -0.00002 0.00019 -0.00039
I3 0.00177 0.00132 0.00237
I4 0.00093 0.00086 -0.00139
I5 -0.00087 -0.00013 0.00120
I6 -0.00027 0.00200 -0.00030
I7 -0.00109 -0.00018 0.00156
I8 -0.04032 0.04310 -0.00233
I9 -0.00079 0.00122 -0.00083
I10 -0.00145 -0.00080 0.00000
I11 -0.00256 -0.00175 -0.00154
I12 -0.02942 0.03800 0.00131
Au1 -0.01383 -0.00975 0.02016
Au2 0.09096 -0.06266 -0.02514
Hg1 0.00132 -0.00204 0.00061
Hg2 -0.00005 0.00099 0.00069
Hg3 0.00178 0.00066 0.00023

Au2 moved by 0.00263 0.01477 0.00001
Cu1 0.00840 0.01719 -0.02202
Sr1 0.00152 0.00033 -0.00045
I1 0.00058 -0.00089 -0.00231
I2 -0.00372 0.00003 -0.00158
I3 0.00330 0.00123 -0.00602
I4 0.00096 0.00093 -0.00144
I5 -0.00085 0.00006 0.00133
I6 -0.00007 -0.00086 0.00160
I7 -0.00111 -0.00017 0.00157
I8 -0.03616 0.06029 0.00306
I9 -0.00066 0.00128 -0.00088
I10 -0.00099 -0.00051 -0.00104
I11 -0.00262 -0.00142 -0.00187
I12 -0.03392 0.06784 0.01031
Au1 0.01455 0.00717 -0.01721
Au2 0.04753 -0.15177 0.03533
Hg1 0.00131 -0.00205 0.00068
Hg2 -0.00001 0.00067 0.00072
Hg3 0.00195 0.00066 0.00022

Au2 moved by -0.00263 -0.01477 -0.00001
Cu1 -0.01398 -0.02417 0.02121
Sr1 0.00164 0.00208 0.00231
I1 0.00054 -0.00107 -0.00225
I2 0.00355 0.00060 0.00025
I3 0.00068 0.00124 0.00195
I4 0.00093 0.00083 -0.00142
I5 -0.00086 -0.00026 0.00097
I6 -0.00077 0.00371 -0.00178
I7 -0.00112 -0.00015 0.00147
I8 0.02881 -0.05478 -0.00034
I9 -0.00090 0.00135 -0.00077
I10 -0.00067 -0.00265 0.00086
I11 -0.00254 -0.00206 -0.00143
I12 0.03822 -0.06956 -0.00757
Au1 -0.01329 -0.00761 0.02362
Au2 -0.04304 0.15321 -0.03835
Hg1 0.00128 -0.00208 0.00076
Hg2 -0.00011 0.00121 0.00085
Hg3 0.00163 0.00017 -0.00034

Au2 moved by 0.00026 0.00270 0.01475
Cu1 -0.00895 -0.01846 0.00853
Sr1 0.00153 -0.00201 0.00089
I1 0.00047 -0.00127 -0.00288
I2 -0.00001 0.00239 0.00564
I3 0.00178 0.00450 0.00281
I4 0.00103 0.00116 -0.00191
I5 -0.00075 0.00015 0.00101
I6 -0.00024 0.00146 0.00217
I7 -0.00117 -0.00009 0.00120
I8 -0.01082 0.01202 0.00322
I9 -0.00094 0.00147 -0.00115
I10 -0.00140 -0.00183 0.00149
I11 -0.00269 -0.00092 -0.00279
I12 -0.00410 0.01647 0.00359
Au1 -0.01175 -0.01557 0.02623
Au2 0.03512 0.00324 -0.05158
Hg1 0.00118 -0.00226 0.00157
Hg2 -0.00017 0.00026 0.00162
Hg3 0.00187 -0.00068 0.00033

Au2 moved by -0.00026 -0.00270 -0.01475
Cu1 0.00398 0.01248 -0.01072
Sr1 0.00162 0.00438 0.00097
I1 0.00066 -0.00068 -0.00168
I2 -0.00010 -0.00177 -0.00714
I3 0.00220 -0.00202 -0.00673
I4 0.00086 0.00061 -0.00096
I5 -0.00096 -0.00034 0.00129
I6 -0.00059 0.00140 -0.00234
I7 -0.00106 -0.00023 0.00184
I8 0.00564 -0.00871 -0.00052
I9 -0.00061 0.00116 -0.00050
I10 -0.00026 -0.00135 -0.00167
I11 -0.00248 -0.00254 -0.00053
I12 0.00593 -0.01511 -0.00047
Au1 0.01355 0.01592 -0.02028
Au2 -0.03156 -0.00443 0.05004
Hg1 0.00142 -0.00187 -0.00013
Hg2 0.00004 0.00161 -0.00004
Hg3 0.00172 0.00151 -0.00045

Hg1 moved by 0.01500 -0.00002 -0.00002
Cu1 -0.00243 -0.00273 -0.00123
Sr1 0.00157 0.00125 0.00009
I1 0.03391 -0.01600 -0.04772
I2 -0.00017 0.00039 -0.00060
I3 0.00195 0.00118 -0.00177
I4 0.00079 0.00147 -0.00115
I5 -0.00100 -0.00017 0.00132
I6 -0.00041 0.00140 0.00018
I7 0.04267 -0.02182 -0.04243
I8 -0.00246 0.00176 0.00146
I9 -0.00104 0.00081 -0.00088
I10 -0.00064 -0.00182 0.00001
I11 -0.00321 -0.00154 -0.00123
I12 0.00092 0.00068 0.00153
Au1 0.00034 -0.00032 0.00332
Au2 0.00222 -0.00042 -0.00149
Hg1 -0.07499 0.03271 0.09020
Hg2 -0.00003 0.00146 0.00056
Hg3 0.00201 0.00171 -0.00017

Hg1 moved by -0.01500 0.00002 0.00002
Cu1 -0.00240 -0.00267 -0.00098
Sr1 0.00158 0.00116 0.00177
I1 -0.03353 0.01471 0.04521
I2 0.00001 0.00026 -0.00079
I3 0.00203 0.00121 -0.00231
I4 0.00110 0.00022 -0.00169
I5 -0.00072 -0.00004 0.00098
I6 -0.00043 0.00146 -0.00037
I7 -0.04330 0.02028 0.04294
I8 -0.00270 0.00169 0.00138
I9 -0.00052 0.00183 -0.00078
I10 -0.00102 -0.00135 -0.00020
I11 -0.00192 -0.00194 -0.00207
I12 0.00092 0.00063 0.00140
Au1 0.00044 -0.00027 0.00396
Au2 0.00226 -0.00046 -0.00124
Hg1 0.07673 -0.03624 -0.08829
Hg2 -0.00010 0.00044 0.00101
Hg3 0.00157 -0.00090 0.00005

Hg1 moved by 0.00263 0.01477 0.00001
Cu1 -0.00244 -0.00277 -0.00128
Sr1 0.00158 0.00120 0.00010
I1 -0.01004 0.00699 0.01282
I2 -0.00017 0.00041 -0.00007
I3 0.00192 0.00126 -0.00152
I4 -0.00054 0.00810 0.00041
I5 -0.00041 0.00036 0.00174
I6 -0.00041 0.00132 0.00016
I7 -0.01220 0.01187 0.01728
I8 -0.00248 0.00178 0.00142
I9 0.00020 0.00274 0.00103
I10 -0.00106 -0.00115 -0.00011
I11 -0.00263 -0.00351 -0.00022
I12 0.00095 0.00071 0.00162
Au1 0.00042 -0.00055 0.00329
Au2 0.00221 -0.00042 -0.00158
Hg1 0.02191 -0.02509 -0.02756
Hg2 0.00113 -0.00107 -0.00517
Hg3 0.00205 -0.00216 -0.00235

Hg1 moved by -0.00263 -0.01477 -0.00001
Cu1 -0.00239 -0.00262 -0.00093
Sr1 0.00157 0.00122 0.00176
I1 0.01115 -0.00930 -0.01743
I2 0.00001 0.00024 -0.00133
I3 0.00205 0.00113 -0.00255
I4 0.00241 -0.00593 -0.00335
I5 -0.00129 -0.00056 0.00056
I6 -0.00043 0.00154 -0.00035
I7 0.01006 -0.01196 -0.01424
I8 -0.00268 0.00168 0.00143
I9 -0.00179 -0.00015 -0.00273
I10 -0.00059 -0.00204 -0.00008
I11 -0.00252 0.00000 -0.00307
I12 0.00089 0.00060 0.00131
Au1 0.00034 -0.00004 0.00400
Au2 0.00227 -0.00046 -0.00115
Hg1 -0.01938 0.02069 0.02926
Hg2 -0.00124 0.00292 0.00663
Hg3 0.00154 0.00307 0.00226

Hg1 moved by 0.00026 0.00270 0.01475
Cu1 -0.00231 -0.00255 -0.00022
Sr1 0.00157 0.00060 0.00580
I1 -0.04431 0.02384 0.06466
I2 0.00027 0.00050 -0.00100
I3 0.00224 0.00126 -0.00387
I4 0.00162 0.00105 -0.00110
I5 -0.00055 0.00049 0.00003
I6 -0.00053 0.00177 -0.00190
I7 -0.04925 0.02991 0.06235
I8 -0.00313 0.00158 0.00135
I9 -0.00018 0.00262 -0.00024
I10 -0.00140 -0.00013 -0.00134
I11 -0.00286 -0.00206 -0.00404
I12 0.00092 0.00047 0.00100
Au1 0.00061 -0.00087 0.00486
Au2 0.00234 -0.00050 -0.00055
Hg1 0.09384 -0.05057 -0.13212
Hg2 -0.00026 -0.00187 0.00328
Hg3 0.00136 -0.00555 0.00304

Hg1 moved by -0.00026 -0.00270 -0.01475
Cu1 -0.00252 -0.00285 -0.00199
Sr1 0.00159 0.00182 -0.00395
I1 0.04277 -0.02474 -0.06636
I2 -0.00042 0.00014 -0.00041
I3 0.00173 0.00112 -0.00020
I4 0.00026 0.00066 -0.00171
I5 -0.00116 -0.00070 0.00226
I6 -0.00031 0.00109 0.00172
I7 0.04947 -0.03136 -0.06101
I8 -0.00203 0.00187 0.00149
I9 -0.00137 0.00001 -0.00146
I10 -0.00026 -0.00304 0.00116
I11 -0.00229 -0.00141 0.00074
I12 0.00092 0.00083 0.00193
Au1 0.00016 0.00027 0.00243
Au2 0.00213 -0.00038 -0.00219
Hg1 -0.09103 0.04655 0.13237
Hg2 0.00014 0.00377 -0.00171
Hg3 0.00222 0.00636 -0.00314

Hg2 moved by 0.01500 -0.00002 -0.00002
Cu1 -0.00249 -0.00276 -0.00143
Sr1 0.00162 0.00252 0.00137
I1 0.00043 -0.00116 -0.00206
I2 -0.00011 0.00025 -0.00054
I3 0.00189 0.00155 -0.00180
I4 0.03372 -0.00918 -0.04924
I5 0.03278 -0.02109 -0.03910
I6 -0.00047 0.00106 0.00004
I7 -0.00089 -0.00043 0.00145
I8 -0.00249 0.00175 0.00136
I9 -0.00149 0.00166 -0.00018
I10 -0.00073 -0.00169 0.00038
I11 -0.00242 -0.00413 -0.00018
I12 0.00089 0.00072 0.00162
Au1 0.00033 -0.00014 0.00340
Au2 0.00222 -0.00039 -0.00148
Hg1 0.00133 -0.00086 0.00031
Hg2 -0.06594 0.03200 0.08710
Hg3 0.00181 0.00034 -0.00100

Hg2 moved by -0.01500 0.00002 0.00002
Cu1 -0.00234 -0.00264 -0.00078
Sr1 0.00154 -0.00010 0.00049
I1 0.00069 -0.00080 -0.00250
I2 -0.00003 0.00040 -0.00085
I3 0.00208 0.00084 -0.00228
I4 -0.03258 0.01137 0.04831
I5 -0.03348 0.01993 0.03951
I6 -0.00036 0.00180 -0.00023
I7 -0.00133 0.00013 0.00158
I8 -0.00267 0.00171 0.00148
I9 -0.00008 0.00100 -0.00145
I10 -0.00092 -0.00149 -0.00055
I11 -0.00269 0.00057 -0.00310
I12 0.00095 0.00058 0.00131
Au1 0.00043 -0.00045 0.00389
Au2 0.00225 -0.00049 -0.00125
Hg1 0.00126 -0.00328 0.00115
Hg2 0.06550 -0.02953 -0.08560
Hg3 0.00178 0.00046 0.00087

Hg2 moved by 0.00263 0.01477 0.00001
Cu1 -0.00236 -0.00357 -0.00133
Sr1 0.00167 -0.00459 -0.00574
I1 0.00086 -0.00041 -0.00245
I2 -0.00010 0.00023 -0.00046
I3 0.00160 0.00107 0.00053
I4 -0.00719 0.00526 0.01134
I5 -0.01109 0.01227 0.01670
I6 -0.00018 0.00330 -0.00004
I7 -0.00143 0.00102 0.00363
I8 -0.00240 0.00170 0.00155
I9 -0.00148 0.00178 0.00058
I10 -0.00076 -0.00164 0.00044
I11 -0.00287 0.01082 -0.00204
I12 0.00092 0.00100 0.00162
Au1 0.00042 -0.00010 0.00325
Au2 0.00218 -0.00069 -0.00201
Hg1 0.00179 -0.00390 -0.00176
Hg2 0.01865 -0.02368 -0.02260
Hg3 0.00178 0.00012 -0.00120

Hg2 moved by -0.00263 -0.01477 -0.00001
Cu1 -0.00246 -0.00183 -0.00088
Sr1 0.00148 0.00693 0.00755
I1 0.00026 -0.00156 -0.00212
I2 -0.00004 0.00042 -0.00093
I3 0.00237 0.00129 -0.00458
I4 0.00917 -0.00386 -0.01444
I5 0.00956 -0.01232 -0.01455
I6 -0.00065 -0.00042 -0.00014
I7 -0.00079 -0.00138 -0.00067
I8 -0.00276 0.00176 0.00129
I9 -0.00009 0.00087 -0.00224
I10 -0.00089 -0.00154 -0.00061
I11 -0.00239 -0.01356 -0.00157
I12 0.00092 0.00030 0.00131
Au1 0.00035 -0.00050 0.00404
Au2 0.00229 -0.00019 -0.00072
Hg1 0.00078 -0.00014 0.00329
Hg2 -0.01890 0.02506 0.02489
Hg3 0.00180 0.00069 0.00107

Hg2 moved by 0.00026 0.00270 0.01475
Cu1 -0.00226 -0.00280 -0.00005
Sr1 0.00139 -0.00243 0.00606
I1 0.00080 0.00019 -0.00375
I2 0.00009 0.00073 -0.00151
I3 0.00218 0.00110 -0.00327
I4 -0.04630 0.02147 0.07287
I5 -0.04411 0.03231 0.06057
I6 -0.00062 0.00254 -0.00215
I7 -0.00140 0.00083 0.00142
I8 -0.00308 0.00161 0.00154
I9 -0.00107 0.00137 -0.00185
I10 -0.00130 -0.00097 -0.00220
I11 -0.00102 -0.00413 0.00037
I12 0.00082 0.00048 0.00089
Au1 0.00064 -0.00103 0.00492
Au2 0.00232 -0.00057 -0.00064
Hg1 0.00116 -0.00828 0.00385
Hg2 0.08923 -0.04233 -0.14073
Hg3 0.00255 -0.00009 0.00366

Hg2 moved by -0.00026 -0.00270 -0.01475
Cu1 -0.00257 -0.00260 -0.00216
Sr1 0.00177 0.00486 -0.00421
I1 0.00032 -0.00214 -0.00080
I2 -0.00023 -0.00009 0.00011
I3 0.00179 0.00128 -0.00081
I4 0.04539 -0.01894 -0.07254
I5 0.04482 -0.03393 -0.06041
I6 -0.00021 0.00032 0.00198
I7 -0.00081 -0.00116 0.00158
I8 -0.00208 0.00185 0.00130
I9 -0.00051 0.00127 0.00019
I10 -0.00036 -0.00221 0.00203
I11 -0.00414 0.00061 -0.00357
I12 0.00102 0.00082 0.00204
Au1 0.00013 0.00044 0.00237
Au2 0.00215 -0.00031 -0.00209
Hg1 0.00142 0.00415 -0.00238
Hg2 -0.08895 0.04488 0.14116
Hg3 0.00104 0.00090 -0.00379

Hg3 moved by 0.01500 -0.00002 -0.00002
Cu1 -0.00234 -0.00268 -0.00081
Sr1 0.00158 0.00110 0.00165
I1 0.00025 -0.00206 -0.00271
I2 -0.00068 -0.00013 -0.00072
I3 0.00200 0.00116 -0.00235
I4 0.00023 0.00057 -0.00212
I5 -0.00083 -0.00008 0.00083
I6 -0.00042 0.00149 -0.00035
I7 -0.00104 -0.00004 0.00153
I8 -0.00266 0.00172 0.00171
I9 0.03974 0.02245 0.03523
I10 0.03228 0.01602 0.04207
I11 -0.00259 -0.00163 -0.00203
I12 0.00067 0.00049 0.00120
Au1 0.00114 -0.00140 0.00422
Au2 0.00225 -0.00028 -0.00132
Hg1 0.00151 -0.00183 0.00024
Hg2 -0.00004 0.00093 0.00155
Hg3 -0.07103 -0.03580 -0.07784

Hg3 moved by -0.01500 0.00002 0.00002
Cu1 -0.00250 -0.00272 -0.00140
Sr1 0.00158 0.00131 0.00022
I1 0.00088 0.00003 -0.00182
I2 0.00052 0.00079 -0.00069
I3 0.00198 0.00122 -0.00172
I4 0.00165 0.00118 -0.00076
I5 -0.00089 -0.00012 0.00146
I6 -0.00042 0.00137 0.00016
I7 -0.00119 -0.00028 0.00151
I8 -0.00249 0.00174 0.00113
I9 -0.04283 -0.02114 -0.03924
I10 -0.03311 -0.01839 -0.04031
I11 -0.00257 -0.00185 -0.00128
I12 0.00118 0.00082 0.00174
Au1 -0.00037 0.00079 0.00309
Au2 0.00222 -0.00060 -0.00142
Hg1 0.00108 -0.00228 0.00120
Hg2 -0.00008 0.00096 0.00003
Hg3 0.07535 0.03718 0.07810

Hg3 moved by 0.00263 0.01477 0.00001
Cu1 -0.00241 -0.00272 -0.00119
Sr1 0.00158 0.00120 0.00006
I1 -0.00147 0.00661 -0.00108
I2 -0.00069 0.00326 0.00115
I3 0.00195 0.00116 -0.00181
I4 0.00050 0.00037 -0.00038
I5 -0.00083 -0.00012 0.00113
I6 -0.00038 0.00138 0.00027
I7 -0.00029 0.00029 0.00232
I8 -0.00262 0.00237 0.00116
I9 0.02617 0.02052 0.02976
I10 0.02156 0.01287 0.02935
I11 -0.00266 -0.00165 -0.00096
I12 0.00107 0.00057 0.00196
Au1 0.00092 -0.00442 0.00179
Au2 0.00198 -0.00013 -0.00249
Hg1 0.00263 -0.00489 -0.00487
Hg2 -0.00012 0.00066 0.00049
Hg3 -0.04690 -0.03731 -0.05668

Hg3 moved by -0.00263 -0.01477 -0.00001
Cu1 -0.00243 -0.00268 -0.00103
Sr1 0.00157 0.00122 0.00181
I1 0.00253 -0.00814 -0.00360
I2 0.00060 -0.00271 -0.00256
I3 0.00203 0.00123 -0.00226
I4 0.00137 0.00137 -0.00248
I5 -0.00088 -0.00008 0.00115
I6 -0.00046 0.00148 -0.00046
I7 -0.00191 -0.00061 0.00073
I8 -0.00255 0.00108 0.00166
I9 -0.02873 -0.01783 -0.03233
I10 -0.02265 -0.01630 -0.02880
I11 -0.00250 -0.00182 -0.00234
I12 0.00078 0.00074 0.00097
Au1 -0.00018 0.00393 0.00554
Au2 0.00249 -0.00077 -0.00022
Hg1 0.00000 0.00071 0.00622
Hg2 -0.00001 0.00121 0.00110
Hg3 0.05094 0.03796 0.05690

Hg3 moved by 0.00026 0.00270 0.01475
Cu1 -0.00227 -0.00256 -0.00001
Sr1 0.00156 0.00052 0.00541
I1 -0.00003 -0.00138 -0.00158
I2 -0.00077 -0.00047 -0.00016
I3 0.00220 0.00113 -0.00397
I4 0.00151 0.00167 -0.00276
I5 -0.00055 0.00016 -0.00074
I6 -0.00044 0.00179 -0.00167
I7 -0.00090 0.00053 0.00101
I8 -0.00250 0.00246 0.00236
I9 0.04380 0.03179 0.05318
I10 0.03863 0.02597 0.05817
I11 -0.00263 -0.00101 -0.00421
I12 0.00092 0.00028 0.00124
Au1 0.00220 -0.00698 0.00547
Au2 0.00189 -0.00006 -0.00124
Hg1 0.00143 -0.00486 0.00322
Hg2 -0.00099 -0.00008 0.00463
Hg3 -0.08307 -0.04889 -0.11835

Hg3 moved by -0.00026 -0.00270 -0.01475
Cu1 -0.00257 -0.00284 -0.00220
Sr1 0.00159 0.00190 -0.00357
I1 0.00116 -0.00061 -0.00292
I2 0.00063 0.00110 -0.00131
I3 0.00177 0.00125 -0.00009
I4 0.00037 0.00010 -0.00008
I5 -0.00116 -0.00036 0.00303
I6 -0.00040 0.00107 0.00149
I7 -0.00132 -0.00086 0.00203
I8 -0.00266 0.00101 0.00048
I9 -0.04762 -0.03036 -0.05628
I10 -0.03785 -0.02796 -0.05593
I11 -0.00253 -0.00247 0.00092
I12 0.00092 0.00103 0.00170
Au1 -0.00141 0.00638 0.00184
Au2 0.00258 -0.00083 -0.00149
Hg1 0.00117 0.00074 -0.00178
Hg2 0.00087 0.00197 -0.00307
Hg3 0.08646 0.04976 0.11723
```

### The modes' shifts

Each relaxed mode's eigenvector was applied to the two cells' dynamical matrices, which gives its frequency in each to first order and keeps the modes paired. The bulk modulus from the two cells is 0.2929/0.02400 = 12.2 GPa. For the highest mode the slope is (188.94 − 187.30)/0.2929 = 5.61 cm⁻¹ per GPa, and its Grüneisen parameter, the modulus times the slope over the frequency, is 12.2 × 5.61/188.1 = 0.36. An error bar is half the difference between the slopes from squeezing and from stretching, so it holds both the noise and the curvature.

| cm⁻¹ | Symmetry | Squeezed | Stretched | Slope (cm⁻¹ per GPa) | Grüneisen parameter | Kinetic energy and motion |
| --- | --- | --- | --- | --- | --- | --- |
| 11.60 | A | 12.39 | 10.93 | 5.01 ± 0.22 | 5.27 | Au 37%, I 34%, Hg 27% |
| 13.85 | A | 14.15 | 13.62 | 1.80 ± 0.19 | 1.58 | Hg 62%, I 32% |
| 15.20 | A | 15.70 | 14.76 | 3.19 ± 0.11 | 2.56 | Hg 40%, I 37%, Au 21% |
| 17.72 | A | 18.06 | 17.39 | 2.28 ± 0.05 | 1.57 | I 48%, Hg 37% |
| 18.37 | A | 18.74 | 18.01 | 2.49 ± 0.02 | 1.65 | Hg 62%, I 31% |
| 19.84 | A | 20.06 | 19.64 | 1.43 ± 0.03 | 0.88 | I 53%, Hg 36% |
| 22.54 | A | 22.92 | 22.23 | 2.34 ± 0.16 | 1.26 | Hg 41%, I 39%, Au 17% |
| 23.11 | A | 23.78 | 22.52 | 4.30 ± 0.12 | 2.27 | I 35%, Au 32%, Hg 30% |
| 25.68 | A | 26.26 | 25.17 | 3.74 ± 0.08 | 1.78 | I 50%, Au 18%, Hg 18% |
| 29.88 | A | 30.42 | 29.37 | 3.57 ± 0.06 | 1.46 | I 55%, Hg 28% |
| 30.87 | A | 31.73 | 30.11 | 5.54 ± 0.08 | 2.19 | I 72%, Hg 19% |
| 31.87 | A | 32.53 | 31.25 | 4.37 ± 0.01 | 1.67 | I 50%, Hg 33% |
| 32.54 | A | 33.20 | 31.91 | 4.40 ± 0.09 | 1.65 | I 53%, Hg 43% |
| 35.95 | A | 36.58 | 35.38 | 4.07 ± 0.07 | 1.38 | I 55%, Hg 28% |
| 38.68 | A | 39.22 | 38.17 | 3.56 ± 0.01 | 1.12 | I 54%, Au 23% |
| 41.41 | A | 42.04 | 40.79 | 4.25 ± 0.12 | 1.25 | I 93% |
| 42.25 | A | 43.13 | 41.44 | 5.79 ± 0.03 | 1.67 | I 76%, Hg 21% |
| 43.15 | A | 43.90 | 42.43 | 4.99 ± 0.08 | 1.41 | I 69%, Hg 17% |
| 45.13 | A | 46.06 | 44.26 | 6.16 ± 0.04 | 1.67 | I 67%, Hg 23% |
| 46.48 | A | 47.40 | 45.65 | 6.00 ± 0.07 | 1.57 | I 69% |
| 48.53 | A | 49.04 | 48.04 | 3.40 ± 0.05 | 0.85 | I 81% |
| 48.99 | A | 49.87 | 48.13 | 5.96 ± 0.15 | 1.48 | I 83% |
| 51.63 | A | 52.78 | 50.53 | 7.70 ± 0.17 | 1.82 | I 89% |
| 52.66 | A | 53.58 | 51.80 | 6.09 ± 0.01 | 1.41 | I 80% |
| 55.16 | A | 55.92 | 54.43 | 5.07 ± 0.08 | 1.12 | I 81% |
| 55.89 | A | 57.12 | 54.78 | 7.96 ± 0.06 | 1.74 | I 82% |
| 56.43 | A | 56.84 | 56.05 | 2.70 ± 0.02 | 0.58 | I 75%, Au 17% |
| 58.67 | A | 59.49 | 57.89 | 5.47 ± 0.09 | 1.14 | I 83% |
| 59.19 | A | 60.35 | 58.08 | 7.74 ± 0.15 | 1.59 | I 82% |
| 60.94 | A | 61.72 | 60.19 | 5.22 ± 0.08 | 1.04 | I 66%, Au 19% |
| 62.47 | A | 63.28 | 61.69 | 5.42 ± 0.11 | 1.06 | I 80% |
| 66.99 | A | 67.75 | 66.25 | 5.12 ± 0.11 | 0.93 | I 92% |
| 69.12 | A | 70.16 | 68.11 | 6.99 ± 0.15 | 1.23 | I 93% |
| 77.94 | A | 79.48 | 76.45 | 10.35 ± 0.23 | 1.62 | I 96% |
| 81.29 | A | 82.24 | 80.39 | 6.31 ± 0.11 | 0.95 | I 93% |
| 85.76 | A | 86.61 | 84.91 | 5.81 ± 0.22 | 0.83 | I 54%, Cu 26%, Au 19% |
| 95.49 | A | 96.35 | 94.65 | 5.81 ± 0.16 | 0.74 | I 87% |
| 100.99 | A | 101.74 | 100.23 | 5.16 ± 0.23 | 0.62 | I 40%, Au 28%, Sr 16% |
| 104.87 | A | 105.88 | 103.88 | 6.83 ± 0.23 | 0.80 | I 47%, Sr 40% |
| 110.80 | A | 111.24 | 110.36 | 3.02 ± 0.12 | 0.33 | I 49%, Au 40% |
| 116.30 | A | 117.46 | 115.14 | 7.93 ± 0.32 | 0.83 | Sr 76%, I 24% |
| 122.47 | A | 122.30 | 122.67 | -1.27 ± 0.14 | -0.13 | I 99% |
| 126.25 | A | 125.97 | 126.55 | -1.98 ± 0.13 | -0.19 | I 98% |
| 127.29 | A | 127.25 | 127.33 | -0.27 ± 0.03 | -0.03 | I 97% |
| 128.65 | A | 128.75 | 128.56 | 0.63 ± 0.01 | 0.06 | I 94% |
| 139.74 | A | 140.64 | 138.84 | 6.15 ± 0.23 | 0.54 | Sr 51%, I 44% |
| 143.10 | A | 144.25 | 141.97 | 7.79 ± 0.24 | 0.66 | I 83% |
| 162.03 | A | 162.06 | 162.00 | 0.22 ± 0.02 | 0.02 | Cu 63%, I 34%; stretches Cu–I |
| 168.57 | A | 168.49 | 168.62 | -0.44 ± 0.04 | -0.03 | Au 50%, I 48%; stretches Au–I |
| 171.63 | A | 172.45 | 170.81 | 5.60 ± 0.27 | 0.40 | Cu 49%, I 31%, Au 18%; stretches Cu–I and Au–I |
| 177.38 | A | 176.45 | 178.28 | -6.27 ± 0.17 | -0.43 | Hg 53%, I 46% |
| 185.09 | A | 184.01 | 186.15 | -7.30 ± 0.24 | -0.48 | Hg 54%, I 46% |
| 186.44 | A | 185.97 | 186.87 | -3.07 ± 0.03 | -0.20 | Hg 51%, I 47% |
| 188.13 | A | 188.94 | 187.30 | 5.61 ± 0.31 | 0.36 | Au 39%, I 35%, Cu 24%; stretches Au–I |

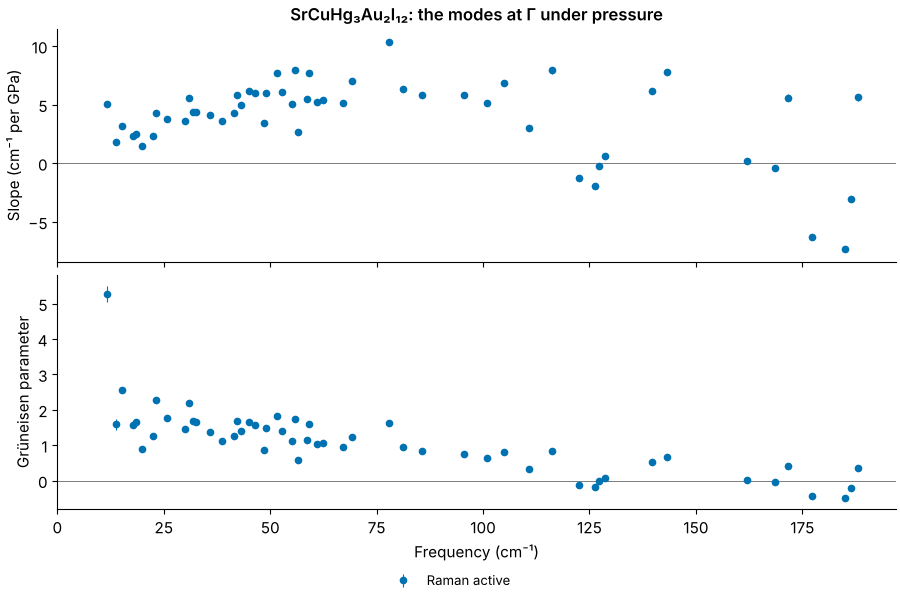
The slope with pressure (top) and the Grüneisen parameter (bottom) of each mode at Γ of polymorph S514 of SrCuHg3Au2I12. An error bar is half the difference between the slopes from squeezing and from stretching.

The error bars are numerical, and rounded up. They leave out the functional's own error, which is usually the larger, and all effects of temperature.

```
Our DFT code, r²SCAN+rVV10, the stress and forces of a strained cell: 19 atoms (P1 at rest), 9×5×2 k-points, 500 eV, 3.1 min (median of 12 runs) on 16 CPU threads (Intel(R) Xeon(R) Processor @ 2.30GHz)
Our DFT code, r²SCAN+rVV10, the forces in the squeezed cell: 19 atoms (P1 at rest), 8×5×2 k-points, 500 eV, 174 s (median of 107 runs) on 16 CPU threads (Intel(R) Xeon(R) Processor @ 2.30GHz)
Our DFT code, r²SCAN+rVV10, the forces in the squeezed cell: 19 atoms (P1 at rest), 8×5×2 k-points, 500 eV, 152 s (median of 5 runs) on 16 CPU threads (Intel(R) Xeon(R) Processor)
Our DFT code, r²SCAN+rVV10, the forces in the squeezed cell: 19 atoms (P1 at rest), 8×5×2 k-points, 500 eV, 5.4 min (median of 3 runs) on 16 CPU threads (Intel(R) Xeon(R) Processor @ 2.50GHz)
Our DFT code, r²SCAN+rVV10, the forces in the stretched cell: 19 atoms (P1 at rest), 8×5×2 k-points, 500 eV, 152 s (median of 107 runs) on 16 CPU threads (Intel(R) Xeon(R) Processor @ 2.30GHz)
Our DFT code, r²SCAN+rVV10, the forces in the stretched cell: 19 atoms (P1 at rest), 8×5×2 k-points, 500 eV, 153 s (median of 5 runs) on 16 CPU threads (Intel(R) Xeon(R) Processor)
Our DFT code, r²SCAN+rVV10, the forces in the stretched cell: 19 atoms (P1 at rest), 8×5×2 k-points, 500 eV, 5.6 min (median of 3 runs) on 16 CPU threads (Intel(R) Xeon(R) Processor @ 2.50GHz)
```

## Electron–phonon coupling and superconductivity of SrCuHg3Au2I12 in polymorph S514

Structure: S514 (P1), 19 atoms

Phonons scatter a metal's electrons between states at the Fermi level, and the strength λ of that scattering sets their extra mass and whether they pair. It is λ = N Σ ⟨|∂H/∂q|²⟩/ω², summed over the modes of a supercell, where N is its density of states for one spin, q is a mode's mass-weighted amplitude, and the mean is over pairs of states at the Fermi level.

The modes are sorted by frequency into groups. A group's modes are displaced together, each by A/ω with a random sign, so that the mean square change ΔH of the Hamiltonian is A² times the group's sum, apart from cross terms that average out over patterns of signs. A is set so that no atom moves by more than 0.04 Å. VASP calculates each arrangement forward and reversed. Its Hamiltonian is rebuilt among the states at rest within 2 eV of the Fermi level, from its levels and the overlaps of the smooth orbitals, and ΔH is half the difference of the two.

Gaussians stand for the Fermi surface, and their width is their standard deviation. S is the weighted sum of |ΔH|² over pairs of different states, and P their weight. Pairs that lie too close in wave vector for the supercell to tell apart have the rest of the weight, n² − P, where n is the mesh's own density of states. They take D, the variance of the states' own shifts. So the mean square is [S + (n² − P) D]/n², or S/P where P exceeds n².

The modes are those of the learned potential PET-MAD. The same runs correct their stiffness: r is DFT's restoring work on a group, −Σ F·u over the atoms' forces and displacements, over the potential's, which is A² for each mode. A group's coupling is then λ = N × mean square/(A² r), and its frequency is the potential's times √r.

### The density of states

The electron density of the primitive cell of 19 atoms was converged on a mesh of 6×3×2, in r²SCAN+rVV10:

```
ENCUT = 500
EDIFF = 5.699999999999999e-07
NBANDS = 119
ISMEAR = 0
SIGMA = 0.15
METAGGA = R2SCAN
LUSE_VDW = True
BPARAM = 11.95
CPARAM = 0.0093
ISYM = -1
```

```
       N       E                     dE             d eps       ncg     rms          rms(c)
DAV:   1    -0.578736345173E+03   -0.57874E+03   -0.90837E+00  6510   0.446E+01    0.196E+01
DAV:   2    -0.589542031355E+03   -0.10806E+02   -0.14646E+02  6870   0.754E+01    0.658E+01
DAV:   3    -0.586100330170E+03    0.34417E+01   -0.15092E+01  7000   0.181E+01    0.358E+01
DAV:   4    -0.577989089310E+03    0.81112E+01   -0.10119E+01  7360   0.236E+01    0.124E+01
DAV:   5    -0.575919430219E+03    0.20697E+01   -0.11439E+01  8020   0.293E+01    0.549E+00
DAV:   6    -0.576121539918E+03   -0.20211E+00   -0.23104E+00  7330   0.801E+00    0.485E+00
DAV:   7    -0.576069925286E+03    0.51615E-01   -0.54818E-01  6540   0.784E+00    0.246E+00
DAV:   8    -0.576066152000E+03    0.37733E-02   -0.14116E-01  7190   0.296E+00    0.169E+00
DAV:   9    -0.576066205442E+03   -0.53442E-04   -0.17860E-02  7960   0.135E+00    0.118E+00
DAV:  10    -0.576066444563E+03   -0.23912E-03   -0.94010E-03  6770   0.959E-01    0.637E-01
DAV:  11    -0.576066179877E+03    0.26469E-03   -0.36963E-03  6700   0.632E-01    0.480E-01
DAV:  12    -0.576066185721E+03   -0.58438E-05   -0.92737E-04  6770   0.304E-01    0.308E-01
DAV:  13    -0.576066172766E+03    0.12956E-04   -0.21570E-04  6750   0.121E-01    0.259E-01
DAV:  14    -0.576066168995E+03    0.37704E-05   -0.63734E-05  5930   0.715E-02    0.186E-01
DAV:  15    -0.576066156023E+03    0.12973E-04   -0.38178E-05  7400   0.507E-02    0.106E-01
DAV:  16    -0.576066155642E+03    0.38008E-06   -0.13439E-05  5430   0.186E-02    0.762E-02
DAV:  17    -0.576066154884E+03    0.75841E-06   -0.15864E-06  3970   0.977E-03    0.732E-02
DAV:  18    -0.576066154240E+03    0.64367E-06   -0.83172E-07  3240   0.729E-03    0.562E-02
DAV:  19    -0.576066153422E+03    0.81828E-06   -0.29605E-06  4940   0.745E-03    0.260E-02
DAV:  20    -0.576066153402E+03    0.20398E-07   -0.53185E-07  2870   0.532E-03
   1 F= -.57606615E+03 E0= -.57603962E+03  d E =-.530634E-01
 E-fermi :   2.5801
```

With that density and the kinetic-energy density held, the levels were found again on a mesh of 12×6×3, where the electrons fill them to 2.5813 eV. That mesh gives:

| Gaussians' width (eV) | States per eV, spin and cell at the Fermi level |
| --- | --- |
| 0.05 | 2.8883 |
| 0.1 | 2.4922 |
| 0.15 | 2.0928 |
| 0.2 | 1.8394 |
| 0.3 | 1.8837 |

With Gaussians of 0.1 eV, from −1 to +1 eV about the Fermi level in steps of 0.05 eV, it is:

```
15.796 15.436 14.760 13.825 12.749 11.660 10.634 9.661 8.651 7.475 6.050 4.448 2.926 1.790 1.199 1.100 1.300 1.617 1.955 2.270 2.492 2.517 2.266 1.768 1.165 0.636 0.283 0.102 0.029 0.007 0.001 0.000 0.000 0.000 0.000 0.000 0.000 0.000 0.000 0.000 0.000
```

λ and the Sommerfeld coefficient take the density of states at 0.05 eV, 0.304 per eV and atom, the narrowest width that agrees within a tenth with the 0.302 of the carriers' calculation, which interpolates the bands and smears them as at 300 K. Their difference is taken as its error, which that choice keeps under a tenth.

### The main supercell, of 57 atoms

Its vectors are 9.97, 10.88 and 20.54 Å long. The potential's phonons, in THz, are:

```
0.23i 0.34 0.34 0.37 0.44 0.46 0.51 0.51 0.51 0.56 0.56 0.58 0.63 0.66 0.66 0.69
0.69 0.70 0.77 0.77 0.77 0.83 0.83 0.83 0.85 0.85 0.93 0.94 0.96 0.98 0.98 1.02
1.02 1.07 1.10 1.10 1.12 1.14 1.14 1.17 1.17 1.18 1.24 1.26 1.26 1.27 1.27 1.29
1.30 1.30 1.33 1.33 1.34 1.38 1.38 1.41 1.42 1.42 1.44 1.44 1.45 1.48 1.51 1.51
1.54 1.58 1.59 1.59 1.64 1.65 1.65 1.67 1.69 1.69 1.71 1.71 1.71 1.77 1.77 1.77
1.78 1.79 1.79 1.82 1.83 1.83 1.91 1.91 1.91 1.93 1.93 1.98 1.98 2.02 2.04 2.04
2.08 2.08 2.08 2.15 2.15 2.24 2.24 2.31 2.31 2.34 2.35 2.35 2.42 2.45 2.45 2.48
2.56 2.56 2.71 2.71 2.81 2.81 2.86 3.01 3.13 3.25 3.25 3.30 3.32 3.32 3.44 3.63
3.63 3.69 3.74 3.74 3.81 3.86 3.86 3.86 3.89 3.90 3.90 3.93 3.93 4.15 4.15 4.17
4.30 4.30 4.41 4.84 4.84 4.84 5.13 5.14 5.14 5.26 5.36 5.36 5.50 5.54 5.54 5.69
5.69 5.69 5.71 5.72 5.74 5.74 5.83 5.83
```

| Group | Modes | From (THz) | To (THz) | Geometric mean (THz) | Share on Cu | Share on Sr | Share on I | Share on Au | Share on Hg |
| --- | --- | --- | --- | --- | --- | --- | --- | --- | --- |
| 1 | 17 | 0.34 | 0.70 | 0.53 | 0.01 | 0.01 | 0.31 | 0.15 | 0.52 |
| 2 | 30 | 0.77 | 1.29 | 1.02 | 0.02 | 0.03 | 0.53 | 0.15 | 0.26 |
| 3 | 48 | 1.30 | 2.04 | 1.64 | 0.04 | 0.02 | 0.78 | 0.08 | 0.08 |
| 4 | 31 | 2.08 | 3.44 | 2.60 | 0.06 | 0.10 | 0.72 | 0.10 | 0.02 |
| 5 | 41 | 3.63 | 5.83 | 4.64 | 0.10 | 0.09 | 0.61 | 0.08 | 0.12 |

At rest, on a 3×3×2 mesh of 9 distinct wave vectors, VASP gave the lines below. Each batch of displaced runs had its own run at rest, so n and P can differ in their last digits from those shown.

```
       N       E                     dE             d eps       ncg     rms          rms(c)
DAV:   1    -0.176579260555E+04   -0.17658E+04   -0.27046E+01  8925   0.580E+01    0.739E+01
DAV:   2    -0.194404286740E+04   -0.17825E+03   -0.51291E+02 11385   0.756E+01    0.562E+02
DAV:   3    -0.195554588431E+04   -0.11503E+02   -0.35735E+02 11520   0.537E+01    0.413E+02
DAV:   4    -0.184766235293E+04    0.10788E+03   -0.10571E+02 11340   0.293E+01    0.275E+02
DAV:   5    -0.173861048995E+04    0.10905E+03   -0.33641E+02 10020   0.387E+01    0.572E+01
DAV:   6    -0.173785579941E+04    0.75469E+00   -0.80220E+01 10305   0.196E+01    0.258E+01
DAV:   7    -0.173633139585E+04    0.15244E+01   -0.80872E+00 11355   0.940E+00    0.207E+01
DAV:   8    -0.173435909984E+04    0.19723E+01   -0.26866E+00  9945   0.952E+00    0.158E+01
DAV:   9    -0.173152890087E+04    0.28302E+01   -0.67132E+00 10290   0.113E+01    0.107E+01
DAV:  10    -0.172972092142E+04    0.18080E+01   -0.31436E+00 10995   0.675E+00    0.970E+00
DAV:  11    -0.172899506404E+04    0.72586E+00   -0.86250E-01 10530   0.566E+00    0.103E+01
DAV:  12    -0.172860229291E+04    0.39277E+00   -0.79825E-01 11475   0.474E+00    0.949E+00
DAV:  13    -0.172820559953E+04    0.39669E+00   -0.58896E-01 11550   0.664E+00    0.780E+00
DAV:  14    -0.172822568753E+04   -0.20088E-01   -0.10529E+00 11895   0.534E+00    0.777E+00
DAV:  15    -0.172823238568E+04   -0.66982E-02   -0.25981E-01  9645   0.162E+00    0.732E+00
DAV:  16    -0.172823871289E+04   -0.63272E-02   -0.39272E-02 10530   0.822E-01    0.747E+00
DAV:  17    -0.172820753810E+04    0.31175E-01   -0.10786E-01  9105   0.174E+00    0.634E+00
DAV:  18    -0.172820300403E+04    0.45341E-02   -0.84421E-02  9540   0.182E+00    0.500E+00
DAV:  19    -0.172820705175E+04   -0.40477E-02   -0.64595E-02 12120   0.764E-01    0.474E+00
DAV:  20    -0.172820582825E+04    0.12235E-02   -0.46143E-03 11700   0.335E-01    0.449E+00
DAV:  21    -0.172820474727E+04    0.10810E-02   -0.13586E-03 11295   0.201E-01    0.408E+00
DAV:  22    -0.172820025211E+04    0.44952E-02   -0.13146E-02 10140   0.836E-01    0.373E+00
DAV:  23    -0.172820040812E+04   -0.15602E-03   -0.55584E-03 11565   0.181E-01    0.343E+00
DAV:  24    -0.172820046763E+04   -0.59506E-04   -0.85751E-04  9795   0.176E-01    0.333E+00
DAV:  25    -0.172820009949E+04    0.36814E-03   -0.38735E-04  9195   0.116E-01    0.313E+00
DAV:  26    -0.172819964384E+04    0.45565E-03   -0.90650E-04  9840   0.198E-01    0.236E+00
DAV:  27    -0.172819944386E+04    0.19998E-03   -0.67039E-04 10845   0.646E-02    0.205E+00
DAV:  28    -0.172819935691E+04    0.86956E-04   -0.13085E-04 10950   0.392E-02    0.194E+00
DAV:  29    -0.172819939282E+04   -0.35916E-04   -0.11824E-04  7935   0.721E-02    0.179E+00
DAV:  30    -0.172819904986E+04    0.34297E-03   -0.17275E-04  9585   0.112E-01    0.141E+00
DAV:  31    -0.172819885342E+04    0.19643E-03   -0.27952E-04 11835   0.815E-02    0.852E-01
DAV:  32    -0.172819884466E+04    0.87612E-05   -0.17766E-04 10935   0.333E-02    0.681E-01
DAV:  33    -0.172819882557E+04    0.19088E-04   -0.20037E-05  8340   0.186E-02    0.611E-01
DAV:  34    -0.172819881190E+04    0.13675E-04   -0.85257E-06  7035   0.109E-02    0.524E-01
DAV:  35    -0.172819873081E+04    0.81085E-04   -0.13502E-04  9825   0.772E-02    0.225E-01
DAV:  36    -0.172819872831E+04    0.25056E-05   -0.16316E-04 10530   0.609E-02    0.952E-02
DAV:  37    -0.172819872946E+04   -0.11501E-05   -0.36219E-05  8550   0.208E-02    0.723E-02
DAV:  38    -0.172819872722E+04    0.22334E-05   -0.27366E-06  4995   0.876E-03    0.683E-02
DAV:  39    -0.172819872487E+04    0.23542E-05   -0.32148E-06  5160   0.968E-03    0.374E-02
DAV:  40    -0.172819872355E+04    0.13199E-05   -0.52250E-06  5550   0.984E-03
   1 F= -.17281987E+04 E0= -.17281153E+04  d E =-.166934E+00
 E-fermi :   2.5798
```

The root mean square force is 0.008 eV/Å. The levels within 0.45 eV of the Fermi level, measured from it, are:

```
(0, 0, 0.25): −0.437 −0.399 −0.078 −0.063 0.172
(0, 0.333, −0.25): −0.215 0.030 0.095
(0, 0.333, 0.25): −0.208 0.022 0.092
(0.333, −0.333, −0.25): −0.421 −0.198 0.090 0.137
(0.333, −0.333, 0.25): −0.419 −0.200 0.088 0.135
(0.333, 0, −0.25): −0.135 0.001 0.126
(0.333, 0, 0.25): −0.128 0.010 0.125
(0.333, 0.333, −0.25): −0.032 −0.032 0.027
(0.333, 0.333, 0.25): −0.035 −0.032 0.024
```

With Gaussians of 0.15 eV this mesh has n = 6.3003 states per eV and spin, and its pairs of different states have the weight P = 26.6045 per eV².

As an example of the elements, these are the sizes in meV of pattern 1's ΔH among the levels nearest the Fermi level at (0.333, 0.333, −0.25), which lie at −0.575, −0.488, −0.480, −0.032, −0.032 and 0.027 eV:

```
Group 1
   0.45    0.34    0.49    0.82    1.66    0.49
   0.34    0.35    0.60    0.67    0.50    1.02
   0.49    0.60    0.40    0.77    0.47    0.85
   0.82    0.67    0.77    1.54    0.75    0.64
   1.66    0.50    0.47    0.75    0.76    2.01
   0.49    1.02    0.85    0.64    2.01    0.10
Group 2
   4.48    2.94    1.15    1.71    1.33    1.59
   2.94    5.29    1.81    2.90    1.36    2.39
   1.15    1.81    5.90    1.62    0.82    1.16
   1.71    2.90    1.62   10.50    3.45    1.21
   1.33    1.36    0.82    3.45    7.26    1.10
   1.59    2.39    1.16    1.21    1.10    8.55
Group 3
   0.66    1.29    2.60    3.08    3.33    2.58
   1.29    1.41    1.07    0.23    3.49    1.27
   2.60    1.07    0.16    3.92    0.45    3.74
   3.08    0.23    3.92    0.65    4.72    3.44
   3.33    3.49    0.45    4.72    0.37    6.43
   2.58    1.27    3.74    3.44    6.43    1.74
Group 4
   5.91    1.26    0.74    3.12    3.40    5.46
   1.26    3.30    2.34    1.14    1.58    2.28
   0.74    2.34    1.46    1.09    3.33    3.96
   3.12    1.14    1.09    8.10    2.43    2.95
   3.40    1.58    3.33    2.43    5.81    1.80
   5.46    2.28    3.96    2.95    1.80    4.58
Group 5
   0.54    3.00    1.36    0.99    0.87    0.25
   3.00    3.07    1.91    0.89    3.51    1.02
   1.36    1.91    1.60    4.36    2.47    2.97
   0.99    0.89    4.36    1.13    4.37    2.15
   0.87    3.51    2.47    4.37    0.17    1.53
   0.25    1.02    2.97    2.15    1.53    0.30
```

Pattern 1. VASP's last line for each group, forward and then reversed:

```
   1 F= -.17281982E+04 E0= -.17281144E+04  d E =-.167538E+00
   1 F= -.17281972E+04 E0= -.17281140E+04  d E =-.166314E+00
   1 F= -.17281913E+04 E0= -.17281079E+04  d E =-.166824E+00
   1 F= -.17281919E+04 E0= -.17281084E+04  d E =-.167074E+00
   1 F= -.17281843E+04 E0= -.17281011E+04  d E =-.166421E+00
   1 F= -.17281846E+04 E0= -.17281011E+04  d E =-.167004E+00
   1 F= -.17281770E+04 E0= -.17280937E+04  d E =-.166702E+00
   1 F= -.17281779E+04 E0= -.17280943E+04  d E =-.167166E+00
   1 F= -.17281323E+04 E0= -.17280495E+04  d E =-.165543E+00
   1 F= -.17281360E+04 E0= -.17280518E+04  d E =-.168342E+00
```

| Group | A² (meV) | DFT's work (meV) | S (meV²/eV²) | D (meV²) | Mean square (meV²) | Its λ |
| --- | --- | --- | --- | --- | --- | --- |
| 1 | 0.0721 | 2.35 | 40.134 | 0.636 | 1.221 | 0.0770 |
| 2 | 0.4437 | 16.89 | 91.581 | 2.260 | 3.052 | 0.0509 |
| 3 | 0.6311 | 27.40 | 756.966 | 1.593 | 19.596 | 0.2892 |
| 4 | 1.3886 | 42.91 | 155.635 | 4.544 | 5.419 | 0.0339 |
| 5 | 3.2502 | 129.63 | 173.526 | 2.651 | 5.246 | 0.0143 |

Pattern 3. VASP's last line for each group, forward and then reversed:

```
   1 F= -.17281970E+04 E0= -.17281131E+04  d E =-.167805E+00
   1 F= -.17281964E+04 E0= -.17281134E+04  d E =-.166028E+00
   1 F= -.17281927E+04 E0= -.17281090E+04  d E =-.167336E+00
   1 F= -.17281929E+04 E0= -.17281096E+04  d E =-.166440E+00
   1 F= -.17281870E+04 E0= -.17281031E+04  d E =-.167867E+00
   1 F= -.17281863E+04 E0= -.17281034E+04  d E =-.165762E+00
   1 F= -.17281778E+04 E0= -.17280939E+04  d E =-.167870E+00
   1 F= -.17281759E+04 E0= -.17280929E+04  d E =-.166004E+00
   1 F= -.17281620E+04 E0= -.17280783E+04  d E =-.167483E+00
   1 F= -.17281604E+04 E0= -.17280772E+04  d E =-.166344E+00
```

| Group | A² (meV) | DFT's work (meV) | S (meV²/eV²) | D (meV²) | Mean square (meV²) | Its λ |
| --- | --- | --- | --- | --- | --- | --- |
| 1 | 0.1488 | 4.80 | 109.505 | 0.861 | 3.043 | 0.0930 |
| 2 | 0.3823 | 12.30 | 127.378 | 2.106 | 3.903 | 0.0756 |
| 3 | 0.5217 | 23.95 | 460.469 | 1.675 | 12.153 | 0.2170 |
| 4 | 1.4174 | 43.85 | 125.553 | 3.479 | 4.310 | 0.0264 |
| 5 | 1.8760 | 75.27 | 116.495 | 2.152 | 3.645 | 0.0173 |

Here N = 3 × 2.8883 = 8.6650 per eV, which is kept at every width. Pattern 2 wasn't run to its end, and isn't used. Averaged over the patterns:

| Group | r | Frequency times √r (THz) | λ at 0.05 eV | λ at 0.1 eV | λ at 0.15 eV | λ at 0.2 eV | λ at 0.3 eV |
| --- | --- | --- | --- | --- | --- | --- | --- |
| 1 | 1.905 | 0.73 | 0.1001 | 0.0879 | 0.0850 | 0.0845 | 0.0779 |
| 2 | 1.171 | 1.11 | 0.0795 | 0.0665 | 0.0632 | 0.0659 | 0.0850 |
| 3 | 0.930 | 1.59 | 0.2856 | 0.2635 | 0.2531 | 0.2370 | 0.1700 |
| 4 | 0.997 | 2.59 | 0.0247 | 0.0286 | 0.0302 | 0.0335 | 0.0418 |
| 5 | 0.976 | 4.58 | 0.0214 | 0.0167 | 0.0158 | 0.0165 | 0.0191 |
| Sum |  |  | 0.5113 | 0.4631 | 0.4473 | 0.4374 | 0.3938 |

### The small supercell, of 19 atoms

Its vectors are 4.35, 8.24 and 20.54 Å long. The potential's phonons, in THz, are:

```
0.23i 0.37 0.44 0.46 0.51 0.58 0.63 0.70 0.77 0.83 0.93 0.94 0.96 1.07 1.12 1.18
1.24 1.29 1.34 1.41 1.45 1.48 1.54 1.58 1.64 1.67 1.71 1.77 1.78 1.82 1.91 2.02
2.08 2.34 2.42 2.48 2.86 3.01 3.13 3.30 3.44 3.69 3.81 3.86 3.89 4.17 4.41 4.84
5.13 5.26 5.50 5.69 5.71 5.72
```

| Group | Modes | From (THz) | To (THz) | Geometric mean (THz) | Share on Cu | Share on Sr | Share on I | Share on Au | Share on Hg |
| --- | --- | --- | --- | --- | --- | --- | --- | --- | --- |
| 1 | 7 | 0.37 | 0.70 | 0.51 | 0.01 | 0.02 | 0.43 | 0.15 | 0.39 |
| 2 | 9 | 0.77 | 1.24 | 0.99 | 0.03 | 0.03 | 0.62 | 0.12 | 0.21 |
| 3 | 16 | 1.29 | 2.08 | 1.64 | 0.04 | 0.02 | 0.77 | 0.07 | 0.10 |
| 4 | 8 | 2.34 | 3.44 | 2.85 | 0.08 | 0.18 | 0.61 | 0.12 | 0.01 |
| 5 | 13 | 3.69 | 5.72 | 4.68 | 0.11 | 0.06 | 0.62 | 0.09 | 0.13 |

At rest, on a 8×4×2 mesh of 32 distinct wave vectors, VASP gave the lines below. Each batch of displaced runs had its own run at rest, so n and P can differ in their last digits from those shown.

```
       N       E                     dE             d eps       ncg     rms          rms(c)
DAV:   1    -0.578760671099E+03   -0.57876E+03   -0.92045E+00 11470   0.445E+01    0.200E+01
DAV:   2    -0.590343091516E+03   -0.11582E+02   -0.15816E+02 12230   0.776E+01    0.685E+01
DAV:   3    -0.586829544484E+03    0.35135E+01   -0.16248E+01 12650   0.178E+01    0.376E+01
DAV:   4    -0.578128846377E+03    0.87007E+01   -0.10429E+01 13630   0.299E+01    0.132E+01
DAV:   5    -0.575836738547E+03    0.22921E+01   -0.13101E+01 13680   0.296E+01    0.593E+00
DAV:   6    -0.576092006651E+03   -0.25527E+00   -0.29005E+00 12640   0.769E+00    0.555E+00
DAV:   7    -0.576064258051E+03    0.27749E-01   -0.60042E-01 11270   0.736E+00    0.289E+00
DAV:   8    -0.576067016343E+03   -0.27583E-02   -0.15209E-01 12930   0.356E+00    0.204E+00
DAV:   9    -0.576065959618E+03    0.10567E-02   -0.34225E-02 12960   0.133E+00    0.116E+00
DAV:  10    -0.576066307083E+03   -0.34746E-03   -0.11101E-02 12620   0.106E+00    0.746E-01
DAV:  11    -0.576065456785E+03    0.85030E-03   -0.54113E-03 12550   0.722E-01    0.533E-01
DAV:  12    -0.576065481360E+03   -0.24575E-04   -0.12189E-03 12950   0.192E-01    0.312E-01
DAV:  13    -0.576065407927E+03    0.73433E-04   -0.76033E-04 12440   0.330E-01    0.291E-01
DAV:  14    -0.576065429506E+03   -0.21580E-04   -0.23935E-04 12680   0.917E-02    0.269E-01
DAV:  15    -0.576065423474E+03    0.60326E-05   -0.23912E-05 10680   0.279E-02    0.225E-01
DAV:  16    -0.576065413708E+03    0.97653E-05   -0.19771E-05 11370   0.534E-02    0.140E-01
DAV:  17    -0.576065408307E+03    0.54011E-05   -0.16595E-05 10210   0.229E-02    0.937E-02
DAV:  18    -0.576065407582E+03    0.72490E-06   -0.53220E-06  9730   0.128E-02    0.805E-02
DAV:  19    -0.576065408111E+03   -0.52898E-06   -0.49933E-07  5460   0.680E-03
   1 F= -.57606541E+03 E0= -.57603831E+03  d E =-.542009E-01
 E-fermi :   2.5823
```

The root mean square force is 0.008 eV/Å. The levels within 0.45 eV of the Fermi level, measured from it, are:

```
(0.062, −0.375, −0.25): −0.445 0.091
(0.062, −0.375, 0.25): −0.449 0.097
(0.062, −0.125, −0.25): −0.440 0.135
(0.062, −0.125, 0.25): 0.132
(0.062, 0.125, −0.25): −0.446 0.100
(0.062, 0.125, 0.25): −0.433 0.108
(0.062, 0.375, −0.25): 0.077
(0.062, 0.375, 0.25): 0.074
(0.188, −0.375, −0.25): −0.039
(0.188, −0.375, 0.25): −0.024
(0.188, −0.125, −0.25): 0.053
(0.188, −0.125, 0.25): 0.051
(0.188, 0.125, −0.25): −0.035
(0.188, 0.125, 0.25): −0.034
(0.188, 0.375, −0.25): −0.111
(0.188, 0.375, 0.25): −0.116
(0.312, −0.375, −0.25): −0.107
(0.312, −0.375, 0.25): −0.092
(0.312, −0.125, −0.25): 0.076
(0.312, −0.125, 0.25): 0.076
(0.312, 0.125, −0.25): −0.019
(0.312, 0.125, 0.25): −0.020
(0.312, 0.375, −0.25): −0.208
(0.312, 0.375, 0.25): −0.209
(0.438, −0.375, −0.25): −0.160
(0.438, −0.375, 0.25): −0.152
(0.438, −0.125, −0.25): 0.113
(0.438, −0.125, 0.25): 0.113
(0.438, 0.125, −0.25): 0.076
(0.438, 0.125, 0.25): 0.076
(0.438, 0.375, −0.25): −0.211
(0.438, 0.375, 0.25): −0.205
```

With Gaussians of 0.15 eV this mesh has n = 2.0849 states per eV and spin, and its pairs of different states have the weight P = 0.0625 per eV².

As an example of the elements, these are the sizes in meV of pattern 1's ΔH among the levels nearest the Fermi level at (0.312, 0.125, −0.25), which lie at −0.879, −0.787, −0.727, −0.677, −0.516 and −0.019 eV:

```
Group 1
   5.14    4.86    3.23    1.57    2.53    2.13
   4.86    2.31    1.68    1.69    1.67    2.11
   3.23    1.68    6.66    4.33    1.13    2.88
   1.57    1.69    4.33    4.40    1.52    2.40
   2.53    1.67    1.13    1.52    1.61    1.15
   2.13    2.11    2.88    2.40    1.15    3.96
Group 2
   4.92    4.21    2.62    2.36    0.86    4.39
   4.21    3.47    2.96    7.92    3.41    3.39
   2.62    2.96    2.78    3.35    0.23    2.83
   2.36    7.92    3.35    5.64    6.77    6.09
   0.86    3.41    0.23    6.77    0.64    1.80
   4.39    3.39    2.83    6.09    1.80    5.46
Group 3
   3.32    7.42    9.30    1.33    6.47    3.89
   7.42    1.15   10.13    2.09    7.83    7.62
   9.30   10.13    7.38   10.50    4.35    3.30
   1.33    2.09   10.50   18.56    7.29    2.98
   6.47    7.83    4.35    7.29   15.92    2.26
   3.89    7.62    3.30    2.98    2.26   14.50
Group 4
   5.75    3.59    3.54    6.07    3.34    1.71
   3.59    7.57    2.87   12.03    8.11   10.45
   3.54    2.87    7.90    4.34    6.46    5.17
   6.07   12.03    4.34    0.68    3.52    3.61
   3.34    8.11    6.46    3.52    0.96    3.63
   1.71   10.45    5.17    3.61    3.63   25.04
Group 5
  12.78    2.29    7.90    3.61    1.36    6.68
   2.29    3.13    9.48    0.85    6.10    7.29
   7.90    9.48    8.25    3.20    1.87    3.24
   3.61    0.85    3.20   12.13    6.29    2.48
   1.36    6.10    1.87    6.29    5.40    3.08
   6.68    7.29    3.24    2.48    3.08    5.54
```

Pattern 1. VASP's last line for each group, forward and then reversed:

```
   1 F= -.57606535E+03 E0= -.57603794E+03  d E =-.548197E-01
   1 F= -.57606409E+03 E0= -.57603728E+03  d E =-.536215E-01
   1 F= -.57606272E+03 E0= -.57603576E+03  d E =-.539193E-01
   1 F= -.57606252E+03 E0= -.57603524E+03  d E =-.545439E-01
   1 F= -.57605850E+03 E0= -.57603114E+03  d E =-.547182E-01
   1 F= -.57605796E+03 E0= -.57603106E+03  d E =-.538004E-01
   1 F= -.57604460E+03 E0= -.57601714E+03  d E =-.549326E-01
   1 F= -.57604444E+03 E0= -.57601764E+03  d E =-.536088E-01
   1 F= -.57603317E+03 E0= -.57600627E+03  d E =-.538089E-01
   1 F= -.57603579E+03 E0= -.57600842E+03  d E =-.547509E-01
```

| Group | A² (meV) | DFT's work (meV) | S (meV²/eV²) | D (meV²) | Mean square (meV²) | Its λ |
| --- | --- | --- | --- | --- | --- | --- |
| 1 | 0.1355 | 1.65 | 0.790 | 5.409 | 5.513 | 0.0751 |
| 2 | 0.5998 | 5.54 | 1.001 | 2.473 | 2.668 | 0.0116 |
| 3 | 0.9311 | 15.27 | 0.479 | 3.010 | 3.077 | 0.0097 |
| 4 | 5.3458 | 42.16 | 5.688 | 44.969 | 45.631 | 0.0248 |
| 5 | 4.9182 | 61.92 | 1.153 | 5.605 | 5.790 | 0.0035 |

Pattern 2. VASP's last line for each group, forward and then reversed:

```
   1 F= -.57606451E+03 E0= -.57603761E+03  d E =-.537915E-01
   1 F= -.57606520E+03 E0= -.57603788E+03  d E =-.546512E-01
   1 F= -.57606220E+03 E0= -.57603492E+03  d E =-.545545E-01
   1 F= -.57606187E+03 E0= -.57603491E+03  d E =-.539264E-01
   1 F= -.57606037E+03 E0= -.57603308E+03  d E =-.545797E-01
   1 F= -.57605975E+03 E0= -.57603275E+03  d E =-.539890E-01
   1 F= -.57605538E+03 E0= -.57602818E+03  d E =-.544008E-01
   1 F= -.57605568E+03 E0= -.57602867E+03  d E =-.540114E-01
   1 F= -.57601686E+03 E0= -.57598991E+03  d E =-.538899E-01
   1 F= -.57601557E+03 E0= -.57598823E+03  d E =-.546795E-01
```

| Group | A² (meV) | DFT's work (meV) | S (meV²/eV²) | D (meV²) | Mean square (meV²) | Its λ |
| --- | --- | --- | --- | --- | --- | --- |
| 1 | 0.1145 | 0.32 | 0.215 | 1.826 | 1.849 | 0.0298 |
| 2 | 0.7176 | 8.08 | 1.625 | 3.540 | 3.863 | 0.0141 |
| 3 | 0.6789 | 10.38 | 1.097 | 1.523 | 1.753 | 0.0076 |
| 4 | 2.5007 | 19.91 | 8.229 | 5.259 | 7.076 | 0.0082 |
| 5 | 7.7339 | 98.64 | 1.016 | 10.990 | 11.066 | 0.0042 |

Pattern 3. VASP's last line for each group, forward and then reversed:

```
   1 F= -.57606529E+03 E0= -.57603808E+03  d E =-.544199E-01
   1 F= -.57606459E+03 E0= -.57603758E+03  d E =-.540242E-01
   1 F= -.57606327E+03 E0= -.57603599E+03  d E =-.545584E-01
   1 F= -.57606267E+03 E0= -.57603571E+03  d E =-.539102E-01
   1 F= -.57606104E+03 E0= -.57603408E+03  d E =-.539234E-01
   1 F= -.57606176E+03 E0= -.57603445E+03  d E =-.546117E-01
   1 F= -.57605100E+03 E0= -.57602427E+03  d E =-.534648E-01
   1 F= -.57605219E+03 E0= -.57602476E+03  d E =-.548652E-01
   1 F= -.57604085E+03 E0= -.57601387E+03  d E =-.539465E-01
   1 F= -.57604297E+03 E0= -.57601568E+03  d E =-.545697E-01
```

| Group | A² (meV) | DFT's work (meV) | S (meV²/eV²) | D (meV²) | Mean square (meV²) | Its λ |
| --- | --- | --- | --- | --- | --- | --- |
| 1 | 0.1342 | 2.40 | 0.219 | 2.795 | 2.806 | 0.0386 |
| 2 | 0.5303 | 4.96 | 0.430 | 14.121 | 14.016 | 0.0691 |
| 3 | 0.5000 | 7.82 | 0.518 | 3.002 | 3.078 | 0.0180 |
| 4 | 3.4994 | 27.92 | 4.201 | 60.871 | 60.963 | 0.0507 |
| 5 | 3.7380 | 47.12 | 1.010 | 10.772 | 10.849 | 0.0086 |

Here N = 1 × 2.8883 = 2.8883 per eV, which is kept at every width. Averaged over the patterns:

| Group | r | Frequency times √r (THz) | λ at 0.05 eV | λ at 0.1 eV | λ at 0.15 eV | λ at 0.2 eV | λ at 0.3 eV |
| --- | --- | --- | --- | --- | --- | --- | --- |
| 1 | 1.565 | 0.64 | 0.0288 | 0.0415 | 0.0478 | 0.0628 | 0.1041 |
| 2 | 1.105 | 1.04 | 0.0227 | 0.0297 | 0.0316 | 0.0370 | 0.0554 |
| 3 | 0.986 | 1.63 | 0.0068 | 0.0092 | 0.0118 | 0.0220 | 0.0657 |
| 4 | 0.993 | 2.84 | 0.0169 | 0.0248 | 0.0279 | 0.0394 | 0.0523 |
| 5 | 0.973 | 4.62 | 0.0046 | 0.0052 | 0.0055 | 0.0093 | 0.0299 |
| Sum |  |  | 0.0799 | 0.1104 | 0.1245 | 0.1705 | 0.3075 |

### The coupling and the temperature

| Gaussians' width (eV) | States per eV and atom at the Fermi level | λ in 57 atoms, at a fixed density of states | λ in 19 atoms, at a fixed density of states |
| --- | --- | --- | --- |
| 0.05 | 0.3040 | 0.511 | 0.080 |
| 0.1 | 0.2623 | 0.463 | 0.110 |
| 0.15 | 0.2203 | 0.447 | 0.125 |
| 0.2 | 0.1936 | 0.437 | 0.171 |
| 0.3 | 0.1983 | 0.394 | 0.307 |

The main supercell's patterns give 0.465 and 0.429 at 0.15 eV, and their mean is λ = 0.447. Each group's standard deviation over the patterns, as a share of its mean and pooled over the supercells, is 0.42, 0.85, 0.40, 0.63 and 0.42. Times its part of λ and over √2, these give 0.0251, 0.0382, 0.0719, 0.0135 and 0.0047, which in quadrature are the sampling error. The other errors are the difference from the smaller supercell, the average's largest change over the widths at which its mesh keeps half its density of states, and the density of states' error, given above:

| Sampling | Difference from the smaller cell, its sampling included | Gaussians' width in the average | In the density of states | In quadrature |
| --- | --- | --- | --- | --- |
| 0.086 | 0.323 | 0.064 | 0.002 | 0.340 |

At 47.99 K for each THz the groups' frequencies are 35, 53, 76, 124 and 220 K. Weighted by their parts of λ, their logarithmic mean is ω_log = 67 K and their root mean square is ω₂ = 82 K.

Allen and Dynes's formula is Tc = f₁ f₂ (ω_log/1.2) exp[−1.04 (1 + λ)/(λ − μ* (1 + 0.62 λ))], with f₁ = [1 + (λ/(2.46 (1 + 3.8 μ*)))^(3/2)]^(1/3) and f₂ = 1 + (ω₂/ω_log − 1) λ²/(λ² + (1.82 (1 + 6.3 μ*) ω₂/ω_log)²). It is zero where the denominator isn't positive. For μ* = 0.1 the denominator is 0.320, f₁ = 1.016 and f₂ = 1.003. In K, at λ and at the two ends of its bar:

| Coulomb repulsion μ*, a setting | At λ = 0.45 | At λ = 0.11 | At λ = 0.79 |
| --- | --- | --- | --- |
| 0 | 2.0 | under 0.01 | 5.7 |
| 0.1 | 0.51 | under 0.01 | 3.2 |
| 0.13 | 0.27 | under 0.01 | 2.5 |
| 0.16 | 0.12 | under 0.01 | 2.0 |

The electrons' heat capacity is γT, with γ = (π²k²/3) × 0.3040 per eV and atom × (1 + λ) = 1.037 mJ/K² for a mole of atoms.

The density's relative error, 0.005, moves both factors, and λ's other errors come to 0.340, so γ's bar is 0.717 × √(0.340² + [0.005 × (1 + 2λ)]²) = 0.244 mJ/K². The smaller supercell has ω_log = 58 K.

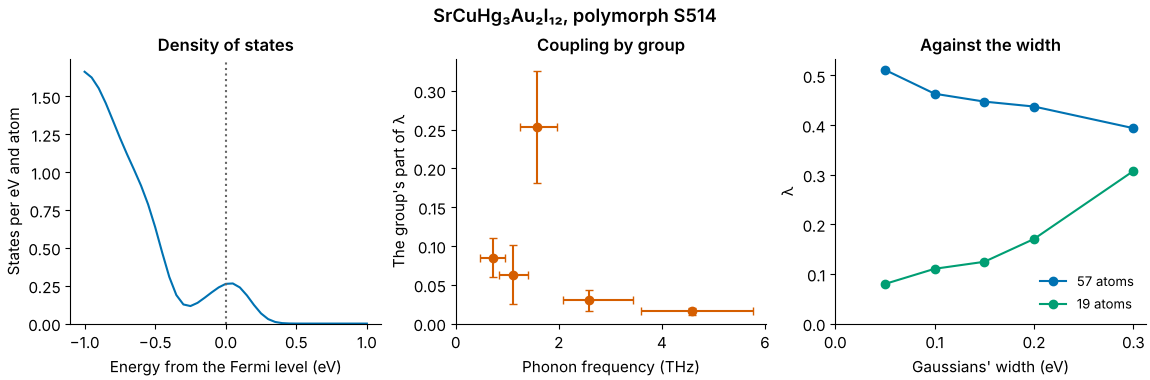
The density of states of both spins, with Gaussians of 0.1 eV (left). Each group of phonons' part of the coupling λ in the main supercell, with its range of frequencies and its sampling error (middle). The whole of λ against the width of the Gaussians that stand for the Fermi surface, at a fixed density of states (right).

### Limits

As the carriers' calculation says, the cell has an odd number of electrons, so without spin polarisation it must come out as a metal. A doubled cell or magnetic order may open a gap, and a supercell of an odd number of cells holds no doubling.

The carriers' calculation finds the bands at the Fermi level so narrow that repulsion or a distortion may localise their electrons.

So λ, the mean phonon, the Sommerfeld coefficient and the temperatures are all formal, for an undistorted metal without moments.

The strongest group's part scatters by 40% between patterns, pooled over the 5 patterns of both supercells. The main supercell's 2 can't average that out. So λ may be well off in either direction.

The main supercell holds 3 of the phonons' wave vectors, and the smaller one Γ alone. In the smaller one, pairs of different states have 1% of the weight, against 67% in the main one, and the states' own shifts stand in for the rest.

The Coulomb repulsion μ* wasn't calculated, so the temperature is given for several settings, and always with the same mean phonon.

Every mode takes its group's mean correction to the stiffness, though the coupling itself softens the modes that couple most. Using the mean therefore tends to underestimate λ, which no bar covers.

The theory is isotropic and harmonic. Spin polarisation, spin fluctuations and spin–orbit coupling are left out, and no bar covers those or the functional's error.

Relaxed in PET-MAD the atoms moved by up to 0.24 Å, so its curvatures were taken at DFT's positions.

Modes that are imaginary or under 0.25 THz in PET-MAD, which need not be so in DFT, are left out: 1 of the supercell's 168.

### Wall time and hardware

Phonons by finite displacements in PET-MAD, supercells of 57 and 19 atoms: 56 s of wall time on 16 virtual x86-64 CPUs (Intel(R) Xeon(R) Processor @ 2.80GHz), loading included

## Molecular dynamics of SrCuHg3Au2I12, polymorph S514

Classical molecular dynamics in a learned interatomic potential, by velocity Verlet with stochastic rescaling of the velocities and of the cell, which sample the constant-temperature, constant-pressure ensemble. It asks whether the structure survives heat, where it melts, and how its atoms move. The nuclei are classical, which overstates the heat capacity and the expansion of light or stiffly bound atoms near room temperature, and understates their motion. The potential has no explicit electrons. The runs last tens of picoseconds in small boxes, so surviving them shows that nothing happens quickly, and says nothing of slow decomposition.

### The box

Relaxed again in the learned potential, the cell has 19 atoms, with a = 4.318, b = 8.232 and c = 20.160 Å, α = 79.6°, β = 88.6° and γ = 79.9°. Its volume is 36.515 Å³ per atom, 2.7% less than in r²SCAN+rVV10. This is the smallest cell with its shortest edges, and all directions below refer to it.

| Atom | Element | x | y | z |
| --- | --- | --- | --- | --- |
| 1 | Cu | 0.3704 | 0.6279 | 0.8443 |
| 2 | Sr | 0.9000 | 0.5240 | 0.9989 |
| 3 | I | 0.9930 | 0.8411 | 0.4498 |
| 4 | I | 0.3383 | 0.0152 | 0.5939 |
| 5 | I | 0.3221 | 0.8339 | 0.9300 |
| 6 | I | 0.2746 | 0.2081 | 0.2907 |
| 7 | I | 0.0307 | 0.1096 | 0.0886 |
| 8 | I | 0.4670 | 0.3302 | 0.9169 |
| 9 | I | 0.8037 | 0.7306 | 0.2572 |
| 10 | I | 0.0294 | 0.1864 | 0.7683 |
| 11 | I | 0.7513 | 0.3589 | 0.4341 |
| 12 | I | 0.4543 | 0.4988 | 0.6196 |
| 13 | I | 0.3749 | 0.5597 | 0.1149 |
| 14 | I | 0.8833 | 0.6587 | 0.7640 |
| 15 | Au | 0.7679 | 0.0834 | 0.6695 |
| 16 | Au | 0.4865 | 0.9286 | 0.7803 |
| 17 | Hg | 0.3855 | 0.7963 | 0.3497 |
| 18 | Hg | 0.6274 | 0.1899 | 0.1833 |
| 19 | Hg | 0.1067 | 0.4367 | 0.5240 |

It was repeated 4×3×1 times, which gives 228 atoms and a box 17.0 Å wide at its narrowest. The time step was 3 fs, set by the lightest atom.

### Heating until it flows

Three independent runs began at 100 K and were heated at 20 K/ps at zero pressure, with the cell free to change size and shape. The first run's table has every element. Each row is a mean over 2 ps. An element's order is the projection of its 20 strongest Bragg amplitudes on those of the crystal at rest, Re Σ F(hkl) F₀(hkl)* / Σ |F₀(hkl)|². Vibration lowers it gently, and melting takes it to 0. Its move is the mean squared shift, in Å², of its atoms' mean positions since two rows before. The order counts as lost from where its mean over the atoms stays under 0.25, which sliding layers or turning groups can bring about too. The box flows from where every element's move stays over 1.5 Å².

| T (K) | Enthalpy (meV/atom) | V (Å³/atom) | Cu order | Sr order | I order | Au order | Hg order | Mean order | Cu move | Sr move | I move | Au move | Hg move |
| --- | --- | --- | --- | --- | --- | --- | --- | --- | --- | --- | --- | --- | --- |
| 120 | 0.0 | 36.979 | 0.98 | 0.99 | 0.95 | 0.96 | 0.96 | 0.95 | 0.00 | 0.00 | 0.00 | 0.00 | 0.00 |
| 160 | 9.4 | 37.338 | 0.98 | 0.99 | 0.92 | 0.94 | 0.93 | 0.93 | 0.02 | 0.01 | 0.03 | 0.08 | 0.03 |
| 199 | 19.7 | 37.327 | 0.98 | 0.98 | 0.90 | 0.92 | 0.91 | 0.91 | 0.03 | 0.02 | 0.04 | 0.12 | 0.05 |
| 239 | 29.4 | 37.381 | 0.98 | 0.98 | 0.90 | 0.94 | 0.91 | 0.91 | 0.01 | 0.01 | 0.01 | 0.07 | 0.02 |
| 279 | 42.0 | 37.845 | 0.97 | 0.97 | 0.88 | 0.92 | 0.88 | 0.89 | 0.02 | 0.03 | 0.02 | 0.09 | 0.04 |
| 319 | 54.2 | 38.407 | 0.96 | 0.97 | 0.86 | 0.93 | 0.86 | 0.88 | 0.03 | 0.03 | 0.03 | 0.04 | 0.04 |
| 358 | 64.9 | 38.416 | 0.96 | 0.96 | 0.85 | 0.92 | 0.85 | 0.87 | 0.02 | 0.03 | 0.02 | 0.07 | 0.03 |
| 398 | 73.3 | 38.390 | 0.95 | 0.96 | 0.86 | 0.90 | 0.85 | 0.87 | 0.04 | 0.03 | 0.07 | 0.13 | 0.12 |
| 438 | 85.7 | 37.965 | 0.94 | 0.95 | 0.85 | 0.88 | 0.82 | 0.86 | 0.10 | 0.07 | 0.08 | 0.12 | 0.11 |
| 478 | 95.2 | 37.781 | 0.92 | 0.94 | 0.81 | 0.85 | 0.84 | 0.83 | 0.09 | 0.11 | 0.10 | 0.16 | 0.12 |
| 518 | 111.0 | 38.339 | 0.93 | 0.94 | 0.80 | 0.79 | 0.81 | 0.81 | 0.15 | 0.13 | 0.13 | 0.45 | 0.16 |
| 557 | 120.8 | 38.670 | 0.90 | 0.93 | 0.75 | 0.77 | 0.76 | 0.77 | 0.16 | 0.08 | 0.10 | 0.40 | 0.16 |
| 597 | 142.2 | 38.763 | 0.84 | 0.90 | 0.76 | 0.79 | 0.76 | 0.77 | 0.36 | 0.27 | 0.16 | 0.38 | 0.24 |
| 637 | 152.3 | 39.694 | 0.82 | 0.89 | 0.71 | 0.72 | 0.74 | 0.73 | 0.65 | 0.36 | 0.22 | 0.59 | 0.27 |
| 677 | 163.0 | 39.806 | 0.84 | 0.90 | 0.69 | 0.64 | 0.72 | 0.71 | 0.47 | 0.16 | 0.16 | 1.24 | 0.28 |
| 716 | 182.4 | 39.926 | 0.68 | 0.86 | 0.62 | 0.50 | 0.68 | 0.63 | 1.91 | 0.48 | 0.55 | 2.83 | 0.62 |
| 756 | 198.9 | 40.417 | 0.59 | 0.82 | 0.56 | 0.47 | 0.68 | 0.59 | 1.85 | 0.56 | 0.53 | 2.21 | 0.35 |
| 796 | 217.2 | 40.745 | 0.56 | 0.82 | 0.47 | 0.40 | 0.46 | 0.49 | 2.02 | 0.44 | 0.71 | 3.14 | 1.26 |
| 836 | 240.3 | 42.045 | 0.42 | 0.63 | 0.35 | 0.31 | 0.16 | 0.34 | 5.38 | 1.15 | 0.97 | 4.47 | 3.83 |
| 876 | 260.3 | 42.991 | 0.30 | 0.48 | 0.26 | 0.22 | 0.06 | 0.24 | 4.00 | 3.00 | 2.19 | 3.65 | 6.08 |
| 915 | 269.1 | 43.377 | 0.28 | 0.33 | 0.20 | 0.15 | 0.07 | 0.19 | 9.34 | 5.40 | 2.86 | 4.96 | 6.47 |
| 955 | 279.3 | 44.478 | 0.22 | 0.29 | 0.13 | 0.10 | 0.00 | 0.12 | 10.58 | 3.97 | 4.41 | 3.57 | 7.30 |
| 995 | 307.6 | 45.094 | 0.21 | 0.21 | 0.06 | 0.14 | -0.01 | 0.08 | 5.59 | 5.64 | 4.89 | 6.15 | 5.01 |
| 1035 | 309.1 | 45.108 | 0.11 | 0.15 | 0.02 | 0.09 | -0.01 | 0.03 | 8.70 | 6.05 | 7.05 | 6.36 | 7.26 |
| 1074 | 326.5 | 47.538 | 0.08 | 0.11 | 0.03 | 0.04 | -0.02 | 0.03 | 8.52 | 5.59 | 7.06 | 7.27 | 10.11 |
| 1114 | 342.9 | 48.236 | 0.07 | 0.13 | 0.03 | 0.07 | -0.01 | 0.03 | 11.54 | 6.04 | 7.27 | 8.10 | 6.62 |
| 1154 | 356.2 | 48.431 | 0.00 | 0.11 | 0.00 | 0.08 | 0.00 | 0.02 | 9.01 | 9.17 | 8.52 | 11.20 | 7.05 |

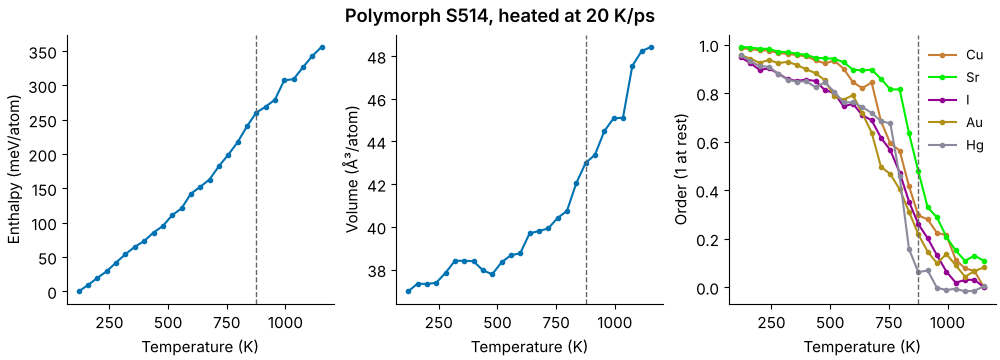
The enthalpy (from the first point), volume and each element's order as polymorph S514 is heated at 20 K/ps in the learned potential. The dashed line, at 876 K, is where the order's mean over the atoms falls under 0.25 for good.

Heated at 20 K/ps, the crystal lost its order at about 876 K and flowed from there. A perfect crystal with no surface superheats at this rate, so it would melt below where it flowed.

Another run, with the order's mean over the atoms, and the least move among the elements:

| T (K) | Enthalpy (meV/atom) | V (Å³/atom) | Mean order | Move |
| --- | --- | --- | --- | --- |
| 120 | 0.0 | 37.069 | 0.94 | 0.00 |
| 160 | 9.3 | 37.454 | 0.92 | 0.01 |
| 199 | 20.0 | 37.344 | 0.93 | 0.02 |
| 239 | 30.6 | 37.511 | 0.92 | 0.01 |
| 279 | 44.4 | 38.059 | 0.90 | 0.01 |
| 319 | 52.5 | 37.997 | 0.91 | 0.02 |
| 358 | 64.1 | 37.821 | 0.89 | 0.02 |
| 398 | 76.6 | 38.181 | 0.87 | 0.02 |
| 438 | 84.9 | 38.485 | 0.85 | 0.02 |
| 478 | 98.9 | 38.840 | 0.83 | 0.03 |
| 518 | 107.5 | 38.911 | 0.81 | 0.04 |
| 557 | 116.8 | 38.581 | 0.80 | 0.05 |
| 597 | 133.2 | 38.802 | 0.78 | 0.06 |
| 637 | 153.0 | 38.986 | 0.72 | 0.14 |
| 677 | 163.6 | 39.032 | 0.68 | 0.14 |
| 716 | 168.9 | 39.368 | 0.61 | 0.22 |
| 756 | 190.3 | 39.913 | 0.56 | 0.27 |
| 796 | 221.1 | 41.463 | 0.49 | 0.56 |
| 836 | 232.8 | 42.675 | 0.37 | 1.20 |
| 876 | 246.2 | 42.956 | 0.32 | 0.96 |
| 915 | 272.2 | 43.267 | 0.25 | 1.86 |
| 955 | 285.4 | 44.326 | 0.15 | 1.83 |
| 995 | 304.2 | 44.493 | 0.09 | 2.71 |
| 1035 | 314.7 | 45.193 | 0.06 | 5.18 |
| 1074 | 327.6 | 46.298 | 0.04 | 6.72 |
| 1114 | 344.6 | 46.598 | 0.02 | 8.86 |
| 1154 | 354.4 | 46.624 | 0.02 | 5.91 |

Another run, with the order's mean over the atoms, and the least move among the elements:

| T (K) | Enthalpy (meV/atom) | V (Å³/atom) | Mean order | Move |
| --- | --- | --- | --- | --- |
| 120 | 0.0 | 36.989 | 0.95 | 0.00 |
| 160 | 9.4 | 37.078 | 0.94 | 0.01 |
| 199 | 21.2 | 37.327 | 0.93 | 0.01 |
| 239 | 30.5 | 37.496 | 0.90 | 0.01 |
| 279 | 42.3 | 37.837 | 0.90 | 0.02 |
| 319 | 50.1 | 37.930 | 0.90 | 0.03 |
| 358 | 62.7 | 37.639 | 0.89 | 0.02 |
| 398 | 74.7 | 37.943 | 0.87 | 0.03 |
| 438 | 87.2 | 38.118 | 0.85 | 0.03 |
| 478 | 98.7 | 38.063 | 0.85 | 0.02 |
| 518 | 100.0 | 37.557 | 0.85 | 0.06 |
| 557 | 120.2 | 38.017 | 0.82 | 0.06 |
| 597 | 136.8 | 38.861 | 0.78 | 0.05 |
| 637 | 147.9 | 39.296 | 0.72 | 0.14 |
| 677 | 162.7 | 39.751 | 0.66 | 0.11 |
| 716 | 176.7 | 39.198 | 0.68 | 0.15 |
| 756 | 187.4 | 39.970 | 0.64 | 0.26 |
| 796 | 215.0 | 40.657 | 0.53 | 0.43 |
| 836 | 236.2 | 40.635 | 0.42 | 0.69 |
| 876 | 258.4 | 41.944 | 0.28 | 1.26 |
| 915 | 272.2 | 43.114 | 0.17 | 2.02 |
| 955 | 273.6 | 43.329 | 0.15 | 1.27 |
| 995 | 300.3 | 44.631 | 0.10 | 2.74 |
| 1035 | 322.7 | 45.494 | 0.04 | 3.95 |
| 1074 | 320.2 | 46.400 | 0.01 | 7.62 |
| 1114 | 346.7 | 47.171 | 0.00 | 7.63 |
| 1154 | 357.6 | 48.270 | 0.03 | 7.73 |
| 1194 | 382.7 | 49.056 | -0.02 | 7.46 |
| 1234 | 387.7 | 50.557 | -0.01 | 8.83 |

Read in the same way, the runs give:

| Run | Order lost (K) | Flows (K) |
| --- | --- | --- |
| 1 | 876 | 876 |
| 2 | 915 | 915 |
| 3 | 915 | 995 |

Over 3 independent heating runs the order was lost at 902 ± 20 K. That error is the runs' scatter, and leaves out the potential's own. It is the standard error of the mean, or half the step between rows if that is larger.

### The crystal beside its own melt

A second copy of the box was melted, and cooled to 680 K. That melt and the crystal were each followed there for 8 ps at zero pressure. The enthalpy is from the crystal at rest. Errors are from five blocks, and are doubled, since blocks so short are correlated.

|  | Enthalpy (meV/atom) | V (Å³/atom) |
| --- | --- | --- |
| Crystal | 206.0 ± 3.9 | 40.912 ± 0.714 |
| Melt | 245.9 ± 2.6 | 46.020 ± 0.619 |

So the heat of melting at that temperature is 245.9 − 206.0 = 40 ± 5 meV per atom, and the volume changes by 46.020/40.912 − 1 = 12%. A melt that is thick at that temperature may not have had time to settle, which those errors leave out.

A surface takes away the barrier to melting, so such a melt was stacked on a slab of the crystal 34.4 Å thick, cut across the a axis where that leaves the least dipole. That gave 684 atoms, 55.4 Å long, with two interfaces of 528 Å². Copies settled for 4 ps at each temperature and then ran for 40 ps at zero pressure. Melting takes up heat and freezing gives it out, so the enthalpy shows which side grows. The table has it in meV per atom, from the mean of each run's first three values.

| Time (ps) | 350 K | 420 K | 490 K | 560 K | 630 K | 700 K | 770 K | 840 K | 910 K |
| --- | --- | --- | --- | --- | --- | --- | --- | --- | --- |
| 1 | 2.0 | 1.8 | -0.1 | 4.5 | -0.7 | -4.3 | 1.6 | -7.9 | -3.1 |
| 3 | -0.5 | -1.3 | 2.4 | -4.0 | 1.4 | 0.4 | -0.3 | 4.4 | -0.7 |
| 5 | -1.5 | -0.5 | -2.3 | -0.6 | -0.6 | 3.9 | -1.3 | 3.5 | 3.7 |
| 7 | -3.0 | -4.6 | -2.6 | 4.9 | -3.7 | -1.9 | 5.7 | 6.7 | 8.2 |
| 9 | -4.4 | -5.3 | -3.0 | 1.5 | 0.4 | 3.7 | 5.8 | 1.9 | 6.0 |
| 11 | -1.3 | -4.3 | -1.4 | 2.4 | 1.1 | 2.5 | 6.6 | 8.9 | 1.6 |
| 13 | -4.4 | -4.8 | -1.1 | 5.4 | -0.9 | 6.1 | 12.0 | 15.6 | 5.2 |
| 15 | -3.6 | -2.8 | -2.0 | 1.7 | 4.3 | 10.7 | 14.9 | 14.3 | 4.8 |
| 17 | -4.3 | -4.4 | -6.2 | 2.1 | 7.2 | 5.7 | 8.0 | 15.5 | 7.1 |
| 19 | -4.2 | -5.6 | -8.9 | 4.8 | 8.1 | 9.5 | 8.6 | 19.5 | 4.0 |
| 21 | -2.9 | -5.3 | -11.2 | 1.8 | 3.5 | 7.4 | 6.4 | 15.6 | 9.3 |
| 23 | -3.7 | -2.3 | -7.2 | 0.9 | 4.2 | 11.5 | 12.5 | 14.5 | 7.2 |
| 25 | -4.8 | -4.4 | -8.3 | 3.1 | 5.0 | 13.0 | 9.6 | 11.9 | 8.1 |
| 27 | -4.8 | -5.1 | -4.5 | 2.9 | 6.9 | 9.4 | 8.7 | 14.2 | 4.3 |
| 29 | -6.7 | -4.4 | -8.4 | 2.7 | 9.9 | 6.3 | 7.6 | 19.9 | 9.5 |
| 31 | -6.8 | -3.8 | -6.3 | 3.5 | 7.1 | 8.9 | 7.1 | 19.3 | 8.8 |
| 33 | -6.4 | -6.3 | -7.5 | 7.2 | 9.8 | 9.3 | 13.3 | 8.6 | 9.6 |
| 35 | -4.3 | -4.1 | -8.0 | 6.4 | 8.6 | 17.2 | 14.2 | 8.8 | 9.5 |
| 37 | -4.3 | -6.2 | -7.5 | 3.7 | 11.3 | 18.8 | 10.7 | 11.0 | 7.1 |
| 39 | -5.8 | -8.7 | -6.3 | 2.3 | 11.3 | 11.6 | 8.5 | 16.2 | 10.9 |

The mean of the last three values, over the heat of melting of 40 meV per atom, is the run's rise, which is about the share of the box that melted between those times. It misses what melted sooner, so it can be small in a hot run whose slab has gone. Its error is from the scatter between successive values, taken 1.6 times since they are correlated. The table also gives the share of each element's atoms in the slab that ended within 1.5 Å of where they began, and the share of the melt's atoms within 0.7 Å of the crystal's lattice, carried on beyond its faces, at the start and at the end. A run melts if its rise is over 6% and over twice its error. If instead no element kept 30% of its places, its slab counts as gone, by melting while it settled, provided that a colder run melted. Otherwise it has only left its places, as sliding would do too. It grows if half the melt ends on the lattice, or if the enthalpy fell by 6% and the share on the lattice rose by 10 points, since a cold melt also gives out heat by relaxing.

| T (K) | Rise (%) | Cu kept (%) | Sr kept (%) | I kept (%) | Au kept (%) | Hg kept (%) | Melt on the lattice (%) | Verdict |
| --- | --- | --- | --- | --- | --- | --- | --- | --- |
| 350 | -12 ± 3 | 96 | 96 | 94 | 88 | 94 | 5 to 2 | steady |
| 420 | -16 ± 4 | 88 | 96 | 96 | 83 | 89 | 3 to 4 | steady |
| 490 | -18 ± 6 | 62 | 92 | 93 | 54 | 89 | 4 to 5 | steady |
| 560 | 10 ± 7 | 21 | 58 | 68 | 23 | 46 | 4 to 3 | steady |
| 630 | 26 ± 6 | 8 | 33 | 22 | 6 | 8 | 3 to 1 | melts |
| 700 | 40 ± 10 | 4 | 17 | 11 | 0 | 3 | 3 to 3 | melts |
| 770 | 28 ± 8 | 0 | 8 | 2 | 4 | 0 | 3 to 1 | melts |
| 840 | 30 ± 12 | 0 | 4 | 1 | 0 | 1 | 1 to 1 | melts |
| 910 | 23 ± 7 | 0 | 0 | 2 | 0 | 0 | 2 to 2 | melts |

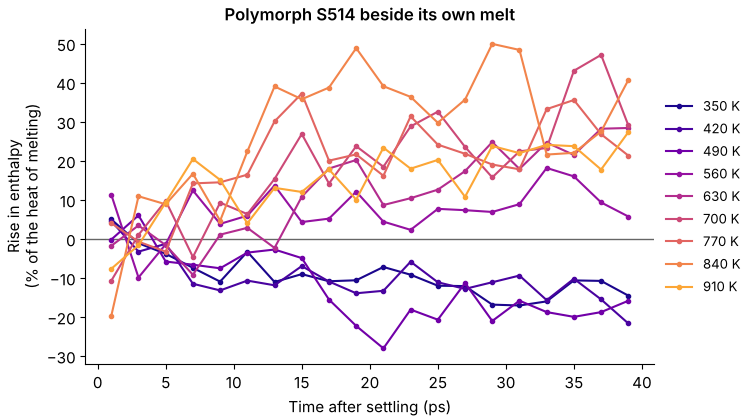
The enthalpy of a box of polymorph S514 and its melt against time, at 9 temperatures, from each run's start and as a share of the heat of melting. A rising line is melting, and a falling one is growth or a relaxing melt. A level line is a slab that neither melts nor grows, or one that has already gone.

Beside its own melt it melted from 630 K, and at 560 K did not clearly melt in 40 ps. It was never seen to grow, so the melting point may be well below 630 K, and below runs in which the slab stood. A complex crystal grows far more slowly than it melts, and a slab this thin can melt a little below the bulk. This is melting to a liquid of the same composition, and a real sample may first split into other compounds, which takes longer than any of these runs.

### Runs at fixed temperatures

Independent runs began from the crystal at rest. Each settled for 10 ps and was measured for 20 ps at zero pressure, and then ran for 20 ps in its mean cell with a weak thermostat, so that the vibrations are undisturbed. The temperatures were chosen from the runs above. The enthalpy is measured from the crystal at rest, and errors are from five blocks.

| T set (K) | T found (K) | Enthalpy (meV/atom) | V (Å³/atom) | a (Å) | b (Å) | c (Å) | α (°) | β (°) | γ (°) |
| --- | --- | --- | --- | --- | --- | --- | --- | --- | --- |
| 300 | 303 | 79.9 ± 0.6 | 37.975 ± 0.073 | 4.350 ± 0.005 | 8.358 ± 0.013 | 20.501 ± 0.029 | 79.61 ± 0.06 | 89.64 ± 0.05 | 79.90 ± 0.09 |
| 350 | 353 | 93.7 ± 0.8 | 38.214 ± 0.178 | 4.337 ± 0.005 | 8.482 ± 0.016 | 20.440 ± 0.050 | 80.13 ± 0.34 | 88.89 ± 0.14 | 78.71 ± 0.55 |
| 400 | 408 | 110.8 ± 1.9 | 38.527 ± 0.062 | 4.377 ± 0.003 | 8.348 ± 0.035 | 20.866 ± 0.037 | 78.97 ± 0.13 | 89.49 ± 0.20 | 78.16 ± 0.27 |
| 475 | 473 | 131.7 ± 1.6 | 38.747 ± 0.189 | 4.382 ± 0.007 | 8.319 ± 0.042 | 20.805 ± 0.064 | 79.50 ± 0.25 | 88.42 ± 0.22 | 80.97 ± 0.38 |
| 525 | 518 | 145.9 ± 2.4 | 39.095 ± 0.156 | 4.383 ± 0.003 | 8.324 ± 0.024 | 20.934 ± 0.074 | 80.54 ± 0.24 | 89.95 ± 0.19 | 80.57 ± 0.15 |

A run that is still changing shows a drift. These are successive tenths of each measured stretch, as the enthalpy in meV per atom and V in Å³ per atom.

| Tenth | 300 K | 350 K | 400 K | 475 K | 525 K |
| --- | --- | --- | --- | --- | --- |
| 1 | 82.6, 37.892 | 95.9, 38.357 | 111.4, 38.620 | 128.8, 38.464 | 153.7, 39.582 |
| 2 | 80.5, 37.811 | 91.4, 38.229 | 112.5, 38.390 | 123.5, 38.411 | 153.4, 39.009 |
| 3 | 79.0, 37.941 | 92.9, 38.142 | 108.7, 38.224 | 131.5, 37.910 | 142.5, 38.746 |
| 4 | 79.0, 37.805 | 93.7, 38.404 | 105.4, 38.470 | 137.0, 38.431 | 138.9, 38.318 |
| 5 | 79.7, 37.911 | 92.4, 38.716 | 108.4, 38.506 | 128.3, 38.911 | 144.5, 38.922 |
| 6 | 78.7, 38.301 | 97.2, 38.617 | 107.4, 38.516 | 131.7, 38.967 | 150.2, 39.067 |
| 7 | 77.0, 38.106 | 99.3, 38.417 | 107.6, 38.514 | 134.9, 39.005 | 149.6, 39.318 |
| 8 | 80.7, 38.282 | 92.2, 38.120 | 111.5, 38.553 | 134.0, 39.310 | 144.5, 39.499 |
| 9 | 80.2, 37.747 | 89.1, 37.401 | 118.3, 38.892 | 132.1, 38.783 | 138.8, 39.435 |
| 10 | 82.1, 37.952 | 93.0, 37.734 | 116.9, 38.582 | 135.1, 39.282 | 143.2, 39.054 |

Straight lines were put through the runs at 300, 350, 400 and 475 K. They take the two coldest runs, and further ones for as long as the framework stands, no element diffuses and the relaxed frame stays within 3 meV per atom of the coldest's (below). A line's slope is Σ (T − T̄) y / Σ (T − T̄)², where T is the temperature found and Σ (T − T̄)² = 16019 K². With y = ln V, the volume's expansion is 1.934/16019 = 121 ± 30 × 10⁻⁶/K. The same for a, b and c gives 56 ± 28, -57 ± 73 and 114 ± 60 × 10⁻⁶/K. With y the enthalpy in meV, the heat capacity is 4895/16019 = 0.3056 meV/K per atom, or 3.55 ± 0.11 k. The errors are from the blocks' errors, or from the points' scatter about the line where that is larger. These are means over that range with classical nuclei, and a classical harmonic crystal has exactly 3 k.

### Whether it survives

The last frame of each run was relaxed at 0 K, cell and all. A crystal that only vibrated returns to its starting energy, one that gathered defects ends above it, and an end below it is a lower structure or distortion that this box can hold. The framework counts as standing if the order's mean over the atoms is over 0.2 and some element's is over 0.3.

| T (K) | Cu order | Sr order | I order | Au order | Hg order | Mean order | Relaxed energy (meV/atom) | Relaxed V (Å³/atom) | Atoms off their sites |
| --- | --- | --- | --- | --- | --- | --- | --- | --- | --- |
| 300 | 0.97 | 0.98 | 0.89 | 0.93 | 0.89 | 0.90 | -0.2 | 36.594 | 0 |
| 350 | 0.90 | 0.96 | 0.86 | 0.86 | 0.87 | 0.87 | -0.6 | 36.640 | 1 Cu, 2 Au |
| 400 | 0.92 | 0.95 | 0.82 | 0.79 | 0.84 | 0.83 | 0.8 | 36.821 | 1 I, 3 Au, 1 Hg |
| 475 | 0.85 | 0.95 | 0.82 | 0.80 | 0.82 | 0.83 | -1.3 | 36.846 | 1 Cu, 1 I, 3 Au |
| 525 | 0.64 | 0.92 | 0.66 | 0.39 | 0.63 | 0.64 | 8.8 | 37.346 | 3 Cu, 11 I, 17 Au, 5 Hg |

The framework stood for 50 ps at 300, 350, 400, 475 and 525 K. Relaxed at 0 K, the last frame from 300 K returned to the starting structure. That from 475 K ended 1.3 meV per atom below the starting structure, with 5 atoms more than 0.7 Å from any starting site of their element, and 350 K gave a lower state too. That from 525 K ended 8.8 meV per atom above the starting structure, with 36 atoms more than 0.7 Å from any starting site of their element, and 400 K gave a higher state too. Most Cu atoms were at some time over 1 Å from their first site at 525 K, though no D was resolved. Wide swings, groups that turn or tilt, and a few hops can each do that. Most Au atoms were at some time over 1 Å from their first site at 475 and 525 K, though no D was resolved. Wide swings, groups that turn or tilt, and a few hops can each do that. Most Hg atoms were at some time over 1 Å from their first site at 525 K, though no D was resolved. Wide swings, groups that turn or tilt, and a few hops can each do that. No element's own diffusion was resolved while the framework stood.

### Thermal motion

The atoms' paths were followed over the last 40 ps of each run.

The mean squared displacement of Cu, in Å²:

| Time (ps) | 300 K | 350 K | 400 K | 475 K | 525 K |
| --- | --- | --- | --- | --- | --- |
| 0.05 | 0.028 | 0.032 | 0.038 | 0.044 | 0.047 |
| 0.10 | 0.086 | 0.098 | 0.116 | 0.136 | 0.144 |
| 0.15 | 0.136 | 0.156 | 0.188 | 0.223 | 0.239 |
| 0.26 | 0.221 | 0.259 | 0.323 | 0.389 | 0.425 |
| 0.46 | 0.290 | 0.364 | 0.463 | 0.567 | 0.675 |
| 0.77 | 0.258 | 0.330 | 0.440 | 0.530 | 0.726 |
| 1.33 | 0.263 | 0.324 | 0.476 | 0.570 | 0.884 |
| 2.29 | 0.265 | 0.343 | 0.510 | 0.630 | 1.107 |
| 3.98 | 0.261 | 0.339 | 0.448 | 0.617 | 1.537 |
| 6.02 | 0.281 | 0.357 | 0.450 | 0.622 | 2.035 |
| 8.01 | 0.284 | 0.384 | 0.513 | 0.739 | 2.544 |
| 10.00 | 0.264 | 0.399 | 0.477 | 0.734 | 3.039 |
| 11.98 | 0.281 | 0.447 | 0.501 | 0.739 | 3.136 |
| 13.97 | 0.275 | 0.482 | 0.495 | 0.764 | 3.618 |
| 16.01 | 0.258 | 0.444 | 0.455 | 0.744 | 4.360 |

The mean squared displacement of Sr, in Å²:

| Time (ps) | 300 K | 350 K | 400 K | 475 K | 525 K |
| --- | --- | --- | --- | --- | --- |
| 0.05 | 0.020 | 0.023 | 0.028 | 0.031 | 0.036 |
| 0.10 | 0.062 | 0.071 | 0.088 | 0.097 | 0.110 |
| 0.15 | 0.096 | 0.110 | 0.137 | 0.153 | 0.174 |
| 0.26 | 0.135 | 0.156 | 0.189 | 0.219 | 0.248 |
| 0.46 | 0.211 | 0.247 | 0.304 | 0.350 | 0.411 |
| 0.77 | 0.218 | 0.271 | 0.332 | 0.384 | 0.478 |
| 1.33 | 0.210 | 0.267 | 0.336 | 0.387 | 0.512 |
| 2.29 | 0.213 | 0.265 | 0.372 | 0.425 | 0.515 |
| 3.98 | 0.199 | 0.236 | 0.327 | 0.394 | 0.551 |
| 6.02 | 0.217 | 0.252 | 0.318 | 0.343 | 0.525 |
| 8.01 | 0.224 | 0.266 | 0.353 | 0.445 | 0.568 |
| 10.00 | 0.202 | 0.238 | 0.317 | 0.367 | 0.545 |
| 11.98 | 0.202 | 0.254 | 0.372 | 0.363 | 0.496 |
| 13.97 | 0.233 | 0.246 | 0.352 | 0.425 | 0.609 |
| 16.01 | 0.207 | 0.252 | 0.341 | 0.401 | 0.569 |

The mean squared displacement of I, in Å²:

| Time (ps) | 300 K | 350 K | 400 K | 475 K | 525 K |
| --- | --- | --- | --- | --- | --- |
| 0.05 | 0.015 | 0.017 | 0.020 | 0.024 | 0.026 |
| 0.10 | 0.050 | 0.057 | 0.067 | 0.079 | 0.086 |
| 0.15 | 0.091 | 0.103 | 0.122 | 0.144 | 0.155 |
| 0.26 | 0.167 | 0.190 | 0.229 | 0.269 | 0.291 |
| 0.46 | 0.231 | 0.270 | 0.335 | 0.395 | 0.450 |
| 0.77 | 0.244 | 0.292 | 0.371 | 0.431 | 0.514 |
| 1.33 | 0.259 | 0.304 | 0.418 | 0.489 | 0.567 |
| 2.29 | 0.245 | 0.275 | 0.412 | 0.492 | 0.553 |
| 3.98 | 0.238 | 0.270 | 0.366 | 0.474 | 0.586 |
| 6.02 | 0.245 | 0.263 | 0.369 | 0.420 | 0.565 |
| 8.01 | 0.262 | 0.282 | 0.413 | 0.525 | 0.591 |
| 10.00 | 0.254 | 0.269 | 0.356 | 0.470 | 0.639 |
| 11.98 | 0.272 | 0.275 | 0.431 | 0.452 | 0.620 |
| 13.97 | 0.255 | 0.273 | 0.387 | 0.509 | 0.638 |
| 16.01 | 0.259 | 0.283 | 0.407 | 0.457 | 0.655 |

The mean squared displacement of Au, in Å²:

| Time (ps) | 300 K | 350 K | 400 K | 475 K | 525 K |
| --- | --- | --- | --- | --- | --- |
| 0.05 | 0.010 | 0.011 | 0.013 | 0.016 | 0.017 |
| 0.10 | 0.032 | 0.037 | 0.044 | 0.052 | 0.057 |
| 0.15 | 0.059 | 0.070 | 0.083 | 0.099 | 0.109 |
| 0.26 | 0.128 | 0.154 | 0.181 | 0.216 | 0.245 |
| 0.46 | 0.244 | 0.293 | 0.359 | 0.439 | 0.509 |
| 0.77 | 0.312 | 0.388 | 0.479 | 0.611 | 0.729 |
| 1.33 | 0.325 | 0.407 | 0.529 | 0.695 | 0.862 |
| 2.29 | 0.325 | 0.389 | 0.573 | 0.821 | 1.016 |
| 3.98 | 0.307 | 0.392 | 0.561 | 0.931 | 1.231 |
| 6.02 | 0.324 | 0.401 | 0.624 | 1.107 | 1.442 |
| 8.01 | 0.334 | 0.465 | 0.702 | 1.305 | 1.715 |
| 10.00 | 0.346 | 0.504 | 0.706 | 1.461 | 1.966 |
| 11.98 | 0.370 | 0.565 | 0.746 | 1.552 | 2.226 |
| 13.97 | 0.349 | 0.541 | 0.773 | 1.697 | 2.519 |
| 16.01 | 0.334 | 0.568 | 0.797 | 1.714 | 2.639 |

The mean squared displacement of Hg, in Å²:

| Time (ps) | 300 K | 350 K | 400 K | 475 K | 525 K |
| --- | --- | --- | --- | --- | --- |
| 0.05 | 0.010 | 0.011 | 0.013 | 0.015 | 0.017 |
| 0.10 | 0.033 | 0.039 | 0.045 | 0.053 | 0.059 |
| 0.15 | 0.067 | 0.078 | 0.092 | 0.107 | 0.118 |
| 0.26 | 0.165 | 0.193 | 0.228 | 0.262 | 0.289 |
| 0.46 | 0.376 | 0.438 | 0.530 | 0.599 | 0.669 |
| 0.77 | 0.537 | 0.624 | 0.793 | 0.888 | 1.015 |
| 1.33 | 0.448 | 0.527 | 0.737 | 0.864 | 1.042 |
| 2.29 | 0.410 | 0.442 | 0.660 | 0.802 | 0.959 |
| 3.98 | 0.406 | 0.464 | 0.609 | 0.779 | 1.012 |
| 6.02 | 0.415 | 0.453 | 0.612 | 0.751 | 0.978 |
| 8.01 | 0.427 | 0.456 | 0.666 | 0.876 | 1.081 |
| 10.00 | 0.407 | 0.454 | 0.591 | 0.808 | 1.067 |
| 11.98 | 0.453 | 0.473 | 0.665 | 0.830 | 1.088 |
| 13.97 | 0.380 | 0.432 | 0.635 | 0.877 | 1.004 |
| 16.01 | 0.416 | 0.478 | 0.664 | 0.793 | 1.138 |

U is the variance of an atom's position along one direction, for the atoms that kept to one site, with their mean position over each picosecond within 1 Å of it, and B = 8π²U is the thermal factor that diffraction would measure. Their errors are from the scatter among copies of one site, and from how far the run was off its temperature, and are doubled, since the copies don't move independently. The counts and the furthest move compare an atom's mean position in the last picosecond with that in the first, so they leave out vibration and fast turning. D is a sixth of the slope of the mean squared displacement, between a tenth and four tenths of the run. It is resolved if it's over three times its error, from resampling the atoms, and ten atoms went beyond 2 Å, or if it's over twice its error and five went beyond 6 Å. The element then diffuses if two went beyond 6 Å, and otherwise D is an upper limit. Short of that, it changes place if any atom went beyond 2 Å, and strays if over a quarter of its atoms didn't keep to one site. Otherwise it vibrates, off its site if half its atoms ended over 0.5 Å from any.

| T (K) | Element | Atoms | Kept one site | Median from a site (Å) | U (Å²) | B (Å²) | Over 2 Å | Over 6 Å | Furthest (Å) | D (cm²/s) | Verdict |
| --- | --- | --- | --- | --- | --- | --- | --- | --- | --- | --- | --- |
| 300 | Cu | 12 | 12 | 0.16 | 0.0450 ± 0.0022 | 3.55 ± 0.17 | 0 | 0 | 0.6 | not resolved | vibrates |
| 300 | Sr | 12 | 12 | 0.16 | 0.0347 ± 0.0016 | 2.74 ± 0.12 | 0 | 0 | 0.4 | not resolved | vibrates |
| 300 | I | 144 | 144 | 0.20 | 0.0425 ± 0.0009 | 3.36 ± 0.07 | 0 | 0 | 0.7 | not resolved | vibrates |
| 300 | Au | 24 | 24 | 0.31 | 0.0552 ± 0.0032 | 4.36 ± 0.25 | 0 | 0 | 0.7 | not resolved | vibrates |
| 300 | Hg | 36 | 36 | 0.23 | 0.0701 ± 0.0035 | 5.53 ± 0.28 | 0 | 0 | 1.2 | not resolved | vibrates |
| 350 | Cu | 12 | 11 | 0.20 | 0.0508 ± 0.0030 | 4.01 ± 0.24 | 0 | 0 | 2.0 | not resolved | vibrates |
| 350 | Sr | 12 | 12 | 0.18 | 0.0420 ± 0.0027 | 3.32 ± 0.21 | 0 | 0 | 0.6 | not resolved | vibrates |
| 350 | I | 144 | 144 | 0.18 | 0.0458 ± 0.0011 | 3.61 ± 0.09 | 0 | 0 | 0.9 | not resolved | vibrates |
| 350 | Au | 24 | 20 | 0.28 | 0.0532 ± 0.0120 | 4.20 ± 0.95 | 1 | 0 | 3.2 | not resolved | changes place |
| 350 | Hg | 36 | 36 | 0.23 | 0.0772 ± 0.0030 | 6.10 ± 0.24 | 0 | 0 | 0.9 | not resolved | vibrates |
| 400 | Cu | 12 | 11 | 0.38 | 0.0759 ± 0.0049 | 5.99 ± 0.39 | 0 | 0 | 0.9 | not resolved | vibrates |
| 400 | Sr | 12 | 12 | 0.35 | 0.0560 ± 0.0044 | 4.42 ± 0.35 | 0 | 0 | 0.9 | not resolved | vibrates |
| 400 | I | 144 | 141 | 0.32 | 0.0641 ± 0.0028 | 5.06 ± 0.22 | 0 | 0 | 1.0 | not resolved | vibrates |
| 400 | Au | 24 | 14 | 0.26 | 0.0735 ± 0.0056 | 5.80 ± 0.44 | 1 | 0 | 2.6 | not resolved | changes place |
| 400 | Hg | 36 | 31 | 0.34 | 0.1035 ± 0.0060 | 8.17 ± 0.48 | 0 | 0 | 1.3 | not resolved | vibrates |
| 475 | Cu | 12 | 10 | 0.27 | 0.0913 ± 0.0050 | 7.21 ± 0.40 | 1 | 0 | 2.6 | not resolved | changes place |
| 475 | Sr | 12 | 12 | 0.18 | 0.0638 ± 0.0044 | 5.04 ± 0.35 | 0 | 0 | 0.5 | not resolved | vibrates |
| 475 | I | 144 | 132 | 0.22 | 0.0744 ± 0.0015 | 5.88 ± 0.12 | 0 | 0 | 0.9 | not resolved | vibrates |
| 475 | Au | 24 | 9 | 0.32 | 0.0824 ± 0.0133 | 6.51 ± 1.05 | 3 | 0 | 4.3 | not resolved | changes place |
| 475 | Hg | 36 | 21 | 0.36 | 0.1158 ± 0.0055 | 9.14 ± 0.43 | 1 | 0 | 2.1 | not resolved | changes place |
| 525 | Cu | 12 | 2 | 0.62 | none | none | 4 | 1 | 9.5 | not resolved | changes place |
| 525 | Sr | 12 | 9 | 0.24 | 0.0846 ± 0.0092 | 6.68 ± 0.73 | 0 | 0 | 0.8 | not resolved | vibrates |
| 525 | I | 144 | 103 | 0.39 | 0.0918 ± 0.0033 | 7.25 ± 0.26 | 0 | 0 | 1.5 | not resolved | strays |
| 525 | Au | 24 | 6 | 1.44 | 0.1029 ± 0.0146 | 8.12 ± 1.15 | 9 | 0 | 4.1 | not resolved | changes place |
| 525 | Hg | 36 | 4 | 0.49 | 0.1384 ± 0.0232 | 10.93 ± 1.83 | 0 | 0 | 2.0 | not resolved | strays |

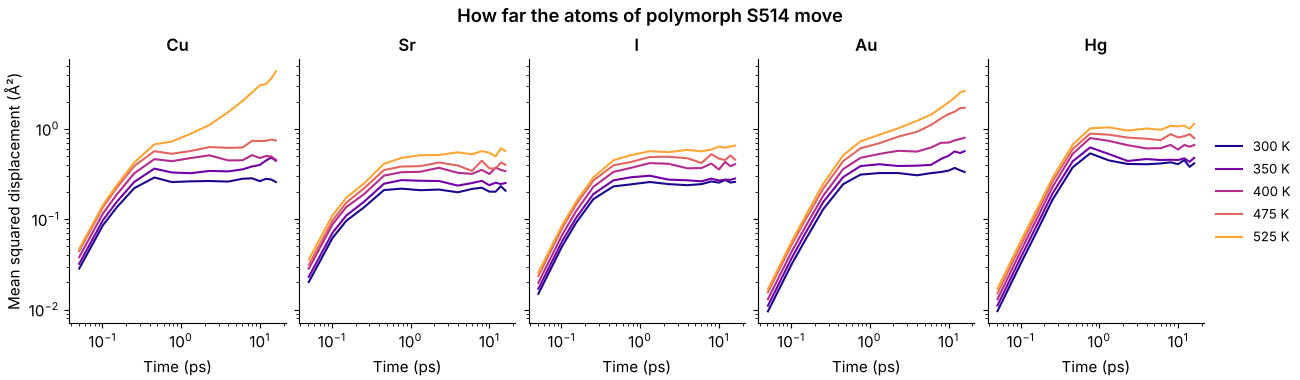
Each element's mean squared displacement against time in polymorph S514, with no defects put in. A level line is bounded motion, such as vibration or a group's turning, and one that keeps rising is hopping, diffusion or the sliding of layers or chains.

### Radial distributions

g(r) is the density of one element's atoms at a distance r from another's, over their mean density. It was gathered in the mean cell in steps of 0.05 Å, and is printed in steps of 0.1 Å from the first that isn't empty.

At 300 K:

| r (Å) | Cu–Cu | Cu–Sr | Cu–I | Cu–Au | Cu–Hg | Sr–Sr | Sr–I | Sr–Au | Sr–Hg | I–I | I–Au | I–Hg | Au–Au | Au–Hg | Hg–Hg |
| --- | --- | --- | --- | --- | --- | --- | --- | --- | --- | --- | --- | --- | --- | --- | --- |
| 2.35 | 0 | 0 | 0.14 | 0 | 0 | 0 | 0 | 0 | 0 | 0 | 0 | 0 | 0 | 0 | 0 |
| 2.45 | 0 | 0 | 2.42 | 0.48 | 0 | 0 | 0 | 0 | 0 | 0 | 0.21 | 0.08 | 0.08 | 0 | 0 |
| 2.55 | 0 | 0 | 7.61 | 4.16 | 0 | 0 | 0 | 0 | 0 | 0 | 4.61 | 3.20 | 2.15 | 0 | 0 |
| 2.65 | 0 | 0 | 8.27 | 8.96 | 0 | 0 | 0 | 0 | 0 | 0 | 7.42 | 7.46 | 10.61 | 0 | 0 |
| 2.75 | 0 | 0 | 4.50 | 9.83 | 0 | 0 | 0 | 0 | 0 | 0 | 2.68 | 2.71 | 10.72 | 0 | 0 |
| 2.85 | 0 | 0 | 2.17 | 6.02 | 0 | 0 | 0 | 0 | 0 | 0 | 1.26 | 0.56 | 7.84 | 0 | 0 |
| 2.95 | 0 | 0 | 0.94 | 3.78 | 0 | 0 | 0.08 | 0 | 0 | 0 | 0.86 | 0.66 | 4.16 | 0.02 | 0 |
| 3.05 | 0 | 0 | 0.51 | 1.74 | 0 | 0 | 1.17 | 0 | 0 | 0 | 0.65 | 0.99 | 1.05 | 0.02 | 0 |
| 3.15 | 0 | 0.29 | 0.17 | 1.14 | 0 | 0 | 4.05 | 0 | 0 | 0 | 0.66 | 1.46 | 0.69 | 0.03 | 0 |
| 3.25 | 0 | 0.46 | 0.12 | 0.47 | 0 | 0 | 7.82 | 0 | 0 | 0 | 0.87 | 1.73 | 0.83 | 0 | 0 |
| 3.35 | 0.17 | 1.81 | 0.04 | 0.35 | 0 | 0 | 6.39 | 0 | 0 | 0 | 1.25 | 1.80 | 1.04 | 0.09 | 0 |
| 3.45 | 0.49 | 5.56 | 0.01 | 0.12 | 0 | 0 | 4.49 | 0 | 0 | 0.01 | 1.43 | 1.91 | 2.05 | 0.11 | 0.02 |
| 3.55 | 0.31 | 8.90 | 0 | 0.04 | 0 | 0 | 2.35 | 0 | 0 | 0.07 | 1.59 | 1.66 | 2.21 | 0.21 | 0.03 |
| 3.65 | 0.59 | 11.95 | 0.01 | 0.11 | 0 | 0 | 1.36 | 0 | 0 | 0.19 | 1.55 | 1.40 | 2.60 | 0.11 | 0.08 |
| 3.75 | 1.66 | 15.40 | 0 | 0.28 | 0 | 0 | 0.80 | 0 | 0 | 0.56 | 1.53 | 1.10 | 2.99 | 0.25 | 0.15 |
| 3.85 | 1.83 | 14.17 | 0 | 0.46 | 0 | 0.13 | 0.41 | 0 | 0.07 | 1.13 | 1.13 | 0.86 | 3.43 | 0.46 | 0.51 |
| 3.95 | 4.74 | 9.71 | 0.03 | 1.13 | 0 | 0.25 | 0.27 | 0 | 0.12 | 1.88 | 0.89 | 0.64 | 3.74 | 0.71 | 1.28 |
| 4.05 | 6.29 | 6.80 | 0.07 | 1.22 | 0 | 1.91 | 0.19 | 0 | 0.26 | 2.68 | 0.57 | 0.42 | 3.87 | 1.01 | 2.19 |
| 4.15 | 6.56 | 3.00 | 0.11 | 2.40 | 0 | 6.55 | 0.15 | 0 | 0.64 | 3.36 | 0.37 | 0.30 | 5.13 | 0.97 | 2.96 |
| 4.25 | 8.74 | 1.52 | 0.30 | 2.62 | 0 | 13.47 | 0.13 | 0 | 1.13 | 3.75 | 0.24 | 0.20 | 5.51 | 1.13 | 4.36 |
| 4.35 | 6.91 | 0.57 | 0.51 | 2.81 | 0 | 16.51 | 0.16 | 0 | 1.27 | 3.57 | 0.23 | 0.14 | 4.80 | 1.29 | 4.65 |
| 4.45 | 6.71 | 0.10 | 0.74 | 2.05 | 0 | 11.26 | 0.20 | 0 | 1.33 | 3.12 | 0.33 | 0.16 | 4.42 | 1.16 | 4.86 |
| 4.55 | 4.63 | 0.05 | 1.12 | 1.70 | 0 | 5.97 | 0.28 | 0.02 | 1.92 | 2.35 | 0.43 | 0.20 | 2.97 | 0.87 | 4.35 |
| 4.65 | 4.97 | 0 | 1.55 | 1.13 | 0 | 3.44 | 0.32 | 0.05 | 1.68 | 1.66 | 0.50 | 0.24 | 2.24 | 0.63 | 3.63 |
| 4.75 | 2.43 | 0 | 1.69 | 1.10 | 0 | 0.78 | 0.30 | 0.15 | 1.33 | 1.22 | 0.60 | 0.35 | 1.26 | 0.40 | 3.08 |
| 4.85 | 1.82 | 0 | 1.87 | 1.31 | 0 | 0.17 | 0.28 | 0.41 | 1.67 | 0.83 | 0.65 | 0.45 | 0.62 | 0.39 | 2.45 |
| 4.95 | 0.88 | 0 | 1.97 | 1.97 | 0 | 0 | 0.25 | 0.76 | 1.27 | 0.68 | 0.79 | 0.58 | 0.40 | 0.21 | 1.82 |
| 5.05 | 0.46 | 0 | 1.98 | 2.30 | 0 | 0 | 0.25 | 1.15 | 1.17 | 0.63 | 0.90 | 0.78 | 0.25 | 0.15 | 1.63 |
| 5.15 | 0.44 | 0 | 1.73 | 2.39 | 0 | 0 | 0.20 | 1.42 | 1.09 | 0.90 | 1.08 | 0.92 | 0.07 | 0.08 | 1.32 |
| 5.25 | 0.28 | 0 | 1.42 | 3.67 | 0 | 0 | 0.29 | 1.72 | 0.66 | 0.91 | 1.20 | 1.16 | 0.09 | 0.03 | 1.07 |
| 5.35 | 0.14 | 0 | 1.29 | 2.90 | 0 | 0 | 0.41 | 1.89 | 0.49 | 0.60 | 1.35 | 1.36 | 0 | 0.06 | 0.64 |
| 5.45 | 0.13 | 0 | 0.92 | 2.50 | 0 | 0 | 0.64 | 1.22 | 0.36 | 0.39 | 1.27 | 1.55 | 0.02 | 0.06 | 0.51 |
| 5.55 | 0.06 | 0 | 0.83 | 2.54 | 0 | 0 | 0.92 | 1.25 | 0.21 | 0.37 | 1.13 | 1.61 | 0 | 0.08 | 0.43 |
| 5.65 | 0.06 | 0 | 0.69 | 1.94 | 0 | 0 | 1.13 | 0.81 | 0.15 | 0.37 | 1.10 | 1.65 | 0.05 | 0.13 | 0.31 |
| 5.75 | 0 | 0 | 0.58 | 2.39 | 0 | 0 | 1.17 | 1.09 | 0.07 | 0.42 | 1.18 | 1.50 | 0.13 | 0.19 | 0.15 |
| 5.85 | 0 | 0 | 0.44 | 2.72 | 0 | 0 | 1.31 | 1.41 | 0.02 | 0.44 | 1.30 | 1.37 | 0.30 | 0.28 | 0.17 |
| 5.95 | 0 | 0 | 0.45 | 2.66 | 0 | 0 | 1.18 | 1.34 | 0.02 | 0.43 | 1.41 | 1.35 | 0.81 | 0.40 | 0.20 |

At 350 K:

| r (Å) | Cu–Cu | Cu–Sr | Cu–I | Cu–Au | Cu–Hg | Sr–Sr | Sr–I | Sr–Au | Sr–Hg | I–I | I–Au | I–Hg | Au–Au | Au–Hg | Hg–Hg |
| --- | --- | --- | --- | --- | --- | --- | --- | --- | --- | --- | --- | --- | --- | --- | --- |
| 2.35 | 0 | 0 | 0.19 | 0 | 0 | 0 | 0 | 0 | 0 | 0 | 0 | 0 | 0 | 0 | 0 |
| 2.45 | 0 | 0 | 2.58 | 0.32 | 0 | 0 | 0 | 0 | 0 | 0 | 0.35 | 0.05 | 0 | 0 | 0 |
| 2.55 | 0 | 0 | 8.01 | 2.99 | 0 | 0 | 0 | 0 | 0 | 0 | 4.63 | 3.47 | 4.03 | 0 | 0 |
| 2.65 | 0 | 0 | 7.25 | 7.28 | 0 | 0 | 0 | 0 | 0 | 0 | 7.12 | 7.70 | 11.02 | 0 | 0 |
| 2.75 | 0 | 0 | 4.86 | 6.49 | 0 | 0 | 0 | 0 | 0 | 0 | 3.16 | 2.45 | 9.30 | 0 | 0 |
| 2.85 | 0.24 | 0 | 2.20 | 5.02 | 0 | 0 | 0 | 0 | 0 | 0 | 1.29 | 0.46 | 5.11 | 0 | 0 |
| 2.95 | 0 | 0 | 1.05 | 5.58 | 0 | 0 | 0.12 | 0 | 0 | 0 | 0.70 | 0.64 | 4.75 | 0 | 0 |
| 3.05 | 0.21 | 0 | 0.45 | 2.17 | 0 | 0 | 1.27 | 0 | 0 | 0 | 0.48 | 1.00 | 2.97 | 0.02 | 0 |
| 3.15 | 0.20 | 0.20 | 0.19 | 1.83 | 0 | 0 | 4.73 | 0 | 0 | 0 | 0.66 | 1.31 | 1.78 | 0.07 | 0 |
| 3.25 | 0.18 | 0.37 | 0.11 | 1.73 | 0 | 0 | 7.35 | 0 | 0 | 0 | 0.83 | 1.67 | 1.35 | 0 | 0 |
| 3.35 | 0.35 | 3.39 | 0.07 | 0.70 | 0 | 0 | 6.54 | 0 | 0 | 0.01 | 1.05 | 1.84 | 1.65 | 0.09 | 0 |
| 3.45 | 0.49 | 5.85 | 0.03 | 0.50 | 0 | 0 | 3.77 | 0 | 0 | 0.02 | 1.23 | 1.77 | 2.06 | 0.12 | 0.02 |
| 3.55 | 0.94 | 8.65 | 0.03 | 0.63 | 0 | 0 | 2.18 | 0 | 0 | 0.11 | 1.47 | 1.57 | 2.38 | 0.05 | 0.02 |
| 3.65 | 1.18 | 10.97 | 0.02 | 0.55 | 0 | 0 | 1.17 | 0 | 0 | 0.27 | 1.48 | 1.35 | 2.28 | 0.20 | 0.13 |
| 3.75 | 2.10 | 14.17 | 0.02 | 0.84 | 0 | 0 | 0.76 | 0 | 0.02 | 0.61 | 1.59 | 1.13 | 2.68 | 0.37 | 0.36 |
| 3.85 | 3.33 | 12.31 | 0.06 | 0.99 | 0 | 0 | 0.61 | 0 | 0.07 | 1.17 | 1.25 | 0.95 | 3.44 | 0.52 | 0.88 |
| 3.95 | 4.79 | 8.32 | 0.05 | 1.01 | 0 | 0.51 | 0.39 | 0 | 0.23 | 1.86 | 0.88 | 0.71 | 3.37 | 0.52 | 1.27 |
| 4.05 | 4.92 | 5.68 | 0.05 | 2.24 | 0 | 3.35 | 0.24 | 0 | 0.44 | 2.60 | 0.66 | 0.46 | 4.58 | 0.67 | 2.39 |
| 4.15 | 6.96 | 4.00 | 0.19 | 2.40 | 0 | 8.89 | 0.31 | 0 | 0.48 | 3.25 | 0.46 | 0.36 | 4.48 | 0.86 | 3.23 |
| 4.25 | 5.66 | 1.96 | 0.36 | 2.66 | 0 | 11.86 | 0.27 | 0 | 0.90 | 3.61 | 0.37 | 0.26 | 4.90 | 0.97 | 4.05 |
| 4.35 | 6.12 | 0.94 | 0.62 | 2.75 | 0 | 12.46 | 0.27 | 0 | 1.22 | 3.46 | 0.33 | 0.19 | 4.57 | 0.88 | 4.16 |
| 4.45 | 6.35 | 0.80 | 0.79 | 1.79 | 0 | 11.14 | 0.25 | 0 | 1.24 | 3.02 | 0.41 | 0.21 | 3.62 | 1.03 | 4.35 |
| 4.55 | 5.03 | 0.33 | 1.11 | 1.57 | 0 | 7.99 | 0.26 | 0.02 | 1.52 | 2.36 | 0.41 | 0.24 | 2.61 | 0.92 | 4.01 |
| 4.65 | 3.27 | 0.27 | 1.43 | 1.14 | 0 | 2.73 | 0.28 | 0.09 | 1.62 | 1.76 | 0.60 | 0.30 | 1.82 | 0.60 | 3.52 |
| 4.75 | 3.22 | 0.43 | 1.66 | 1.33 | 0 | 1.40 | 0.24 | 0.22 | 1.44 | 1.24 | 0.64 | 0.38 | 1.37 | 0.73 | 3.55 |
| 4.85 | 2.01 | 0.21 | 1.77 | 1.40 | 0 | 0.50 | 0.25 | 0.46 | 1.21 | 0.90 | 0.69 | 0.46 | 1.05 | 0.54 | 2.42 |
| 4.95 | 0.80 | 0.20 | 1.98 | 1.78 | 0 | 0.08 | 0.20 | 0.94 | 1.31 | 0.73 | 0.80 | 0.56 | 0.58 | 0.39 | 2.11 |
| 5.05 | 0.62 | 0.19 | 1.82 | 2.20 | 0 | 0 | 0.24 | 1.00 | 1.27 | 0.70 | 0.85 | 0.73 | 0.46 | 0.25 | 1.87 |
| 5.15 | 0.59 | 0.07 | 1.66 | 2.82 | 0 | 0 | 0.25 | 1.31 | 1.05 | 0.93 | 1.00 | 0.94 | 0.13 | 0.24 | 0.98 |
| 5.25 | 0.43 | 0.04 | 1.39 | 2.56 | 0 | 0 | 0.37 | 1.46 | 0.83 | 0.91 | 1.23 | 1.14 | 0.09 | 0.11 | 1.08 |
| 5.35 | 0.41 | 0.03 | 1.13 | 2.16 | 0 | 0 | 0.48 | 1.18 | 0.80 | 0.57 | 1.27 | 1.27 | 0.15 | 0.16 | 0.86 |
| 5.45 | 0.20 | 0.07 | 0.97 | 2.30 | 0 | 0 | 0.65 | 1.16 | 0.49 | 0.40 | 1.23 | 1.47 | 0.12 | 0.12 | 0.51 |
| 5.55 | 0.45 | 0.03 | 0.76 | 2.18 | 0 | 0 | 0.86 | 0.94 | 0.29 | 0.32 | 1.16 | 1.58 | 0.13 | 0.11 | 0.40 |
| 5.65 | 0.25 | 0 | 0.64 | 2.31 | 0 | 0 | 0.98 | 1.06 | 0.26 | 0.38 | 1.19 | 1.60 | 0.23 | 0.19 | 0.36 |
| 5.75 | 0.06 | 0 | 0.53 | 2.06 | 0 | 0 | 1.29 | 0.97 | 0.05 | 0.42 | 1.23 | 1.46 | 0.24 | 0.30 | 0.22 |
| 5.85 | 0.06 | 0.03 | 0.50 | 2.79 | 0 | 0 | 1.24 | 1.19 | 0.04 | 0.43 | 1.30 | 1.38 | 0.50 | 0.24 | 0.18 |
| 5.95 | 0.06 | 0 | 0.59 | 2.39 | 0 | 0 | 1.19 | 1.30 | 0 | 0.44 | 1.43 | 1.37 | 0.71 | 0.30 | 0.20 |

At 400 K:

| r (Å) | Cu–Cu | Cu–Sr | Cu–I | Cu–Au | Cu–Hg | Sr–Sr | Sr–I | Sr–Au | Sr–Hg | I–I | I–Au | I–Hg | Au–Au | Au–Hg | Hg–Hg |
| --- | --- | --- | --- | --- | --- | --- | --- | --- | --- | --- | --- | --- | --- | --- | --- |
| 2.35 | 0 | 0 | 0.28 | 0 | 0 | 0 | 0 | 0 | 0 | 0 | 0 | 0 | 0 | 0 | 0 |
| 2.45 | 0.34 | 0 | 3.02 | 0.90 | 0 | 0 | 0 | 0 | 0 | 0 | 0.41 | 0.12 | 0.08 | 0 | 0 |
| 2.55 | 0 | 0 | 7.02 | 4.33 | 0 | 0 | 0 | 0 | 0 | 0 | 4.61 | 3.33 | 2.49 | 0 | 0 |
| 2.65 | 0 | 0 | 7.58 | 6.77 | 0 | 0 | 0 | 0 | 0 | 0 | 7.00 | 6.92 | 9.97 | 0 | 0 |
| 2.75 | 0 | 0 | 4.55 | 8.33 | 0 | 0 | 0 | 0 | 0 | 0 | 3.03 | 3.06 | 12.17 | 0 | 0 |
| 2.85 | 0.25 | 0 | 2.20 | 4.76 | 0 | 0 | 0.01 | 0 | 0 | 0 | 1.36 | 0.97 | 9.23 | 0.02 | 0 |
| 2.95 | 0 | 0 | 1.17 | 4.06 | 0 | 0 | 0.13 | 0 | 0 | 0 | 0.79 | 0.79 | 5.49 | 0 | 0 |
| 3.05 | 0.43 | 0 | 0.45 | 2.88 | 0 | 0 | 1.16 | 0 | 0 | 0 | 0.82 | 1.15 | 2.08 | 0.05 | 0 |
| 3.15 | 0.20 | 0.59 | 0.34 | 1.30 | 0 | 0 | 4.33 | 0 | 0 | 0 | 0.76 | 1.47 | 1.25 | 0.05 | 0 |
| 3.25 | 0 | 0.84 | 0.15 | 0.94 | 0 | 0 | 6.94 | 0 | 0 | 0 | 0.93 | 1.59 | 0.89 | 0.08 | 0 |
| 3.35 | 1.23 | 2.82 | 0.12 | 0.57 | 0 | 0 | 6.77 | 0 | 0 | 0.01 | 0.92 | 1.61 | 1.14 | 0.07 | 0 |
| 3.45 | 0.84 | 5.07 | 0.09 | 0.79 | 0 | 0 | 4.31 | 0 | 0 | 0.03 | 1.17 | 1.49 | 1.29 | 0.19 | 0.02 |
| 3.55 | 0.47 | 7.07 | 0.07 | 0.63 | 0 | 0 | 2.49 | 0 | 0 | 0.11 | 1.21 | 1.43 | 2.04 | 0.12 | 0.07 |
| 3.65 | 1.78 | 9.87 | 0.04 | 0.41 | 0 | 0 | 1.41 | 0 | 0 | 0.32 | 1.29 | 1.25 | 2.26 | 0.26 | 0.13 |
| 3.75 | 0.28 | 12.85 | 0.08 | 0.57 | 0 | 0 | 0.93 | 0 | 0.02 | 0.61 | 1.37 | 1.17 | 2.60 | 0.46 | 0.45 |
| 3.85 | 3.49 | 11.98 | 0.04 | 0.67 | 0 | 0.26 | 0.50 | 0 | 0.05 | 1.13 | 1.10 | 0.93 | 3.04 | 0.47 | 0.71 |
| 3.95 | 2.66 | 11.01 | 0.07 | 1.20 | 0 | 1.14 | 0.25 | 0 | 0.25 | 1.75 | 1.02 | 0.71 | 3.52 | 0.65 | 1.45 |
| 4.05 | 4.11 | 7.55 | 0.13 | 1.84 | 0 | 2.90 | 0.22 | 0 | 0.42 | 2.43 | 0.73 | 0.55 | 3.77 | 0.94 | 2.12 |
| 4.15 | 6.34 | 5.08 | 0.22 | 2.48 | 0 | 4.82 | 0.20 | 0 | 0.63 | 3.08 | 0.58 | 0.39 | 3.68 | 1.03 | 2.97 |
| 4.25 | 6.15 | 2.41 | 0.38 | 2.69 | 0 | 8.56 | 0.15 | 0 | 0.73 | 3.42 | 0.42 | 0.30 | 3.67 | 0.99 | 3.65 |
| 4.35 | 7.31 | 1.31 | 0.54 | 2.12 | 0 | 14.47 | 0.21 | 0.03 | 1.16 | 3.51 | 0.41 | 0.25 | 4.01 | 0.90 | 4.13 |
| 4.45 | 5.61 | 0.60 | 0.81 | 2.28 | 0 | 11.42 | 0.23 | 0.02 | 1.44 | 3.05 | 0.47 | 0.24 | 3.70 | 0.73 | 4.02 |
| 4.55 | 5.47 | 0.24 | 1.02 | 1.63 | 0 | 9.58 | 0.26 | 0.07 | 1.75 | 2.46 | 0.46 | 0.25 | 3.21 | 0.82 | 4.52 |
| 4.65 | 4.32 | 0.23 | 1.35 | 1.26 | 0 | 3.77 | 0.32 | 0.14 | 1.70 | 1.90 | 0.51 | 0.32 | 2.23 | 0.62 | 3.70 |
| 4.75 | 2.81 | 0 | 1.54 | 1.10 | 0 | 2.64 | 0.33 | 0.13 | 1.26 | 1.39 | 0.63 | 0.39 | 1.43 | 0.53 | 3.00 |
| 4.85 | 3.04 | 0.17 | 1.63 | 1.18 | 0 | 0.76 | 0.29 | 0.44 | 1.64 | 0.97 | 0.61 | 0.52 | 1.10 | 0.31 | 2.50 |
| 4.95 | 1.63 | 0.08 | 1.62 | 1.88 | 0 | 0.08 | 0.27 | 0.77 | 1.23 | 0.72 | 0.73 | 0.61 | 0.63 | 0.31 | 2.36 |
| 5.05 | 1.48 | 0 | 1.63 | 2.13 | 0 | 0 | 0.27 | 1.28 | 1.27 | 0.73 | 0.94 | 0.78 | 0.48 | 0.25 | 1.84 |
| 5.15 | 0.30 | 0 | 1.55 | 2.54 | 0 | 0 | 0.21 | 1.47 | 0.96 | 0.96 | 1.07 | 0.92 | 0.34 | 0.18 | 1.47 |
| 5.25 | 0.57 | 0 | 1.55 | 2.80 | 0 | 0 | 0.35 | 1.35 | 0.78 | 0.91 | 1.19 | 1.10 | 0.54 | 0.26 | 1.22 |
| 5.35 | 0.49 | 0.03 | 1.42 | 2.82 | 0 | 0 | 0.45 | 1.19 | 0.53 | 0.59 | 1.28 | 1.27 | 0.31 | 0.14 | 0.75 |
| 5.45 | 0.07 | 0 | 1.17 | 2.47 | 0 | 0 | 0.58 | 1.12 | 0.40 | 0.43 | 1.09 | 1.33 | 0.35 | 0.12 | 0.68 |
| 5.55 | 0.06 | 0 | 0.94 | 2.67 | 0 | 0 | 0.86 | 1.03 | 0.31 | 0.38 | 1.19 | 1.45 | 0.45 | 0.29 | 0.41 |
| 5.65 | 0.06 | 0.03 | 0.82 | 2.31 | 0 | 0 | 0.92 | 1.07 | 0.26 | 0.37 | 1.21 | 1.46 | 0.43 | 0.18 | 0.35 |
| 5.75 | 0.12 | 0 | 0.67 | 2.26 | 0 | 0 | 1.14 | 1.11 | 0.14 | 0.40 | 1.28 | 1.42 | 0.39 | 0.32 | 0.33 |
| 5.85 | 0 | 0 | 0.54 | 2.20 | 0 | 0 | 1.19 | 1.36 | 0.05 | 0.42 | 1.39 | 1.47 | 0.61 | 0.36 | 0.23 |
| 5.95 | 0 | 0 | 0.55 | 2.53 | 0 | 0 | 1.26 | 1.22 | 0.03 | 0.40 | 1.49 | 1.34 | 0.53 | 0.36 | 0.28 |

At 475 K:

| r (Å) | Cu–Cu | Cu–Sr | Cu–I | Cu–Au | Cu–Hg | Sr–Sr | Sr–I | Sr–Au | Sr–Hg | I–I | I–Au | I–Hg | Au–Au | Au–Hg | Hg–Hg |
| --- | --- | --- | --- | --- | --- | --- | --- | --- | --- | --- | --- | --- | --- | --- | --- |
| 2.35 | 0.37 | 0 | 0.64 | 0.09 | 0 | 0 | 0 | 0 | 0 | 0 | 0.01 | 0 | 0 | 0 | 0 |
| 2.45 | 0 | 0 | 3.46 | 1.23 | 0 | 0 | 0 | 0 | 0 | 0 | 0.57 | 0.25 | 0.08 | 0 | 0 |
| 2.55 | 0 | 0 | 6.51 | 4.29 | 0 | 0 | 0 | 0 | 0 | 0 | 4.26 | 3.64 | 2.35 | 0 | 0 |
| 2.65 | 0.56 | 0 | 6.84 | 7.52 | 0 | 0 | 0 | 0 | 0 | 0 | 6.32 | 6.29 | 8.98 | 0 | 0 |
| 2.75 | 0.26 | 0 | 4.07 | 6.46 | 0 | 0 | 0 | 0 | 0 | 0 | 3.77 | 3.23 | 9.62 | 0 | 0 |
| 2.85 | 1.00 | 0 | 2.35 | 5.03 | 0 | 0 | 0.01 | 0 | 0 | 0 | 1.53 | 1.04 | 9.16 | 0.04 | 0 |
| 2.95 | 0.46 | 0.11 | 1.36 | 2.99 | 0 | 0 | 0.20 | 0 | 0 | 0 | 1.01 | 0.98 | 5.51 | 0.04 | 0 |
| 3.05 | 1.06 | 0.21 | 0.67 | 2.42 | 0 | 0 | 1.72 | 0 | 0 | 0 | 0.81 | 1.16 | 2.86 | 0.02 | 0 |
| 3.15 | 1.02 | 0.90 | 0.47 | 1.00 | 0 | 0 | 4.39 | 0.05 | 0 | 0 | 0.86 | 1.24 | 2.05 | 0.07 | 0 |
| 3.25 | 0.76 | 1.32 | 0.31 | 0.71 | 0 | 0 | 6.57 | 0.05 | 0 | 0 | 0.97 | 1.49 | 1.03 | 0.08 | 0.02 |
| 3.35 | 1.60 | 4.08 | 0.17 | 0.49 | 0 | 0 | 5.97 | 0 | 0 | 0.01 | 0.92 | 1.51 | 0.98 | 0.13 | 0 |
| 3.45 | 0.50 | 6.60 | 0.10 | 0.59 | 0 | 0 | 4.36 | 0.08 | 0 | 0.05 | 1.24 | 1.36 | 1.38 | 0.11 | 0.04 |
| 3.55 | 1.74 | 7.50 | 0.05 | 0.99 | 0 | 0 | 2.64 | 0.20 | 0 | 0.15 | 1.24 | 1.30 | 2.10 | 0.18 | 0.09 |
| 3.65 | 1.34 | 10.04 | 0.07 | 0.63 | 0 | 0 | 1.54 | 0.23 | 0 | 0.36 | 1.21 | 1.26 | 2.36 | 0.29 | 0.22 |
| 3.75 | 1.70 | 11.15 | 0.07 | 0.95 | 0 | 0.14 | 0.86 | 0.14 | 0.07 | 0.69 | 1.32 | 1.06 | 2.58 | 0.39 | 0.53 |
| 3.85 | 1.08 | 9.47 | 0.07 | 0.74 | 0 | 0.40 | 0.64 | 0.07 | 0.25 | 1.25 | 1.09 | 0.95 | 3.66 | 0.65 | 0.76 |
| 3.95 | 3.94 | 8.95 | 0.16 | 0.80 | 0 | 1.02 | 0.38 | 0 | 0.19 | 1.85 | 0.93 | 0.77 | 3.32 | 0.80 | 1.82 |
| 4.05 | 4.14 | 7.06 | 0.22 | 1.37 | 0 | 2.54 | 0.27 | 0.03 | 0.26 | 2.41 | 0.71 | 0.59 | 3.94 | 0.85 | 2.01 |
| 4.15 | 4.27 | 5.27 | 0.32 | 1.56 | 0 | 4.61 | 0.18 | 0.09 | 0.62 | 3.02 | 0.53 | 0.48 | 4.00 | 0.77 | 2.91 |
| 4.25 | 6.07 | 3.38 | 0.44 | 1.96 | 0 | 10.92 | 0.23 | 0.05 | 0.99 | 3.22 | 0.43 | 0.37 | 3.75 | 0.94 | 3.38 |
| 4.35 | 6.11 | 2.06 | 0.63 | 2.24 | 0 | 13.40 | 0.22 | 0.03 | 1.34 | 3.13 | 0.43 | 0.30 | 3.77 | 0.81 | 3.78 |
| 4.45 | 4.43 | 0.50 | 0.76 | 1.69 | 0 | 10.17 | 0.24 | 0.10 | 1.21 | 2.89 | 0.41 | 0.36 | 3.24 | 0.77 | 4.16 |
| 4.55 | 4.34 | 0.48 | 1.04 | 1.90 | 0 | 9.24 | 0.28 | 0.07 | 1.49 | 2.47 | 0.43 | 0.35 | 2.60 | 0.91 | 3.56 |
| 4.65 | 3.69 | 0.18 | 1.16 | 1.78 | 0 | 3.97 | 0.28 | 0.21 | 1.49 | 1.91 | 0.59 | 0.41 | 1.66 | 0.70 | 3.57 |
| 4.75 | 3.61 | 0.13 | 1.40 | 1.86 | 0 | 2.20 | 0.34 | 0.22 | 1.04 | 1.51 | 0.62 | 0.39 | 1.48 | 0.55 | 2.97 |
| 4.85 | 2.46 | 0 | 1.54 | 1.95 | 0 | 1.28 | 0.31 | 0.42 | 1.47 | 1.05 | 0.79 | 0.56 | 0.91 | 0.47 | 2.64 |
| 4.95 | 1.79 | 0.04 | 1.64 | 2.44 | 0 | 0.57 | 0.23 | 0.53 | 1.36 | 0.81 | 0.78 | 0.62 | 0.88 | 0.40 | 1.88 |
| 5.05 | 1.18 | 0.08 | 1.54 | 2.46 | 0 | 0.08 | 0.29 | 0.88 | 1.03 | 0.83 | 0.97 | 0.82 | 0.86 | 0.35 | 1.51 |
| 5.15 | 0.90 | 0.19 | 1.59 | 2.39 | 0 | 0 | 0.33 | 1.05 | 1.14 | 0.91 | 0.96 | 0.88 | 0.53 | 0.31 | 1.38 |
| 5.25 | 0.51 | 0.11 | 1.53 | 3.05 | 0 | 0.07 | 0.36 | 1.50 | 0.80 | 0.90 | 1.13 | 1.02 | 0.51 | 0.25 | 1.07 |
| 5.35 | 0.35 | 0.14 | 1.39 | 2.70 | 0 | 0 | 0.52 | 1.36 | 0.66 | 0.63 | 1.22 | 1.22 | 0.35 | 0.22 | 0.67 |
| 5.45 | 0.34 | 0.34 | 1.13 | 2.72 | 0 | 0 | 0.58 | 1.19 | 0.47 | 0.45 | 1.16 | 1.24 | 0.37 | 0.14 | 0.83 |
| 5.55 | 0.32 | 0.13 | 1.09 | 2.43 | 0 | 0 | 0.81 | 1.11 | 0.37 | 0.40 | 1.19 | 1.33 | 0.58 | 0.23 | 0.73 |
| 5.65 | 0.06 | 0.28 | 0.93 | 2.40 | 0 | 0 | 0.86 | 0.98 | 0.22 | 0.39 | 1.14 | 1.37 | 0.47 | 0.24 | 0.62 |
| 5.75 | 0.24 | 0.03 | 0.76 | 2.11 | 0 | 0 | 1.06 | 1.18 | 0.16 | 0.39 | 1.18 | 1.34 | 0.44 | 0.23 | 0.51 |
| 5.85 | 0.06 | 0.06 | 0.70 | 1.92 | 0 | 0 | 1.02 | 1.08 | 0.13 | 0.43 | 1.28 | 1.40 | 0.66 | 0.32 | 0.42 |
| 5.95 | 0.22 | 0.11 | 0.60 | 2.52 | 0 | 0 | 1.15 | 1.04 | 0.12 | 0.41 | 1.37 | 1.34 | 0.58 | 0.35 | 0.46 |

At 525 K:

| r (Å) | Cu–Cu | Cu–Sr | Cu–I | Cu–Au | Cu–Hg | Sr–Sr | Sr–I | Sr–Au | Sr–Hg | I–I | I–Au | I–Hg | Au–Au | Au–Hg | Hg–Hg |
| --- | --- | --- | --- | --- | --- | --- | --- | --- | --- | --- | --- | --- | --- | --- | --- |
| 2.35 | 0 | 0 | 0.85 | 0 | 0 | 0 | 0 | 0 | 0 | 0 | 0.03 | 0 | 0 | 0 | 0 |
| 2.45 | 1.01 | 0 | 3.42 | 0.67 | 0 | 0 | 0 | 0 | 0 | 0 | 1.34 | 0.34 | 0 | 0 | 0 |
| 2.55 | 1.24 | 0 | 7.28 | 2.76 | 0.05 | 0 | 0 | 0 | 0 | 0 | 5.21 | 3.40 | 1.30 | 0.03 | 0 |
| 2.65 | 1.71 | 0 | 6.28 | 3.79 | 0.10 | 0 | 0 | 0 | 0 | 0 | 6.22 | 5.96 | 4.13 | 0.10 | 0 |
| 2.75 | 1.61 | 0 | 3.84 | 5.72 | 0.22 | 0 | 0 | 0 | 0 | 0 | 2.87 | 3.56 | 8.16 | 0.11 | 0 |
| 2.85 | 1.75 | 0 | 2.17 | 4.70 | 0 | 0 | 0.03 | 0.12 | 0 | 0 | 1.27 | 1.65 | 7.26 | 0.12 | 0 |
| 2.95 | 1.86 | 0 | 1.20 | 3.19 | 0.08 | 0 | 0.39 | 0 | 0 | 0 | 0.61 | 1.19 | 5.61 | 0.21 | 0 |
| 3.05 | 1.96 | 0.75 | 0.67 | 2.00 | 0.15 | 0 | 2.04 | 0.05 | 0 | 0 | 0.55 | 1.13 | 4.50 | 0.20 | 0 |
| 3.15 | 1.42 | 0.81 | 0.39 | 1.68 | 0.17 | 0 | 4.59 | 0.30 | 0 | 0.01 | 0.58 | 1.10 | 3.14 | 0.37 | 0 |
| 3.25 | 1.90 | 2.08 | 0.28 | 1.34 | 0.13 | 0 | 6.40 | 0.24 | 0 | 0.01 | 0.66 | 1.32 | 2.92 | 0.30 | 0 |
| 3.35 | 2.17 | 4.99 | 0.27 | 0.86 | 0.09 | 0 | 5.75 | 0.04 | 0 | 0.03 | 0.76 | 1.25 | 2.06 | 0.16 | 0.04 |
| 3.45 | 1.51 | 5.33 | 0.26 | 0.80 | 0.11 | 0 | 3.63 | 0.33 | 0 | 0.10 | 0.87 | 1.19 | 2.11 | 0.32 | 0.13 |
| 3.55 | 2.56 | 7.10 | 0.15 | 1.32 | 0.16 | 0 | 2.43 | 0.36 | 0.03 | 0.26 | 0.93 | 1.11 | 2.11 | 0.38 | 0.18 |
| 3.65 | 0.90 | 8.90 | 0.18 | 0.72 | 0.15 | 0 | 1.46 | 0.42 | 0.02 | 0.56 | 0.98 | 1.09 | 2.30 | 0.63 | 0.55 |
| 3.75 | 1.87 | 8.29 | 0.23 | 1.04 | 0.10 | 0.14 | 0.94 | 0.32 | 0.02 | 0.90 | 1.01 | 0.93 | 2.50 | 0.46 | 0.83 |
| 3.85 | 2.72 | 7.18 | 0.26 | 0.75 | 0.05 | 0.41 | 0.65 | 0.27 | 0.22 | 1.33 | 1.13 | 0.90 | 2.27 | 0.72 | 1.25 |
| 3.95 | 2.32 | 7.74 | 0.30 | 1.06 | 0.21 | 0.90 | 0.54 | 0.32 | 0.19 | 1.88 | 1.02 | 0.70 | 2.28 | 0.64 | 1.57 |
| 4.05 | 3.67 | 6.38 | 0.34 | 1.53 | 0.08 | 2.94 | 0.42 | 0.09 | 0.30 | 2.34 | 1.02 | 0.67 | 2.63 | 0.85 | 2.06 |
| 4.15 | 3.39 | 3.63 | 0.39 | 1.52 | 0.08 | 5.95 | 0.26 | 0.32 | 0.45 | 2.72 | 0.88 | 0.56 | 1.81 | 0.63 | 2.72 |
| 4.25 | 2.45 | 3.29 | 0.49 | 1.84 | 0.06 | 8.77 | 0.39 | 0.08 | 0.84 | 2.92 | 0.82 | 0.47 | 2.28 | 0.70 | 2.73 |
| 4.35 | 2.54 | 1.86 | 0.58 | 1.70 | 0.09 | 10.51 | 0.33 | 0.40 | 1.02 | 2.95 | 0.75 | 0.43 | 1.75 | 0.79 | 2.94 |
| 4.45 | 3.05 | 1.47 | 0.76 | 1.52 | 0.10 | 11.97 | 0.25 | 0.46 | 1.17 | 2.56 | 0.81 | 0.46 | 2.20 | 0.65 | 3.81 |
| 4.55 | 3.01 | 1.17 | 0.91 | 2.21 | 0.10 | 7.39 | 0.31 | 0.39 | 1.00 | 2.26 | 0.61 | 0.47 | 1.60 | 0.61 | 3.19 |
| 4.65 | 2.41 | 0.46 | 1.12 | 1.70 | 0.05 | 5.94 | 0.29 | 0.51 | 1.24 | 1.86 | 0.77 | 0.51 | 1.60 | 0.60 | 3.00 |
| 4.75 | 1.78 | 0.67 | 1.13 | 2.03 | 0.07 | 2.94 | 0.29 | 0.73 | 1.52 | 1.52 | 0.73 | 0.52 | 1.38 | 0.47 | 2.93 |
| 4.85 | 1.89 | 0.60 | 1.40 | 1.92 | 0.01 | 1.29 | 0.28 | 0.56 | 1.14 | 1.17 | 0.89 | 0.59 | 1.44 | 0.34 | 2.39 |
| 4.95 | 0.99 | 0.66 | 1.46 | 1.68 | 0.01 | 0.90 | 0.30 | 0.53 | 1.23 | 1.06 | 0.90 | 0.76 | 1.33 | 0.40 | 2.04 |
| 5.05 | 1.42 | 0.51 | 1.31 | 2.07 | 0.04 | 0.40 | 0.36 | 0.55 | 0.95 | 1.01 | 0.98 | 0.79 | 1.22 | 0.35 | 1.66 |
| 5.15 | 0.84 | 0.42 | 1.42 | 1.52 | 0.06 | 0.15 | 0.43 | 0.68 | 0.91 | 0.99 | 1.10 | 0.92 | 1.00 | 0.37 | 1.58 |
| 5.25 | 0.87 | 0.47 | 1.38 | 1.95 | 0.01 | 0 | 0.49 | 0.75 | 0.78 | 0.89 | 1.10 | 1.06 | 1.04 | 0.35 | 1.31 |
| 5.35 | 0.98 | 0.42 | 1.31 | 1.65 | 0.05 | 0 | 0.53 | 0.65 | 0.55 | 0.65 | 1.04 | 1.01 | 1.04 | 0.31 | 1.00 |
| 5.45 | 0.95 | 0.61 | 1.09 | 1.62 | 0.03 | 0 | 0.70 | 0.92 | 0.72 | 0.53 | 1.04 | 1.17 | 1.22 | 0.46 | 0.90 |
| 5.55 | 0.78 | 0.82 | 1.12 | 2.24 | 0.08 | 0 | 0.74 | 0.77 | 0.47 | 0.46 | 1.12 | 1.25 | 1.01 | 0.25 | 0.76 |
| 5.65 | 0.19 | 0.69 | 0.96 | 2.00 | 0.07 | 0 | 0.92 | 0.85 | 0.33 | 0.43 | 1.14 | 1.29 | 1.15 | 0.46 | 0.74 |
| 5.75 | 0.67 | 0.43 | 1.02 | 1.89 | 0.06 | 0 | 1.06 | 0.76 | 0.30 | 0.41 | 1.09 | 1.26 | 0.94 | 0.46 | 0.62 |
| 5.85 | 0.59 | 0.68 | 0.88 | 1.76 | 0.08 | 0 | 1.16 | 0.87 | 0.22 | 0.39 | 1.09 | 1.31 | 1.04 | 0.37 | 0.67 |
| 5.95 | 0.91 | 0.48 | 0.91 | 2.16 | 0.08 | 0 | 1.14 | 0.60 | 0.20 | 0.43 | 1.16 | 1.34 | 1.02 | 0.59 | 0.58 |

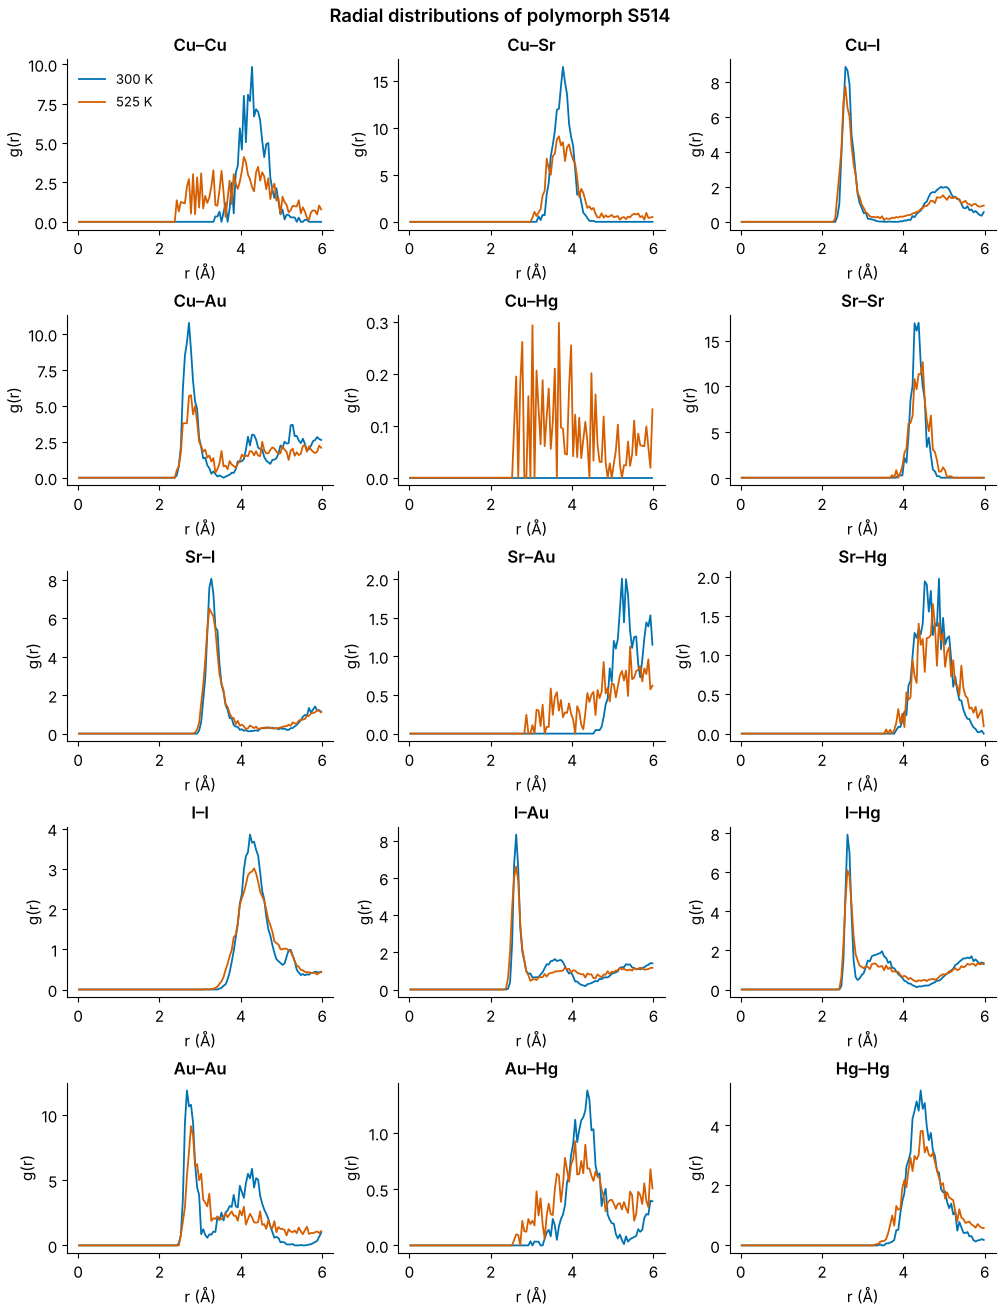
The radial distribution of each pair of elements in polymorph S514, at 300 and 525 K.

The number of neighbours is the integral of 4πr²ρ g(r) out to the minimum after the first peak, on the finer steps. A peak under 0.8 doesn't count, and a pair is left out unless g(r), smoothed, then falls to under 1 and under 0.6 of the peak within the range gathered.

| T (K) | Pair | Peak (Å) | Height | Minimum (Å) | Of the second round the first | Of the first round the second |
| --- | --- | --- | --- | --- | --- | --- |
| 300 | Cu–Cu | 4.28 | 9.8 | 5.80 | 2.00 | 2.00 |
| 350 | Cu–Cu | 4.17 | 7.2 | 5.85 | 1.98 | 1.98 |
| 300 | Cu–Sr | 3.78 | 16.4 | 4.70 | 2.00 | 2.00 |
| 350 | Cu–Sr | 3.83 | 15.7 | 5.70 | 2.00 | 2.00 |
| 400 | Cu–Sr | 3.73 | 15.0 | 5.15 | 2.00 | 2.00 |
| 475 | Cu–Sr | 3.73 | 12.6 | 4.90 | 1.96 | 1.96 |
| 525 | Cu–Sr | 3.68 | 9.1 | 5.25 | 1.88 | 1.88 |
| 300 | Cu–I | 2.58 | 8.9 | 3.80 | 4.00 | 0.33 |
| 350 | Cu–I | 2.58 | 9.3 | 3.70 | 3.99 | 0.33 |
| 400 | Cu–I | 2.62 | 8.1 | 3.65 | 3.99 | 0.33 |
| 475 | Cu–I | 2.62 | 7.7 | 3.75 | 4.00 | 0.33 |
| 525 | Cu–I | 2.58 | 7.7 | 3.65 | 3.98 | 0.33 |
| 300 | Cu–Au | 2.73 | 10.8 | 3.60 | 1.00 | 0.50 |
| 350 | Cu–Au | 2.68 | 7.3 | 3.50 | 0.97 | 0.49 |
| 400 | Cu–Au | 2.73 | 9.2 | 3.65 | 1.00 | 0.50 |
| 475 | Cu–Au | 2.68 | 7.8 | 3.40 | 0.85 | 0.43 |
| 525 | Cu–Au | 2.78 | 5.7 | 3.40 | 0.73 | 0.37 |
| 300 | Sr–Sr | 4.38 | 16.9 | 5.05 | 2.00 | 2.00 |
| 350 | Sr–Sr | 4.42 | 13.5 | 5.10 | 2.00 | 2.00 |
| 400 | Sr–Sr | 4.33 | 15.9 | 5.10 | 2.00 | 2.00 |
| 475 | Sr–Sr | 4.33 | 15.8 | 5.40 | 2.00 | 2.00 |
| 525 | Sr–Sr | 4.48 | 12.7 | 5.35 | 2.00 | 2.00 |
| 300 | Sr–I | 3.28 | 8.1 | 4.25 | 7.02 | 0.58 |
| 350 | Sr–I | 3.28 | 7.7 | 4.95 | 7.77 | 0.65 |
| 400 | Sr–I | 3.33 | 7.3 | 4.25 | 6.97 | 0.58 |
| 475 | Sr–I | 3.28 | 6.9 | 4.20 | 6.94 | 0.58 |
| 525 | Sr–I | 3.23 | 6.5 | 4.85 | 7.65 | 0.64 |
| 300 | Sr–Au | 5.23 | 2.0 | 5.70 | 1.05 | 0.53 |
| 475 | Sr–Hg | 4.58 | 1.8 | 5.85 | 1.95 | 0.65 |
| 300 | I–I | 4.23 | 3.8 | 5.60 | 12.74 | 12.74 |
| 350 | I–I | 4.28 | 3.7 | 5.60 | 12.64 | 12.64 |
| 400 | I–I | 4.33 | 3.5 | 5.65 | 12.78 | 12.78 |
| 475 | I–I | 4.28 | 3.3 | 5.65 | 12.73 | 12.73 |
| 300 | I–Au | 2.62 | 8.3 | 3.15 | 0.45 | 2.73 |
| 350 | I–Au | 2.62 | 8.2 | 3.10 | 0.44 | 2.64 |
| 400 | I–Au | 2.62 | 7.5 | 4.35 | 0.99 | 5.95 |
| 475 | I–Au | 2.62 | 6.7 | 4.50 | 1.03 | 6.19 |
| 525 | I–Au | 2.62 | 6.6 | 3.10 | 0.43 | 2.60 |
| 300 | I–Hg | 2.62 | 7.9 | 2.95 | 0.53 | 2.12 |
| 350 | I–Hg | 2.62 | 8.1 | 2.90 | 0.52 | 2.06 |
| 400 | I–Hg | 2.62 | 7.2 | 2.95 | 0.54 | 2.17 |
| 475 | I–Hg | 2.62 | 6.5 | 4.40 | 1.47 | 5.88 |
| 525 | I–Hg | 2.62 | 6.1 | 4.35 | 1.42 | 5.66 |
| 300 | Au–Au | 2.68 | 11.9 | 3.20 | 1.00 | 1.00 |
| 400 | Au–Au | 2.78 | 12.7 | 3.30 | 1.18 | 1.18 |
| 300 | Au–Hg | 4.38 | 1.4 | 5.30 | 1.00 | 0.67 |
| 350 | Au–Hg | 4.48 | 1.3 | 5.50 | 1.05 | 0.70 |
| 400 | Au–Hg | 4.12 | 1.2 | 5.45 | 1.01 | 0.67 |
| 475 | Au–Hg | 4.42 | 1.0 | 5.45 | 1.09 | 0.73 |
| 300 | Hg–Hg | 4.42 | 5.2 | 5.85 | 4.66 | 4.66 |
| 350 | Hg–Hg | 4.48 | 4.5 | 5.85 | 4.66 | 4.66 |

### Vibrational spectra

Each element's spectrum is the power of the Fourier transform of its velocities, in overlapping windows of 4 ps, with the frequencies corrected for the time step. For comparison the 684 harmonic modes of the same box were found at 0 K by finite displacements, up to 6.1 THz, and none is imaginary beyond 0.3i THz. The difference between the two is from expansion and anharmonic motion.

The spectrum of Cu in 1/THz, smoothed by a Gaussian of σ = 0.15 THz, up to 6.9 THz and without the empty rows:

| THz | Harmonic | 300 K | 350 K | 400 K | 475 K | 525 K |
| --- | --- | --- | --- | --- | --- | --- |
| 0.12 | 0.018 | 0.014 | 0.016 | 0.024 | 0.025 | 0.053 |
| 0.38 | 0.043 | 0.046 | 0.059 | 0.065 | 0.068 | 0.103 |
| 0.62 | 0.071 | 0.103 | 0.143 | 0.142 | 0.145 | 0.177 |
| 0.88 | 0.132 | 0.182 | 0.237 | 0.239 | 0.244 | 0.251 |
| 1.12 | 0.219 | 0.266 | 0.294 | 0.317 | 0.316 | 0.295 |
| 1.38 | 0.235 | 0.331 | 0.313 | 0.336 | 0.314 | 0.283 |
| 1.62 | 0.285 | 0.312 | 0.270 | 0.284 | 0.252 | 0.224 |
| 1.88 | 0.208 | 0.207 | 0.181 | 0.191 | 0.191 | 0.164 |
| 2.12 | 0.061 | 0.136 | 0.129 | 0.132 | 0.160 | 0.130 |
| 2.38 | 0.053 | 0.135 | 0.137 | 0.122 | 0.141 | 0.120 |
| 2.62 | 0.181 | 0.153 | 0.155 | 0.127 | 0.139 | 0.119 |
| 2.88 | 0.198 | 0.153 | 0.151 | 0.134 | 0.133 | 0.125 |
| 3.12 | 0.144 | 0.140 | 0.134 | 0.131 | 0.118 | 0.131 |
| 3.38 | 0.283 | 0.126 | 0.120 | 0.127 | 0.115 | 0.139 |
| 3.62 | 0.083 | 0.127 | 0.126 | 0.132 | 0.133 | 0.158 |
| 3.88 | 0.061 | 0.146 | 0.161 | 0.149 | 0.158 | 0.170 |
| 4.12 | 0.177 | 0.171 | 0.193 | 0.170 | 0.168 | 0.164 |
| 4.38 | 0.357 | 0.213 | 0.225 | 0.191 | 0.172 | 0.164 |
| 4.62 | 0.283 | 0.250 | 0.258 | 0.213 | 0.180 | 0.168 |
| 4.88 | 0.237 | 0.241 | 0.224 | 0.208 | 0.180 | 0.158 |
| 5.12 | 0.511 | 0.176 | 0.139 | 0.156 | 0.153 | 0.144 |
| 5.38 | 0.096 | 0.109 | 0.081 | 0.102 | 0.112 | 0.122 |
| 5.62 | 0.044 | 0.070 | 0.058 | 0.069 | 0.081 | 0.088 |
| 5.88 | 0.014 | 0.045 | 0.043 | 0.049 | 0.061 | 0.064 |
| 6.12 | 0.001 | 0.030 | 0.028 | 0.036 | 0.045 | 0.050 |
| 6.38 | 0.000 | 0.020 | 0.019 | 0.027 | 0.034 | 0.039 |
| 6.62 | 0.000 | 0.015 | 0.016 | 0.021 | 0.027 | 0.030 |
| 6.88 | 0.000 | 0.012 | 0.012 | 0.016 | 0.022 | 0.024 |

The spectrum of Sr in 1/THz, smoothed by a Gaussian of σ = 0.15 THz, up to 6.9 THz and without the empty rows:

| THz | Harmonic | 300 K | 350 K | 400 K | 475 K | 525 K |
| --- | --- | --- | --- | --- | --- | --- |
| 0.12 | 0.020 | 0.020 | 0.024 | 0.027 | 0.030 | 0.035 |
| 0.38 | 0.042 | 0.062 | 0.074 | 0.077 | 0.082 | 0.086 |
| 0.62 | 0.090 | 0.127 | 0.142 | 0.151 | 0.151 | 0.142 |
| 0.88 | 0.134 | 0.177 | 0.196 | 0.190 | 0.194 | 0.184 |
| 1.12 | 0.196 | 0.199 | 0.216 | 0.198 | 0.205 | 0.194 |
| 1.38 | 0.181 | 0.207 | 0.213 | 0.202 | 0.208 | 0.188 |
| 1.62 | 0.189 | 0.201 | 0.188 | 0.187 | 0.203 | 0.177 |
| 1.88 | 0.179 | 0.165 | 0.145 | 0.149 | 0.165 | 0.150 |
| 2.12 | 0.085 | 0.120 | 0.121 | 0.117 | 0.125 | 0.128 |
| 2.38 | 0.079 | 0.112 | 0.126 | 0.127 | 0.134 | 0.127 |
| 2.62 | 0.124 | 0.166 | 0.155 | 0.167 | 0.181 | 0.161 |
| 2.88 | 0.380 | 0.214 | 0.191 | 0.203 | 0.211 | 0.216 |
| 3.12 | 0.232 | 0.226 | 0.222 | 0.262 | 0.251 | 0.265 |
| 3.38 | 0.111 | 0.270 | 0.276 | 0.349 | 0.322 | 0.300 |
| 3.62 | 0.364 | 0.346 | 0.342 | 0.379 | 0.341 | 0.332 |
| 3.88 | 0.494 | 0.380 | 0.364 | 0.355 | 0.317 | 0.331 |
| 4.12 | 0.472 | 0.348 | 0.338 | 0.297 | 0.281 | 0.281 |
| 4.38 | 0.351 | 0.265 | 0.261 | 0.204 | 0.211 | 0.228 |
| 4.62 | 0.188 | 0.160 | 0.160 | 0.126 | 0.134 | 0.164 |
| 4.88 | 0.042 | 0.084 | 0.088 | 0.073 | 0.079 | 0.096 |
| 5.12 | 0.033 | 0.045 | 0.046 | 0.043 | 0.046 | 0.057 |
| 5.38 | 0.006 | 0.026 | 0.027 | 0.029 | 0.029 | 0.038 |
| 5.62 | 0.001 | 0.019 | 0.019 | 0.021 | 0.020 | 0.026 |
| 5.88 | 0.001 | 0.015 | 0.014 | 0.015 | 0.016 | 0.020 |
| 6.12 | 0.001 | 0.011 | 0.011 | 0.011 | 0.013 | 0.015 |
| 6.38 | 0.000 | 0.008 | 0.009 | 0.008 | 0.010 | 0.012 |
| 6.62 | 0.000 | 0.006 | 0.007 | 0.006 | 0.007 | 0.009 |
| 6.88 | 0.000 | 0.004 | 0.005 | 0.004 | 0.005 | 0.006 |

The spectrum of I in 1/THz, smoothed by a Gaussian of σ = 0.15 THz, up to 6.9 THz and without the empty rows:

| THz | Harmonic | 300 K | 350 K | 400 K | 475 K | 525 K |
| --- | --- | --- | --- | --- | --- | --- |
| 0.12 | 0.033 | 0.035 | 0.037 | 0.051 | 0.052 | 0.058 |
| 0.38 | 0.095 | 0.103 | 0.112 | 0.133 | 0.123 | 0.141 |
| 0.62 | 0.158 | 0.192 | 0.210 | 0.227 | 0.209 | 0.233 |
| 0.88 | 0.214 | 0.281 | 0.306 | 0.311 | 0.301 | 0.309 |
| 1.12 | 0.330 | 0.380 | 0.388 | 0.394 | 0.388 | 0.370 |
| 1.38 | 0.419 | 0.447 | 0.427 | 0.432 | 0.417 | 0.383 |
| 1.62 | 0.484 | 0.427 | 0.406 | 0.400 | 0.379 | 0.342 |
| 1.88 | 0.437 | 0.338 | 0.332 | 0.326 | 0.309 | 0.285 |
| 2.12 | 0.336 | 0.249 | 0.246 | 0.247 | 0.240 | 0.229 |
| 2.38 | 0.210 | 0.190 | 0.184 | 0.188 | 0.181 | 0.183 |
| 2.62 | 0.130 | 0.146 | 0.145 | 0.145 | 0.138 | 0.148 |
| 2.88 | 0.090 | 0.106 | 0.111 | 0.110 | 0.109 | 0.121 |
| 3.12 | 0.043 | 0.078 | 0.083 | 0.085 | 0.091 | 0.106 |
| 3.38 | 0.060 | 0.067 | 0.070 | 0.077 | 0.088 | 0.099 |
| 3.62 | 0.044 | 0.089 | 0.081 | 0.095 | 0.106 | 0.105 |
| 3.88 | 0.138 | 0.165 | 0.145 | 0.147 | 0.158 | 0.136 |
| 4.12 | 0.290 | 0.192 | 0.201 | 0.160 | 0.180 | 0.162 |
| 4.38 | 0.150 | 0.114 | 0.145 | 0.099 | 0.119 | 0.132 |
| 4.62 | 0.029 | 0.047 | 0.060 | 0.049 | 0.057 | 0.081 |
| 4.88 | 0.014 | 0.033 | 0.033 | 0.036 | 0.041 | 0.052 |
| 5.12 | 0.049 | 0.035 | 0.030 | 0.037 | 0.044 | 0.046 |
| 5.38 | 0.034 | 0.049 | 0.040 | 0.047 | 0.051 | 0.051 |
| 5.62 | 0.039 | 0.070 | 0.057 | 0.060 | 0.059 | 0.058 |
| 5.88 | 0.071 | 0.074 | 0.062 | 0.057 | 0.058 | 0.057 |
| 6.12 | 0.084 | 0.045 | 0.041 | 0.034 | 0.038 | 0.040 |
| 6.38 | 0.010 | 0.015 | 0.015 | 0.014 | 0.015 | 0.019 |
| 6.62 | 0.000 | 0.005 | 0.005 | 0.006 | 0.007 | 0.008 |
| 6.88 | 0.000 | 0.003 | 0.003 | 0.003 | 0.004 | 0.005 |

The spectrum of Au in 1/THz, smoothed by a Gaussian of σ = 0.15 THz, up to 6.9 THz and without the empty rows:

| THz | Harmonic | 300 K | 350 K | 400 K | 475 K | 525 K |
| --- | --- | --- | --- | --- | --- | --- |
| 0.12 | 0.113 | 0.097 | 0.108 | 0.125 | 0.130 | 0.157 |
| 0.38 | 0.352 | 0.253 | 0.278 | 0.285 | 0.293 | 0.342 |
| 0.62 | 0.449 | 0.418 | 0.432 | 0.456 | 0.457 | 0.516 |
| 0.88 | 0.370 | 0.480 | 0.471 | 0.518 | 0.492 | 0.534 |
| 1.12 | 0.443 | 0.449 | 0.444 | 0.453 | 0.421 | 0.418 |
| 1.38 | 0.356 | 0.375 | 0.378 | 0.335 | 0.314 | 0.288 |
| 1.62 | 0.239 | 0.270 | 0.296 | 0.223 | 0.222 | 0.205 |
| 1.88 | 0.168 | 0.169 | 0.221 | 0.146 | 0.164 | 0.147 |
| 2.12 | 0.114 | 0.110 | 0.150 | 0.105 | 0.121 | 0.108 |
| 2.38 | 0.037 | 0.088 | 0.091 | 0.089 | 0.095 | 0.085 |
| 2.62 | 0.042 | 0.082 | 0.061 | 0.089 | 0.084 | 0.066 |
| 2.88 | 0.047 | 0.075 | 0.053 | 0.086 | 0.081 | 0.054 |
| 3.12 | 0.122 | 0.069 | 0.051 | 0.082 | 0.078 | 0.051 |
| 3.38 | 0.308 | 0.061 | 0.047 | 0.079 | 0.072 | 0.048 |
| 3.62 | 0.079 | 0.053 | 0.042 | 0.070 | 0.066 | 0.042 |
| 3.88 | 0.025 | 0.053 | 0.039 | 0.059 | 0.059 | 0.039 |
| 4.12 | 0.018 | 0.057 | 0.042 | 0.054 | 0.054 | 0.044 |
| 4.38 | 0.014 | 0.057 | 0.052 | 0.054 | 0.057 | 0.053 |
| 4.62 | 0.007 | 0.061 | 0.063 | 0.061 | 0.067 | 0.058 |
| 4.88 | 0.027 | 0.082 | 0.072 | 0.081 | 0.094 | 0.070 |
| 5.12 | 0.192 | 0.121 | 0.097 | 0.111 | 0.132 | 0.095 |
| 5.38 | 0.180 | 0.172 | 0.145 | 0.135 | 0.145 | 0.113 |
| 5.62 | 0.210 | 0.165 | 0.157 | 0.117 | 0.111 | 0.122 |
| 5.88 | 0.069 | 0.088 | 0.098 | 0.066 | 0.059 | 0.121 |
| 6.12 | 0.002 | 0.028 | 0.035 | 0.032 | 0.028 | 0.082 |
| 6.38 | 0.000 | 0.010 | 0.012 | 0.017 | 0.014 | 0.033 |
| 6.62 | 0.000 | 0.006 | 0.006 | 0.008 | 0.008 | 0.013 |
| 6.88 | 0.000 | 0.004 | 0.004 | 0.005 | 0.005 | 0.007 |

The spectrum of Hg in 1/THz, smoothed by a Gaussian of σ = 0.15 THz, up to 6.9 THz and without the empty rows:

| THz | Harmonic | 300 K | 350 K | 400 K | 475 K | 525 K |
| --- | --- | --- | --- | --- | --- | --- |
| 0.12 | 0.068 | 0.143 | 0.140 | 0.180 | 0.187 | 0.224 |
| 0.38 | 0.441 | 0.485 | 0.504 | 0.555 | 0.522 | 0.545 |
| 0.62 | 0.991 | 0.782 | 0.829 | 0.824 | 0.765 | 0.755 |
| 0.88 | 0.749 | 0.692 | 0.756 | 0.685 | 0.665 | 0.636 |
| 1.12 | 0.474 | 0.442 | 0.498 | 0.434 | 0.438 | 0.412 |
| 1.38 | 0.297 | 0.263 | 0.285 | 0.257 | 0.258 | 0.244 |
| 1.62 | 0.140 | 0.137 | 0.141 | 0.130 | 0.133 | 0.129 |
| 1.88 | 0.059 | 0.064 | 0.066 | 0.062 | 0.066 | 0.065 |
| 2.12 | 0.029 | 0.035 | 0.036 | 0.036 | 0.038 | 0.039 |
| 2.38 | 0.017 | 0.023 | 0.023 | 0.027 | 0.027 | 0.031 |
| 2.62 | 0.005 | 0.018 | 0.017 | 0.022 | 0.021 | 0.025 |
| 2.88 | 0.002 | 0.013 | 0.014 | 0.017 | 0.017 | 0.022 |
| 3.12 | 0.000 | 0.010 | 0.011 | 0.013 | 0.013 | 0.022 |
| 3.38 | 0.000 | 0.008 | 0.008 | 0.010 | 0.012 | 0.021 |
| 3.62 | 0.000 | 0.007 | 0.006 | 0.009 | 0.010 | 0.019 |
| 3.88 | 0.001 | 0.006 | 0.005 | 0.009 | 0.010 | 0.018 |
| 4.12 | 0.003 | 0.006 | 0.005 | 0.008 | 0.010 | 0.019 |
| 4.38 | 0.002 | 0.007 | 0.005 | 0.008 | 0.012 | 0.021 |
| 4.62 | 0.000 | 0.008 | 0.006 | 0.010 | 0.016 | 0.025 |
| 4.88 | 0.000 | 0.012 | 0.008 | 0.016 | 0.024 | 0.036 |
| 5.12 | 0.000 | 0.024 | 0.015 | 0.032 | 0.040 | 0.057 |
| 5.38 | 0.000 | 0.070 | 0.042 | 0.076 | 0.082 | 0.093 |
| 5.62 | 0.016 | 0.182 | 0.119 | 0.157 | 0.157 | 0.135 |
| 5.88 | 0.267 | 0.263 | 0.196 | 0.188 | 0.199 | 0.143 |
| 6.12 | 0.377 | 0.177 | 0.149 | 0.116 | 0.134 | 0.102 |
| 6.38 | 0.046 | 0.054 | 0.053 | 0.040 | 0.048 | 0.049 |
| 6.62 | 0.000 | 0.014 | 0.015 | 0.013 | 0.016 | 0.019 |
| 6.88 | 0.000 | 0.006 | 0.005 | 0.006 | 0.008 | 0.008 |

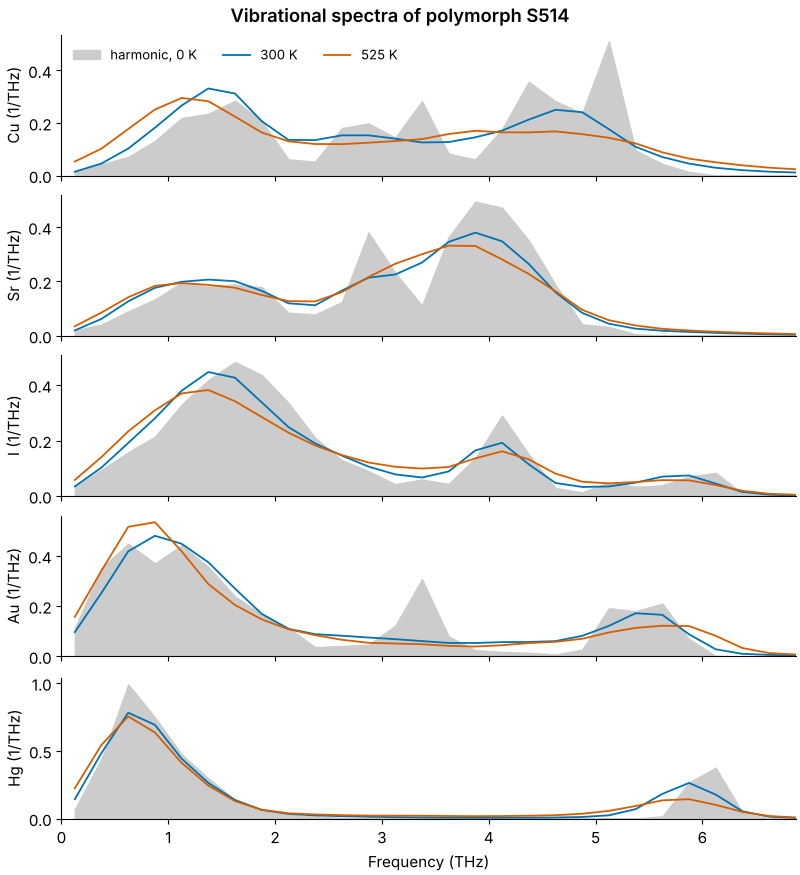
Each element's vibrational spectrum in polymorph S514, from its velocities at 300 and 525 K, over the harmonic spectrum of the same box at 0 K (grey). Each curve has an area of 1.

Each element's mean frequency is the first moment of its spectrum before smoothing, from 0.2 THz to a quarter above the highest harmonic mode. Broad tails count in it, so it can rise while the peaks fall. The table has it in THz, with the error from the scatter between parts of the run, and its change from the harmonic one.

| Element | Harmonic | 300 K | 350 K | 400 K | 475 K | 525 K |
| --- | --- | --- | --- | --- | --- | --- |
| Cu | 3.27 | 3.04 ± 0.09 (−7.0%) | 2.95 ± 0.07 (−9.6%) | 2.94 ± 0.02 (−10.1%) | 2.96 ± 0.05 (−9.3%) | 2.97 ± 0.06 (−9.0%) |
| Sr | 3.05 | 2.97 ± 0.05 (−2.5%) | 2.94 ± 0.02 (−3.5%) | 2.91 ± 0.06 (−4.7%) | 2.87 ± 0.04 (−5.7%) | 2.96 ± 0.02 (−2.9%) |
| I | 2.36 | 2.33 ± 0.01 (−1.0%) | 2.30 ± 0.02 (−2.4%) | 2.24 ± 0.02 (−5.1%) | 2.32 ± 0.01 (−1.5%) | 2.35 ± 0.01 (−0.5%) |
| Au | 2.17 | 2.22 ± 0.03 (+2.3%) | 2.13 ± 0.05 (−1.9%) | 2.11 ± 0.06 (−2.5%) | 2.15 ± 0.06 (−0.8%) | 2.12 ± 0.07 (−2.2%) |
| Hg | 1.79 | 1.94 ± 0.05 (+8.3%) | 1.69 ± 0.02 (−5.6%) | 1.73 ± 0.02 (−3.1%) | 1.84 ± 0.07 (+3.0%) | 1.79 ± 0.05 (+0.5%) |

## Field gradients at the nuclei of SrCuHg3Au2I12, polymorph S514

A nucleus with a spin above 1/2 isn't spherical, so its energy depends on its direction in the gradient of the electric field at its site. That gradient is a traceless tensor, zero at a cubic site, and comes mostly from the atom's own p and d electrons close to the nucleus. It is therefore a sensitive mark of how a site is bonded. Its principal values are ordered so that |Vxx| ≤ |Vyy| ≤ |Vzz|, and it is described by Vzz and the asymmetry η = |Vxx − Vyy|/|Vzz|. The sign of Vzz means little where η is near 1.

VASP finds the tensor from the all-electron density that the PAW method rebuilds inside each atom. The structures are held as they were relaxed in r²SCAN+rVV10, and the dispersion term, which hardly touches the density, is left out here. Each run is made in r²SCAN and again in LAK, a meta-GGA of another design, and the difference is the error bar. Each functional has its own zero of total energy, so the two energies can't be compared. The bar shows how far a value hangs on the functional, and leaves out the error of the structure, vibrations and spin–orbit coupling. Like atoms' values are averaged. A gradient under 0.005×10²¹ V/m² is within the numerical noise, and gets no η or coupling. 

The coupling C_Q = eQVzz/h sets the levels of H = h C_Q [3Iz² − I(I + 1) + η(Ix² − Iy²)]/(4I(2I − 1)), whose transitions in no magnetic field are the lines of quadrupole resonance. Nuclear constants, which are inputs: ⁶³Cu, spin 3/2, Q = -220 mb; ⁸⁷Sr, spin 9/2, Q = 305 mb; ¹²⁷I, spin 5/2, Q = -688 mb; ¹⁹⁷Au, spin 3/2, Q = 547 mb; ²⁰¹Hg, spin 3/2, Q = 387 mb.

Polymorph S514 has the space group P1 and 19 atoms in its cell. Taken as metals: SrCuHg3Au2I12, Au.

For reference, HgI2, CuAuI4, SrI2 and Au are relaxed in the same way and put through the same calculation. They made up the lowest mixture of competing phases at 0 K in the learned potential of the structure search. DFT may favour another mixture, so a sample that split could hold other phases, with other spectra.

### SrCuHg3Au2I12, polymorph S514

Within 0.02 Å its space group is P1, and its cell of 19 atoms has these vectors in Å, which fix x, y and z: a₁ = (4.3536, 0.0019, -0.0073); a₂ = (1.4492, 8.1087, 0.0250); a₃ = (0.4204, 3.6089, 20.2184). Each atom's number in VASP's tables for this cell (a supercell has its own), its site and its fractional coordinates are:

```
  1 Cu1   0.37397 0.64700 0.84759
  2 Sr1   0.89785 0.53009 0.00337
  3 I1    0.99498 0.83543 0.44965
  4 I2    0.34199 0.01289 0.59262
  5 I3    0.30867 0.83676 0.93565
  6 I4    0.26263 0.20000 0.28948
  7 I5    0.02703 0.10737 0.08890
  8 I6    0.46240 0.34432 0.91696
  9 I7    0.81426 0.72864 0.25906
 10 I8    0.03177 0.18061 0.76731
 11 I9    0.74236 0.35634 0.43273
 12 I10   0.46726 0.49224 0.61700
 13 I11   0.37984 0.55672 0.11917
 14 I12   0.89534 0.64980 0.76890
 15 Au1   0.75582 0.09851 0.66568
 16 Au2   0.48682 0.92263 0.77279
 17 Hg1   0.37769 0.79400 0.34800
 18 Hg2   0.62956 0.18479 0.18446
 19 Hg3   0.11685 0.44012 0.51852
```

| Site | Atoms in the cell | Neighbours (within 1.2 times either atom's nearest, as they are or scaled by covalent radii, with no atom but hydrogen between; a cation among anions lists only those) |
| --- | --- | --- |
| Cu1 | 1 | 4 I at 2.58–2.76 Å |
| Sr1 | 1 | 7 I at 3.26–3.56 Å |
| I1 | 1 | 1 Hg at 2.68 Å |
| I2 | 1 | 2 Au at 2.63–2.98 Å |
| I3 | 1 | 1 Cu at 2.58 Å; 2 Sr at 3.39–3.43 Å |
| I4 | 1 | 1 Hg at 2.67 Å |
| I5 | 1 | 1 Hg at 2.68 Å; 1 Sr at 3.56 Å |
| I6 | 1 | 1 Cu at 2.61 Å; 2 Sr at 3.32–3.35 Å |
| I7 | 1 | 1 Hg at 2.66 Å |
| I8 | 1 | 2 Au at 2.63–2.67 Å |
| I9 | 1 | 1 Hg at 2.68 Å |
| I10 | 1 | 1 Hg at 2.70 Å; 1 Au at 3.25 Å |
| I11 | 1 | 1 Hg at 3.13 Å; 2 Sr at 3.26–3.26 Å |
| I12 | 1 | 1 Au at 2.62 Å; 2 Cu at 2.66–2.76 Å |
| Au1 | 1 | 4 I at 2.63–3.25 Å |
| Au2 | 1 | 2 I at 2.62 Å |
| Hg1 | 1 | 2 I at 2.66–2.68 Å |
| Hg2 | 1 | 2 I at 2.67–2.68 Å; 1 I at 3.13 Å |
| Hg3 | 1 | 2 I at 2.68–2.70 Å |

The main run is in r²SCAN, on a 10×5×2 mesh of k-points. Its settings, its last cycles and its gradients are:

```
ENCUT = 600
LASPH = True
EDIFF = 3.8e-06
ISMEAR = 0
SIGMA = 0.1
METAGGA = R2SCAN
LEFG = True

       N       E                     dE             d eps       ncg     rms          rms(c)
DAV:  14    -0.582447229586E+03    0.51737E-04   -0.19734E-04 19320   0.126E-01    0.273E-02
DAV:  15    -0.582447237394E+03   -0.78077E-05   -0.31128E-05 15525   0.237E-02    0.237E-02
DAV:  16    -0.582447237696E+03   -0.30199E-06   -0.17561E-06  9360   0.103E-02
   1 F= -.58244724E+03 E0= -.58243318E+03  d E =-.281143E-01

Electric field gradients (V/A^2)
---------------------------------------------------------------------
 ion       V_xx      V_yy      V_zz      V_xy      V_xz      V_yz
---------------------------------------------------------------------
   1     -13.171     2.834    10.337     8.398   -10.421   -17.684
   2     -21.001    22.102    -1.101     4.567     0.124   -15.280
   3     -19.920  -192.542   212.463  -165.074  -438.126   140.718
   4     388.741  -293.772   -94.969    56.140   218.625   232.031
   5    -153.878     8.929   144.948    -5.493   -42.960   217.997
   6      -7.420  -270.657   278.078   -95.610  -443.880   120.838
   7      -5.929  -190.542   196.471  -187.513  -400.699   219.196
   8    -134.445   131.884     2.561     1.096     3.321  -134.919
   9     194.004  -302.218   108.214  -182.590  -418.011   224.202
  10      36.803   106.883  -143.686  -219.780   389.704   213.355
  11     195.926  -253.089    57.163   186.381   386.806   267.576
  12      41.463  -171.023   129.560    97.732   440.625   137.783
  13     -59.300    50.746     8.553   -55.210    20.790   -49.870
  14     117.172   175.300  -292.472  -296.634    24.680    40.982
  15     -74.616   107.934   -33.318   -72.610  -105.947  -105.587
  16      38.233  -174.462   136.229   222.953    73.552    81.237
  17     -66.261   216.434  -150.173   135.835   333.423  -170.069
  18      45.674   148.243  -193.917   168.658   356.921   -97.980
  19     -62.035   166.134  -104.099  -149.231  -317.988  -165.383
```

For an error bar it is repeated in LAK, on a 10×5×2 mesh of k-points. Its settings, its last cycles and its gradients are:

```
ENCUT = 600
LASPH = True
EDIFF = 3.8e-06
ISMEAR = 0
SIGMA = 0.1
METAGGA = LAK
LEFG = True

       N       E                     dE             d eps       ncg     rms          rms(c)
DAV:  13     0.708149036538E+03    0.36085E-05   -0.10279E-04 19080   0.832E-02    0.250E-02
DAV:  14     0.708149007831E+03   -0.28706E-04   -0.60033E-05 16665   0.753E-02    0.266E-02
DAV:  15     0.708149005607E+03   -0.22241E-05   -0.35792E-05 14955   0.486E-02
   1 F= 0.70814901E+03 E0= 0.70816256E+03  d E =-.271165E-01

Electric field gradients (V/A^2)
---------------------------------------------------------------------
 ion       V_xx      V_yy      V_zz      V_xy      V_xz      V_yz
---------------------------------------------------------------------
   1     -13.913     2.901    11.012     8.735   -10.977   -19.142
   2     -17.391    18.118    -0.727     4.254    -0.011   -15.207
   3     -16.872  -201.125   217.997  -167.194  -446.174   146.775
   4     407.466  -304.152  -103.314    62.517   226.649   227.302
   5    -141.514     8.858   132.656    -6.180   -40.437   219.138
   6      -3.679  -280.071   283.750   -96.706  -450.328   127.411
   7     -10.607  -187.642   198.249  -188.715  -405.847   216.072
   8    -131.639   130.706     0.934     0.345     3.425  -132.763
   9     190.872  -299.899   109.027  -189.588  -432.507   220.775
  10      42.153    98.031  -140.184  -225.425   389.471   203.117
  11     192.251  -251.527    59.276   195.710   400.076   264.935
  12      45.474  -183.511   138.037   105.358   446.337   143.047
  13     -48.725    41.857     6.868   -51.021    18.965   -40.747
  14     116.509   176.049  -292.557  -309.969    25.024    43.155
  15     -76.873   112.150   -35.278   -76.964  -116.217  -114.158
  16      38.718  -185.307   146.590   237.544    67.637    75.995
  17     -66.279   223.600  -157.320   141.983   351.366  -177.811
  18      46.508   154.604  -201.112   172.147   374.237  -105.556
  19     -62.892   172.982  -110.089  -157.543  -335.622  -175.142
```

At I7, atom 9 of the table, the tensor's principal values are -255.72, -400.95 and 656.67 V/Å². As 1 V/Å² is 10²⁰ V/m², Vzz = 65.667×10²¹ V/m², and η = |-25.572 − (-40.095)|/65.667 = 0.22. Its coupling is C_Q = eQVzz/h = 0.02418 × (-688) × (65.667) = -1092.414 MHz.

| Site | Atoms | Vzz (10²¹ V/m²) | η |
| --- | --- | --- | --- |
| Cu1 | 1 | +2.892 ± 0.199 | 0.21 ± 0.02 |
| Sr1 | 1 | +3.001 ± 0.311 | 0.44 ± 0.09 |
| I1 | 1 | +60.607 ± 1.404 | 0.23 ± 0.02 |
| I2 | 1 | +49.799 ± 2.063 | 0.82 ± 0.05 |
| I3 | 1 | +30.841 ± 0.701 | 0.14 ± <0.01 |
| I4 | 1 | +62.798 ± 1.254 | 0.06 ± 0.02 |
| I5 | 1 | +61.203 ± 0.307 | 0.06 ± 0.02 |
| I6 | 1 | +21.684 ± 0.324 | 0.24 ± 0.01 |
| I7 | 1 | +65.667 ± 1.380 | 0.22 ± 0.04 |
| I8 | 1 | -58.680 ± 0.547 | 0.22 ± 0.04 |
| I9 | 1 | +63.237 ± 1.419 | 0.30 ± 0.04 |
| I10 | 1 | +56.650 ± 1.486 | 0.27 ± 0.03 |
| I11 | 1 | +10.419 ± 1.490 | 0.58 ± 0.03 |
| I12 | 1 | +44.455 ± 1.343 | 0.38 ± 0.03 |
| Au1 | 1 | -21.030 ± 1.628 | 0.57 ± 0.03 |
| Au2 | 1 | -31.715 ± 2.046 | 0.68 ± 0.09 |
| Hg1 | 1 | -50.940 ± 2.488 | 0.11 ± 0.01 |
| Hg2 | 1 | -50.009 ± 2.318 | 0.37 ± 0.02 |
| Hg3 | 1 | -47.868 ± 2.611 | 0.02 ± <0.01 |

| Site | Nucleus | C_Q (MHz) | Lines with no applied or hyperfine field (MHz) |
| --- | --- | --- | --- |
| Cu1 | ⁶³Cu | -15.38 ± 1.06 | 7.75 |
| Sr1 | ⁸⁷Sr | +22.13 ± 2.29 | 1.90, 1.71, 2.66, 3.63 |
| I1 | ¹²⁷I | -1008.2 ± 23.3 | 159.7, 299.4 |
| I2 | ¹²⁷I | -828.4 ± 34.3 | 194.4, 225.6 |
| I3 | ¹²⁷I | -513.1 ± 11.7 | 78.5, 153.3 |
| I4 | ¹²⁷I | -1044.7 ± 20.9 | 157.3, 313.2 |
| I5 | ¹²⁷I | -1018.2 ± 5.1 | 153.3, 305.3 |
| I6 | ¹²⁷I | -360.7 ± 5.4 | 57.5, 107.0 |
| I7 | ¹²⁷I | -1092.4 ± 23.0 | 172.4, 324.6 |
| I8 | ¹²⁷I | +976.2 ± 9.1 | 153.9, 290.1 |
| I9 | ¹²⁷I | -1052.0 ± 23.6 | 172.4, 310.3 |
| I10 | ¹²⁷I | -942.4 ± 24.7 | 152.2, 278.7 |
| I11 | ¹²⁷I | -173.3 ± 24.8 | 34.1, 49.2 |
| I12 | ¹²⁷I | -739.5 ± 22.3 | 127.0, 216.0 |
| Au1 | ¹⁹⁷Au | -278.2 ± 21.5 | 146.5 |
| Au2 | ¹⁹⁷Au | -419.5 ± 27.1 | 225.2 |
| Hg1 | ²⁰¹Hg | -476.7 ± 23.3 | 238.8 |
| Hg2 | ²⁰¹Hg | -468.0 ± 21.7 | 239.3 |
| Hg3 | ²⁰¹Hg | -447.9 ± 24.4 | 224.0 |

### HgI2, a competing phase

Within 0.02 Å its space group is P42/nmc, and its cell of 6 atoms has these vectors in Å, which fix x, y and z: a₁ = (4.4135, 0.0000, 0.0000); a₂ = (0.0000, 4.4135, 0.0000); a₃ = (0.0000, 0.0000, 12.4594). Each atom's number in VASP's tables for this cell (a supercell has its own), its site and its fractional coordinates are:

```
  1 I1    0.50000 0.00000 0.14118
  2 I1    0.50000 0.00000 0.64118
  3 I1    0.00000 0.50000 0.35882
  4 I1    0.00000 0.50000 0.85882
  5 Hg1   0.00000 0.00000 0.50000
  6 Hg1   0.50000 0.50000 0.00000
```

| Site | Atoms in the cell | Neighbours (within 1.2 times either atom's nearest, as they are or scaled by covalent radii, with no atom but hydrogen between; a cation among anions lists only those) |
| --- | --- | --- |
| I1 | 4 | 2 Hg at 2.82 Å |
| Hg1 | 2 | 4 I at 2.82 Å |

The main run is in r²SCAN, on a 5×5×2 mesh of k-points. Its settings, its last cycles and its gradients are:

```
ENCUT = 600
LASPH = True
EDIFF = 1.2e-06
ISMEAR = 0
SIGMA = 0.03
METAGGA = R2SCAN
LEFG = True

       N       E                     dE             d eps       ncg     rms          rms(c)
DAV:   4    -0.198921426185E+03   -0.18454E-03   -0.20891E-03  1336   0.276E-01    0.105E-01
DAV:   5    -0.198921428090E+03   -0.19044E-05   -0.23107E-04  1344   0.108E-01    0.107E-01
DAV:   6    -0.198921427732E+03    0.35733E-06   -0.10716E-05  1224   0.206E-02
   1 F= -.19892143E+03 E0= -.19892143E+03  d E =-.439050E-49

Electric field gradients (V/A^2)
---------------------------------------------------------------------
 ion       V_xx      V_yy      V_zz      V_xy      V_xz      V_yz
---------------------------------------------------------------------
   1    -490.067   352.406   137.661     0.000     0.000     0.000
   2     352.406  -490.067   137.661     0.000    -0.000    -0.000
   3    -490.067   352.406   137.661     0.000    -0.000     0.000
   4     352.406  -490.067   137.661     0.000    -0.000     0.000
   5      15.908    15.908   -31.817    -0.000    -0.000    -0.000
   6      15.908    15.908   -31.817     0.000    -0.000    -0.000
```

For an error bar it is repeated in LAK, on a 5×5×2 mesh of k-points. Its settings, its last cycles and its gradients are:

```
ENCUT = 600
LASPH = True
EDIFF = 1.2e-06
ISMEAR = 0
SIGMA = 0.03
METAGGA = LAK
LEFG = True

       N       E                     dE             d eps       ncg     rms          rms(c)
DAV:   8     0.248992379463E+03   -0.15831E-04   -0.44644E-05  1148   0.506E-02    0.146E-02
DAV:   9     0.248992374262E+03   -0.52016E-05   -0.13962E-05  1014   0.241E-02    0.175E-02
DAV:  10     0.248992374153E+03   -0.10879E-06   -0.75894E-07   804   0.937E-03
   1 F= 0.24899237E+03 E0= 0.24899237E+03  d E =-.584898E-19

Electric field gradients (V/A^2)
---------------------------------------------------------------------
 ion       V_xx      V_yy      V_zz      V_xy      V_xz      V_yz
---------------------------------------------------------------------
   1    -469.530   342.402   127.127    -0.000    -0.000     0.000
   2     342.402  -469.530   127.127    -0.000    -0.000     0.000
   3    -469.530   342.402   127.127     0.000    -0.000     0.000
   4     342.402  -469.530   127.127    -0.000    -0.000     0.000
   5      16.209    16.209   -32.419     0.000    -0.000    -0.000
   6      16.209    16.209   -32.419    -0.000    -0.000     0.000
```

At I1, atom 1 of the table, the tensor's principal values are 137.66, 352.41 and -490.07 V/Å². As 1 V/Å² is 10²⁰ V/m², Vzz = -49.007×10²¹ V/m², and η = |13.766 − (35.241)|/49.007 = 0.44. Its coupling is C_Q = eQVzz/h = 0.02418 × (-688) × (-49.007) = 815.264 MHz.

| Site | Atoms | Vzz (10²¹ V/m²) | η |
| --- | --- | --- | --- |
| I1 | 4 | -49.007 ± 2.054 | 0.44 ± 0.02 |
| Hg1 | 2 | -3.182 ± 0.060 | 0.00 ± <0.01 |

| Site | Nucleus | C_Q (MHz) | Lines with no applied or hyperfine field (MHz) |
| --- | --- | --- | --- |
| I1 | ¹²⁷I | +815.3 ± 34.2 | 145.6, 236.2 |
| Hg1 | ²⁰¹Hg | -29.77 ± 0.56 | 14.89 |

### CuAuI4, a competing phase

Within 0.02 Å its space group is C2/c, and its cell of 12 atoms has these vectors in Å, which fix x, y and z: a₁ = (0.0000, -4.5436, 0.0000); a₂ = (-8.3809, 2.2718, 0.0523); a₃ = (-0.6804, 2.2718, -10.4314). Each atom's number in VASP's tables for this cell (a supercell has its own), its site and its fractional coordinates are:

```
  1 Cu1   0.31459 0.25000 0.75000
  2 Cu1   0.68541 0.75000 0.25000
  3 I1    0.28520 0.80509 0.04459
  4 I1    0.43551 0.69491 0.45541
  5 I2    0.05953 0.03125 0.29383
  6 I2    0.73445 0.46875 0.20617
  7 I2    0.94047 0.96875 0.70617
  8 I1    0.71480 0.19491 0.95541
  9 I1    0.56449 0.30509 0.54459
 10 I2    0.26555 0.53125 0.79383
 11 Au1   0.00000 0.50000 0.00000
 12 Au1   0.50000 0.00000 0.50000
```

| Site | Atoms in the cell | Neighbours (within 1.2 times either atom's nearest, as they are or scaled by covalent radii, with no atom but hydrogen between; a cation among anions lists only those) |
| --- | --- | --- |
| Cu1 | 2 | 4 I at 2.61–2.62 Å |
| I1 | 4 | 1 Cu at 2.62 Å; 1 Au at 2.67 Å |
| I2 | 4 | 1 Cu at 2.61 Å; 1 Au at 2.69 Å |
| Au1 | 2 | 4 I at 2.67–2.69 Å |

The main run is in r²SCAN, on a 6×3×3 mesh of k-points. Its settings, its last cycles and its gradients are:

```
ENCUT = 600
LASPH = True
EDIFF = 2.4e-06
ISMEAR = 0
SIGMA = 0.03
METAGGA = R2SCAN
LEFG = True

       N       E                     dE             d eps       ncg     rms          rms(c)
DAV:  14    -0.319482195801E+03   -0.16505E-04   -0.14892E-04  5096   0.523E-02    0.253E-02
DAV:  15    -0.319482193313E+03    0.24881E-05   -0.17022E-06  2424   0.253E-02    0.208E-02
DAV:  16    -0.319482192154E+03    0.11588E-05   -0.15486E-06  2080   0.131E-02
   1 F= -.31948219E+03 E0= -.31948200E+03  d E =-.388653E-03

Electric field gradients (V/A^2)
---------------------------------------------------------------------
 ion       V_xx      V_yy      V_zz      V_xy      V_xz      V_yz
---------------------------------------------------------------------
   1       2.551     1.373    -3.924    -0.011    -3.836    -0.009
   2       2.551     1.373    -3.924    -0.011    -3.836    -0.009
   3     595.962  -392.783  -203.179   191.163   139.175   225.973
   4     595.962  -392.783  -203.179  -191.163   139.175  -225.973
   5    -190.925   -58.972   249.897    70.539    -4.860   573.905
   6    -190.924   -58.973   249.897   -70.540    -4.860  -573.906
   7    -190.925   -58.972   249.897    70.539    -4.860   573.905
   8     595.962  -392.783  -203.179   191.163   139.175   225.973
   9     595.962  -392.783  -203.179  -191.163   139.175  -225.973
  10    -190.924   -58.973   249.897   -70.540    -4.860  -573.906
  11     -90.824    80.739    10.084   -64.953   -49.054   143.592
  12     -90.824    80.739    10.085    64.950   -49.054  -143.593
```

For an error bar it is repeated in LAK, on a 6×3×3 mesh of k-points. Its settings, its last cycles and its gradients are:

```
ENCUT = 600
LASPH = True
EDIFF = 2.4e-06
ISMEAR = 0
SIGMA = 0.03
METAGGA = LAK
LEFG = True

       N       E                     dE             d eps       ncg     rms          rms(c)
DAV:  15     0.402851359532E+03    0.26249E-05   -0.74716E-05  5848   0.129E-01    0.172E-01
DAV:  16     0.402851342242E+03   -0.17291E-04   -0.23029E-05  4288   0.392E-02    0.976E-02
DAV:  17     0.402851341713E+03   -0.52830E-06   -0.41021E-06  2432   0.163E-02
   1 F= 0.40285134E+03 E0= 0.40285135E+03  d E =-.759237E-05

Electric field gradients (V/A^2)
---------------------------------------------------------------------
 ion       V_xx      V_yy      V_zz      V_xy      V_xz      V_yz
---------------------------------------------------------------------
   1       0.566     3.494    -4.059    -0.010    -4.873    -0.009
   2       0.566     3.494    -4.059    -0.010    -4.873    -0.009
   3     607.280  -391.962  -215.318   197.233   150.629   224.833
   4     607.281  -391.962  -215.319  -197.234   150.629  -224.833
   5    -201.863   -54.828   256.691    69.588    -5.450   581.913
   6    -201.863   -54.829   256.691   -69.590    -5.450  -581.913
   7    -201.863   -54.828   256.691    69.588    -5.450   581.913
   8     607.280  -391.962  -215.318   197.233   150.629   224.833
   9     607.281  -391.962  -215.319  -197.234   150.629  -224.833
  10    -201.863   -54.829   256.691   -69.590    -5.450  -581.913
  11     -98.935    87.924    11.011   -67.557   -50.631   153.161
  12     -98.936    87.924    11.011    67.553   -50.631  -153.162
```

At I2, atom 5 of the table, the tensor's principal values are -181.72, -509.80 and 691.52 V/Å². As 1 V/Å² is 10²⁰ V/m², Vzz = 69.152×10²¹ V/m², and η = |-18.172 − (-50.980)|/69.152 = 0.47. Its coupling is C_Q = eQVzz/h = 0.02418 × (-688) × (69.152) = -1150.392 MHz.

| Site | Atoms | Vzz (10²¹ V/m²) | η |
| --- | --- | --- | --- |
| Cu1 | 2 | -0.571 ± 0.143 | 0.52 ± 0.50 |
| I1 | 4 | +66.958 ± 1.679 | 0.64 ± 0.04 |
| I2 | 4 | +69.152 ± 1.341 | 0.47 ± 0.02 |
| Au1 | 2 | +21.495 ± 1.416 | 0.05 ± 0.01 |

| Site | Nucleus | C_Q (MHz) | Lines with no applied or hyperfine field (MHz) |
| --- | --- | --- | --- |
| Cu1 | ⁶³Cu | +3.04 ± 0.76 | 1.58 |
| I1 | ¹²⁷I | -1113.9 ± 27.9 | 229.5, 312.7 |
| I2 | ¹²⁷I | -1150.4 ± 22.3 | 210.5, 331.6 |
| Au1 | ¹⁹⁷Au | +284.3 ± 18.7 | 142.2 |

### SrI2, a competing phase

Within 0.02 Å its space group is Pnma, and its cell of 12 atoms has these vectors in Å, which fix x, y and z: a₁ = (0.0000, 4.8935, 0.0000); a₂ = (0.0000, 0.0000, 8.4483); a₃ = (12.3432, 0.0000, 0.0000). Each atom's number in VASP's tables for this cell (a supercell has its own), its site and its fractional coordinates are:

```
  1 Sr1   0.25000 0.62976 0.17149
  2 Sr1   0.75000 0.12976 0.32851
  3 Sr1   0.25000 0.87024 0.67149
  4 Sr1   0.75000 0.37024 0.82851
  5 I1    0.25000 0.87270 0.39334
  6 I2    0.25000 0.38087 0.38053
  7 I2    0.75000 0.88087 0.11947
  8 I2    0.25000 0.11913 0.88053
  9 I1    0.25000 0.62730 0.89334
 10 I1    0.75000 0.37270 0.10666
 11 I2    0.75000 0.61913 0.61947
 12 I1    0.75000 0.12730 0.60666
```

| Site | Atoms in the cell | Neighbours (within 1.2 times either atom's nearest, as they are or scaled by covalent radii, with no atom but hydrogen between; a cation among anions lists only those) |
| --- | --- | --- |
| Sr1 | 4 | 7 I at 3.30–3.43 Å |
| I1 | 4 | 4 Sr at 3.37–3.43 Å |
| I2 | 4 | 3 Sr at 3.30–3.33 Å |

The main run is in r²SCAN, on a 5×3×2 mesh of k-points. Its settings, its last cycles and its gradients are:

```
ENCUT = 600
LASPH = True
EDIFF = 2.4e-06
ISMEAR = 0
SIGMA = 0.03
METAGGA = R2SCAN
LEFG = True

       N       E                     dE             d eps       ncg     rms          rms(c)
DAV:   6    -0.299143368968E+03   -0.25921E-05   -0.34736E-05  1776   0.263E-02    0.989E-02
DAV:   7    -0.299143373306E+03   -0.43380E-05   -0.27931E-05  1680   0.209E-02    0.141E-02
DAV:   8    -0.299143373690E+03   -0.38406E-06   -0.15517E-06  1136   0.467E-03
   1 F= -.29914337E+03 E0= -.29914337E+03  d E =-.541467E-31

Electric field gradients (V/A^2)
---------------------------------------------------------------------
 ion       V_xx      V_yy      V_zz      V_xy      V_xz      V_yz
---------------------------------------------------------------------
   1      12.767     0.362   -13.129     0.000    10.852     0.000
   2      12.767     0.362   -13.129    -0.000   -10.852     0.000
   3      12.767     0.362   -13.129    -0.000   -10.852    -0.000
   4      12.767     0.362   -13.129     0.000    10.852    -0.000
   5      35.707   -19.133   -16.575    -0.000    11.734     0.000
   6     -65.545    27.780    37.765     0.000   -27.621     0.000
   7     -65.545    27.780    37.765    -0.000    27.621    -0.000
   8     -65.545    27.780    37.765    -0.000    27.621    -0.000
   9      35.707   -19.133   -16.575    -0.000   -11.734    -0.000
  10      35.707   -19.133   -16.575    -0.000   -11.734    -0.000
  11     -65.545    27.780    37.765    -0.000   -27.621    -0.000
  12      35.707   -19.133   -16.575    -0.000    11.734     0.000
```

For an error bar it is repeated in LAK, on a 5×3×2 mesh of k-points. Its settings, its last cycles and its gradients are:

```
ENCUT = 600
LASPH = True
EDIFF = 2.4e-06
ISMEAR = 0
SIGMA = 0.03
METAGGA = LAK
LEFG = True

       N       E                     dE             d eps       ncg     rms          rms(c)
DAV:  12     0.306739088176E+03   -0.43246E-05   -0.21711E-05  1640   0.250E-02    0.225E-02
DAV:  13     0.306739085309E+03   -0.28676E-05   -0.86734E-07  1104   0.682E-03    0.127E-02
DAV:  14     0.306739085969E+03    0.66054E-06   -0.19082E-06  1072   0.941E-03
   1 F= 0.30673909E+03 E0= 0.30673909E+03  d E =-.281539E-25

Electric field gradients (V/A^2)
---------------------------------------------------------------------
 ion       V_xx      V_yy      V_zz      V_xy      V_xz      V_yz
---------------------------------------------------------------------
   1      11.281     0.153   -11.434     0.000    10.275     0.000
   2      11.281     0.153   -11.434    -0.000   -10.275     0.000
   3      11.281     0.153   -11.434    -0.000   -10.275    -0.000
   4      11.281     0.153   -11.434     0.000    10.275    -0.000
   5      28.812   -13.587   -15.225    -0.000     8.554     0.000
   6     -65.144    30.101    35.043     0.000   -24.700     0.000
   7     -65.144    30.101    35.043    -0.000    24.700    -0.000
   8     -65.144    30.101    35.043    -0.000    24.700    -0.000
   9      28.812   -13.587   -15.225    -0.000    -8.554    -0.000
  10      28.812   -13.587   -15.225    -0.000    -8.554    -0.000
  11     -65.144    30.101    35.043    -0.000   -24.700    -0.000
  12      28.812   -13.587   -15.225    -0.000     8.554     0.000
```

At I2, atom 6 of the table, the tensor's principal values are 27.78, 44.69 and -72.47 V/Å². As 1 V/Å² is 10²⁰ V/m², Vzz = -7.247×10²¹ V/m², and η = |2.778 − (4.469)|/7.247 = 0.23. Its coupling is C_Q = eQVzz/h = 0.02418 × (-688) × (-7.247) = 120.553 MHz.

| Site | Atoms | Vzz (10²¹ V/m²) | η |
| --- | --- | --- | --- |
| Sr1 | 4 | -1.708 ± 0.168 | 0.96 ± 0.02 |
| I1 | 4 | +3.822 ± 0.780 | 0.00 ± 0.11 |
| I2 | 4 | -7.247 ± 0.156 | 0.23 ± 0.08 |

| Site | Nucleus | C_Q (MHz) | Lines with no applied or hyperfine field (MHz) |
| --- | --- | --- | --- |
| Sr1 | ⁸⁷Sr | -12.59 ± 1.24 | 1.86, 1.27, 1.32, 1.93 |
| I1 | ¹²⁷I | -63.6 ± 13.0 | 9.5, 19.1 |
| I2 | ¹²⁷I | +120.6 ± 2.6 | 19.1, 35.8 |

### Au, a competing phase

Within 0.02 Å its space group is Fm-3m, and its cell of 1 atom has these vectors in Å, which fix x, y and z: a₁ = (0.0000, 2.0514, 2.0514); a₂ = (2.0514, 0.0000, 2.0514); a₃ = (2.0514, 2.0514, 0.0000). Each atom's number in VASP's tables for this cell (a supercell has its own), its site and its fractional coordinates are:

```
  1 Au1   0.50000 0.50000 0.50000
```

| Site | Atoms in the cell | Neighbours (within 1.2 times either atom's nearest, as they are or scaled by covalent radii, with no atom but hydrogen between; a cation among anions lists only those) |
| --- | --- | --- |
| Au1 | 1 | 12 Au at 2.90 Å |

The main run is in r²SCAN, on a 17×17×17 mesh of k-points. Its settings, its last cycles and its gradients are:

```
ENCUT = 600
LASPH = True
EDIFF = 2e-07
ISMEAR = 0
SIGMA = 0.1
METAGGA = R2SCAN
LEFG = True

       N       E                     dE             d eps       ncg     rms          rms(c)
DAV:   5    -0.498904140825E+02   -0.10457E-04   -0.16218E-05  8162   0.618E-02    0.200E-02
DAV:   6    -0.498904169791E+02   -0.28967E-05   -0.81730E-07  9438   0.195E-02    0.141E-03
DAV:   7    -0.498904170719E+02   -0.92739E-07   -0.10164E-08  4110   0.213E-03
   1 F= -.49890417E+02 E0= -.49889408E+02  d E =-.201795E-02

Electric field gradients (V/A^2)
---------------------------------------------------------------------
 ion       V_xx      V_yy      V_zz      V_xy      V_xz      V_yz
---------------------------------------------------------------------
   1      -0.000    -0.000     0.000     0.002     0.002     0.002
```

For an error bar it is repeated in LAK, on a 17×17×17 mesh of k-points. Its settings, its last cycles and its gradients are:

```
ENCUT = 600
LASPH = True
EDIFF = 2e-07
ISMEAR = 0
SIGMA = 0.1
METAGGA = LAK
LEFG = True

       N       E                     dE             d eps       ncg     rms          rms(c)
DAV:   5     0.565316066294E+02   -0.26939E-04   -0.36529E-05  9118   0.117E-01    0.330E-02
DAV:   6     0.565315905118E+02   -0.16118E-04   -0.32623E-05  8982   0.834E-02    0.415E-03
DAV:   7     0.565315904516E+02   -0.60195E-07   -0.27916E-07  7404   0.179E-02
   1 F= 0.56531590E+02 E0= 0.56532506E+02  d E =-.183209E-02

Electric field gradients (V/A^2)
---------------------------------------------------------------------
 ion       V_xx      V_yy      V_zz      V_xy      V_xz      V_yz
---------------------------------------------------------------------
   1      -0.000    -0.000     0.000     0.002     0.002     0.002
```

Every gradient is under 0.005×10²¹ V/m², which is the numerical noise.

| Site | Atoms | Vzz (10²¹ V/m²) | η |
| --- | --- | --- | --- |
| Au1 | 1 | +0.000 ± <0.001 | none |

### Mössbauer parameters from our DFT code

A Mössbauer spectrum senses three things at a nucleus. The electrons' density there moves the centre of the lines, which is the isomer shift. An electric field gradient splits them through the nucleus's quadrupole moment, and a magnetic field splits them through its magnetic moment.

The VASP runs don't give the electrons' total density at a nucleus, so a second plane-wave program, our DFT code, was given the same cell and atomic positions for S514, HgI2, CuAuI4 and SrI2. It was set to use r²SCAN and HSE06, a cutoff of 500 eV, Gaussian smearing and no spin–orbit coupling, with the atoms held still. Its PAW datasets are its own defaults, not VASP's. It was given no Hubbard U. HSE06 wasn't run for S514, as this study leaves it out for a phase that is taken as a metal and has more than 12 atoms in its cell.

Our DFT code returns values at every nucleus. Those at I, which this study treats as a Mössbauer element, are listed below, rounded and with the atoms numbered as in VASP's tables. The column 'density' is the electrons' density at the nucleus in e/Å³. The last six columns are the Cartesian components of the electric field gradient in 10²¹ V/m².

```
S514, r²SCAN, 7×4×2 k-points, smearing of 0.1 eV
warnings on these values: gradients_without_spin_orbit
atom site       density       xx       yy       zz       xy       xz       yz
   3 I1     1602966.133   -2.029  -19.814   21.843  -16.948  -44.970   14.498
   4 I2     1602969.552   39.646  -30.191   -9.456    5.855   22.502   24.012
   5 I3     1602954.822  -15.907    1.002   14.906   -0.558   -4.378   22.343
   6 I4     1602967.672   -0.790  -27.787   28.576   -9.830  -45.622   12.398
   7 I5     1602962.025   -0.629  -19.555   20.184  -19.287  -41.213   22.516
   8 I6     1602951.155  -13.781   13.609    0.172    0.161    0.274  -13.665
   9 I7     1602967.325   19.931  -31.088   11.158  -18.750  -42.923   23.069
  10 I8     1602969.050    3.849   10.946  -14.795  -22.681   40.012   21.952
  11 I9     1602966.208   20.123  -26.025    5.903   19.124   39.723   27.512
  12 I10    1602967.657    4.263  -17.589   13.325   10.045   45.255   14.224
  13 I11    1602952.004   -6.036    5.016    1.021   -5.699    2.134   -5.087
  14 I12    1602964.201   12.060   18.094  -30.154  -30.587    2.532    4.327
```

```
HgI2, r²SCAN, 4×4×2 k-points, smearing of 0.03 eV
warnings on these values: gradients_without_spin_orbit
atom site       density       xx       yy       zz       xy       xz       yz
   1 I1     1602965.463  -50.207   35.434   14.773    0.000    0.000    0.000
   2 I1     1602965.463   35.434  -50.207   14.773    0.000    0.000    0.000
   3 I1     1602965.463  -50.207   35.434   14.773    0.000    0.000    0.000
   4 I1     1602965.463   35.434  -50.207   14.773    0.000    0.000    0.000

HgI2, HSE06, 4×4×2 k-points, smearing of 0.03 eV
warnings on these values: gradients_without_spin_orbit
atom site       density       xx       yy       zz       xy       xz       yz
   1 I1     1601371.990  -51.589   36.794   14.795    0.000    0.000    0.000
   2 I1     1601371.990   36.794  -51.589   14.795    0.000    0.000    0.000
   3 I1     1601371.990  -51.589   36.794   14.795    0.000    0.000    0.000
   4 I1     1601371.990   36.794  -51.589   14.795    0.000    0.000    0.000
```

```
CuAuI4, r²SCAN, 4×2×2 k-points, smearing of 0.03 eV
warnings on these values: symmetry_narrowed_by_mesh, gradients_without_spin_orbit
atom site       density       xx       yy       zz       xy       xz       yz
   3 I1     1602968.956   62.330  -40.125  -22.205   19.631   14.304   23.145
   4 I1     1602968.939   58.320  -39.862  -18.458  -17.128   17.174  -22.675
   5 I2     1602967.114  -19.464   -5.784   25.248    7.256    0.259   58.619
   6 I2     1602967.427  -19.273   -5.805   25.078   -7.067   -0.461  -59.350
   7 I2     1602967.114  -19.464   -5.784   25.248    7.256    0.259   58.619
   8 I1     1602968.956   62.330  -40.125  -22.205   19.631   14.304   23.145
   9 I1     1602968.939   58.320  -39.862  -18.458  -17.128   17.174  -22.675
  10 I2     1602967.427  -19.273   -5.805   25.078   -7.067   -0.461  -59.350

CuAuI4, HSE06, 4×2×2 k-points, smearing of 0.03 eV
warnings on these values: symmetry_narrowed_by_mesh, gradients_without_spin_orbit
atom site       density       xx       yy       zz       xy       xz       yz
   3 I1     1601376.659   70.836  -44.215  -26.620   22.685   16.179   22.591
   4 I1     1601376.332   67.472  -44.086  -23.387  -19.953   19.584  -22.345
   5 I2     1601375.255  -26.046   -5.066   31.113    5.910   -1.384   64.087
   6 I2     1601375.454  -25.818   -4.708   30.526   -5.532   -2.107  -64.414
   7 I2     1601375.255  -26.046   -5.066   31.113    5.910   -1.384   64.087
   8 I1     1601376.659   70.836  -44.215  -26.620   22.685   16.179   22.591
   9 I1     1601376.332   67.472  -44.086  -23.387  -19.953   19.584  -22.345
  10 I2     1601375.454  -25.818   -4.708   30.526   -5.532   -2.107  -64.414
```

```
SrI2, r²SCAN, 4×2×2 k-points, smearing of 0.03 eV
warnings on these values: gradients_without_spin_orbit
atom site       density       xx       yy       zz       xy       xz       yz
   5 I1     1602943.032    3.930   -1.918   -2.012    0.000    1.262    0.000
   6 I2     1602944.782   -6.723    3.015    3.708    0.000   -2.948    0.000
   7 I2     1602944.782   -6.723    3.015    3.708    0.000    2.948    0.000
   8 I2     1602944.782   -6.723    3.015    3.708    0.000    2.948    0.000
   9 I1     1602943.032    3.930   -1.918   -2.012    0.000   -1.262    0.000
  10 I1     1602943.032    3.930   -1.918   -2.012    0.000   -1.262    0.000
  11 I2     1602944.782   -6.723    3.015    3.708    0.000   -2.948    0.000
  12 I1     1602943.032    3.930   -1.918   -2.012    0.000    1.262    0.000

SrI2, HSE06, 4×2×2 k-points, smearing of 0.03 eV
warnings on these values: gradients_without_spin_orbit
atom site       density       xx       yy       zz       xy       xz       yz
   5 I1     1601350.839    4.324   -2.403   -1.921    0.000    1.442    0.000
   6 I2     1601352.526   -6.895    2.792    4.102    0.000   -3.360    0.000
   7 I2     1601352.526   -6.895    2.792    4.102    0.000    3.360    0.000
   8 I2     1601352.526   -6.895    2.792    4.102    0.000    3.360    0.000
   9 I1     1601350.839    4.324   -2.403   -1.921    0.000   -1.442    0.000
  10 I1     1601350.839    4.324   -2.403   -1.921    0.000   -1.442    0.000
  11 I2     1601352.526   -6.895    2.792    4.102    0.000   -3.360    0.000
  12 I1     1601350.839    4.324   -2.403   -1.921    0.000    1.442    0.000
```

The warning gradients_without_spin_orbit means that spin–orbit coupling, which was left out, can change the field gradients at and near heavy atoms. The warning symmetry_narrowed_by_mesh means that the k-mesh has less symmetry than the crystal and the electrons take the mesh's, so like atoms can differ and a gradient can gain parts that the crystal's symmetry forbids.

Where a site has several atoms, its value is their mean. Where r²SCAN gives a and HSE06 gives b, the result is (a + b)/2 ± |a − b|/2. That ± shows how much the choice of functional matters. It leaves out any error that both runs share, such as from the structure or from the atoms' vibrations. A value that rests on one functional names it and has no ±, which doesn't make it more certain.

The isomer shift between two sites of one isotope is δ = α Δρ, where Δρ is the difference between the electrons' densities at their nuclei. The factor α depends on how the nucleus's size changes when it is excited, and can have either sign. These runs don't give α, so no shift is stated in mm/s, and whether a spectrometer would resolve two sites is left open. The ratios between one element's differences in density are still those between its differences in isomer shift. A measured line also moves with the atoms' vibrations (the second-order Doppler shift), which isn't included.

Nearly all of the density at a nucleus comes from the innermost shells, which bonding hardly changes, and its total depends on the functional. So a difference is only taken within one functional, from a calculated site that serves as the element's zero. The zero for I is I1 of HgI2. There r²SCAN's total minus HSE06's is 1602965.463 − 1601371.990 = +1593.473 e/Å³.

| Phase | Site | Atoms | r²SCAN | HSE06 | Density difference Δρ (e/Å³) |
| --- | --- | --- | --- | --- | --- |
| S514 | I1 | 1 | 1602966.133 − 1602965.463 = +0.670 | none | +0.67 (r²SCAN) |
| S514 | I2 | 1 | 1602969.552 − 1602965.463 = +4.089 | none | +4.09 (r²SCAN) |
| S514 | I3 | 1 | 1602954.822 − 1602965.463 = -10.641 | none | -10.64 (r²SCAN) |
| S514 | I4 | 1 | 1602967.672 − 1602965.463 = +2.209 | none | +2.21 (r²SCAN) |
| S514 | I5 | 1 | 1602962.025 − 1602965.463 = -3.438 | none | -3.44 (r²SCAN) |
| S514 | I6 | 1 | 1602951.155 − 1602965.463 = -14.308 | none | -14.31 (r²SCAN) |
| S514 | I7 | 1 | 1602967.325 − 1602965.463 = +1.862 | none | +1.86 (r²SCAN) |
| S514 | I8 | 1 | 1602969.050 − 1602965.463 = +3.587 | none | +3.59 (r²SCAN) |
| S514 | I9 | 1 | 1602966.208 − 1602965.463 = +0.745 | none | +0.74 (r²SCAN) |
| S514 | I10 | 1 | 1602967.657 − 1602965.463 = +2.194 | none | +2.19 (r²SCAN) |
| S514 | I11 | 1 | 1602952.004 − 1602965.463 = -13.459 | none | -13.46 (r²SCAN) |
| S514 | I12 | 1 | 1602964.201 − 1602965.463 = -1.262 | none | -1.26 (r²SCAN) |
| HgI2 | I1 | 4 | 1602965.463 − 1602965.463 = +0.000 | 1601371.990 − 1601371.990 = +0.000 | 0 (by definition) |
| CuAuI4 | I1 | 4 | 1602968.948 − 1602965.463 = +3.485 | 1601376.496 − 1601371.990 = +4.506 | +4.00 ± 0.51 |
| CuAuI4 | I2 | 4 | 1602967.271 − 1602965.463 = +1.808 | 1601375.354 − 1601371.990 = +3.364 | +2.59 ± 0.78 |
| SrI2 | I1 | 4 | 1602943.032 − 1602965.463 = -22.431 | 1601350.839 − 1601371.990 = -21.151 | -21.79 ± 0.64 |
| SrI2 | I2 | 4 | 1602944.782 − 1602965.463 = -20.681 | 1601352.526 − 1601371.990 = -19.464 | -20.07 ± 0.61 |

Among the sites of I in S514, I2 and I6 lie farthest apart in density, and so in isomer shift. Their difference is 1602969.552 − 1602951.155 = +18.397 e/Å³ in r²SCAN. Between S514 and a competing phase, the two sites of I in the table that an isomer shift would separate least are I7 of S514 and I2 of CuAuI4. Their difference is 1602967.325 − 1602967.271 = +0.054 e/Å³ in r²SCAN.

The field gradient sets the quadrupole splitting, and our DFT code's is a second program's value to set beside VASP's. Each atom's tensor above is diagonalised by itself, and the site's eigenvalues are named so that |Vzz| ≥ |Vyy| ≥ |Vxx|. The asymmetry is η = (Vxx − Vyy)/Vzz. The eigenvalues are in 10²¹ V/m².

| Phase | Site | Functional | Vxx | Vyy | Vzz | η |
| --- | --- | --- | --- | --- | --- | --- |
| S514 | I1 | r²SCAN | -24.053 | -38.201 | +62.253 | (-24.053 − (-38.201))/62.253 = 0.227 |
| S514 | I2 | r²SCAN | -4.360 | -46.701 | +51.060 | (-4.360 − (-46.701))/51.060 = 0.829 |
| S514 | I3 | r²SCAN | -13.659 | -18.007 | +31.667 | (-13.659 − (-18.007))/31.667 = 0.137 |
| S514 | I4 | r²SCAN | -30.384 | -34.144 | +64.527 | (-30.384 − (-34.144))/64.527 = 0.058 |
| S514 | I5 | r²SCAN | -29.643 | -33.278 | +62.921 | (-29.643 − (-33.278))/62.921 = 0.058 |
| S514 | I6 | r²SCAN | -8.318 | -13.799 | +22.118 | (-8.318 − (-13.799))/22.118 = 0.248 |
| S514 | I7 | r²SCAN | -26.222 | -41.244 | +67.467 | (-26.222 − (-41.244))/67.467 = 0.223 |
| S514 | I8 | r²SCAN | +23.520 | +36.811 | -60.331 | (23.520 − 36.811)/(-60.331) = 0.220 |
| S514 | I9 | r²SCAN | -22.758 | -42.199 | +64.958 | (-22.758 − (-42.199))/64.958 = 0.299 |
| S514 | I10 | r²SCAN | -21.261 | -36.960 | +58.220 | (-21.261 − (-36.960))/58.220 = 0.270 |
| S514 | I11 | r²SCAN | -2.155 | -8.448 | +10.604 | (-2.155 − (-8.448))/10.604 = 0.593 |
| S514 | I12 | r²SCAN | -14.226 | -31.616 | +45.842 | (-14.226 − (-31.616))/45.842 = 0.379 |
| HgI2 | I1 | r²SCAN | +14.773 | +35.434 | -50.207 | (14.773 − 35.434)/(-50.207) = 0.412 |
| HgI2 | I1 | HSE06 | +14.795 | +36.794 | -51.589 | (14.795 − 36.794)/(-51.589) = 0.426 |
| CuAuI4 | I1 | r²SCAN | -12.569 | -55.548 | +68.117 | (-12.569 − (-55.548))/68.117 = 0.631 |
| CuAuI4 | I1 | HSE06 | -18.181 | -59.580 | +77.761 | (-18.181 − (-59.580))/77.761 = 0.532 |
| CuAuI4 | I2 | r²SCAN | -18.572 | -52.300 | +70.872 | (-18.572 − (-52.300))/70.872 = 0.476 |
| CuAuI4 | I2 | HSE06 | -24.882 | -54.811 | +79.694 | (-24.882 − (-54.811))/79.694 = 0.376 |
| SrI2 | I1 | r²SCAN | -1.918 | -2.269 | +4.187 | (-1.918 − (-2.269))/4.187 = 0.084 |
| SrI2 | I1 | HSE06 | -2.238 | -2.403 | +4.641 | (-2.238 − (-2.403))/4.641 = 0.036 |
| SrI2 | I2 | r²SCAN | +3.015 | +4.484 | -7.499 | (3.015 − 4.484)/(-7.499) = 0.196 |
| SrI2 | I2 | HSE06 | +2.792 | +5.047 | -7.840 | (2.792 − 5.047)/(-7.840) = 0.288 |

Taken together, the runs give these gradients.

| Phase | Site | Atoms | Vzz (10²¹ V/m²) | η |
| --- | --- | --- | --- | --- |
| S514 | I1 | 1 | +62.25 (r²SCAN) | 0.23 (r²SCAN) |
| S514 | I2 | 1 | +51.06 (r²SCAN) | 0.83 (r²SCAN) |
| S514 | I3 | 1 | +31.67 (r²SCAN) | 0.14 (r²SCAN) |
| S514 | I4 | 1 | +64.53 (r²SCAN) | 0.06 (r²SCAN) |
| S514 | I5 | 1 | +62.92 (r²SCAN) | 0.06 (r²SCAN) |
| S514 | I6 | 1 | +22.12 (r²SCAN) | 0.25 (r²SCAN) |
| S514 | I7 | 1 | +67.47 (r²SCAN) | 0.22 (r²SCAN) |
| S514 | I8 | 1 | -60.33 (r²SCAN) | 0.22 (r²SCAN) |
| S514 | I9 | 1 | +64.96 (r²SCAN) | 0.30 (r²SCAN) |
| S514 | I10 | 1 | +58.22 (r²SCAN) | 0.27 (r²SCAN) |
| S514 | I11 | 1 | +10.60 (r²SCAN) | 0.59 (r²SCAN) |
| S514 | I12 | 1 | +45.84 (r²SCAN) | 0.38 (r²SCAN) |
| HgI2 | I1 | 4 | -50.90 ± 0.69 | 0.42 ± 0.01 |
| CuAuI4 | I1 | 4 | +72.94 ± 4.82 | 0.58 ± 0.05 |
| CuAuI4 | I2 | 4 | +75.28 ± 4.41 | 0.43 ± 0.05 |
| SrI2 | I1 | 4 | +4.41 ± 0.23 | 0.06 ± 0.02 |
| SrI2 | I2 | 4 | -7.67 ± 0.17 | 0.24 ± 0.05 |

The DFT code runs printed above had no spin, so they give no magnetic field at a nucleus.

### Pictures

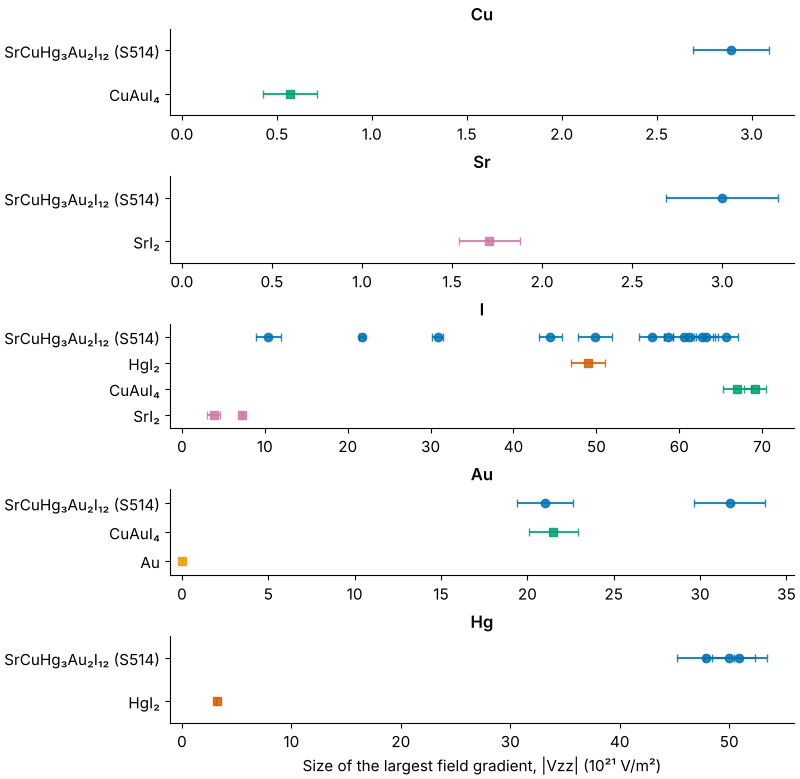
The size of the largest principal field gradient, |Vzz|, at each site of SrCuHg3Au2I12 (S514), as circles, and of its competing phases, as squares, in VASP's r²SCAN. A bar is the change to LAK. Each element has its own scale.

Each is the whole time from the start to the converged result. Like runs can differ several times over from one machine to another.

```
Our DFT code, r²SCAN, densities at the nuclei, SrCuHg3Au2I12 (S514), 19 atoms, 500 eV, 7×4×2 k-points: 1.3 min on 16 virtual CPU cores (Intel(R) Xeon(R) Processor @ 2.30GHz)
Our DFT code, r²SCAN, densities at the nuclei, HgI2, 6 atoms, 500 eV, 4×4×2 k-points: 0.05 min on 16 virtual CPU cores (Intel(R) Xeon(R) Processor)
Our DFT code, HSE06, densities at the nuclei, HgI2, 6 atoms, 500 eV, 4×4×2 k-points: 0.20 min on 16 virtual CPU cores (Intel(R) Xeon(R) Processor)
Our DFT code, r²SCAN, densities at the nuclei, CuAuI4, 12 atoms, 500 eV, 4×2×2 k-points: 0.15 min on 16 virtual CPU cores (Intel(R) Xeon(R) Processor @ 2.30GHz)
Our DFT code, HSE06, densities at the nuclei, CuAuI4, 12 atoms, 500 eV, 4×2×2 k-points: 1.7 min on 16 virtual CPU cores (Intel(R) Xeon(R) Processor @ 2.30GHz)
Our DFT code, r²SCAN, densities at the nuclei, SrI2, 12 atoms, 500 eV, 4×2×2 k-points: 0.12 min on 16 virtual CPU cores (Intel(R) Xeon(R) Processor @ 2.30GHz)
Our DFT code, HSE06, densities at the nuclei, SrI2, 12 atoms, 500 eV, 4×2×2 k-points: 2.8 min on 16 virtual CPU cores (Intel(R) Xeon(R) Processor @ 2.30GHz)
```

Further known sources of error: the PAW files or their frozen cores; the mesh of k-points or wave vectors.

## Core-level photoemission of SrCuHg3Au2I12, polymorph S514

A core electron's binding energy is the cost of taking it out, and has two parts. The first is the depth of its level in the ground state, which follows the electrostatic potential at the atom. The second is the energy that the other electrons gain as they screen the hole. The second's change between crystals can outweigh the first's, so both are calculated. What the hole adds to the depth is E(hole) − E(ground) + the level in that supercell + the images' correction, or in a metal less the Fermi level in place of that correction. Softer PAW files move the zero of all levels, so a supercell's level differs from that in the crystal's own cell.

The depths come from the crystal's own cell, in r²SCAN at a cutoff of 500 eV, on the structure that r²SCAN+rVV10 relaxed. They are repeated in LAK, a meta-GGA of another design, for an error bar. A level includes exchange and correlation, and feels the potential over its own shell, so its shifts differ from shell to shell, and from those of the electrostatic potential at the core. The holes are made one at a time in supercells, in the same functional at 450 eV with the atoms held, and with softer PAW files for the atoms that only screen. They are made on sites that are picked to differ in depth and in neighbours, and each other site takes the screening of the one that is most like it in both.

Every energy with a hole holds a constant of that atom's PAW file, so the sums below aren't binding energies, and only their differences between crystals or sites have meaning. Each crystal's energies are counted from its own valence top, or from its Fermi level if it has no gap. A spectrometer counts from the Fermi level, whose place in a gap depends on the sample, so a measurement would shift all of one insulator's lines together, and their spacings are the safer test. Spin–orbit partners, multiplets and satellites aren't calculated.

Polymorph S514 has the space group P1 and 19 atoms in its cell. Taken as metals: SrCuHg3Au2I12, Au.

For reference, HgI2, CuAuI4, SrI2 and Au are relaxed in the same way and put through the same calculation. They made up the lowest mixture of competing phases at 0 K in the learned potential of the structure search. DFT may favour another mixture, so a sample that split could hold other phases, with other spectra.

### SrCuHg3Au2I12, polymorph S514

Within 0.02 Å its space group is P1, and its cell of 19 atoms has these vectors in Å, which fix x, y and z: a₁ = (4.3536, 0.0019, -0.0073); a₂ = (1.4492, 8.1087, 0.0250); a₃ = (0.4204, 3.6089, 20.2184). Each atom's number in VASP's tables for this cell (a supercell has its own), its site and its fractional coordinates are:

(This output is printed above, under “Field gradients at the nuclei of SrCuHg3Au2I12, polymorph S514”.)

(This table is printed above, under “Field gradients at the nuclei of SrCuHg3Au2I12, polymorph S514”.)

The ground state in r²SCAN, on a 8×4×2 mesh, where the Fermi level is at 2.5909 eV. Its core levels, by atom, are:

```
       N       E                     dE             d eps       ncg     rms          rms(c)
DAV:  17    -0.582478449277E+03   -0.12695E-05   -0.53801E-06  6630   0.198E-02
   1 F= -.58247845E+03 E0= -.58246408E+03  d E =-.287323E-01

the core state eigenenergies are
   1-  1s  -8906.3484  2s  -1076.6996  2p   -932.3544  3s   -116.8449  3p    -73.4743
   2-  1s -16012.1487  2s  -2179.0060  2p  -1940.2067  3s   -338.4337  3p   -260.0844
       3d   -130.3406
   3-  1s -33095.6113  2s  -5133.9238  2p  -4613.5759  3s  -1041.4298  3p   -871.6217
       3d   -617.5397  4s   -181.3117  4p   -127.5323  4d    -48.4675
   4-  1s -33095.8480  2s  -5134.1492  2p  -4613.8025  3s  -1041.6445  3p   -871.8365
       3d   -617.7553  4s   -181.5092  4p   -127.7278  4d    -48.6556
   5-  1s -33095.4253  2s  -5133.7437  2p  -4613.3949  3s  -1041.2588  3p   -871.4507
       3d   -617.3679  4s   -181.1549  4p   -127.3767  4d    -48.3166
   6-  1s -33095.6316  2s  -5133.9426  2p  -4613.5948  3s  -1041.4465  3p   -871.6385
       3d   -617.5566  4s   -181.3252  4p   -127.5455  4d    -48.4797
   7-  1s -33095.6629  2s  -5133.9754  2p  -4613.6275  3s  -1041.4807  3p   -871.6726
       3d   -617.5908  4s   -181.3607  4p   -127.5810  4d    -48.5159
   8-  1s -33095.3117  2s  -5133.6338  2p  -4613.2845  3s  -1041.1531  3p   -871.3450
       3d   -617.2619  4s   -181.0558  4p   -127.2782  4d    -48.2207
   9-  1s -33095.5134  2s  -5133.8247  2p  -4613.4770  3s  -1041.3293  3p   -871.5212
       3d   -617.4393  4s   -181.2089  4p   -127.4293  4d    -48.3637
  10-  1s -33096.3382  2s  -5134.6385  2p  -4614.2916  3s  -1042.1383  3p   -872.3303
       3d   -618.2484  4s   -182.0113  4p   -128.2307  4d    -49.1597
  11-  1s -33095.5332  2s  -5133.8454  2p  -4613.4975  3s  -1041.3508  3p   -871.5428
       3d   -617.4608  4s   -181.2318  4p   -127.4523  4d    -48.3872
  12-  1s -33095.6489  2s  -5133.9594  2p  -4613.6118  3s  -1041.4628  3p   -871.6547
       3d   -617.5730  4s   -181.3405  4p   -127.5606  4d    -48.4944
  13-  1s -33094.9008  2s  -5133.2285  2p  -4612.8787  3s  -1040.7522  3p   -870.9440
       3d   -616.8607  4s   -180.6621  4p   -126.8855  4d    -47.8316
  14-  1s -33096.4123  2s  -5134.7120  2p  -4614.3650  3s  -1042.2115  3p   -872.4035
       3d   -618.3216  4s   -182.0834  4p   -128.3024  4d    -49.2310
  15-  1s -80957.0191  2s -14323.0575  2p -12389.8735  3s  -3396.9607  3p  -2834.6628
       3d  -2235.9107  4s   -745.4146  4p   -559.9851  4d   -337.0940  4f    -89.3380
  16-  1s -80957.2150  2s -14323.2597  2p -12390.0758  3s  -3397.1620  3p  -2834.8641
       3d  -2236.1124  4s   -745.6154  4p   -560.1862  4d   -337.2955  4f    -89.5393
  17-  1s -83357.4690  2s -14812.6043  2p -12780.4584  3s  -3531.2394  3p  -2942.5156
       3d  -2325.1326  4s   -784.3622  4p   -590.2961  4d   -359.8173  4f   -104.1030
  18-  1s -83357.5041  2s -14812.6390  2p -12780.4931  3s  -3531.2744  3p  -2942.5506
       3d  -2325.1676  4s   -784.3977  4p   -590.3316  4d   -359.8529  4f   -104.1387
  19-  1s -83357.4622  2s -14812.5951  2p -12780.4492  3s  -3531.2310  3p  -2942.5073
       3d  -2325.1240  4s   -784.3550  4p   -590.2889  4d   -359.8101  4f   -104.0960
```

The ground state in LAK, on a 8×4×2 mesh, where the Fermi level is at 2.8455 eV. Its core levels, by atom, are:

```
       N       E                     dE             d eps       ncg     rms          rms(c)
DAV:  18     0.707732645096E+03    0.36256E-05   -0.64251E-06  6560   0.266E-02
   1 F= 0.70773265E+03 E0= 0.70774652E+03  d E =-.277581E-01

the core state eigenenergies are
   1-  1s  -8917.3880  2s  -1081.7253  2p   -938.0933  3s   -119.2366  3p    -75.4922
   2-  1s -16028.4165  2s  -2187.4068  2p  -1949.5169  3s   -342.2316  3p   -263.6688
       3d   -133.4374
   3-  1s -33119.7854  2s  -5147.4676  2p  -4628.2993  3s  -1046.7298  3p   -877.0932
       3d   -623.7033  4s   -183.8851  4p   -130.0080  4d    -50.4564
   4-  1s -33120.0104  2s  -5147.6844  2p  -4628.5168  3s  -1046.9401  3p   -877.3036
       3d   -623.9141  4s   -184.0851  4p   -130.2069  4d    -50.6486
   5-  1s -33119.6579  2s  -5147.3419  2p  -4628.1732  3s  -1046.6077  3p   -876.9711
       3d   -623.5811  4s   -183.7677  4p   -129.8900  4d    -50.3395
   6-  1s -33119.8252  2s  -5147.5055  2p  -4628.3374  3s  -1046.7653  3p   -877.1288
       3d   -623.7391  4s   -183.9169  4p   -130.0395  4d    -50.4865
   7-  1s -33119.8901  2s  -5147.5696  2p  -4628.4016  3s  -1046.8272  3p   -877.1907
       3d   -623.8013  4s   -183.9741  4p   -130.0958  4d    -50.5415
   8-  1s -33119.5538  2s  -5147.2402  2p  -4628.0712  3s  -1046.5082  3p   -876.8717
       3d   -623.4815  4s   -183.6715  4p   -129.7939  4d    -50.2452
   9-  1s -33119.7084  2s  -5147.3887  2p  -4628.2206  3s  -1046.6484  3p   -877.0119
       3d   -623.6222  4s   -183.7997  4p   -129.9223  4d    -50.3691
  10-  1s -33120.5015  2s  -5148.1753  2p  -4629.0073  3s  -1047.4364  3p   -877.7998
       3d   -624.4097  4s   -184.5906  4p   -130.7127  4d    -51.1539
  11-  1s -33119.7289  2s  -5147.4103  2p  -4628.2421  3s  -1046.6713  3p   -877.0348
       3d   -623.6450  4s   -183.8247  4p   -129.9474  4d    -50.3951
  12-  1s -33119.8150  2s  -5147.4965  2p  -4628.3283  3s  -1046.7579  3p   -877.1214
       3d   -623.7315  4s   -183.9122  4p   -130.0352  4d    -50.4832
  13-  1s -33119.1047  2s  -5146.7967  2p  -4627.6273  3s  -1046.0692  3p   -876.4327
       3d   -623.0422  4s   -183.2406  4p   -129.3643  4d    -49.8205
  14-  1s -33120.5901  2s  -5148.2620  2p  -4629.0942  3s  -1047.5214  3p   -877.8848
       3d   -624.4949  4s   -184.6718  4p   -130.7930  4d    -51.2327
  15-  1s -80990.9189  2s -14344.4213  2p -12413.3201  3s  -3406.4315  3p  -2844.6807
       3d  -2247.2525  4s   -749.8313  4p   -564.3427  4d   -341.4943  4f    -93.0963
  16-  1s -80991.1338  2s -14344.6433  2p -12413.5420  3s  -3406.6516  3p  -2844.9008
       3d  -2247.4731  4s   -750.0498  4p   -564.5616  4d   -341.7137  4f    -93.3150
  17-  1s -83392.0378  2s -14834.4458  2p -12804.4888  3s  -3540.9882  3p  -2952.8514
       3d  -2336.8315  4s   -788.9096  4p   -594.7820  4d   -364.3669  4f   -108.0578
  18-  1s -83392.0793  2s -14834.4869  2p -12804.5298  3s  -3541.0295  3p  -2952.8927
       3d  -2336.8727  4s   -788.9513  4p   -594.8236  4d   -364.4085  4f   -108.0994
  19-  1s -83392.0391  2s -14834.4443  2p -12804.4872  3s  -3540.9879  3p  -2952.8511
       3d  -2336.8309  4s   -788.9111  4p   -594.7834  4d   -364.3681  4f   -108.0594
```

A level's depth is the Fermi level less its own energy:

| Site | Shell | Depth in r²SCAN (eV) | Depth in LAK (eV) |
| --- | --- | --- | --- |
| Cu1 | 2p | 934.945 | 940.939 |
| Sr1 | 3d | 132.932 | 136.283 |
| I1 | 3d | 620.131 | 626.549 |
| I2 | 3d | 620.346 | 626.760 |
| I3 | 3d | 619.959 | 626.427 |
| I4 | 3d | 620.148 | 626.585 |
| I5 | 3d | 620.182 | 626.647 |
| I6 | 3d | 619.853 | 626.327 |
| I7 | 3d | 620.030 | 626.468 |
| I8 | 3d | 620.839 | 627.255 |
| I9 | 3d | 620.052 | 626.490 |
| I10 | 3d | 620.164 | 626.577 |
| I11 | 3d | 619.452 | 625.888 |
| I12 | 3d | 620.913 | 627.340 |
| Au1 | 4f | 91.929 | 95.942 |
| Au2 | 4f | 92.130 | 96.160 |
| Hg1 | 4f | 106.694 | 110.903 |
| Hg2 | 4f | 106.730 | 110.945 |
| Hg3 | 4f | 106.687 | 110.905 |

Its holes are made in a supercell of 76 atoms, in which a hole's images lie at least 10.9 Å away. It has no gap, so the electron stays in the cell, at the Fermi level.

A hole in Cu1's 2p shell, on a 3×3×2 mesh. The settings with the hole are below, and then the last cycles without it and with it.

```
ENCUT = 450
LREAL = Auto
NBANDS = 361
ISMEAR = 0
SIGMA = 0.1
METAGGA = R2SCAN
ICORELEVEL = 2
CLNT = 1
CLN = 2
CLL = 1
CLZ = 1
NELECT = 653.0

       N       E                     dE             d eps       ncg     rms          rms(c)
DAV:  13    -0.231709669577E+04    0.21472E-04   -0.88090E-04  8685   0.156E-01    0.878E-02
DAV:  14    -0.231709663907E+04    0.56706E-04   -0.16205E-04  4800   0.898E-02
   1 F= -.23170966E+04 E0= -.23170421E+04  d E =-.108993E+00
the core state eigenenergies are
   1-  1s  -8906.6799  2s  -1077.0323  2p   -932.6869  3s   -117.1821  3p    -73.8116

       N       E                     dE             d eps       ncg     rms          rms(c)
DAV:  19    -0.258446158315E+04    0.38050E-04   -0.18185E-03  9300   0.803E-02    0.128E-01
DAV:  20    -0.258446158151E+04    0.16423E-05   -0.29120E-04  7050   0.446E-02
   1 F= -.25844616E+04 E0= -.25844060E+04  d E =-.111120E+00
```

VASP's list of core levels for the supercell without the hole has it at -932.6869 eV, and that run has its Fermi level at 2.2672 eV. So the hole adds (-2584.406) − (-2317.042) + (-932.687) − (2.267) = -1202.318 eV to the level's depth.

A hole in Sr1's 3d shell, on a 3×3×2 mesh. The settings with the hole are below, and then the last cycles without it and with it.

```
ENCUT = 450
LREAL = Auto
NBANDS = 361
ISMEAR = 0
SIGMA = 0.1
METAGGA = R2SCAN
ICORELEVEL = 2
CLNT = 2
CLN = 3
CLL = 2
CLZ = 1
NELECT = 653.0

       N       E                     dE             d eps       ncg     rms          rms(c)
DAV:  13    -0.232179702326E+04    0.30631E-03   -0.22822E-03  9450   0.415E-01    0.676E-02
DAV:  14    -0.232179704643E+04   -0.23165E-04   -0.63313E-04  7680   0.166E-01
   1 F= -.23217970E+04 E0= -.23217425E+04  d E =-.109004E+00
the core state eigenenergies are
   5-  1s -16012.4586  2s  -2179.3146  2p  -1940.5155  3s   -338.7403  3p   -260.3909
       3d   -130.6471

       N       E                     dE             d eps       ncg     rms          rms(c)
DAV:  31    -0.244324860834E+04    0.33975E-03   -0.10082E-03  9750   0.640E-02    0.532E-01
DAV:  32    -0.244324862429E+04   -0.15947E-04   -0.12026E-04  4965   0.377E-02
   1 F= -.24432486E+04 E0= -.24431913E+04  d E =-.114718E+00
```

VASP's list of core levels for the supercell without the hole has it at -130.6471 eV, and that run has its Fermi level at 2.2939 eV. So the hole adds (-2443.191) − (-2321.743) + (-130.647) − (2.294) = -254.390 eV to the level's depth.

A hole in I2's 3d shell, on a 3×3×2 mesh. The settings with the hole are below, and then the last cycles without it and with it.

```
ENCUT = 450
LREAL = Auto
NBANDS = 361
ISMEAR = 0
SIGMA = 0.1
METAGGA = R2SCAN
ICORELEVEL = 2
CLNT = 3
CLN = 3
CLL = 2
CLZ = 1
NELECT = 653.0

       N       E                     dE             d eps       ncg     rms          rms(c)
DAV:  13    -0.231708637061E+04    0.70170E-03   -0.49186E-03  9750   0.419E-01    0.111E-01
DAV:  14    -0.231708640309E+04   -0.32483E-04   -0.25403E-04  6765   0.523E-02
   1 F= -.23170864E+04 E0= -.23170319E+04  d E =-.108991E+00
the core state eigenenergies are
   9-  1s -33096.1822  2s  -5134.4835  2p  -4614.1368  3s  -1041.9791  3p   -872.1711
       3d   -618.0898  4s   -181.8442  4p   -128.0629  4d    -48.9909

       N       E                     dE             d eps       ncg     rms          rms(c)
DAV:  19    -0.229858556058E+04   -0.82200E-04   -0.97787E-04  8325   0.497E-02    0.743E-02
DAV:  20    -0.229858554602E+04    0.14560E-04   -0.39052E-05  4650   0.446E-02
   1 F= -.22985855E+04 E0= -.22985262E+04  d E =-.118696E+00
```

VASP's list of core levels for the supercell without the hole has it at -618.0898 eV, and that run has its Fermi level at 2.2757 eV. So the hole adds (-2298.526) − (-2317.032) + (-618.090) − (2.276) = -601.860 eV to the level's depth.

A hole in I3's 3d shell, on a 3×3×2 mesh. The settings with the hole are below, and then the last cycles without it and with it.

```
ENCUT = 450
LREAL = Auto
NBANDS = 361
ISMEAR = 0
SIGMA = 0.1
METAGGA = R2SCAN
ICORELEVEL = 2
CLNT = 3
CLN = 3
CLL = 2
CLZ = 1
NELECT = 653.0

       N       E                     dE             d eps       ncg     rms          rms(c)
DAV:  17    -0.231708523946E+04    0.14377E-03   -0.52274E-04  7695   0.206E-01    0.442E-02
DAV:  18    -0.231708524688E+04   -0.74147E-05   -0.15505E-04  5805   0.508E-02
   1 F= -.23170852E+04 E0= -.23170307E+04  d E =-.109003E+00
the core state eigenenergies are
   9-  1s -33095.7422  2s  -5134.0608  2p  -4613.7120  3s  -1041.5765  3p   -871.7684
       3d   -617.6856  4s   -181.4734  4p   -127.6953  4d    -48.6355

       N       E                     dE             d eps       ncg     rms          rms(c)
DAV:  15    -0.229837804125E+04    0.10764E-03   -0.12436E-03 10815   0.772E-02    0.192E-01
DAV:  16    -0.229837802599E+04    0.15256E-04   -0.16624E-04  6090   0.565E-02
   1 F= -.22983780E+04 E0= -.22983218E+04  d E =-.112430E+00
```

VASP's list of core levels for the supercell without the hole has it at -617.6856 eV, and that run has its Fermi level at 2.2754 eV. So the hole adds (-2298.322) − (-2317.031) + (-617.686) − (2.275) = -601.252 eV to the level's depth.

A hole in I4's 3d shell, on a 3×3×2 mesh. The settings with the hole are below, and then the last cycles without it and with it.

```
ENCUT = 450
LREAL = Auto
NBANDS = 361
ISMEAR = 0
SIGMA = 0.1
METAGGA = R2SCAN
ICORELEVEL = 2
CLNT = 3
CLN = 3
CLL = 2
CLZ = 1
NELECT = 653.0

       N       E                     dE             d eps       ncg     rms          rms(c)
DAV:  14    -0.231708533657E+04   -0.12686E-04   -0.81205E-04  9375   0.157E-01    0.900E-02
DAV:  15    -0.231708530540E+04    0.31172E-04   -0.13002E-04  4800   0.838E-02
   1 F= -.23170853E+04 E0= -.23170308E+04  d E =-.108997E+00
the core state eigenenergies are
   9-  1s -33095.9534  2s  -5134.2646  2p  -4613.9169  3s  -1041.7691  3p   -871.9610
       3d   -617.8792  4s   -181.6487  4p   -127.8691  4d    -48.8035

       N       E                     dE             d eps       ncg     rms          rms(c)
DAV:  19    -0.229804448974E+04   -0.11390E-03   -0.22325E-03  9540   0.838E-02    0.105E-01
DAV:  20    -0.229804449839E+04   -0.86520E-05   -0.11338E-04  4920   0.232E-02
   1 F= -.22980445E+04 E0= -.22979872E+04  d E =-.114635E+00
```

VASP's list of core levels for the supercell without the hole has it at -617.8792 eV, and that run has its Fermi level at 2.2757 eV. So the hole adds (-2297.987) − (-2317.031) + (-617.879) − (2.276) = -601.111 eV to the level's depth.

A hole in I5's 3d shell, on a 3×3×2 mesh. The settings with the hole are below, and then the last cycles without it and with it.

```
ENCUT = 450
LREAL = Auto
NBANDS = 361
ISMEAR = 0
SIGMA = 0.1
METAGGA = R2SCAN
ICORELEVEL = 2
CLNT = 3
CLN = 3
CLL = 2
CLZ = 1
NELECT = 653.0

       N       E                     dE             d eps       ncg     rms          rms(c)
DAV:  14    -0.231708497620E+04    0.10908E-03   -0.13856E-03  9480   0.194E-01    0.936E-02
DAV:  15    -0.231708497251E+04    0.36905E-05   -0.11159E-04  4890   0.557E-02
   1 F= -.23170850E+04 E0= -.23170305E+04  d E =-.108992E+00
the core state eigenenergies are
   9-  1s -33095.9865  2s  -5134.2991  2p  -4613.9512  3s  -1041.8045  3p   -871.9965
       3d   -617.9146  4s   -181.6849  4p   -127.9052  4d    -48.8401

       N       E                     dE             d eps       ncg     rms          rms(c)
DAV:  18    -0.229790752333E+04    0.78836E-04   -0.10199E-03  9705   0.876E-02    0.652E-02
DAV:  19    -0.229790757436E+04   -0.51029E-04   -0.41411E-04  7500   0.349E-02
   1 F= -.22979076E+04 E0= -.22978503E+04  d E =-.114607E+00
```

VASP's list of core levels for the supercell without the hole has it at -617.9146 eV, and that run has its Fermi level at 2.2757 eV. So the hole adds (-2297.850) − (-2317.030) + (-617.915) − (2.276) = -601.010 eV to the level's depth.

A hole in I7's 3d shell, on a 3×3×2 mesh. The settings with the hole are below, and then the last cycles without it and with it.

```
ENCUT = 450
LREAL = Auto
NBANDS = 361
ISMEAR = 0
SIGMA = 0.1
METAGGA = R2SCAN
ICORELEVEL = 2
CLNT = 3
CLN = 3
CLL = 2
CLZ = 1
NELECT = 653.0

       N       E                     dE             d eps       ncg     rms          rms(c)
DAV:  13    -0.231708562935E+04    0.38918E-03   -0.26288E-03  8820   0.446E-01    0.912E-02
DAV:  14    -0.231708563436E+04   -0.50075E-05   -0.71223E-04  7560   0.159E-01
   1 F= -.23170856E+04 E0= -.23170311E+04  d E =-.108996E+00
the core state eigenenergies are
   9-  1s -33095.8371  2s  -5134.1486  2p  -4613.8008  3s  -1041.6534  3p   -871.8454
       3d   -617.7635  4s   -181.5336  4p   -127.7540  4d    -48.6886

       N       E                     dE             d eps       ncg     rms          rms(c)
DAV:  14    -0.229814064155E+04    0.11894E-03   -0.63674E-03  9585   0.149E-01    0.251E-01
DAV:  15    -0.229814062561E+04    0.15943E-04   -0.34896E-04  7740   0.385E-02
   1 F= -.22981406E+04 E0= -.22980836E+04  d E =-.114047E+00
```

VASP's list of core levels for the supercell without the hole has it at -617.7635 eV, and that run has its Fermi level at 2.2757 eV. So the hole adds (-2298.084) − (-2317.031) + (-617.764) − (2.276) = -601.092 eV to the level's depth.

A hole in I8's 3d shell, on a 3×3×2 mesh. The settings with the hole are below, and then the last cycles without it and with it.

```
ENCUT = 450
LREAL = Auto
NBANDS = 361
ISMEAR = 0
SIGMA = 0.1
METAGGA = R2SCAN
ICORELEVEL = 2
CLNT = 3
CLN = 3
CLL = 2
CLZ = 1
NELECT = 653.0

       N       E                     dE             d eps       ncg     rms          rms(c)
DAV:  16    -0.231708985808E+04    0.48579E-04   -0.13222E-03  9045   0.211E-01    0.355E-02
DAV:  17    -0.231708986480E+04   -0.67238E-05   -0.11730E-04  4905   0.534E-02
   1 F= -.23170899E+04 E0= -.23170354E+04  d E =-.108991E+00
the core state eigenenergies are
   9-  1s -33096.6764  2s  -5134.9766  2p  -4614.6297  3s  -1042.4765  3p   -872.6684
       3d   -618.5865  4s   -182.3496  4p   -128.5689  4d    -49.4979

       N       E                     dE             d eps       ncg     rms          rms(c)
DAV:  18    -0.229800924208E+04   -0.22403E-03   -0.30429E-03  7845   0.962E-02    0.239E-01
DAV:  19    -0.229800928742E+04   -0.45349E-04   -0.81841E-05  4695   0.273E-02
   1 F= -.22980093E+04 E0= -.22979509E+04  d E =-.116691E+00
```

VASP's list of core levels for the supercell without the hole has it at -618.5865 eV, and that run has its Fermi level at 2.2755 eV. So the hole adds (-2297.951) − (-2317.035) + (-618.587) − (2.275) = -601.778 eV to the level's depth.

A hole in I10's 3d shell, on a 3×3×2 mesh. The settings with the hole are below, and then the last cycles without it and with it.

```
ENCUT = 450
LREAL = Auto
NBANDS = 361
ISMEAR = 0
SIGMA = 0.1
METAGGA = R2SCAN
ICORELEVEL = 2
CLNT = 3
CLN = 3
CLL = 2
CLZ = 1
NELECT = 653.0

       N       E                     dE             d eps       ncg     rms          rms(c)
DAV:  14    -0.231708552544E+04    0.75529E-04   -0.98040E-04  8205   0.180E-01    0.787E-02
DAV:  15    -0.231708552161E+04    0.38307E-05   -0.15740E-04  5175   0.629E-02
   1 F= -.23170855E+04 E0= -.23170310E+04  d E =-.108996E+00
the core state eigenenergies are
   9-  1s -33095.9765  2s  -5134.2873  2p  -4613.9396  3s  -1041.7911  3p   -871.9831
       3d   -617.9013  4s   -181.6697  4p   -127.8899  4d    -48.8239

       N       E                     dE             d eps       ncg     rms          rms(c)
DAV:  19    -0.229842083791E+04   -0.26136E-03   -0.34391E-03  8430   0.807E-02    0.106E-01
DAV:  20    -0.229842080532E+04    0.32593E-04   -0.16820E-04  5880   0.478E-02
   1 F= -.22984208E+04 E0= -.22983622E+04  d E =-.117129E+00
```

VASP's list of core levels for the supercell without the hole has it at -617.9013 eV, and that run has its Fermi level at 2.2756 eV. So the hole adds (-2298.362) − (-2317.031) + (-617.901) − (2.276) = -601.508 eV to the level's depth.

A hole in I11's 3d shell, on a 3×3×2 mesh. The settings with the hole are below, and then the last cycles without it and with it.

```
ENCUT = 450
LREAL = Auto
NBANDS = 361
ISMEAR = 0
SIGMA = 0.1
METAGGA = R2SCAN
ICORELEVEL = 2
CLNT = 3
CLN = 3
CLL = 2
CLZ = 1
NELECT = 653.0

       N       E                     dE             d eps       ncg     rms          rms(c)
DAV:  14    -0.231708302651E+04    0.82851E-04   -0.10314E-03  9195   0.195E-01    0.896E-02
DAV:  15    -0.231708300908E+04    0.17429E-04   -0.11038E-04  4770   0.615E-02
   1 F= -.23170830E+04 E0= -.23170285E+04  d E =-.108994E+00
the core state eigenenergies are
   9-  1s -33095.2238  2s  -5133.5515  2p  -4613.2017  3s  -1041.0752  3p   -871.2671
       3d   -617.1837  4s   -180.9852  4p   -127.2086  4d    -48.1547

       N       E                     dE             d eps       ncg     rms          rms(c)
DAV:  15    -0.229844850280E+04    0.77276E-04   -0.16408E-03 10065   0.908E-02    0.232E-01
DAV:  16    -0.229844845635E+04    0.46446E-04   -0.11466E-04  5100   0.391E-02
   1 F= -.22984485E+04 E0= -.22983914E+04  d E =-.114123E+00
```

VASP's list of core levels for the supercell without the hole has it at -617.1837 eV, and that run has its Fermi level at 2.2757 eV. So the hole adds (-2298.391) − (-2317.029) + (-617.184) − (2.276) = -600.822 eV to the level's depth.

A hole in I12's 3d shell, on a 3×3×2 mesh. The settings with the hole are below, and then the last cycles without it and with it.

```
ENCUT = 450
LREAL = Auto
NBANDS = 361
ISMEAR = 0
SIGMA = 0.1
METAGGA = R2SCAN
ICORELEVEL = 2
CLNT = 3
CLN = 3
CLL = 2
CLZ = 1
NELECT = 653.0

       N       E                     dE             d eps       ncg     rms          rms(c)
DAV:  20    -0.231708893622E+04    0.29624E-03   -0.90708E-04  9345   0.232E-01    0.795E-02
DAV:  21    -0.231708890230E+04    0.33921E-04   -0.12271E-04  5505   0.524E-02
   1 F= -.23170889E+04 E0= -.23170344E+04  d E =-.109003E+00
the core state eigenenergies are
   9-  1s -33096.7352  2s  -5135.0351  2p  -4614.6881  3s  -1042.5351  3p   -872.7271
       3d   -618.6452  4s   -182.4077  4p   -128.6268  4d    -49.5556

       N       E                     dE             d eps       ncg     rms          rms(c)
DAV:  18    -0.229783418428E+04   -0.18384E-03   -0.21537E-03  9975   0.815E-02    0.144E-01
DAV:  19    -0.229783418746E+04   -0.31848E-05   -0.68946E-05  4830   0.200E-02
   1 F= -.22978342E+04 E0= -.22977781E+04  d E =-.112269E+00
```

VASP's list of core levels for the supercell without the hole has it at -618.6452 eV, and that run has its Fermi level at 2.2755 eV. So the hole adds (-2297.778) − (-2317.034) + (-618.645) − (2.275) = -601.664 eV to the level's depth.

A hole in Au1's 4f shell, on a 3×3×2 mesh. The settings with the hole are below, and then the last cycles without it and with it.

```
ENCUT = 450
LREAL = Auto
NBANDS = 365
ISMEAR = 0
SIGMA = 0.1
NELECT = 661.0
METAGGA = R2SCAN
ICORELEVEL = 2
CLNT = 4
CLN = 4
CLL = 3
CLZ = 1

       N       E                     dE             d eps       ncg     rms          rms(c)
DAV:  18    -0.231636503457E+04   -0.22091E-06   -0.15893E-03 10920   0.142E-01    0.128E-01
DAV:  19    -0.231636504519E+04   -0.10624E-04   -0.92995E-05  4770   0.419E-02
   1 F= -.23163650E+04 E0= -.23163105E+04  d E =-.108995E+00
the core state eigenenergies are
  57-  1s -80957.3752  2s -14323.4148  2p -12390.2309  3s  -3397.3156  3p  -2835.0176
       3d  -2236.2660  4s   -745.7653  4p   -560.3355  4d   -337.4440  4f    -89.6869

       N       E                     dE             d eps       ncg     rms          rms(c)
DAV:  21    -0.268214084161E+04   -0.59442E-04   -0.84852E-04  9390   0.581E-02    0.109E-01
DAV:  22    -0.268214083581E+04    0.58043E-05   -0.41874E-05  4620   0.256E-02
   1 F= -.26821408E+04 E0= -.26820868E+04  d E =-.107994E+00
```

VASP's list of core levels for the supercell without the hole has it at -89.6869 eV, and that run has its Fermi level at 2.2694 eV. So the hole adds (-2682.087) − (-2316.311) + (-89.687) − (2.269) = -457.733 eV to the level's depth.

A hole in Au2's 4f shell, on a 3×3×2 mesh. The settings with the hole are below, and then the last cycles without it and with it.

```
ENCUT = 450
LREAL = Auto
NBANDS = 365
ISMEAR = 0
SIGMA = 0.1
NELECT = 661.0
METAGGA = R2SCAN
ICORELEVEL = 2
CLNT = 4
CLN = 4
CLL = 3
CLZ = 1

       N       E                     dE             d eps       ncg     rms          rms(c)
DAV:  15    -0.231636592936E+04    0.15502E-03   -0.46743E-04  8055   0.204E-01    0.961E-02
DAV:  16    -0.231636591740E+04    0.11964E-04   -0.20118E-04  5925   0.978E-02
   1 F= -.23163659E+04 E0= -.23163115E+04  d E =-.108934E+00
the core state eigenenergies are
  57-  1s -80957.5603  2s -14323.6064  2p -12390.4225  3s  -3397.5067  3p  -2835.2088
       3d  -2236.4575  4s   -745.9568  4p   -560.5273  4d   -337.6362  4f    -89.8792

       N       E                     dE             d eps       ncg     rms          rms(c)
DAV:  19    -0.268180137525E+04    0.11411E-03   -0.13188E-03  9255   0.121E-01    0.201E-01
DAV:  20    -0.268180141411E+04   -0.38863E-04   -0.73814E-04 10560   0.625E-02
   1 F= -.26818014E+04 E0= -.26817491E+04  d E =-.104570E+00
```

VASP's list of core levels for the supercell without the hole has it at -89.8792 eV, and that run has its Fermi level at 2.2703 eV. So the hole adds (-2681.749) − (-2316.311) + (-89.879) − (2.270) = -457.587 eV to the level's depth.

A hole in Hg1's 4f shell, on a 3×3×2 mesh. The settings with the hole are below, and then the last cycles without it and with it.

```
ENCUT = 450
LREAL = Auto
NBANDS = 365
ISMEAR = 0
SIGMA = 0.1
NELECT = 661.0
METAGGA = R2SCAN
ICORELEVEL = 2
CLNT = 5
CLN = 4
CLL = 3
CLZ = 1

       N       E                     dE             d eps       ncg     rms          rms(c)
DAV:  13    -0.231701778373E+04   -0.11529E-03   -0.10612E-03  9210   0.152E-01    0.964E-02
DAV:  14    -0.231701777198E+04    0.11753E-04   -0.90176E-05  4785   0.106E-01
   1 F= -.23170178E+04 E0= -.23169633E+04  d E =-.108998E+00
the core state eigenenergies are
  65-  1s -83357.6707  2s -14812.8191  2p -12780.6720  3s  -3531.4718  3p  -2942.7483
       3d  -2325.3633  4s   -784.6201  4p   -590.5567  4d   -360.0803  4f   -104.3686

       N       E                     dE             d eps       ncg     rms          rms(c)
DAV:  21    -0.271253514149E+04   -0.60395E-04   -0.79206E-04  9870   0.917E-02    0.151E-01
DAV:  22    -0.271253514134E+04    0.14863E-06   -0.27853E-04  7095   0.345E-02
   1 F= -.27125351E+04 E0= -.27124762E+04  d E =-.117788E+00
```

VASP's list of core levels for the supercell without the hole has it at -104.3686 eV, and that run has its Fermi level at 2.3024 eV. So the hole adds (-2712.476) − (-2316.963) + (-104.369) − (2.302) = -502.184 eV to the level's depth.

A hole in Hg2's 4f shell, on a 3×3×2 mesh. The settings with the hole are below, and then the last cycles without it and with it.

```
ENCUT = 450
LREAL = Auto
NBANDS = 365
ISMEAR = 0
SIGMA = 0.1
NELECT = 661.0
METAGGA = R2SCAN
ICORELEVEL = 2
CLNT = 5
CLN = 4
CLL = 3
CLZ = 1

       N       E                     dE             d eps       ncg     rms          rms(c)
DAV:  14    -0.231701669662E+04    0.44996E-03   -0.17457E-03  9300   0.435E-01    0.107E-01
DAV:  15    -0.231701672348E+04   -0.26853E-04   -0.65579E-04  8280   0.218E-01
   1 F= -.23170167E+04 E0= -.23169622E+04  d E =-.108999E+00
the core state eigenenergies are
  65-  1s -83357.7039  2s -14812.8517  2p -12780.7047  3s  -3531.5048  3p  -2942.7813
       3d  -2325.3962  4s   -784.6536  4p   -590.5901  4d   -360.1137  4f   -104.4021

       N       E                     dE             d eps       ncg     rms          rms(c)
DAV:  22    -0.271248134900E+04   -0.37693E-03   -0.14890E-03  9645   0.710E-02    0.197E-01
DAV:  23    -0.271248131943E+04    0.29571E-04   -0.15988E-04  5550   0.254E-02
   1 F= -.27124813E+04 E0= -.27124196E+04  d E =-.123508E+00
```

VASP's list of core levels for the supercell without the hole has it at -104.4021 eV, and that run has its Fermi level at 2.3025 eV. So the hole adds (-2712.420) − (-2316.962) + (-104.402) − (2.303) = -502.162 eV to the level's depth.

| Site | Depth (eV) | Hole taken from | What it adds (eV) | Sum (eV) |
| --- | --- | --- | --- | --- |
| Cu1 | 934.945 | Cu1 | -1202.318 | -267.373 |
| Sr1 | 132.932 | Sr1 | -254.390 | -121.458 |
| I1 | 620.131 | I4 | -601.111 | 19.019 |
| I2 | 620.346 | I2 | -601.860 | 18.486 |
| I3 | 619.959 | I3 | -601.252 | 18.707 |
| I4 | 620.148 | I4 | -601.111 | 19.036 |
| I5 | 620.182 | I5 | -601.010 | 19.172 |
| I6 | 619.853 | I3 | -601.252 | 18.601 |
| I7 | 620.030 | I7 | -601.092 | 18.939 |
| I8 | 620.839 | I8 | -601.778 | 19.062 |
| I9 | 620.052 | I7 | -601.092 | 18.960 |
| I10 | 620.164 | I10 | -601.508 | 18.656 |
| I11 | 619.452 | I11 | -600.822 | 18.629 |
| I12 | 620.913 | I12 | -601.664 | 19.248 |
| Au1 | 91.929 | Au1 | -457.733 | -365.804 |
| Au2 | 92.130 | Au2 | -457.587 | -365.457 |
| Hg1 | 106.694 | Hg1 | -502.184 | -395.490 |
| Hg2 | 106.730 | Hg2 | -502.162 | -395.432 |
| Hg3 | 106.687 | Hg1 | -502.184 | -395.497 |

### HgI2, a competing phase

Within 0.02 Å its space group is P42/nmc, and its cell of 6 atoms has these vectors in Å, which fix x, y and z: a₁ = (4.4135, 0.0000, 0.0000); a₂ = (0.0000, 4.4135, 0.0000); a₃ = (0.0000, 0.0000, 12.4594). Each atom's number in VASP's tables for this cell (a supercell has its own), its site and its fractional coordinates are:

```
  1 I1    0.50000 0.00000 0.14118
  2 I1    0.50000 0.00000 0.64118
  3 I1    0.00000 0.50000 0.35882
  4 I1    0.00000 0.50000 0.85882
  5 Hg1   0.00000 0.00000 0.50000
  6 Hg1   0.50000 0.50000 0.00000
```

| Site | Atoms in the cell | Neighbours (within 1.2 times either atom's nearest, as they are or scaled by covalent radii, with no atom but hydrogen between; a cation among anions lists only those) |
| --- | --- | --- |
| I1 | 4 | 2 Hg at 2.82 Å |
| Hg1 | 2 | 4 I at 2.82 Å |

The ground state in r²SCAN, on a 5×5×2 mesh, where the highest filled level is at 1.7596 and the lowest empty one at 3.2283 eV. Its core levels, by atom, are:

```
       N       E                     dE             d eps       ncg     rms          rms(c)
DAV:  10    -0.198917895305E+03    0.91690E-07   -0.63271E-07   620   0.908E-03
   1 F= -.19891790E+03 E0= -.19891790E+03  d E =-.120112E-55

the core state eigenenergies are
   1-  1s -33096.0898  2s  -5134.3989  2p  -4614.0514  3s  -1041.9003  3p   -872.0923
       3d   -618.0107  4s   -181.7746  4p   -127.9943  4d    -48.9267
   2-  1s -33096.0898  2s  -5134.3989  2p  -4614.0514  3s  -1041.9003  3p   -872.0923
       3d   -618.0107  4s   -181.7746  4p   -127.9943  4d    -48.9267
   3-  1s -33096.0898  2s  -5134.3989  2p  -4614.0514  3s  -1041.9003  3p   -872.0923
       3d   -618.0107  4s   -181.7746  4p   -127.9943  4d    -48.9267
   4-  1s -33096.0898  2s  -5134.3989  2p  -4614.0514  3s  -1041.9003  3p   -872.0923
       3d   -618.0107  4s   -181.7746  4p   -127.9943  4d    -48.9267
   5-  1s -83357.7656  2s -14812.8991  2p -12780.7526  3s  -3531.5423  3p  -2942.8186
       3d  -2325.4344  4s   -784.6754  4p   -590.6101  4d   -360.1319  4f   -104.4194
   6-  1s -83357.7656  2s -14812.8991  2p -12780.7526  3s  -3531.5423  3p  -2942.8186
       3d  -2325.4344  4s   -784.6754  4p   -590.6101  4d   -360.1319  4f   -104.4194
```

The ground state in LAK, on a 5×5×2 mesh, where the highest filled level is at 1.9601 and the lowest empty one at 3.5255 eV. Its core levels, by atom, are:

```
       N       E                     dE             d eps       ncg     rms          rms(c)
DAV:  10     0.248877977552E+03   -0.10909E-05   -0.15234E-06   864   0.106E-02
   1 F= 0.24887798E+03 E0= 0.24887798E+03  d E =-.914683E-22

the core state eigenenergies are
   1-  1s -33120.2925  2s  -5147.9712  2p  -4628.8033  3s  -1047.2288  3p   -877.5923
       3d   -624.2028  4s   -184.3762  4p   -130.4985  4d    -50.9442
   2-  1s -33120.2925  2s  -5147.9712  2p  -4628.8033  3s  -1047.2288  3p   -877.5923
       3d   -624.2028  4s   -184.3762  4p   -130.4985  4d    -50.9442
   3-  1s -33120.2925  2s  -5147.9712  2p  -4628.8033  3s  -1047.2288  3p   -877.5923
       3d   -624.2028  4s   -184.3762  4p   -130.4985  4d    -50.9442
   4-  1s -33120.2925  2s  -5147.9712  2p  -4628.8033  3s  -1047.2288  3p   -877.5923
       3d   -624.2028  4s   -184.3762  4p   -130.4985  4d    -50.9442
   5-  1s -83392.3332  2s -14834.7378  2p -12804.7800  3s  -3541.2911  3p  -2953.1544
       3d  -2337.1329  4s   -789.2270  4p   -595.1000  4d   -364.6854  4f   -108.3790
   6-  1s -83392.3332  2s -14834.7378  2p -12804.7800  3s  -3541.2911  3p  -2953.1544
       3d  -2337.1329  4s   -789.2270  4p   -595.1000  4d   -364.6854  4f   -108.3790
```

A level's depth is the highest filled level less its own energy:

| Site | Shell | Depth in r²SCAN (eV) | Depth in LAK (eV) |
| --- | --- | --- | --- |
| I1 | 3d | 619.770 | 626.163 |
| Hg1 | 4f | 106.179 | 110.339 |

Its holes are made in a supercell of 48 atoms, in which a hole's images lie at least 12.5 Å away. The electron leaves the cell, whose charge a uniform background cancels.

The charge's images are screened by the electrons' permittivity, which r²SCAN gives, for independent particles and at zero frequency, as:

```
  frequency dependent      REAL DIELECTRIC FUNCTION (independent particle, no local field effects) density-density
     E(ev)        X           Y           Z          XY          YZ          ZX
  --------------------------------------------------------------------------------------------------------------
    0.000000    6.014257    6.014257    6.066526    0.000000    0.000000   -0.000000
```

With it, Ewald's sum for a point charge in this supercell gives 0.274 eV, which the images have taken off the hole's energy and is added back.

A hole in I1's 3d shell, on a 2×2×2 mesh. The settings with the hole are below, and then the last cycles without it and with it.

```
ENCUT = 450
LREAL = Auto
NBANDS = 216
ISMEAR = 0
SIGMA = 0.03
METAGGA = R2SCAN
ICORELEVEL = 2
CLNT = 1
CLN = 3
CLL = 2
CLZ = 1
NELECT = 416.0

       N       E                     dE             d eps       ncg     rms          rms(c)
DAV:   5    -0.159230353589E+04   -0.94371E-04   -0.84575E-04  3945   0.669E-02    0.212E-01
DAV:   6    -0.159230355382E+04   -0.17935E-04   -0.11283E-04  2415   0.200E-02
   1 F= -.15923036E+04 E0= -.15923036E+04  d E =-.986724E-18
the core state eigenenergies are
   1-  1s -33096.7201  2s  -5135.0294  2p  -4614.6819  3s  -1042.5313  3p   -872.7233
       3d   -618.6417  4s   -182.4064  4p   -128.6262  4d    -49.5590

       N       E                     dE             d eps       ncg     rms          rms(c)
DAV:  13    -0.157517877717E+04   -0.82247E-04   -0.57450E-04  4005   0.539E-02    0.219E-01
DAV:  14    -0.157517878027E+04   -0.30967E-05   -0.80768E-05  2535   0.259E-02
   1 F= -.15751788E+04 E0= -.15751788E+04  d E =-.115296E-20
```

VASP's list of core levels for the supercell without the hole has it at -618.6417 eV. So the hole adds (-1575.179) − (-1592.304) + (-618.642) + 0.274 = -601.242 eV to the level's depth.

A hole in Hg1's 4f shell, on a 2×2×2 mesh. The settings with the hole are below, and then the last cycles without it and with it.

```
ENCUT = 450
LREAL = Auto
NBANDS = 220
ISMEAR = 0
SIGMA = 0.03
NELECT = 424.0
METAGGA = R2SCAN
ICORELEVEL = 2
CLNT = 2
CLN = 4
CLL = 3
CLZ = 1

       N       E                     dE             d eps       ncg     rms          rms(c)
DAV:   5    -0.159222518385E+04    0.10349E-03   -0.93023E-04  4635   0.967E-02    0.431E-01
DAV:   6    -0.159222516684E+04    0.17011E-04   -0.34160E-04  4335   0.113E-01
   1 F= -.15922252E+04 E0= -.15922252E+04  d E =-.656404E-50
the core state eigenenergies are
  33-  1s -83358.2483  2s -14813.3956  2p -12781.2479  3s  -3532.0579  3p  -2943.3346
       3d  -2325.9482  4s   -785.2188  4p   -591.1564  4d   -360.6807  4f   -104.9711

       N       E                     dE             d eps       ncg     rms          rms(c)
DAV:  20    -0.198977815322E+04   -0.49904E-04   -0.10226E-03  3990   0.571E-02    0.160E-01
DAV:  21    -0.198977816458E+04   -0.11357E-04   -0.53150E-05  2430   0.263E-02
   1 F= -.19897782E+04 E0= -.19897782E+04  d E =-.757668E-14
```

VASP's list of core levels for the supercell without the hole has it at -104.9711 eV. So the hole adds (-1989.778) − (-1592.225) + (-104.971) + 0.274 = -502.250 eV to the level's depth.

| Site | Depth (eV) | Hole taken from | What it adds (eV) | Sum (eV) |
| --- | --- | --- | --- | --- |
| I1 | 619.770 | I1 | -601.242 | 18.528 |
| Hg1 | 106.179 | Hg1 | -502.250 | -396.071 |

### CuAuI4, a competing phase

Within 0.02 Å its space group is C2/c, and its cell of 12 atoms has these vectors in Å, which fix x, y and z: a₁ = (0.0000, -4.5436, 0.0000); a₂ = (-8.3809, 2.2718, 0.0523); a₃ = (-0.6804, 2.2718, -10.4314). Each atom's number in VASP's tables for this cell (a supercell has its own), its site and its fractional coordinates are:

(This output is printed above, under “Field gradients at the nuclei of SrCuHg3Au2I12, polymorph S514”.)

(This table is printed above, under “Field gradients at the nuclei of SrCuHg3Au2I12, polymorph S514”.)

The ground state in r²SCAN, on a 6×3×3 mesh, where the highest filled level is at 3.3172 and the lowest empty one at 3.3708 eV. Its core levels, by atom, are:

```
       N       E                     dE             d eps       ncg     rms          rms(c)
DAV:  14    -0.319552192900E+03   -0.12920E-05   -0.79155E-06  2752   0.195E-02
   1 F= -.31955219E+03 E0= -.31955200E+03  d E =-.392530E-03

the core state eigenenergies are
   1-  1s  -8905.1978  2s  -1075.5369  2p   -931.1919  3s   -115.7282  3p    -72.3624
   2-  1s  -8905.1978  2s  -1075.5369  2p   -931.1919  3s   -115.7282  3p    -72.3624
   3-  1s -33095.2914  2s  -5133.5969  2p  -4613.2495  3s  -1041.1005  3p   -871.2924
       3d   -617.2103  4s   -180.9795  4p   -127.1996  4d    -48.1315
   4-  1s -33095.2914  2s  -5133.5969  2p  -4613.2495  3s  -1041.1005  3p   -871.2924
       3d   -617.2103  4s   -180.9795  4p   -127.1996  4d    -48.1315
   5-  1s -33095.2376  2s  -5133.5426  2p  -4613.1953  3s  -1041.0446  3p   -871.2366
       3d   -617.1547  4s   -180.9207  4p   -127.1404  4d    -48.0714
   6-  1s -33095.2377  2s  -5133.5426  2p  -4613.1953  3s  -1041.0446  3p   -871.2366
       3d   -617.1547  4s   -180.9207  4p   -127.1404  4d    -48.0714
   7-  1s -33095.2376  2s  -5133.5426  2p  -4613.1953  3s  -1041.0446  3p   -871.2366
       3d   -617.1547  4s   -180.9207  4p   -127.1404  4d    -48.0714
   8-  1s -33095.2914  2s  -5133.5969  2p  -4613.2495  3s  -1041.1005  3p   -871.2924
       3d   -617.2103  4s   -180.9795  4p   -127.1996  4d    -48.1315
   9-  1s -33095.2914  2s  -5133.5969  2p  -4613.2495  3s  -1041.1005  3p   -871.2924
       3d   -617.2103  4s   -180.9795  4p   -127.1996  4d    -48.1315
  10-  1s -33095.2377  2s  -5133.5426  2p  -4613.1953  3s  -1041.0446  3p   -871.2366
       3d   -617.1547  4s   -180.9207  4p   -127.1404  4d    -48.0714
  11-  1s -80957.4318  2s -14323.4933  2p -12390.3096  3s  -3397.3842  3p  -2835.0861
       3d  -2236.3374  4s   -745.8185  4p   -560.3878  4d   -337.4962  4f    -89.7362
  12-  1s -80957.4318  2s -14323.4933  2p -12390.3096  3s  -3397.3842  3p  -2835.0861
       3d  -2236.3374  4s   -745.8185  4p   -560.3878  4d   -337.4962  4f    -89.7362
```

The ground state in LAK, on a 6×3×3 mesh, where the highest filled level is at 3.5956 and the lowest empty one at 3.7245 eV. Its core levels, by atom, are:

```
       N       E                     dE             d eps       ncg     rms          rms(c)
DAV:  14     0.402489513631E+03    0.10431E-05   -0.24218E-06  2048   0.228E-02
   1 F= 0.40248951E+03 E0= 0.40248952E+03  d E =-.872864E-05

the core state eigenenergies are
   1-  1s  -8916.1423  2s  -1080.4689  2p   -936.8369  3s   -118.0198  3p    -74.2803
   2-  1s  -8916.1423  2s  -1080.4689  2p   -936.8369  3s   -118.0198  3p    -74.2803
   3-  1s -33119.4204  2s  -5147.0985  2p  -4627.9302  3s  -1046.3624  3p   -876.7258
       3d   -623.3355  4s   -183.5214  4p   -129.6443  4d    -50.0893
   4-  1s -33119.4204  2s  -5147.0985  2p  -4627.9302  3s  -1046.3624  3p   -876.7258
       3d   -623.3355  4s   -183.5214  4p   -129.6443  4d    -50.0893
   5-  1s -33119.3794  2s  -5147.0561  2p  -4627.8881  3s  -1046.3173  3p   -876.6808
       3d   -623.2908  4s   -183.4714  4p   -129.5936  4d    -50.0370
   6-  1s -33119.3795  2s  -5147.0561  2p  -4627.8881  3s  -1046.3174  3p   -876.6808
       3d   -623.2908  4s   -183.4714  4p   -129.5936  4d    -50.0370
   7-  1s -33119.3794  2s  -5147.0561  2p  -4627.8881  3s  -1046.3173  3p   -876.6808
       3d   -623.2908  4s   -183.4714  4p   -129.5936  4d    -50.0370
   8-  1s -33119.4204  2s  -5147.0985  2p  -4627.9302  3s  -1046.3624  3p   -876.7258
       3d   -623.3355  4s   -183.5214  4p   -129.6443  4d    -50.0893
   9-  1s -33119.4204  2s  -5147.0985  2p  -4627.9302  3s  -1046.3624  3p   -876.7258
       3d   -623.3355  4s   -183.5214  4p   -129.6443  4d    -50.0893
  10-  1s -33119.3795  2s  -5147.0561  2p  -4627.8881  3s  -1046.3174  3p   -876.6808
       3d   -623.2908  4s   -183.4714  4p   -129.5936  4d    -50.0370
  11-  1s -80991.3468  2s -14344.8755  2p -12413.7744  3s  -3406.8699  3p  -2845.1189
       3d  -2247.6944  4s   -750.2466  4p   -564.7573  4d   -341.9092  4f    -93.5069
  12-  1s -80991.3469  2s -14344.8756  2p -12413.7745  3s  -3406.8700  3p  -2845.1189
       3d  -2247.6945  4s   -750.2467  4p   -564.7574  4d   -341.9093  4f    -93.5070
```

A level's depth is the highest filled level less its own energy:

| Site | Shell | Depth in r²SCAN (eV) | Depth in LAK (eV) |
| --- | --- | --- | --- |
| Cu1 | 2p | 934.509 | 940.433 |
| I1 | 3d | 620.527 | 626.931 |
| I2 | 3d | 620.472 | 626.886 |
| Au1 | 4f | 93.053 | 97.103 |

Its holes are made in a supercell of 36 atoms, in which a hole's images lie at least 10.8 Å away. The electron leaves the cell, whose charge a uniform background cancels.

With a gap under 0.15 eV its permittivity wasn't calculated, so the images aren't corrected for, and only its lines' spacings can be set against another crystal's.

A hole in Cu1's 2p shell, on a 3×2×2 mesh. The hole pulls an empty level down to the valence top or below it, and the gap, which is negative if an empty level of one spin lies under a filled one of the other, goes from 0.06 to 0.01 eV. Electrons flow into that level, and the charge may spread. The settings with the hole are below, and then the last cycles without it and with it.

```
ENCUT = 450
LREAL = Auto
NBANDS = 158
ISMEAR = 0
SIGMA = 0.03
METAGGA = R2SCAN
ICORELEVEL = 2
CLNT = 1
CLN = 2
CLL = 1
CLZ = 1
NELECT = 300.0

       N       E                     dE             d eps       ncg     rms          rms(c)
DAV:  11    -0.962680337171E+03    0.86437E-04   -0.68028E-04  2368   0.431E-01    0.444E-02
DAV:  12    -0.962680341469E+03   -0.42986E-05   -0.32675E-04  2536   0.200E-01
   1 F= -.96268034E+03 E0= -.96267955E+03  d E =-.158540E-02
the core state eigenenergies are
   1-  1s  -8905.0123  2s  -1075.3518  2p   -931.0067  3s   -115.5485  3p    -72.1831

       N       E                     dE             d eps       ncg     rms          rms(c)
DAV:  15    -0.123387331631E+04   -0.51168E-04   -0.14196E-03  3772   0.162E-01    0.278E-01
DAV:  16    -0.123387331253E+04    0.37733E-05   -0.86546E-05  1696   0.735E-02
   1 F= -.12338733E+04 E0= -.12338719E+04  d E =-.278077E-02
```

VASP's list of core levels for the supercell without the hole has it at -931.0067 eV. So the hole adds (-1233.872) − (-962.680) + (-931.007) + 0.000 = -1202.199 eV to the level's depth.

A hole in I2's 3d shell, on a 3×2×2 mesh. The settings with the hole are below, and then the last cycles without it and with it.

```
ENCUT = 450
LREAL = Auto
NBANDS = 158
ISMEAR = 0
SIGMA = 0.03
METAGGA = R2SCAN
ICORELEVEL = 2
CLNT = 2
CLN = 3
CLL = 2
CLZ = 1
NELECT = 300.0

       N       E                     dE             d eps       ncg     rms          rms(c)
DAV:  11    -0.962669617567E+03    0.43339E-04   -0.46299E-04  2128   0.387E-01    0.258E-02
DAV:  12    -0.962669614073E+03    0.34940E-05   -0.62979E-05  1512   0.111E-01
   1 F= -.96266961E+03 E0= -.96266883E+03  d E =-.156200E-02
the core state eigenenergies are
   7-  1s -33095.0446  2s  -5133.3495  2p  -4613.0022  3s  -1040.8515  3p   -871.0434
       3d   -616.9615  4s   -180.7274  4p   -126.9471  4d    -47.8781

       N       E                     dE             d eps       ncg     rms          rms(c)
DAV:  15    -0.947430855575E+03   -0.68413E-04   -0.37180E-04  3264   0.184E-01    0.614E-02
DAV:  16    -0.947430859428E+03   -0.38535E-05   -0.45708E-05  1408   0.101E-01
   1 F= -.94743086E+03 E0= -.94743018E+03  d E =-.135437E-02
```

VASP's list of core levels for the supercell without the hole has it at -616.9615 eV. So the hole adds (-947.430) − (-962.669) + (-616.962) + 0.000 = -601.723 eV to the level's depth.

A hole in Au1's 4f shell, on a 3×2×2 mesh. The hole pulls an empty level down to the valence top or below it, and the gap, which is negative if an empty level of one spin lies under a filled one of the other, goes from 0.06 to 0.04 eV. Electrons flow into that level, and the charge may spread. The settings with the hole are below, and then the last cycles without it and with it.

```
ENCUT = 450
LREAL = Auto
NBANDS = 162
ISMEAR = 0
SIGMA = 0.03
NELECT = 308.0
METAGGA = R2SCAN
ICORELEVEL = 2
CLNT = 3
CLN = 4
CLL = 3
CLZ = 1

       N       E                     dE             d eps       ncg     rms          rms(c)
DAV:  17    -0.961938922550E+03   -0.69848E-04   -0.45598E-04  3240   0.239E-01    0.688E-02
DAV:  18    -0.961938941376E+03   -0.18826E-04   -0.19073E-04  2008   0.857E-02
   1 F= -.96193894E+03 E0= -.96193818E+03  d E =-.151772E-02
the core state eigenenergies are
  31-  1s -80957.2931  2s -14323.3556  2p -12390.1720  3s  -3397.2435  3p  -2834.9453
       3d  -2236.1971  4s   -745.6727  4p   -560.2415  4d   -337.3494  4f    -89.5882

       N       E                     dE             d eps       ncg     rms          rms(c)
DAV:  38    -0.133022604877E+04   -0.65579E-04   -0.55283E-04  2912   0.122E-01    0.107E-01
DAV:  39    -0.133022604663E+04    0.21378E-05   -0.22621E-05  1368   0.562E-02
   1 F= -.13302260E+04 E0= -.13302218E+04  d E =-.850005E-02
```

VASP's list of core levels for the supercell without the hole has it at -89.5882 eV. So the hole adds (-1330.222) − (-961.938) + (-89.588) + 0.000 = -457.872 eV to the level's depth.

| Site | Depth (eV) | Hole taken from | What it adds (eV) | Sum (eV) |
| --- | --- | --- | --- | --- |
| Cu1 | 934.509 | Cu1 | -1202.199 | -267.690 |
| I1 | 620.527 | I2 | -601.723 | 18.805 |
| I2 | 620.472 | I2 | -601.723 | 18.749 |
| Au1 | 93.053 | Au1 | -457.872 | -364.818 |

### SrI2, a competing phase

Within 0.02 Å its space group is Pnma, and its cell of 12 atoms has these vectors in Å, which fix x, y and z: a₁ = (0.0000, 4.8935, 0.0000); a₂ = (0.0000, 0.0000, 8.4483); a₃ = (12.3432, 0.0000, 0.0000). Each atom's number in VASP's tables for this cell (a supercell has its own), its site and its fractional coordinates are:

(This output is printed above, under “Field gradients at the nuclei of SrCuHg3Au2I12, polymorph S514”.)

(This table is printed above, under “Field gradients at the nuclei of SrCuHg3Au2I12, polymorph S514”.)

The ground state in r²SCAN, on a 5×3×2 mesh, where the highest filled level is at 1.6031 and the lowest empty one at 5.8189 eV. Its core levels, by atom, are:

```
       N       E                     dE             d eps       ncg     rms          rms(c)
DAV:   8    -0.299153979095E+03   -0.27484E-06   -0.29983E-06  1112   0.735E-03
   1 F= -.29915398E+03 E0= -.29915398E+03  d E =-.529806E-26

the core state eigenenergies are
   1-  1s -16012.4871  2s  -2179.3436  2p  -1940.5446  3s   -338.7655  3p   -260.4161
       3d   -130.6725
   2-  1s -16012.4871  2s  -2179.3436  2p  -1940.5446  3s   -338.7655  3p   -260.4161
       3d   -130.6725
   3-  1s -16012.4871  2s  -2179.3436  2p  -1940.5446  3s   -338.7655  3p   -260.4161
       3d   -130.6725
   4-  1s -16012.4871  2s  -2179.3436  2p  -1940.5446  3s   -338.7655  3p   -260.4161
       3d   -130.6725
   5-  1s -33095.3909  2s  -5133.7226  2p  -4613.3723  3s  -1041.2507  3p   -871.4425
       3d   -617.3589  4s   -181.1667  4p   -127.3906  4d    -48.3388
   6-  1s -33095.0984  2s  -5133.4288  2p  -4613.0787  3s  -1040.9549  3p   -871.1467
       3d   -617.0633  4s   -180.8678  4p   -127.0913  4d    -48.0387
   7-  1s -33095.0984  2s  -5133.4288  2p  -4613.0787  3s  -1040.9549  3p   -871.1467
       3d   -617.0633  4s   -180.8678  4p   -127.0913  4d    -48.0387
   8-  1s -33095.0984  2s  -5133.4288  2p  -4613.0787  3s  -1040.9549  3p   -871.1467
       3d   -617.0633  4s   -180.8678  4p   -127.0913  4d    -48.0387
   9-  1s -33095.3909  2s  -5133.7226  2p  -4613.3723  3s  -1041.2507  3p   -871.4425
       3d   -617.3589  4s   -181.1667  4p   -127.3906  4d    -48.3388
  10-  1s -33095.3909  2s  -5133.7226  2p  -4613.3723  3s  -1041.2507  3p   -871.4425
       3d   -617.3589  4s   -181.1667  4p   -127.3906  4d    -48.3388
  11-  1s -33095.0984  2s  -5133.4288  2p  -4613.0787  3s  -1040.9549  3p   -871.1467
       3d   -617.0633  4s   -180.8678  4p   -127.0913  4d    -48.0387
  12-  1s -33095.3909  2s  -5133.7226  2p  -4613.3723  3s  -1041.2507  3p   -871.4425
       3d   -617.3589  4s   -181.1667  4p   -127.3906  4d    -48.3388
```

The ground state in LAK, on a 5×3×2 mesh, where the highest filled level is at 1.7426 and the lowest empty one at 5.9145 eV. Its core levels, by atom, are:

```
       N       E                     dE             d eps       ncg     rms          rms(c)
DAV:  14     0.306480957256E+03   -0.33236E-06   -0.36913E-06  1160   0.986E-03
   1 F= 0.30648096E+03 E0= 0.30648096E+03  d E =-.399978E-26

the core state eigenenergies are
   1-  1s -16028.7514  2s  -2187.7415  2p  -1949.8519  3s   -342.5620  3p   -263.9993
       3d   -133.7680
   2-  1s -16028.7514  2s  -2187.7415  2p  -1949.8519  3s   -342.5620  3p   -263.9993
       3d   -133.7680
   3-  1s -16028.7514  2s  -2187.7415  2p  -1949.8519  3s   -342.5620  3p   -263.9993
       3d   -133.7680
   4-  1s -16028.7514  2s  -2187.7415  2p  -1949.8519  3s   -342.5620  3p   -263.9993
       3d   -133.7680
   5-  1s -33119.6779  2s  -5147.3714  2p  -4628.2019  3s  -1046.6449  3p   -877.0084
       3d   -623.6180  4s   -183.8167  4p   -129.9398  4d    -50.3955
   6-  1s -33119.3976  2s  -5147.0892  2p  -4627.9199  3s  -1046.3600  3p   -876.7234
       3d   -623.3332  4s   -183.5271  4p   -129.6498  4d    -50.1041
   7-  1s -33119.3976  2s  -5147.0892  2p  -4627.9199  3s  -1046.3600  3p   -876.7234
       3d   -623.3332  4s   -183.5271  4p   -129.6498  4d    -50.1041
   8-  1s -33119.3976  2s  -5147.0892  2p  -4627.9199  3s  -1046.3600  3p   -876.7234
       3d   -623.3332  4s   -183.5271  4p   -129.6498  4d    -50.1041
   9-  1s -33119.6779  2s  -5147.3714  2p  -4628.2019  3s  -1046.6449  3p   -877.0084
       3d   -623.6180  4s   -183.8167  4p   -129.9398  4d    -50.3955
  10-  1s -33119.6779  2s  -5147.3714  2p  -4628.2019  3s  -1046.6449  3p   -877.0084
       3d   -623.6180  4s   -183.8167  4p   -129.9398  4d    -50.3955
  11-  1s -33119.3976  2s  -5147.0892  2p  -4627.9199  3s  -1046.3600  3p   -876.7234
       3d   -623.3332  4s   -183.5271  4p   -129.6498  4d    -50.1041
  12-  1s -33119.6779  2s  -5147.3714  2p  -4628.2019  3s  -1046.6449  3p   -877.0084
       3d   -623.6180  4s   -183.8167  4p   -129.9398  4d    -50.3955
```

A level's depth is the highest filled level less its own energy:

| Site | Shell | Depth in r²SCAN (eV) | Depth in LAK (eV) |
| --- | --- | --- | --- |
| Sr1 | 3d | 132.276 | 135.511 |
| I1 | 3d | 618.962 | 625.361 |
| I2 | 3d | 618.666 | 625.076 |

Its holes are made in a supercell of 48 atoms, in which a hole's images lie at least 12.9 Å away. The electron leaves the cell, whose charge a uniform background cancels.

The charge's images are screened by the electrons' permittivity, which r²SCAN gives, for independent particles and at zero frequency, as:

```
  frequency dependent      REAL DIELECTRIC FUNCTION (independent particle, no local field effects) density-density
     E(ev)        X           Y           Z          XY          YZ          ZX
  --------------------------------------------------------------------------------------------------------------
    0.000000    3.843626    3.797178    3.913950    0.000000   -0.000000    0.000000
```

With it, Ewald's sum for a point charge in this supercell gives 0.422 eV, which the images have taken off the hole's energy and is added back.

A hole in Sr1's 3d shell, on a 2×2×2 mesh. The settings with the hole are below, and then the last cycles without it and with it.

```
ENCUT = 450
LREAL = Auto
NBANDS = 200
ISMEAR = 0
SIGMA = 0.03
METAGGA = R2SCAN
ICORELEVEL = 2
CLNT = 1
CLN = 3
CLL = 2
CLZ = 1
NELECT = 384.0

       N       E                     dE             d eps       ncg     rms          rms(c)
DAV:   6    -0.112581112842E+04   -0.87570E-04   -0.54841E-04  3720   0.541E-02    0.112E-01
DAV:   7    -0.112581117142E+04   -0.42995E-04   -0.14776E-04  2985   0.275E-02
   1 F= -.11258112E+04 E0= -.11258112E+04  d E =-.137101E-18
the core state eigenenergies are
   1-  1s -16012.8765  2s  -2179.7309  2p  -1940.9322  3s   -339.1494  3p   -260.7999
       3d   -131.0562

       N       E                     dE             d eps       ncg     rms          rms(c)
DAV:  12    -0.124924122017E+04   -0.10688E-04   -0.20156E-03  3480   0.654E-02    0.260E-01
DAV:  13    -0.124924119752E+04    0.22658E-04   -0.18715E-04  3255   0.191E-02
   1 F= -.12492412E+04 E0= -.12492412E+04  d E =-.912249E-19
```

VASP's list of core levels for the supercell without the hole has it at -131.0562 eV. So the hole adds (-1249.241) − (-1125.811) + (-131.056) + 0.422 = -254.065 eV to the level's depth.

A hole in I1's 3d shell, on a 2×2×2 mesh. The settings with the hole are below, and then the last cycles without it and with it.

```
ENCUT = 450
LREAL = Auto
NBANDS = 200
ISMEAR = 0
SIGMA = 0.03
METAGGA = R2SCAN
ICORELEVEL = 2
CLNT = 2
CLN = 3
CLL = 2
CLZ = 1
NELECT = 384.0

       N       E                     dE             d eps       ncg     rms          rms(c)
DAV:   6    -0.112109759763E+04   -0.20129E-03   -0.15398E-03  3480   0.792E-02    0.113E-01
DAV:   7    -0.112109759348E+04    0.41516E-05   -0.16191E-04  3360   0.247E-02
   1 F= -.11210976E+04 E0= -.11210976E+04  d E =-.668378E-19
the core state eigenenergies are
  17-  1s -33095.7922  2s  -5134.1244  2p  -4613.7740  3s  -1041.6533  3p   -871.8451
       3d   -617.7614  4s   -181.5706  4p   -127.7946  4d    -48.7432

       N       E                     dE             d eps       ncg     rms          rms(c)
DAV:  14    -0.110424095077E+04   -0.96667E-04   -0.10434E-03  3600   0.495E-02    0.202E-01
DAV:  15    -0.110424097364E+04   -0.22867E-04   -0.10834E-04  2880   0.178E-02
   1 F= -.11042410E+04 E0= -.11042410E+04  d E =-.510700E-15
```

VASP's list of core levels for the supercell without the hole has it at -617.7614 eV. So the hole adds (-1104.241) − (-1121.098) + (-617.761) + 0.422 = -600.483 eV to the level's depth.

A hole in I2's 3d shell, on a 2×2×2 mesh. The settings with the hole are below, and then the last cycles without it and with it.

```
ENCUT = 450
LREAL = Auto
NBANDS = 200
ISMEAR = 0
SIGMA = 0.03
METAGGA = R2SCAN
ICORELEVEL = 2
CLNT = 2
CLN = 3
CLL = 2
CLZ = 1
NELECT = 384.0

       N       E                     dE             d eps       ncg     rms          rms(c)
DAV:   6    -0.112109843569E+04   -0.19930E-03   -0.15269E-03  3480   0.787E-02    0.112E-01
DAV:   7    -0.112109843169E+04    0.40012E-05   -0.16184E-04  3345   0.248E-02
   1 F= -.11210984E+04 E0= -.11210984E+04  d E =-.460506E-19
the core state eigenenergies are
  17-  1s -33095.5070  2s  -5133.8372  2p  -4613.4871  3s  -1041.3632  3p   -871.5550
       3d   -617.4716  4s   -181.2759  4p   -127.4994  4d    -48.4467

       N       E                     dE             d eps       ncg     rms          rms(c)
DAV:  14    -0.110451126039E+04   -0.10201E-03   -0.10984E-03  3600   0.491E-02    0.113E-01
DAV:  15    -0.110451126868E+04   -0.82874E-05   -0.55287E-05  2550   0.135E-02
   1 F= -.11045113E+04 E0= -.11045113E+04  d E =-.152707E-15
```

VASP's list of core levels for the supercell without the hole has it at -617.4716 eV. So the hole adds (-1104.511) − (-1121.098) + (-617.472) + 0.422 = -600.463 eV to the level's depth.

| Site | Depth (eV) | Hole taken from | What it adds (eV) | Sum (eV) |
| --- | --- | --- | --- | --- |
| Sr1 | 132.276 | Sr1 | -254.065 | -121.789 |
| I1 | 618.962 | I1 | -600.483 | 18.479 |
| I2 | 618.666 | I2 | -600.463 | 18.204 |

### Au, a competing phase

Within 0.02 Å its space group is Fm-3m, and its cell of 1 atom has these vectors in Å, which fix x, y and z: a₁ = (0.0000, 2.0514, 2.0514); a₂ = (2.0514, 0.0000, 2.0514); a₃ = (2.0514, 2.0514, 0.0000). Each atom's number in VASP's tables for this cell (a supercell has its own), its site and its fractional coordinates are:

```
  1 Au1   0.50000 0.50000 0.50000
```

| Site | Atoms in the cell | Neighbours (within 1.2 times either atom's nearest, as they are or scaled by covalent radii, with no atom but hydrogen between; a cation among anions lists only those) |
| --- | --- | --- |
| Au1 | 1 | 12 Au at 2.90 Å |

The ground state in r²SCAN, on a 14×14×14 mesh, where the Fermi level is at 8.3817 eV. Its core levels, by atom, are:

```
       N       E                     dE             d eps       ncg     rms          rms(c)
DAV:   7    -0.498839658713E+02   -0.59089E-07   -0.11054E-08  2432   0.263E-03
   1 F= -.49883966E+02 E0= -.49883359E+02  d E =-.121470E-02

the core state eigenenergies are
   1-  1s -80951.9610  2s -14318.0118  2p -12384.8276  3s  -3391.9137  3p  -2829.6157
       3d  -2230.8646  4s   -740.3646  4p   -554.9352  4d   -332.0445  4f    -84.2882
```

The ground state in LAK, on a 14×14×14 mesh, where the Fermi level is at 8.8516 eV. Its core levels, by atom, are:

```
       N       E                     dE             d eps       ncg     rms          rms(c)
DAV:   7     0.565352377776E+02    0.10686E-06   -0.29416E-07  4275   0.188E-02
   1 F= 0.56535238E+02 E0= 0.56536059E+02  d E =-.164323E-02

the core state eigenenergies are
   1-  1s -80985.6348  2s -14339.1474  2p -12408.0455  3s  -3401.1644  3p  -2839.4138
       3d  -2241.9850  4s   -744.5748  4p   -559.0876  4d   -336.2407  4f    -87.8443
```

A level's depth is the Fermi level less its own energy:

| Site | Shell | Depth in r²SCAN (eV) | Depth in LAK (eV) |
| --- | --- | --- | --- |
| Au1 | 4f | 92.670 | 96.696 |

Its holes are made in a supercell of 27 atoms, in which a hole's images lie at least 8.7 Å away. It has no gap, so the electron stays in the cell, at the Fermi level.

A hole in Au1's 4f shell, on a 5×5×5 mesh. The settings with the hole are below, and then the last cycles without it and with it.

```
ENCUT = 450
LREAL = Auto
NBANDS = 165
ISMEAR = 0
SIGMA = 0.1
NELECT = 306.0
METAGGA = R2SCAN
ICORELEVEL = 2
CLNT = 1
CLN = 4
CLL = 3
CLZ = 1

       N       E                     dE             d eps       ncg     rms          rms(c)
DAV:   8    -0.136531378374E+04    0.30035E-04   -0.31191E-04  7676   0.184E-01    0.269E-02
DAV:   9    -0.136531380800E+04   -0.24262E-04   -0.22831E-04  6147   0.397E-02
   1 F= -.13653138E+04 E0= -.13652997E+04  d E =-.281264E-01
the core state eigenenergies are
   1-  1s -80951.3494  2s -14317.4011  2p -12384.2170  3s  -3391.3001  3p  -2829.0020
       3d  -2230.2515  4s   -739.7462  4p   -554.3163  4d   -331.4251  4f    -83.6677

       N       E                     dE             d eps       ncg     rms          rms(c)
DAV:   9    -0.173013749478E+04   -0.39438E-04   -0.13851E-03 10802   0.214E-01    0.527E-01
DAV:  10    -0.173013749936E+04   -0.45795E-05   -0.13648E-04  5215   0.905E-02
   1 F= -.17301375E+04 E0= -.17301057E+04  d E =-.635654E-01
```

VASP's list of core levels for the supercell without the hole has it at -83.6677 eV, and that run has its Fermi level at 9.2103 eV. So the hole adds (-1730.106) − (-1365.300) + (-83.668) − (9.210) = -457.684 eV to the level's depth.

| Site | Depth (eV) | Hole taken from | What it adds (eV) | Sum (eV) |
| --- | --- | --- | --- | --- |
| Au1 | 92.670 | Au1 | -457.684 | -365.014 |

### Shifts

The mean of I's sums in HgI2, weighted by atoms, is 18.528 eV. So I1's line lies at 19.019 − (18.528) = +0.49 eV from it. The column without the hole is the same difference of the depths alone, and the error bar is how much that changes in LAK.

| Element | Reference | Mean of its sums (eV) |
| --- | --- | --- |
| Cu | S514 itself, for want of another | -267.373 |
| Sr | SrI2 | -121.789 |
| I | HgI2 | 18.528 |
| Au | Au | -365.014 |
| Hg | HgI2 | -396.071 |

| Line | Phase | Site | Atoms | Reference | Shift (eV) | That shell's level, without the hole (eV) | Own hole |
| --- | --- | --- | --- | --- | --- | --- | --- |
| Cu 2p | S514 | Cu1 | 1 | none | no reference |  | yes |
| Sr 3d | S514 | Sr1 | 1 | SrI2 | +0.33 ± 0.12 | +0.66 | yes |
| I 3d | S514 | I1 | 1 | HgI2 | +0.49 ± 0.03 | +0.36 | no |
| I 3d | S514 | I2 | 1 | HgI2 | -0.04 ± 0.02 | +0.58 | yes |
| I 3d | S514 | I3 | 1 | HgI2 | +0.18 ± 0.08 | +0.19 | yes |
| I 3d | S514 | I4 | 1 | HgI2 | +0.51 ± 0.04 | +0.38 | yes |
| I 3d | S514 | I5 | 1 | HgI2 | +0.64 ± 0.07 | +0.41 | yes |
| I 3d | S514 | I6 | 1 | HgI2 | +0.07 ± 0.08 | +0.08 | no |
| I 3d | S514 | I7 | 1 | HgI2 | +0.41 ± 0.04 | +0.26 | yes |
| I 3d | S514 | I8 | 1 | HgI2 | +0.53 ± 0.02 | +1.07 | yes |
| I 3d | S514 | I9 | 1 | HgI2 | +0.43 ± 0.05 | +0.28 | no |
| I 3d | S514 | I10 | 1 | HgI2 | +0.13 ± 0.02 | +0.39 | yes |
| I 3d | S514 | I11 | 1 | HgI2 | +0.10 ± 0.04 | -0.32 | yes |
| I 3d | S514 | I12 | 1 | HgI2 | +0.72 ± 0.04 | +1.14 | yes |
| I 3d | SrI2 | I1 | 4 | HgI2 | -0.05 ± 0.01 | -0.81 | yes |
| I 3d | SrI2 | I2 | 4 | HgI2 | -0.32 ± 0.02 | -1.10 | yes |
| Au 4f | S514 | Au1 | 1 | Au | -0.79 ± 0.01 | -0.74 | yes |
| Au 4f | S514 | Au2 | 1 | Au | -0.44 ± <0.01 | -0.54 | yes |
| Hg 4f | S514 | Hg1 | 1 | HgI2 | +0.58 ± 0.05 | +0.51 | yes |
| Hg 4f | S514 | Hg2 | 1 | HgI2 | +0.64 ± 0.06 | +0.55 | yes |
| Hg 4f | S514 | Hg3 | 1 | HgI2 | +0.57 ± 0.06 | +0.51 | no |

Where a hole closes the gap in one of two crystals that are compared, that crystal's correction for images is added to the ± of that line's shifts and spacings, and where it does in both, the difference between their corrections is.

The spacing of two elements' lines needs no valence top, and no correction for images while both holes stay compact, so its change from a competing phase is the surer mark. Its error bar is how much the same change, taken from the depths alone, differs in LAK.

| Lines | Phase | Competing phase | Difference of the mean sums (eV) | The same in the competing phase (eV) | Change (eV) |
| --- | --- | --- | --- | --- | --- |
| I 3d − Cu 2p | S514 | CuAuI4 | 286.249 | 286.467 | -0.22 ± 0.04 |
| Au 4f − Cu 2p | S514 | CuAuI4 | -98.258 | -97.128 | -1.13 ± 0.10 |
| I 3d − Sr 3d | S514 | SrI2 | 140.334 | 140.130 | +0.20 ± 0.08 |
| Au 4f − I 3d | S514 | CuAuI4 | -384.507 | -383.595 | -0.91 ± 0.06 |
| Hg 4f − I 3d | S514 | HgI2 | -414.349 | -414.598 | +0.25 ± 0.01 |

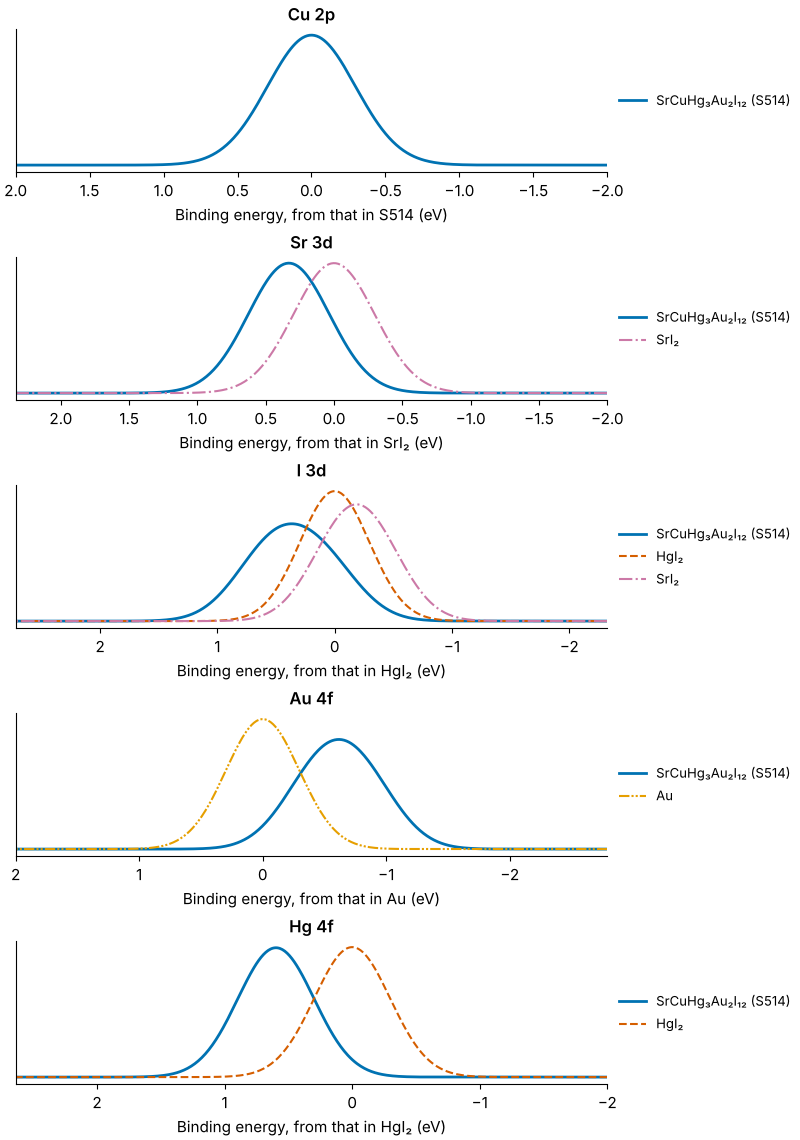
The core-level photoemission lines of SrCuHg3Au2I12 (S514) and of its competing phases, with a core hole, in r²SCAN. Each crystal's energies are counted from its own valence top, or Fermi level if it has no gap, so unless both are metals, an offset between two crystals' lines includes the difference between those zeros. Each panel's zero is the mean line of the phase that its axis names. No competing phase is drawn for Cu. Lines are drawn 0.7 eV wide, without spin–orbit partners or satellites.

Each is the whole time from the start to the converged result. Like runs can differ several times over from one machine to another.

```
```

## Valence photoemission of SrCuHg3Au2I12, polymorph S514

An X-ray ejects a valence electron from close to a nucleus, where its orbital is much as in the free atom. So the spectrum is the density of filled states, with each element's s, p, d and f parts weighted by that atomic shell's cross-section: I(E) = Σ (σ/s) × D(E), with s the share that is explained below. The weights fall at different rates as the photons harden, so two photon energies tell the orbitals apart.

The states are from r²SCAN, at a cutoff of 500 eV, on the structure that r²SCAN+rVV10 relaxed, and are repeated in LAK, a meta-GGA of another design, for an error bar. Their energies are Kohn–Sham levels, which put localised bands at too small a binding energy. Spin–orbit splitting, satellites, lifetimes and the angle of emission are left out. Spectra are broadened to 0.6 eV at half height.

A cross-section is for a whole electron, while D(E) counts only the part of each state that lies inside the atoms' spheres. So each cross-section is divided by the share of the free atom's orbital that lies inside the same sphere. That is rough where the share is small, as for a cation's empty outer shells.

Nothing bound by more than 34 eV is shown.

Polymorph S514 has the space group P1 and 19 atoms in its cell. Taken as metals: SrCuHg3Au2I12, Au.

For reference, HgI2, CuAuI4, SrI2 and Au are relaxed in the same way and put through the same calculation. They made up the lowest mixture of competing phases at 0 K in the learned potential of the structure search. DFT may favour another mixture, so a sample that split could hold other phases, with other spectra.

The cross-sections are calculated for free atoms in their ground configurations, in the Hartree–Fock–Slater model, without relativity. For each electron of a shell l they are σ = (4π²αω/3)[l R(l − 1)² + (l + 1) R(l + 1)²]/(2l + 1), with R the radial dipole integral to the continuum. Each orbital is given the cross-section of the element's outermost shell of that kind. Where the filled s or p shell beneath is in the valence too, states within 6 eV of that deep band's peak are given the deep shell's cross-section instead. A d or f part with no such shell in the valence is mostly the neighbours' tails, and gets no weight.

| Shell | Level in the free atom (eV) | Barns per electron at 1.5 keV | Barns per electron at 6 keV | Radius set for the sphere (Å) | Share inside it |
| --- | --- | --- | --- | --- | --- |
| Cu 4s | -6.9 | 288 | 15.4 | 1.32 | 0.382 |
| Cu 4p | -3.4 | 62.2 | 1.28 | 1.32 | 0.0978 |
| Cu 3d | -10.2 | 784 | 3.57 | 1.32 | 0.975 |
| Sr 5p | -2.9 | 72.1 | 2.2 | 1.45 | 0.0359 |
| Sr 4p | -27.7 | 1700 | 52.2 | 1.45 | 0.968 |
| Sr 4d | -4.0 | 280 | 2.1 | 1.45 | 0.616 |
| I 5s | -19.5 | 979 | 67.7 | 1.39 | 0.841 |
| I 5p | -10.0 | 768 | 36.1 | 1.39 | 0.669 |
| Au 6s | -6.5 | 273 | 21.2 | 1.36 | 0.304 |
| Au 6p | -3.3 | 84.4 | 5.98 | 1.36 | 0.0732 |
| Au 5d | -12.6 | 2590 | 94.9 | 1.36 | 0.938 |
| Hg 6s | -7.7 | 355 | 27.6 | 1.32 | 0.361 |
| Hg 6p | -3.6 | 130 | 9.32 | 1.32 | 0.107 |
| Hg 5d | -17.3 | 2990 | 113 | 1.32 | 0.955 |
| Sr 5s | -5.0 | 171 | 10.7 | 1.45 | 0.14 |

### SrCuHg3Au2I12, polymorph S514

In r²SCAN, on a 9×5×2 mesh, the Fermi level is at 2.6034 eV. The settings and the last cycles are below, and then, as a sample of VASP's projections, those of the highest filled band at the first k-point. The atoms are 1 Cu, 1 Sr, 12 I, 2 Au, 3 Hg, in that order.

```
ENCUT = 500
ISMEAR = 0
SIGMA = 0.1
METAGGA = R2SCAN
LORBIT = 1
RWIGS = 1.32 1.45 1.39 1.36 1.32

       N       E                     dE             d eps       ncg     rms          rms(c)
DAV:  19    -0.582418672620E+03   -0.75475E-05   -0.22454E-04 11730   0.459E-02    0.129E-01
DAV:  20    -0.582418665620E+03    0.69995E-05   -0.70421E-06  7590   0.240E-02
   1 F= -.58241867E+03 E0= -.58240449E+03  d E =-.283566E-01

band   101 # energy    2.19697118 # occ.  1.99999999
ion      s     py     pz     px    dxy    dyz    dz2    dxz  x2-y2  fy3x2   fxyz   fyz2    fz3   fxz2   fzx2    fx3    tot
    1  0.000  0.007  0.001  0.001  0.006  0.127  0.000  0.070  0.058  0.000  0.000  0.000  0.000  0.000  0.000  0.000  0.271
    2  0.000  0.000  0.000  0.000  0.000  0.001  0.001  0.000  0.000  0.000  0.000  0.000  0.000  0.000  0.000  0.000  0.003
    3  0.000  0.001  0.002  0.000  0.000  0.000  0.000  0.000  0.000  0.000  0.000  0.000  0.000  0.000  0.000  0.000  0.002
    4  0.000  0.002  0.019  0.035  0.000  0.000  0.000  0.000  0.000  0.000  0.000  0.000  0.000  0.000  0.000  0.000  0.056
    5  0.000  0.058  0.004  0.031  0.000  0.000  0.000  0.000  0.000  0.000  0.000  0.000  0.000  0.000  0.000  0.000  0.094
    6  0.000  0.000  0.003  0.002  0.000  0.000  0.000  0.000  0.000  0.000  0.000  0.000  0.000  0.000  0.000  0.000  0.004
    7  0.000  0.008  0.005  0.003  0.000  0.000  0.000  0.000  0.000  0.000  0.000  0.000  0.000  0.000  0.000  0.000  0.016
    8  0.000  0.079  0.022  0.005  0.000  0.000  0.000  0.000  0.000  0.000  0.000  0.000  0.000  0.000  0.000  0.000  0.106
    9  0.000  0.000  0.002  0.001  0.000  0.000  0.000  0.000  0.000  0.000  0.000  0.000  0.000  0.000  0.000  0.000  0.003
   10  0.000  0.000  0.000  0.013  0.000  0.000  0.000  0.000  0.000  0.000  0.000  0.000  0.000  0.000  0.000  0.000  0.014
   11  0.000  0.000  0.003  0.003  0.000  0.000  0.000  0.000  0.000  0.000  0.000  0.000  0.000  0.000  0.000  0.000  0.006
   12  0.000  0.002  0.001  0.001  0.000  0.000  0.000  0.000  0.000  0.000  0.000  0.000  0.000  0.000  0.000  0.000  0.004
   13  0.000  0.005  0.008  0.000  0.000  0.000  0.000  0.000  0.000  0.000  0.000  0.000  0.000  0.000  0.000  0.000  0.014
   14  0.000  0.022  0.036  0.039  0.000  0.000  0.000  0.000  0.000  0.000  0.000  0.000  0.000  0.000  0.000  0.000  0.098
   15  0.000  0.000  0.001  0.001  0.004  0.000  0.010  0.010  0.012  0.000  0.000  0.000  0.000  0.000  0.000  0.000  0.039
   16  0.002  0.001  0.001  0.001  0.000  0.010  0.001  0.000  0.007  0.000  0.000  0.000  0.000  0.000  0.000  0.000  0.024
   17  0.000  0.000  0.000  0.000  0.000  0.000  0.000  0.000  0.000  0.000  0.000  0.000  0.000  0.000  0.000  0.000  0.000
   18  0.000  0.000  0.000  0.000  0.000  0.000  0.001  0.001  0.000  0.000  0.000  0.000  0.000  0.000  0.000  0.000  0.002
   19  0.000  0.000  0.000  0.000  0.000  0.000  0.000  0.000  0.000  0.000  0.000  0.000  0.000  0.000  0.000  0.000  0.000
tot    0.004  0.185  0.109  0.135  0.010  0.139  0.013  0.082  0.078  0.000  0.000  0.000  0.001  0.000  0.000  0.000  0.758
```

In LAK, on a 9×5×2 mesh, the Fermi level is at 2.8619 eV. The settings and the last cycles are below, and then, as a sample of VASP's projections, those of the highest filled band at the first k-point. The atoms are 1 Cu, 1 Sr, 12 I, 2 Au, 3 Hg, in that order.

```
ENCUT = 500
ISMEAR = 0
SIGMA = 0.1
METAGGA = LAK
LORBIT = 1
RWIGS = 1.32 1.45 1.39 1.36 1.32

       N       E                     dE             d eps       ncg     rms          rms(c)
DAV:  22     0.708143205993E+03   -0.12134E-03   -0.72607E-04 13065   0.781E-02    0.122E-01
DAV:  23     0.708143194848E+03   -0.11145E-04   -0.32916E-05  9525   0.390E-02
   1 F= 0.70814319E+03 E0= 0.70815694E+03  d E =-.274942E-01

band   101 # energy    2.44467403 # occ.  2.00000000
ion      s     py     pz     px    dxy    dyz    dz2    dxz  x2-y2  fy3x2   fxyz   fyz2    fz3   fxz2   fzx2    fx3    tot
    1  0.000  0.008  0.001  0.000  0.003  0.166  0.000  0.013  0.069  0.000  0.000  0.000  0.000  0.000  0.000  0.000  0.261
    2  0.000  0.000  0.000  0.000  0.000  0.001  0.001  0.000  0.000  0.000  0.000  0.000  0.000  0.000  0.000  0.000  0.003
    3  0.000  0.000  0.002  0.000  0.000  0.000  0.000  0.000  0.000  0.000  0.000  0.000  0.000  0.000  0.000  0.000  0.003
    4  0.000  0.000  0.034  0.065  0.000  0.000  0.000  0.000  0.000  0.000  0.000  0.000  0.000  0.000  0.000  0.000  0.099
    5  0.000  0.064  0.002  0.009  0.000  0.000  0.000  0.000  0.000  0.000  0.000  0.000  0.000  0.000  0.000  0.000  0.075
    6  0.000  0.000  0.002  0.001  0.000  0.000  0.000  0.000  0.000  0.000  0.000  0.000  0.000  0.000  0.000  0.000  0.004
    7  0.000  0.008  0.006  0.002  0.000  0.000  0.000  0.000  0.000  0.000  0.000  0.000  0.000  0.000  0.000  0.000  0.016
    8  0.000  0.082  0.025  0.000  0.000  0.000  0.000  0.000  0.000  0.000  0.000  0.000  0.000  0.000  0.000  0.000  0.108
    9  0.000  0.000  0.003  0.001  0.000  0.000  0.000  0.000  0.000  0.000  0.000  0.000  0.000  0.000  0.000  0.000  0.004
   10  0.000  0.000  0.000  0.010  0.000  0.000  0.000  0.000  0.000  0.000  0.000  0.000  0.000  0.000  0.000  0.000  0.012
   11  0.000  0.000  0.004  0.005  0.000  0.000  0.000  0.000  0.000  0.000  0.000  0.000  0.000  0.000  0.000  0.000  0.009
   12  0.000  0.000  0.002  0.000  0.000  0.000  0.000  0.000  0.000  0.000  0.000  0.000  0.000  0.000  0.000  0.000  0.003
   13  0.000  0.004  0.008  0.000  0.000  0.000  0.000  0.000  0.000  0.000  0.000  0.000  0.000  0.000  0.000  0.000  0.013
   14  0.000  0.018  0.032  0.008  0.000  0.000  0.000  0.000  0.000  0.000  0.000  0.000  0.000  0.000  0.000  0.000  0.060
   15  0.002  0.000  0.001  0.002  0.011  0.000  0.018  0.018  0.008  0.000  0.000  0.000  0.000  0.000  0.000  0.000  0.061
   16  0.000  0.000  0.002  0.002  0.001  0.009  0.000  0.000  0.003  0.000  0.000  0.000  0.000  0.000  0.000  0.000  0.018
   17  0.000  0.000  0.000  0.000  0.000  0.000  0.000  0.000  0.000  0.000  0.000  0.000  0.000  0.000  0.000  0.000  0.001
   18  0.000  0.000  0.000  0.000  0.000  0.000  0.001  0.001  0.000  0.000  0.000  0.000  0.000  0.000  0.000  0.000  0.002
   19  0.000  0.000  0.000  0.000  0.000  0.000  0.000  0.000  0.000  0.000  0.000  0.000  0.000  0.000  0.000  0.000  0.001
tot    0.004  0.187  0.125  0.107  0.015  0.177  0.021  0.032  0.081  0.001  0.000  0.000  0.001  0.000  0.000  0.000  0.750
```

The filled states of r²SCAN, per eV and atom, summed from VASP's projections with a Gaussian of standard deviation 0.15 eV, and the two spectra in barns per eV and atom, are below. Rows with next to no filled states are left out.

| Binding energy (eV) | Cu s | Cu p | Cu d | Sr p | Sr d | I s | I p | I d | Au s | Au p | Au d | Hg s | Hg p | Hg d | At 1.5 keV | At 6 keV |
| --- | --- | --- | --- | --- | --- | --- | --- | --- | --- | --- | --- | --- | --- | --- | --- | --- |
| -0.4 | 0.000 | 0.000 | 0.000 | 0.000 | 0.000 | 0.000 | 0.001 | 0.000 | 0.000 | 0.000 | 0.001 | 0.000 | 0.000 | 0.000 | 19 | 0.73 |
| -0.2 | 0.000 | 0.000 | 0.004 | 0.000 | 0.000 | 0.000 | 0.011 | 0.000 | 0.001 | 0.000 | 0.008 | 0.000 | 0.000 | 0.000 | 58.4 | 2.23 |
| 0.0 | 0.000 | 0.000 | 0.012 | 0.000 | 0.000 | 0.001 | 0.036 | 0.000 | 0.002 | 0.000 | 0.026 | 0.000 | 0.000 | 0.000 | 123 | 4.68 |
| 0.2 | 0.000 | 0.001 | 0.021 | 0.000 | 0.000 | 0.001 | 0.052 | 0.000 | 0.002 | 0.000 | 0.030 | 0.000 | 0.000 | 0.000 | 227 | 8.62 |
| 0.4 | 0.000 | 0.002 | 0.072 | 0.000 | 0.000 | 0.001 | 0.149 | 0.001 | 0.002 | 0.002 | 0.030 | 0.001 | 0.000 | 0.003 | 429 | 16.5 |
| 0.6 | 0.000 | 0.004 | 0.133 | 0.000 | 0.001 | 0.001 | 0.388 | 0.001 | 0.004 | 0.003 | 0.049 | 0.003 | 0.001 | 0.014 | 735 | 29.1 |
| 0.8 | 0.001 | 0.004 | 0.136 | 0.001 | 0.002 | 0.002 | 0.638 | 0.001 | 0.004 | 0.003 | 0.054 | 0.007 | 0.002 | 0.031 | 1040 | 42 |
| 1.0 | 0.001 | 0.004 | 0.165 | 0.001 | 0.004 | 0.003 | 0.780 | 0.002 | 0.004 | 0.003 | 0.059 | 0.008 | 0.003 | 0.037 | 1230 | 50 |
| 1.2 | 0.001 | 0.003 | 0.196 | 0.001 | 0.005 | 0.003 | 0.749 | 0.002 | 0.004 | 0.003 | 0.064 | 0.006 | 0.004 | 0.032 | 1280 | 51.3 |
| 1.4 | 0.000 | 0.002 | 0.219 | 0.002 | 0.005 | 0.004 | 0.674 | 0.002 | 0.004 | 0.004 | 0.068 | 0.005 | 0.004 | 0.028 | 1230 | 48.2 |
| 1.6 | 0.001 | 0.002 | 0.234 | 0.002 | 0.005 | 0.004 | 0.563 | 0.002 | 0.003 | 0.004 | 0.072 | 0.003 | 0.005 | 0.022 | 1140 | 43.9 |
| 1.8 | 0.001 | 0.003 | 0.177 | 0.002 | 0.004 | 0.004 | 0.490 | 0.002 | 0.004 | 0.005 | 0.078 | 0.003 | 0.006 | 0.018 | 1060 | 40.9 |
| 2.0 | 0.000 | 0.002 | 0.156 | 0.002 | 0.004 | 0.004 | 0.470 | 0.002 | 0.004 | 0.007 | 0.098 | 0.002 | 0.008 | 0.015 | 1020 | 39.9 |
| 2.2 | 0.001 | 0.002 | 0.142 | 0.002 | 0.003 | 0.004 | 0.440 | 0.002 | 0.004 | 0.007 | 0.114 | 0.002 | 0.011 | 0.012 | 1030 | 40.4 |
| 2.4 | 0.001 | 0.003 | 0.124 | 0.002 | 0.002 | 0.005 | 0.429 | 0.002 | 0.005 | 0.005 | 0.124 | 0.002 | 0.015 | 0.010 | 1090 | 43 |
| 2.6 | 0.001 | 0.005 | 0.139 | 0.001 | 0.002 | 0.006 | 0.454 | 0.003 | 0.005 | 0.004 | 0.185 | 0.002 | 0.018 | 0.010 | 1240 | 48.5 |
| 2.8 | 0.001 | 0.007 | 0.146 | 0.001 | 0.002 | 0.006 | 0.465 | 0.003 | 0.006 | 0.005 | 0.268 | 0.002 | 0.019 | 0.009 | 1390 | 54 |
| 3.0 | 0.001 | 0.007 | 0.120 | 0.001 | 0.001 | 0.006 | 0.419 | 0.003 | 0.008 | 0.005 | 0.310 | 0.002 | 0.015 | 0.008 | 1440 | 55.9 |
| 3.2 | 0.002 | 0.006 | 0.088 | 0.001 | 0.001 | 0.005 | 0.334 | 0.003 | 0.009 | 0.005 | 0.322 | 0.001 | 0.010 | 0.006 | 1390 | 53.6 |
| 3.4 | 0.004 | 0.005 | 0.058 | 0.001 | 0.001 | 0.005 | 0.250 | 0.002 | 0.008 | 0.005 | 0.335 | 0.002 | 0.006 | 0.004 | 1250 | 48.3 |
| 3.6 | 0.007 | 0.003 | 0.030 | 0.000 | 0.001 | 0.004 | 0.181 | 0.002 | 0.005 | 0.006 | 0.284 | 0.003 | 0.002 | 0.003 | 1050 | 40.8 |
| 3.8 | 0.006 | 0.002 | 0.015 | 0.000 | 0.000 | 0.004 | 0.127 | 0.001 | 0.005 | 0.005 | 0.221 | 0.004 | 0.001 | 0.002 | 849 | 33.3 |
| 4.0 | 0.006 | 0.001 | 0.009 | 0.000 | 0.000 | 0.005 | 0.098 | 0.001 | 0.004 | 0.004 | 0.175 | 0.011 | 0.000 | 0.004 | 733 | 29.6 |
| 4.2 | 0.004 | 0.001 | 0.006 | 0.000 | 0.000 | 0.009 | 0.100 | 0.001 | 0.003 | 0.003 | 0.136 | 0.044 | 0.000 | 0.014 | 797 | 33.4 |
| 4.4 | 0.005 | 0.002 | 0.008 | 0.000 | 0.000 | 0.015 | 0.184 | 0.003 | 0.006 | 0.004 | 0.235 | 0.108 | 0.000 | 0.040 | 990 | 42.3 |
| 4.6 | 0.006 | 0.002 | 0.009 | 0.000 | 0.000 | 0.013 | 0.200 | 0.003 | 0.009 | 0.005 | 0.272 | 0.116 | 0.000 | 0.048 | 1050 | 44.7 |
| 4.8 | 0.005 | 0.001 | 0.007 | 0.000 | 0.000 | 0.005 | 0.105 | 0.002 | 0.008 | 0.003 | 0.206 | 0.047 | 0.000 | 0.021 | 899 | 37.2 |
| 5.0 | 0.009 | 0.001 | 0.005 | 0.000 | 0.000 | 0.004 | 0.061 | 0.002 | 0.008 | 0.002 | 0.201 | 0.009 | 0.000 | 0.005 | 697 | 28.1 |
| 5.2 | 0.009 | 0.001 | 0.003 | 0.000 | 0.000 | 0.006 | 0.067 | 0.002 | 0.016 | 0.001 | 0.152 | 0.001 | 0.000 | 0.001 | 536 | 21.5 |
| 5.4 | 0.005 | 0.001 | 0.002 | 0.000 | 0.000 | 0.007 | 0.074 | 0.002 | 0.022 | 0.001 | 0.098 | 0.000 | 0.000 | 0.001 | 393 | 16.1 |
| 5.6 | 0.002 | 0.000 | 0.001 | 0.000 | 0.000 | 0.004 | 0.044 | 0.001 | 0.012 | 0.000 | 0.054 | 0.000 | 0.000 | 0.001 | 287 | 11.9 |
| 5.8 | 0.002 | 0.001 | 0.002 | 0.000 | 0.000 | 0.004 | 0.048 | 0.002 | 0.014 | 0.000 | 0.051 | 0.000 | 0.000 | 0.001 | 290 | 11.9 |
| 6.0 | 0.003 | 0.001 | 0.002 | 0.000 | 0.000 | 0.003 | 0.045 | 0.001 | 0.015 | 0.000 | 0.039 | 0.000 | 0.000 | 0.010 | 627 | 24.5 |
| 6.2 | 0.002 | 0.000 | 0.001 | 0.000 | 0.000 | 0.002 | 0.024 | 0.001 | 0.009 | 0.000 | 0.017 | 0.000 | 0.000 | 0.249 | 1710 | 65.2 |
| 6.4 | 0.000 | 0.000 | 0.000 | 0.000 | 0.000 | 0.004 | 0.012 | 0.001 | 0.002 | 0.000 | 0.003 | 0.000 | 0.000 | 1.269 | 3400 | 128 |
| 6.6 | 0.000 | 0.000 | 0.000 | 0.000 | 0.000 | 0.005 | 0.019 | 0.002 | 0.000 | 0.000 | 0.000 | 0.000 | 0.000 | 1.721 | 4540 | 172 |
| 6.8 | 0.000 | 0.000 | 0.000 | 0.000 | 0.000 | 0.005 | 0.032 | 0.004 | 0.000 | 0.000 | 0.000 | 0.001 | 0.000 | 1.607 | 4380 | 166 |
| 7.0 | 0.000 | 0.000 | 0.000 | 0.000 | 0.000 | 0.022 | 0.053 | 0.005 | 0.000 | 0.000 | 0.000 | 0.004 | 0.000 | 0.960 | 3280 | 125 |
| 7.2 | 0.000 | 0.000 | 0.000 | 0.000 | 0.000 | 0.031 | 0.064 | 0.005 | 0.000 | 0.000 | 0.000 | 0.005 | 0.000 | 0.599 | 2000 | 76.7 |
| 7.4 | 0.000 | 0.000 | 0.000 | 0.000 | 0.000 | 0.009 | 0.021 | 0.002 | 0.000 | 0.000 | 0.000 | 0.001 | 0.000 | 0.186 | 942 | 36.3 |
| 7.6 | 0.000 | 0.000 | 0.000 | 0.000 | 0.000 | 0.001 | 0.001 | 0.000 | 0.000 | 0.000 | 0.000 | 0.000 | 0.000 | 0.013 | 302 | 11.7 |
| 11.6 | 0.000 | 0.000 | 0.000 | 0.000 | 0.000 | 0.018 | 0.000 | 0.000 | 0.000 | 0.000 | 0.000 | 0.000 | 0.000 | 0.000 | 68 | 4.62 |
| 11.8 | 0.000 | 0.000 | 0.000 | 0.001 | 0.000 | 0.137 | 0.000 | 0.000 | 0.000 | 0.000 | 0.000 | 0.000 | 0.000 | 0.001 | 174 | 11.9 |
| 12.0 | 0.000 | 0.000 | 0.000 | 0.002 | 0.000 | 0.230 | 0.000 | 0.000 | 0.000 | 0.000 | 0.000 | 0.000 | 0.000 | 0.001 | 353 | 24.1 |
| 12.2 | 0.001 | 0.001 | 0.001 | 0.002 | 0.000 | 0.439 | 0.001 | 0.000 | 0.000 | 0.000 | 0.000 | 0.000 | 0.002 | 0.002 | 649 | 44.1 |
| 12.4 | 0.002 | 0.002 | 0.002 | 0.003 | 0.000 | 0.984 | 0.003 | 0.000 | 0.000 | 0.001 | 0.001 | 0.002 | 0.006 | 0.009 | 965 | 65.3 |
| 12.6 | 0.002 | 0.001 | 0.001 | 0.002 | 0.000 | 0.999 | 0.004 | 0.000 | 0.001 | 0.001 | 0.003 | 0.006 | 0.004 | 0.020 | 1040 | 70.2 |
| 12.8 | 0.000 | 0.000 | 0.000 | 0.001 | 0.000 | 0.654 | 0.003 | 0.000 | 0.001 | 0.001 | 0.002 | 0.010 | 0.001 | 0.021 | 836 | 56 |
| 13.0 | 0.000 | 0.000 | 0.000 | 0.000 | 0.000 | 0.343 | 0.002 | 0.000 | 0.001 | 0.001 | 0.001 | 0.006 | 0.000 | 0.010 | 559 | 37.4 |
| 13.2 | 0.001 | 0.001 | 0.001 | 0.000 | 0.000 | 0.267 | 0.001 | 0.000 | 0.002 | 0.002 | 0.004 | 0.002 | 0.000 | 0.002 | 382 | 25.6 |
| 13.4 | 0.001 | 0.001 | 0.001 | 0.000 | 0.000 | 0.245 | 0.001 | 0.000 | 0.004 | 0.002 | 0.005 | 0.000 | 0.000 | 0.000 | 286 | 19.2 |
| 13.6 | 0.001 | 0.001 | 0.000 | 0.000 | 0.000 | 0.160 | 0.001 | 0.000 | 0.004 | 0.001 | 0.004 | 0.000 | 0.000 | 0.000 | 194 | 13.1 |
| 13.8 | 0.001 | 0.000 | 0.000 | 0.000 | 0.000 | 0.056 | 0.000 | 0.000 | 0.002 | 0.000 | 0.001 | 0.000 | 0.000 | 0.000 | 99.2 | 6.66 |
| 14.0 | 0.000 | 0.000 | 0.000 | 0.000 | 0.000 | 0.006 | 0.000 | 0.000 | 0.000 | 0.000 | 0.000 | 0.000 | 0.000 | 0.000 | 34.1 | 2.29 |
| 17.0 | 0.000 | 0.000 | 0.000 | 0.003 | 0.000 | 0.000 | 0.000 | 0.000 | 0.000 | 0.000 | 0.000 | 0.000 | 0.000 | 0.000 | 113 | 3.49 |
| 17.2 | 0.000 | 0.000 | 0.000 | 0.103 | 0.000 | 0.000 | 0.000 | 0.000 | 0.000 | 0.000 | 0.000 | 0.000 | 0.000 | 0.000 | 388 | 11.9 |
| 17.4 | 0.000 | 0.000 | 0.000 | 0.591 | 0.000 | 0.002 | 0.000 | 0.000 | 0.000 | 0.000 | 0.000 | 0.000 | 0.000 | 0.000 | 723 | 22.2 |
| 17.6 | 0.000 | 0.000 | 0.000 | 0.615 | 0.000 | 0.002 | 0.001 | 0.000 | 0.000 | 0.000 | 0.000 | 0.000 | 0.000 | 0.000 | 733 | 22.6 |
| 17.8 | 0.000 | 0.000 | 0.000 | 0.117 | 0.000 | 0.000 | 0.000 | 0.000 | 0.000 | 0.000 | 0.000 | 0.000 | 0.000 | 0.000 | 406 | 12.5 |
| 18.0 | 0.000 | 0.000 | 0.000 | 0.004 | 0.000 | 0.000 | 0.000 | 0.000 | 0.000 | 0.000 | 0.000 | 0.000 | 0.000 | 0.000 | 122 | 3.76 |

The peaks at 1.5 keV are below. A peak's place in LAK is the energy that has the same share of the electrons above it.

| Phase | Binding energy (eV) | In LAK (eV) | Height (b/eV per atom) | Made of |
| --- | --- | --- | --- | --- |
| S514 | 1.2 ± 0.1 | 1.3 | 1280 | I p 64%, Au d 14%, Cu d 12% |
| S514 | 3.0 ± <0.1 | 3.0 | 1440 | Au d 57%, I p 32% |
| S514 | 4.6 ± <0.1 | 4.6 | 1050 | Au d 61%, I p 17%, Hg d 10% |
| S514 | 6.7 ± 0.1 | 6.8 | 4620 | Hg d 99% |
| S514 | 12.5 ± <0.1 | 12.5 | 1050 | I s 94% |
| S514 | 17.5 ± 0.2 | 17.7 | 786 | Sr p 100% |

### HgI2, a competing phase

In r²SCAN, on a 6×6×2 mesh, the highest filled level is at 1.7633 eV. The settings and the last cycles are below, and then, as a sample of VASP's projections, those of the highest filled band at the first k-point. The atoms are 4 I, 2 Hg, in that order.

```
ENCUT = 500
ISMEAR = 0
SIGMA = 0.03
METAGGA = R2SCAN
LORBIT = 1
RWIGS = 1.39 1.32

       N       E                     dE             d eps       ncg     rms          rms(c)
DAV:   5    -0.198904871807E+03   -0.48943E-04   -0.35145E-04  1970   0.128E-01    0.113E-01
DAV:   6    -0.198904870932E+03    0.87520E-06   -0.13506E-05  1565   0.348E-02
   1 F= -.19890487E+03 E0= -.19890487E+03  d E =-.381841E-81

band    34 # energy    1.76327465 # occ.  2.00000000
ion      s     py     pz     px    dxy    dyz    dz2    dxz  x2-y2  fy3x2   fxyz   fyz2    fz3   fxz2   fzx2    fx3    tot
    1  0.000  0.000  0.000  0.203  0.000  0.000  0.000  0.000  0.000  0.000  0.000  0.000  0.000  0.000  0.000  0.000  0.203
    2  0.000  0.000  0.000  0.106  0.000  0.000  0.000  0.000  0.000  0.000  0.000  0.000  0.000  0.000  0.000  0.000  0.106
    3  0.000  0.000  0.000  0.203  0.000  0.000  0.000  0.000  0.000  0.000  0.000  0.000  0.000  0.000  0.000  0.000  0.203
    4  0.000  0.000  0.000  0.106  0.000  0.000  0.000  0.000  0.000  0.000  0.000  0.000  0.000  0.000  0.000  0.000  0.106
    5  0.000  0.000  0.000  0.001  0.000  0.000  0.000  0.033  0.000  0.000  0.000  0.000  0.000  0.000  0.000  0.000  0.035
    6  0.000  0.000  0.000  0.001  0.000  0.000  0.000  0.033  0.000  0.000  0.000  0.000  0.000  0.000  0.000  0.000  0.035
tot    0.000  0.001  0.000  0.619  0.000  0.000  0.000  0.067  0.000  0.000  0.000  0.000  0.000  0.000  0.000  0.001  0.688
```

In LAK, on a 6×6×2 mesh, the highest filled level is at 1.9641 eV. The settings and the last cycles are below, and then, as a sample of VASP's projections, those of the highest filled band at the first k-point. The atoms are 4 I, 2 Hg, in that order.

```
ENCUT = 500
ISMEAR = 0
SIGMA = 0.03
METAGGA = LAK
LORBIT = 1
RWIGS = 1.39 1.32

       N       E                     dE             d eps       ncg     rms          rms(c)
DAV:   8     0.249008397789E+03   -0.34376E-04   -0.62127E-05  1710   0.602E-02    0.282E-02
DAV:   9     0.249008393139E+03   -0.46499E-05   -0.82143E-06  1195   0.191E-02
   1 F= 0.24900839E+03 E0= 0.24900839E+03  d E =-.120305E-37

band    34 # energy    1.96406900 # occ.  2.00000000
ion      s     py     pz     px    dxy    dyz    dz2    dxz  x2-y2  fy3x2   fxyz   fyz2    fz3   fxz2   fzx2    fx3    tot
    1  0.000  0.076  0.000  0.065  0.000  0.000  0.000  0.000  0.000  0.000  0.000  0.000  0.000  0.000  0.000  0.000  0.141
    2  0.000  0.126  0.000  0.039  0.000  0.000  0.000  0.000  0.000  0.000  0.000  0.000  0.000  0.000  0.000  0.000  0.165
    3  0.000  0.076  0.000  0.065  0.000  0.000  0.000  0.000  0.000  0.000  0.000  0.000  0.000  0.000  0.000  0.000  0.141
    4  0.000  0.126  0.000  0.039  0.000  0.000  0.000  0.000  0.000  0.000  0.000  0.000  0.000  0.000  0.000  0.000  0.165
    5  0.000  0.001  0.000  0.000  0.000  0.023  0.000  0.012  0.000  0.000  0.000  0.000  0.000  0.000  0.000  0.000  0.036
    6  0.000  0.001  0.000  0.000  0.000  0.023  0.000  0.012  0.000  0.000  0.000  0.000  0.000  0.000  0.000  0.000  0.036
tot    0.000  0.406  0.000  0.210  0.000  0.045  0.000  0.023  0.000  0.000  0.000  0.000  0.000  0.000  0.000  0.000  0.685
```

The filled states of r²SCAN, per eV and atom, summed from VASP's projections with a Gaussian of standard deviation 0.15 eV, and the two spectra in barns per eV and atom, are below. Rows with next to no filled states are left out.

| Binding energy (eV) | I s | I p | I d | I f | Hg s | Hg p | Hg d | At 1.5 keV | At 6 keV |
| --- | --- | --- | --- | --- | --- | --- | --- | --- | --- |
| -0.4 | 0.000 | 0.001 | 0.000 | 0.000 | 0.000 | 0.000 | 0.000 | 19.8 | 0.894 |
| -0.2 | 0.000 | 0.018 | 0.000 | 0.000 | 0.000 | 0.000 | 0.002 | 86.7 | 3.93 |
| 0.0 | 0.000 | 0.120 | 0.000 | 0.000 | 0.000 | 0.001 | 0.011 | 255 | 11.6 |
| 0.2 | 0.000 | 0.351 | 0.000 | 0.000 | 0.000 | 0.003 | 0.031 | 538 | 24.4 |
| 0.4 | 0.002 | 0.622 | 0.001 | 0.000 | 0.001 | 0.008 | 0.056 | 872 | 39.7 |
| 0.6 | 0.004 | 0.871 | 0.002 | 0.000 | 0.002 | 0.016 | 0.077 | 1140 | 52 |
| 0.8 | 0.004 | 0.902 | 0.002 | 0.000 | 0.003 | 0.023 | 0.081 | 1250 | 57.3 |
| 1.0 | 0.003 | 0.815 | 0.002 | 0.000 | 0.003 | 0.027 | 0.073 | 1260 | 58 |
| 1.2 | 0.004 | 0.890 | 0.003 | 0.000 | 0.005 | 0.032 | 0.081 | 1250 | 57.5 |
| 1.4 | 0.004 | 0.780 | 0.003 | 0.000 | 0.004 | 0.035 | 0.077 | 1200 | 55.4 |
| 1.6 | 0.005 | 0.710 | 0.003 | 0.000 | 0.006 | 0.039 | 0.082 | 1130 | 52 |
| 1.8 | 0.006 | 0.673 | 0.003 | 0.000 | 0.008 | 0.038 | 0.085 | 1010 | 46.9 |
| 2.0 | 0.005 | 0.537 | 0.002 | 0.000 | 0.006 | 0.030 | 0.061 | 824 | 38.2 |
| 2.2 | 0.004 | 0.334 | 0.001 | 0.000 | 0.002 | 0.019 | 0.029 | 628 | 29.3 |
| 2.4 | 0.003 | 0.334 | 0.001 | 0.000 | 0.003 | 0.023 | 0.027 | 521 | 24.5 |
| 2.6 | 0.003 | 0.365 | 0.001 | 0.000 | 0.003 | 0.027 | 0.032 | 427 | 20.1 |
| 2.8 | 0.001 | 0.145 | 0.000 | 0.000 | 0.001 | 0.011 | 0.013 | 259 | 12.2 |
| 3.0 | 0.000 | 0.017 | 0.000 | 0.000 | 0.000 | 0.001 | 0.001 | 99.5 | 4.68 |
| 3.2 | 0.000 | 0.001 | 0.000 | 0.000 | 0.000 | 0.000 | 0.000 | 26.7 | 1.3 |
| 3.4 | 0.001 | 0.002 | 0.000 | 0.000 | 0.002 | 0.000 | 0.000 | 23.4 | 1.3 |
| 3.6 | 0.003 | 0.012 | 0.000 | 0.000 | 0.010 | 0.000 | 0.002 | 70 | 3.95 |
| 3.8 | 0.012 | 0.055 | 0.001 | 0.000 | 0.042 | 0.000 | 0.008 | 166 | 9.37 |
| 4.0 | 0.023 | 0.123 | 0.002 | 0.000 | 0.095 | 0.000 | 0.018 | 285 | 16 |
| 4.2 | 0.023 | 0.147 | 0.003 | 0.001 | 0.119 | 0.001 | 0.023 | 391 | 21.9 |
| 4.4 | 0.022 | 0.183 | 0.004 | 0.001 | 0.150 | 0.002 | 0.034 | 468 | 25.9 |
| 4.6 | 0.020 | 0.221 | 0.005 | 0.001 | 0.182 | 0.003 | 0.048 | 454 | 24.9 |
| 4.8 | 0.008 | 0.105 | 0.002 | 0.000 | 0.089 | 0.001 | 0.026 | 303 | 16.6 |
| 5.0 | 0.001 | 0.012 | 0.000 | 0.000 | 0.011 | 0.000 | 0.004 | 126 | 6.84 |
| 5.2 | 0.000 | 0.000 | 0.000 | 0.000 | 0.000 | 0.000 | 0.000 | 40.1 | 2.01 |
| 5.6 | 0.000 | 0.000 | 0.000 | 0.000 | 0.000 | 0.000 | 0.010 | 854 | 32.4 |
| 5.8 | 0.005 | 0.005 | 0.001 | 0.000 | 0.000 | 0.000 | 0.357 | 3350 | 127 |
| 6.0 | 0.034 | 0.041 | 0.005 | 0.003 | 0.001 | 0.000 | 2.621 | 7670 | 291 |
| 6.2 | 0.049 | 0.102 | 0.010 | 0.005 | 0.007 | 0.001 | 4.530 | 10800 | 410 |
| 6.4 | 0.021 | 0.160 | 0.012 | 0.003 | 0.014 | 0.002 | 3.568 | 10200 | 388 |
| 6.6 | 0.005 | 0.138 | 0.010 | 0.002 | 0.010 | 0.002 | 2.270 | 6850 | 260 |
| 6.8 | 0.001 | 0.032 | 0.002 | 0.000 | 0.002 | 0.001 | 0.495 | 3140 | 119 |
| 7.0 | 0.000 | 0.001 | 0.000 | 0.000 | 0.000 | 0.000 | 0.023 | 907 | 34.4 |
| 11.6 | 0.005 | 0.000 | 0.000 | 0.000 | 0.000 | 0.000 | 0.000 | 157 | 10.5 |
| 11.8 | 0.171 | 0.000 | 0.000 | 0.000 | 0.000 | 0.001 | 0.006 | 600 | 40.1 |
| 12.0 | 1.179 | 0.003 | 0.000 | 0.000 | 0.006 | 0.008 | 0.036 | 1310 | 87.6 |
| 12.2 | 1.928 | 0.005 | 0.001 | 0.000 | 0.017 | 0.011 | 0.052 | 1670 | 112 |
| 12.4 | 1.078 | 0.003 | 0.000 | 0.000 | 0.018 | 0.005 | 0.022 | 1310 | 88.2 |
| 12.6 | 0.342 | 0.001 | 0.000 | 0.000 | 0.009 | 0.001 | 0.004 | 658 | 44.6 |
| 12.8 | 0.057 | 0.000 | 0.000 | 0.000 | 0.002 | 0.000 | 0.000 | 223 | 15.2 |
| 13.0 | 0.003 | 0.000 | 0.000 | 0.000 | 0.000 | 0.000 | 0.000 | 51.1 | 3.5 |

The peaks at 1.5 keV are below. A peak's place in LAK is the energy that has the same share of the electrons above it.

| Phase | Binding energy (eV) | In LAK (eV) | Height (b/eV per atom) | Made of |
| --- | --- | --- | --- | --- |
| HgI2 | 1.0 ± <0.1 | 1.0 | 1260 | I p 78%, Hg d 19% |
| HgI2 | 4.5 ± <0.1 | 4.5 | 478 | I p 42%, Hg s 30%, Hg d 23% |
| HgI2 | 6.3 ± 0.1 | 6.4 | 11000 | Hg d 98% |
| HgI2 | 12.2 ± <0.1 | 12.2 | 1670 | I s 92% |

### CuAuI4, a competing phase

In r²SCAN, on a 6×4×3 mesh, the highest filled level is at 3.3137 eV. The settings and the last cycles are below, and then, as a sample of VASP's projections, those of the highest filled band at the first k-point. The atoms are 2 Cu, 8 I, 2 Au, in that order.

```
ENCUT = 500
ISMEAR = 0
SIGMA = 0.03
METAGGA = R2SCAN
LORBIT = 1
RWIGS = 1.32 1.39 1.36

       N       E                     dE             d eps       ncg     rms          rms(c)
DAV:  12    -0.319500892561E+03    0.12395E-04   -0.26505E-05  3800   0.480E-02    0.320E-02
DAV:  13    -0.319500885072E+03    0.74886E-05   -0.10690E-05  3198   0.490E-02
   1 F= -.31950089E+03 E0= -.31950077E+03  d E =-.233926E-03

band    58 # energy    3.14008612 # occ.  2.00000000
ion      s     py     pz     px    dxy    dyz    dz2    dxz  x2-y2  fy3x2   fxyz   fyz2    fz3   fxz2   fzx2    fx3    tot
    1  0.000  0.002  0.000  0.000  0.000  0.000  0.055  0.023  0.045  0.000  0.000  0.000  0.000  0.000  0.000  0.000  0.126
    2  0.000  0.002  0.000  0.000  0.000  0.000  0.055  0.023  0.045  0.000  0.000  0.000  0.000  0.000  0.000  0.000  0.126
    3  0.000  0.030  0.000  0.012  0.000  0.000  0.000  0.000  0.000  0.000  0.000  0.000  0.000  0.000  0.000  0.000  0.043
    4  0.000  0.030  0.000  0.012  0.000  0.000  0.000  0.000  0.000  0.000  0.000  0.000  0.000  0.000  0.000  0.000  0.043
    5  0.001  0.040  0.022  0.003  0.000  0.000  0.000  0.000  0.000  0.000  0.000  0.000  0.000  0.000  0.000  0.000  0.065
    6  0.001  0.040  0.022  0.003  0.000  0.000  0.000  0.000  0.000  0.000  0.000  0.000  0.000  0.000  0.000  0.000  0.065
    7  0.001  0.040  0.022  0.003  0.000  0.000  0.000  0.000  0.000  0.000  0.000  0.000  0.000  0.000  0.000  0.000  0.065
    8  0.000  0.030  0.000  0.012  0.000  0.000  0.000  0.000  0.000  0.000  0.000  0.000  0.000  0.000  0.000  0.000  0.043
    9  0.000  0.030  0.000  0.012  0.000  0.000  0.000  0.000  0.000  0.000  0.000  0.000  0.000  0.000  0.000  0.000  0.043
   10  0.001  0.040  0.022  0.003  0.000  0.000  0.000  0.000  0.000  0.000  0.000  0.000  0.000  0.000  0.000  0.000  0.065
   11  0.001  0.000  0.000  0.000  0.015  0.000  0.005  0.000  0.017  0.000  0.000  0.000  0.000  0.000  0.000  0.000  0.037
   12  0.001  0.000  0.000  0.000  0.015  0.000  0.005  0.000  0.017  0.000  0.000  0.000  0.000  0.000  0.000  0.000  0.037
tot    0.005  0.286  0.088  0.059  0.030  0.000  0.120  0.046  0.125  0.000  0.000  0.001  0.000  0.000  0.000  0.000  0.760
```

In LAK, on a 6×4×3 mesh, the highest filled level is at 3.5925 eV. The settings and the last cycles are below, and then, as a sample of VASP's projections, those of the highest filled band at the first k-point. The atoms are 2 Cu, 8 I, 2 Au, in that order.

```
ENCUT = 500
ISMEAR = 0
SIGMA = 0.03
METAGGA = LAK
LORBIT = 1
RWIGS = 1.32 1.39 1.36

       N       E                     dE             d eps       ncg     rms          rms(c)
DAV:  20     0.402770841668E+03    0.40149E-04   -0.37433E-05  4448   0.790E-02    0.108E-02
DAV:  21     0.402770839789E+03   -0.18788E-05   -0.19912E-05  3554   0.395E-02
   1 F= 0.40277084E+03 E0= 0.40277084E+03  d E =-.366679E-05

band    58 # energy    3.40145143 # occ.  2.00000000
ion      s     py     pz     px    dxy    dyz    dz2    dxz  x2-y2  fy3x2   fxyz   fyz2    fz3   fxz2   fzx2    fx3    tot
    1  0.000  0.003  0.000  0.000  0.000  0.000  0.063  0.025  0.059  0.000  0.000  0.000  0.000  0.000  0.000  0.000  0.151
    2  0.000  0.003  0.000  0.000  0.000  0.000  0.063  0.025  0.059  0.000  0.000  0.000  0.000  0.000  0.000  0.000  0.151
    3  0.000  0.025  0.001  0.012  0.000  0.000  0.000  0.000  0.000  0.000  0.000  0.000  0.000  0.000  0.000  0.000  0.039
    4  0.000  0.025  0.001  0.012  0.000  0.000  0.000  0.000  0.000  0.000  0.000  0.000  0.000  0.000  0.000  0.000  0.039
    5  0.001  0.033  0.021  0.004  0.000  0.000  0.000  0.000  0.000  0.000  0.000  0.000  0.000  0.000  0.000  0.000  0.060
    6  0.001  0.033  0.021  0.004  0.000  0.000  0.000  0.000  0.000  0.000  0.000  0.000  0.000  0.000  0.000  0.000  0.060
    7  0.001  0.033  0.021  0.004  0.000  0.000  0.000  0.000  0.000  0.000  0.000  0.000  0.000  0.000  0.000  0.000  0.060
    8  0.000  0.025  0.001  0.012  0.000  0.000  0.000  0.000  0.000  0.000  0.000  0.000  0.000  0.000  0.000  0.000  0.039
    9  0.000  0.025  0.001  0.012  0.000  0.000  0.000  0.000  0.000  0.000  0.000  0.000  0.000  0.000  0.000  0.000  0.039
   10  0.001  0.033  0.021  0.004  0.000  0.000  0.000  0.000  0.000  0.000  0.000  0.000  0.000  0.000  0.000  0.000  0.060
   11  0.001  0.000  0.000  0.000  0.014  0.000  0.004  0.000  0.018  0.000  0.000  0.000  0.000  0.000  0.000  0.000  0.036
   12  0.001  0.000  0.000  0.000  0.014  0.000  0.004  0.000  0.018  0.000  0.000  0.000  0.000  0.000  0.000  0.000  0.036
tot    0.005  0.240  0.087  0.067  0.028  0.001  0.134  0.051  0.154  0.000  0.000  0.001  0.000  0.000  0.000  0.000  0.769
```

The filled states of r²SCAN, per eV and atom, summed from VASP's projections with a Gaussian of standard deviation 0.15 eV, and the two spectra in barns per eV and atom, are below. Rows with next to no filled states are left out.

| Binding energy (eV) | Cu s | Cu p | Cu d | I s | I p | I d | Au s | Au p | Au d | At 1.5 keV | At 6 keV |
| --- | --- | --- | --- | --- | --- | --- | --- | --- | --- | --- | --- |
| -0.4 | 0.000 | 0.000 | 0.000 | 0.000 | 0.000 | 0.000 | 0.000 | 0.000 | 0.000 | 29.5 | 0.851 |
| -0.2 | 0.000 | 0.001 | 0.016 | 0.000 | 0.015 | 0.000 | 0.000 | 0.000 | 0.001 | 131 | 3.77 |
| 0.0 | 0.001 | 0.004 | 0.145 | 0.001 | 0.123 | 0.001 | 0.000 | 0.001 | 0.008 | 363 | 10.3 |
| 0.2 | 0.002 | 0.011 | 0.384 | 0.003 | 0.313 | 0.003 | 0.001 | 0.002 | 0.020 | 675 | 19.1 |
| 0.4 | 0.001 | 0.013 | 0.529 | 0.004 | 0.409 | 0.004 | 0.003 | 0.004 | 0.029 | 949 | 26.5 |
| 0.6 | 0.001 | 0.015 | 0.650 | 0.005 | 0.468 | 0.005 | 0.004 | 0.004 | 0.043 | 1120 | 30.7 |
| 0.8 | 0.001 | 0.014 | 0.671 | 0.004 | 0.438 | 0.005 | 0.003 | 0.003 | 0.048 | 1180 | 32 |
| 1.0 | 0.001 | 0.009 | 0.642 | 0.003 | 0.430 | 0.004 | 0.004 | 0.003 | 0.053 | 1220 | 32.5 |
| 1.2 | 0.002 | 0.007 | 0.752 | 0.004 | 0.460 | 0.005 | 0.006 | 0.006 | 0.056 | 1240 | 32.4 |
| 1.4 | 0.002 | 0.005 | 0.840 | 0.005 | 0.399 | 0.005 | 0.007 | 0.006 | 0.050 | 1180 | 30.3 |
| 1.6 | 0.003 | 0.004 | 0.557 | 0.004 | 0.340 | 0.004 | 0.005 | 0.006 | 0.042 | 996 | 27.1 |
| 1.8 | 0.002 | 0.004 | 0.272 | 0.003 | 0.311 | 0.003 | 0.004 | 0.006 | 0.042 | 850 | 25.9 |
| 2.0 | 0.002 | 0.005 | 0.247 | 0.004 | 0.328 | 0.003 | 0.005 | 0.008 | 0.054 | 896 | 29.4 |
| 2.2 | 0.003 | 0.011 | 0.399 | 0.006 | 0.452 | 0.005 | 0.006 | 0.008 | 0.094 | 1130 | 37.3 |
| 2.4 | 0.004 | 0.022 | 0.523 | 0.009 | 0.588 | 0.006 | 0.004 | 0.008 | 0.139 | 1330 | 44.6 |
| 2.6 | 0.005 | 0.024 | 0.431 | 0.010 | 0.581 | 0.006 | 0.004 | 0.008 | 0.151 | 1320 | 45.4 |
| 2.8 | 0.006 | 0.017 | 0.225 | 0.009 | 0.431 | 0.004 | 0.005 | 0.010 | 0.120 | 1120 | 40.7 |
| 3.0 | 0.010 | 0.010 | 0.116 | 0.008 | 0.343 | 0.003 | 0.006 | 0.013 | 0.107 | 987 | 37.9 |
| 3.2 | 0.017 | 0.008 | 0.086 | 0.009 | 0.350 | 0.004 | 0.009 | 0.016 | 0.154 | 1080 | 42.6 |
| 3.4 | 0.023 | 0.007 | 0.067 | 0.010 | 0.347 | 0.004 | 0.020 | 0.016 | 0.288 | 1340 | 53.5 |
| 3.6 | 0.025 | 0.007 | 0.055 | 0.010 | 0.367 | 0.004 | 0.034 | 0.017 | 0.471 | 1550 | 61.7 |
| 3.8 | 0.027 | 0.008 | 0.043 | 0.009 | 0.381 | 0.004 | 0.025 | 0.018 | 0.392 | 1440 | 57.7 |
| 4.0 | 0.022 | 0.006 | 0.022 | 0.005 | 0.266 | 0.002 | 0.006 | 0.014 | 0.175 | 1230 | 48.7 |
| 4.2 | 0.013 | 0.003 | 0.010 | 0.003 | 0.145 | 0.002 | 0.001 | 0.007 | 0.296 | 1360 | 52.3 |
| 4.4 | 0.011 | 0.003 | 0.009 | 0.003 | 0.142 | 0.004 | 0.001 | 0.003 | 0.708 | 1720 | 65.2 |
| 4.6 | 0.017 | 0.003 | 0.008 | 0.005 | 0.159 | 0.004 | 0.002 | 0.002 | 0.686 | 1750 | 66.2 |
| 4.8 | 0.017 | 0.002 | 0.005 | 0.005 | 0.116 | 0.003 | 0.001 | 0.001 | 0.376 | 1430 | 54 |
| 5.0 | 0.006 | 0.001 | 0.003 | 0.004 | 0.076 | 0.003 | 0.004 | 0.000 | 0.300 | 1230 | 46.9 |
| 5.2 | 0.004 | 0.002 | 0.004 | 0.008 | 0.124 | 0.006 | 0.013 | 0.000 | 0.483 | 1280 | 49.5 |
| 5.4 | 0.005 | 0.002 | 0.005 | 0.016 | 0.153 | 0.006 | 0.029 | 0.000 | 0.366 | 1360 | 53.2 |
| 5.6 | 0.007 | 0.003 | 0.007 | 0.025 | 0.227 | 0.008 | 0.048 | 0.000 | 0.396 | 1410 | 56.1 |
| 5.8 | 0.012 | 0.003 | 0.007 | 0.022 | 0.268 | 0.009 | 0.051 | 0.000 | 0.449 | 1310 | 52.7 |
| 6.0 | 0.009 | 0.002 | 0.003 | 0.011 | 0.171 | 0.005 | 0.033 | 0.000 | 0.259 | 914 | 36.8 |
| 6.2 | 0.002 | 0.000 | 0.001 | 0.002 | 0.042 | 0.001 | 0.009 | 0.000 | 0.057 | 425 | 17.2 |
| 6.4 | 0.000 | 0.000 | 0.000 | 0.000 | 0.003 | 0.000 | 0.001 | 0.000 | 0.003 | 124 | 5.02 |
| 12.2 | 0.000 | 0.000 | 0.000 | 0.015 | 0.000 | 0.000 | 0.000 | 0.000 | 0.000 | 171 | 11.5 |
| 12.4 | 0.001 | 0.001 | 0.002 | 0.260 | 0.001 | 0.000 | 0.000 | 0.002 | 0.005 | 546 | 36.8 |
| 12.6 | 0.003 | 0.006 | 0.006 | 1.052 | 0.003 | 0.000 | 0.001 | 0.007 | 0.019 | 1050 | 70.6 |
| 12.8 | 0.005 | 0.008 | 0.006 | 1.343 | 0.004 | 0.000 | 0.002 | 0.009 | 0.020 | 1270 | 85.7 |
| 13.0 | 0.005 | 0.005 | 0.003 | 0.851 | 0.003 | 0.000 | 0.005 | 0.005 | 0.010 | 1080 | 73.3 |
| 13.2 | 0.004 | 0.003 | 0.002 | 0.565 | 0.003 | 0.000 | 0.011 | 0.002 | 0.007 | 771 | 52.4 |
| 13.4 | 0.004 | 0.002 | 0.001 | 0.426 | 0.003 | 0.000 | 0.012 | 0.001 | 0.005 | 519 | 35.3 |
| 13.6 | 0.004 | 0.001 | 0.000 | 0.230 | 0.001 | 0.000 | 0.007 | 0.000 | 0.003 | 308 | 20.9 |
| 13.8 | 0.001 | 0.000 | 0.000 | 0.070 | 0.000 | 0.000 | 0.002 | 0.000 | 0.001 | 140 | 9.56 |
| 14.0 | 0.000 | 0.000 | 0.000 | 0.008 | 0.000 | 0.000 | 0.000 | 0.000 | 0.000 | 44.5 | 3.04 |

The peaks at 1.5 keV are below. A peak's place in LAK is the energy that has the same share of the electrons above it.

| Phase | Binding energy (eV) | In LAK (eV) | Height (b/eV per atom) | Made of |
| --- | --- | --- | --- | --- |
| CuAuI4 | 1.2 ± <0.1 | 1.2 | 1240 | Cu d 47%, I p 40%, Au d 12% |
| CuAuI4 | 2.5 ± <0.1 | 2.5 | 1360 | I p 45%, Au d 27%, Cu d 25% |
| CuAuI4 | 3.6 ± <0.1 | 3.6 | 1550 | Au d 66%, I p 26% |
| CuAuI4 | 4.5 ± <0.1 | 4.5 | 1800 | Au d 89% |
| CuAuI4 | 5.6 ± <0.1 | 5.6 | 1410 | Au d 78%, I p 17% |
| CuAuI4 | 12.8 ± <0.1 | 12.8 | 1270 | I s 95% |

### SrI2, a competing phase

In r²SCAN, on a 6×3×3 mesh, the highest filled level is at 1.6083 eV. The settings and the last cycles are below, and then, as a sample of VASP's projections, those of the highest filled band at the first k-point. The atoms are 4 Sr, 8 I, in that order.

```
ENCUT = 500
ISMEAR = 0
SIGMA = 0.03
METAGGA = R2SCAN
LORBIT = 1
RWIGS = 1.45 1.39

       N       E                     dE             d eps       ncg     rms          rms(c)
DAV:   5    -0.299133160968E+03   -0.37289E-04   -0.49231E-04  2472   0.892E-02    0.126E-01
DAV:   6    -0.299133160316E+03    0.65254E-06   -0.40518E-05  1776   0.299E-02
   1 F= -.29913316E+03 E0= -.29913316E+03  d E =-.742188E-19

band    48 # energy    1.60827487 # occ.  2.00000000
ion      s     py     pz     px    dxy    dyz    dz2    dxz  x2-y2  fy3x2   fxyz   fyz2    fz3   fxz2   fzx2    fx3    tot
    1  0.000  0.000  0.000  0.000  0.000  0.000  0.000  0.001  0.001  0.000  0.000  0.000  0.000  0.000  0.000  0.000  0.003
    2  0.000  0.000  0.000  0.000  0.000  0.000  0.000  0.001  0.001  0.000  0.000  0.000  0.000  0.000  0.000  0.000  0.003
    3  0.000  0.000  0.000  0.000  0.000  0.000  0.000  0.001  0.001  0.000  0.000  0.000  0.000  0.000  0.000  0.000  0.003
    4  0.000  0.000  0.000  0.000  0.000  0.000  0.000  0.001  0.001  0.000  0.000  0.000  0.000  0.000  0.000  0.000  0.003
    5  0.000  0.000  0.050  0.013  0.000  0.000  0.000  0.000  0.000  0.000  0.000  0.000  0.000  0.000  0.000  0.000  0.063
    6  0.000  0.000  0.053  0.038  0.000  0.000  0.000  0.000  0.000  0.000  0.000  0.000  0.000  0.000  0.000  0.000  0.092
    7  0.000  0.000  0.053  0.038  0.000  0.000  0.000  0.000  0.000  0.000  0.000  0.000  0.000  0.000  0.000  0.000  0.092
    8  0.000  0.000  0.053  0.038  0.000  0.000  0.000  0.000  0.000  0.000  0.000  0.000  0.000  0.000  0.000  0.000  0.092
    9  0.000  0.000  0.050  0.013  0.000  0.000  0.000  0.000  0.000  0.000  0.000  0.000  0.000  0.000  0.000  0.000  0.063
   10  0.000  0.000  0.050  0.013  0.000  0.000  0.000  0.000  0.000  0.000  0.000  0.000  0.000  0.000  0.000  0.000  0.063
   11  0.000  0.000  0.053  0.038  0.000  0.000  0.000  0.000  0.000  0.000  0.000  0.000  0.000  0.000  0.000  0.000  0.092
   12  0.000  0.000  0.050  0.013  0.000  0.000  0.000  0.000  0.000  0.000  0.000  0.000  0.000  0.000  0.000  0.000  0.063
tot    0.002  0.000  0.414  0.205  0.000  0.000  0.001  0.004  0.003  0.000  0.000  0.000  0.000  0.000  0.002  0.000  0.631
```

In LAK, on a 6×3×3 mesh, the highest filled level is at 1.7464 eV. The settings and the last cycles are below, and then, as a sample of VASP's projections, those of the highest filled band at the first k-point. The atoms are 4 Sr, 8 I, in that order.

```
ENCUT = 500
ISMEAR = 0
SIGMA = 0.03
METAGGA = LAK
LORBIT = 1
RWIGS = 1.45 1.39

       N       E                     dE             d eps       ncg     rms          rms(c)
DAV:   9     0.306751911602E+03   -0.16910E-05   -0.16260E-04  2240   0.624E-02    0.107E-01
DAV:  10     0.306751909426E+03   -0.21768E-05   -0.17871E-05  1552   0.235E-02
   1 F= 0.30675191E+03 E0= 0.30675191E+03  d E =-.794371E-12

band    48 # energy    1.74642749 # occ.  2.00000000
ion      s     py     pz     px    dxy    dyz    dz2    dxz  x2-y2  fy3x2   fxyz   fyz2    fz3   fxz2   fzx2    fx3    tot
    1  0.000  0.000  0.000  0.000  0.000  0.000  0.000  0.001  0.001  0.000  0.000  0.000  0.000  0.000  0.000  0.000  0.003
    2  0.000  0.000  0.000  0.000  0.000  0.000  0.000  0.001  0.001  0.000  0.000  0.000  0.000  0.000  0.000  0.000  0.003
    3  0.000  0.000  0.000  0.000  0.000  0.000  0.000  0.001  0.001  0.000  0.000  0.000  0.000  0.000  0.000  0.000  0.003
    4  0.000  0.000  0.000  0.000  0.000  0.000  0.000  0.001  0.001  0.000  0.000  0.000  0.000  0.000  0.000  0.000  0.003
    5  0.000  0.000  0.047  0.013  0.000  0.000  0.000  0.000  0.000  0.000  0.000  0.000  0.000  0.000  0.000  0.000  0.061
    6  0.000  0.000  0.051  0.040  0.000  0.000  0.000  0.000  0.000  0.000  0.000  0.000  0.000  0.000  0.000  0.000  0.092
    7  0.000  0.000  0.051  0.040  0.000  0.000  0.000  0.000  0.000  0.000  0.000  0.000  0.000  0.000  0.000  0.000  0.092
    8  0.000  0.000  0.051  0.040  0.000  0.000  0.000  0.000  0.000  0.000  0.000  0.000  0.000  0.000  0.000  0.000  0.092
    9  0.000  0.000  0.047  0.013  0.000  0.000  0.000  0.000  0.000  0.000  0.000  0.000  0.000  0.000  0.000  0.000  0.061
   10  0.000  0.000  0.047  0.013  0.000  0.000  0.000  0.000  0.000  0.000  0.000  0.000  0.000  0.000  0.000  0.000  0.061
   11  0.000  0.000  0.051  0.040  0.000  0.000  0.000  0.000  0.000  0.000  0.000  0.000  0.000  0.000  0.000  0.000  0.092
   12  0.000  0.000  0.047  0.013  0.000  0.000  0.000  0.000  0.000  0.000  0.000  0.000  0.000  0.000  0.000  0.000  0.061
tot    0.002  0.000  0.397  0.216  0.000  0.000  0.001  0.003  0.003  0.000  0.000  0.000  0.000  0.000  0.002  0.000  0.626
```

The filled states of r²SCAN, per eV and atom, summed from VASP's projections with a Gaussian of standard deviation 0.15 eV, and the two spectra in barns per eV and atom, are below. Rows with next to no filled states are left out.

| Binding energy (eV) | Sr s | Sr p | Sr d | I s | I p | At 1.5 keV | At 6 keV |
| --- | --- | --- | --- | --- | --- | --- | --- |
| -0.4 | 0.000 | 0.000 | 0.000 | 0.000 | 0.001 | 28 | 1.3 |
| -0.2 | 0.000 | 0.000 | 0.000 | 0.000 | 0.025 | 131 | 6.12 |
| 0.0 | 0.000 | 0.001 | 0.004 | 0.001 | 0.229 | 388 | 18.1 |
| 0.2 | 0.000 | 0.004 | 0.014 | 0.002 | 0.694 | 768 | 35.7 |
| 0.4 | 0.001 | 0.008 | 0.024 | 0.003 | 1.047 | 1110 | 51.4 |
| 0.6 | 0.001 | 0.011 | 0.032 | 0.003 | 1.170 | 1260 | 58.5 |
| 0.8 | 0.002 | 0.011 | 0.033 | 0.003 | 1.096 | 1210 | 56 |
| 1.0 | 0.003 | 0.010 | 0.025 | 0.004 | 0.811 | 1060 | 49.1 |
| 1.2 | 0.003 | 0.010 | 0.023 | 0.004 | 0.738 | 973 | 45 |
| 1.4 | 0.004 | 0.013 | 0.028 | 0.005 | 0.868 | 953 | 44.1 |
| 1.6 | 0.005 | 0.012 | 0.021 | 0.006 | 0.760 | 896 | 41.5 |
| 1.8 | 0.005 | 0.011 | 0.014 | 0.005 | 0.603 | 823 | 38.2 |
| 2.0 | 0.007 | 0.013 | 0.014 | 0.005 | 0.667 | 798 | 37.1 |
| 2.2 | 0.011 | 0.014 | 0.014 | 0.005 | 0.705 | 746 | 34.7 |
| 2.4 | 0.012 | 0.008 | 0.009 | 0.003 | 0.501 | 579 | 27 |
| 2.6 | 0.009 | 0.002 | 0.004 | 0.002 | 0.255 | 346 | 16.2 |
| 2.8 | 0.003 | 0.000 | 0.001 | 0.000 | 0.072 | 152 | 7.18 |
| 3.0 | 0.000 | 0.000 | 0.000 | 0.000 | 0.007 | 46.2 | 2.19 |
| 10.6 | 0.000 | 0.000 | 0.000 | 0.003 | 0.000 | 104 | 7.14 |
| 10.8 | 0.000 | 0.001 | 0.000 | 0.116 | 0.000 | 407 | 27.8 |
| 11.0 | 0.000 | 0.011 | 0.002 | 0.863 | 0.000 | 922 | 63 |
| 11.2 | 0.001 | 0.018 | 0.002 | 1.390 | 0.001 | 1310 | 89.8 |
| 11.4 | 0.001 | 0.017 | 0.002 | 1.221 | 0.000 | 1320 | 90 |
| 11.6 | 0.001 | 0.014 | 0.001 | 0.940 | 0.000 | 985 | 67.3 |
| 11.8 | 0.001 | 0.004 | 0.000 | 0.325 | 0.000 | 528 | 36.1 |
| 12.0 | 0.000 | 0.000 | 0.000 | 0.044 | 0.000 | 188 | 12.9 |
| 12.2 | 0.000 | 0.000 | 0.000 | 0.002 | 0.000 | 42.6 | 2.92 |
| 16.2 | 0.000 | 0.001 | 0.000 | 0.000 | 0.000 | 279 | 8.58 |
| 16.4 | 0.000 | 0.115 | 0.000 | 0.000 | 0.000 | 1350 | 41.3 |
| 16.6 | 0.000 | 1.761 | 0.000 | 0.004 | 0.001 | 3520 | 108 |
| 16.8 | 0.000 | 4.755 | 0.000 | 0.013 | 0.003 | 4990 | 153 |
| 17.0 | 0.000 | 2.262 | 0.000 | 0.007 | 0.001 | 3840 | 118 |
| 17.2 | 0.000 | 0.190 | 0.000 | 0.001 | 0.000 | 1610 | 49.4 |
| 17.4 | 0.000 | 0.003 | 0.000 | 0.000 | 0.000 | 364 | 11.2 |

The peaks at 1.5 keV are below. A peak's place in LAK is the energy that has the same share of the electrons above it.

| Phase | Binding energy (eV) | In LAK (eV) | Height (b/eV per atom) | Made of |
| --- | --- | --- | --- | --- |
| SrI2 | 0.6 ± <0.1 | 0.6 | 1260 | I p 97% |
| SrI2 | 11.3 ± <0.1 | 11.3 | 1370 | I s 98% |
| SrI2 | 16.8 ± 0.1 | 16.9 | 4990 | Sr p 100% |

### Au, a competing phase

In r²SCAN, on a 16×16×16 mesh, the Fermi level is at 8.4047 eV. The settings and the last cycles are below, and then, as a sample of VASP's projections, those of the highest filled band at the first k-point. The atoms are 1 Au, in that order.

```
ENCUT = 500
ISMEAR = 0
SIGMA = 0.1
METAGGA = R2SCAN
LORBIT = 1
RWIGS = 1.36

       N       E                     dE             d eps       ncg     rms          rms(c)
DAV:   6    -0.498871970980E+02   -0.29542E-05   -0.63013E-07  5930   0.192E-02    0.152E-03
DAV:   7    -0.498871971951E+02   -0.97067E-07   -0.12618E-07  3438   0.574E-03
   1 F= -.49887197E+02 E0= -.49886600E+02  d E =-.119536E-02

band    10 # energy    5.03746413 # occ.  2.00000000
ion      s     py     pz     px    dxy    dyz    dz2    dxz  x2-y2  fy3x2   fxyz   fyz2    fz3   fxz2   fzx2    fx3    tot
    1  0.000  0.000  0.000  0.000  0.000  0.000  0.922  0.000  0.011  0.000  0.000  0.000  0.000  0.000  0.000  0.000  0.933
```

In LAK, on a 16×16×16 mesh, the Fermi level is at 8.8358 eV. The settings and the last cycles are below, and then, as a sample of VASP's projections, those of the highest filled band at the first k-point. The atoms are 1 Au, in that order.

```
ENCUT = 500
ISMEAR = 0
SIGMA = 0.1
METAGGA = LAK
LORBIT = 1
RWIGS = 1.36

       N       E                     dE             d eps       ncg     rms          rms(c)
DAV:   6     0.565319766975E+02   -0.15720E-04   -0.30006E-05  7826   0.779E-02    0.438E-03
DAV:   7     0.565319768091E+02    0.11156E-06   -0.20762E-07  3802   0.164E-02
   1 F= 0.56531977E+02 E0= 0.56532601E+02  d E =-.124794E-02

band    10 # energy    5.32888820 # occ.  2.00000000
ion      s     py     pz     px    dxy    dyz    dz2    dxz  x2-y2  fy3x2   fxyz   fyz2    fz3   fxz2   fzx2    fx3    tot
    1  0.000  0.000  0.000  0.000  0.000  0.000  0.934  0.000  0.000  0.000  0.000  0.000  0.000  0.000  0.000  0.000  0.934
```

The filled states of r²SCAN, per eV and atom, summed from VASP's projections with a Gaussian of standard deviation 0.15 eV, and the two spectra in barns per eV and atom, are below. Rows with next to no filled states are left out.

| Binding energy (eV) | Au s | Au p | Au d | Au f | At 1.5 keV | At 6 keV |
| --- | --- | --- | --- | --- | --- | --- |
| -0.4 | 0.000 | 0.000 | 0.001 | 0.000 | 30.7 | 1.31 |
| -0.2 | 0.004 | 0.003 | 0.014 | 0.000 | 118 | 5.04 |
| 0.0 | 0.022 | 0.018 | 0.077 | 0.000 | 286 | 12.2 |
| 0.2 | 0.049 | 0.044 | 0.183 | 0.001 | 437 | 18.7 |
| 0.4 | 0.044 | 0.042 | 0.156 | 0.001 | 435 | 18.6 |
| 0.6 | 0.021 | 0.024 | 0.072 | 0.001 | 339 | 14.5 |
| 0.8 | 0.014 | 0.013 | 0.058 | 0.000 | 346 | 14.4 |
| 1.0 | 0.032 | 0.022 | 0.167 | 0.001 | 511 | 20.7 |
| 1.2 | 0.046 | 0.028 | 0.290 | 0.001 | 647 | 25.9 |
| 1.4 | 0.027 | 0.021 | 0.193 | 0.000 | 672 | 26.4 |
| 1.6 | 0.009 | 0.010 | 0.121 | 0.000 | 1010 | 38.3 |
| 1.8 | 0.011 | 0.009 | 0.552 | 0.001 | 2240 | 83.3 |
| 2.0 | 0.028 | 0.019 | 1.650 | 0.003 | 4070 | 151 |
| 2.2 | 0.022 | 0.017 | 2.299 | 0.004 | 5300 | 195 |
| 2.4 | 0.009 | 0.013 | 1.968 | 0.005 | 5320 | 196 |
| 2.6 | 0.008 | 0.017 | 1.671 | 0.005 | 4750 | 175 |
| 2.8 | 0.011 | 0.020 | 1.398 | 0.005 | 4360 | 161 |
| 3.0 | 0.017 | 0.028 | 1.611 | 0.007 | 4360 | 161 |
| 3.2 | 0.017 | 0.032 | 1.552 | 0.006 | 4540 | 168 |
| 3.4 | 0.021 | 0.039 | 1.767 | 0.008 | 4740 | 176 |
| 3.6 | 0.019 | 0.038 | 1.814 | 0.008 | 4700 | 174 |
| 3.8 | 0.014 | 0.038 | 1.477 | 0.006 | 4400 | 164 |
| 4.0 | 0.023 | 0.050 | 1.419 | 0.006 | 4310 | 161 |
| 4.2 | 0.036 | 0.058 | 1.544 | 0.006 | 4730 | 177 |
| 4.4 | 0.033 | 0.064 | 2.048 | 0.007 | 5460 | 203 |
| 4.6 | 0.031 | 0.062 | 2.290 | 0.007 | 5820 | 217 |
| 4.8 | 0.038 | 0.060 | 1.992 | 0.006 | 5520 | 206 |
| 5.0 | 0.033 | 0.050 | 1.682 | 0.006 | 4950 | 184 |
| 5.2 | 0.022 | 0.045 | 1.590 | 0.006 | 4490 | 167 |
| 5.4 | 0.016 | 0.048 | 1.501 | 0.005 | 4070 | 152 |
| 5.6 | 0.015 | 0.046 | 1.261 | 0.004 | 3600 | 134 |
| 5.8 | 0.022 | 0.039 | 1.060 | 0.003 | 3230 | 121 |
| 6.0 | 0.039 | 0.034 | 1.058 | 0.003 | 3160 | 119 |
| 6.2 | 0.070 | 0.033 | 1.172 | 0.003 | 3310 | 125 |
| 6.4 | 0.112 | 0.035 | 1.261 | 0.003 | 3420 | 131 |
| 6.6 | 0.145 | 0.033 | 1.204 | 0.003 | 3220 | 124 |
| 6.8 | 0.166 | 0.031 | 0.939 | 0.002 | 2640 | 103 |
| 7.0 | 0.162 | 0.025 | 0.560 | 0.001 | 1860 | 74.8 |
| 7.2 | 0.150 | 0.020 | 0.331 | 0.001 | 1170 | 48.9 |
| 7.4 | 0.112 | 0.013 | 0.168 | 0.000 | 677 | 29.7 |
| 7.6 | 0.096 | 0.012 | 0.063 | 0.000 | 363 | 17.3 |
| 7.8 | 0.080 | 0.010 | 0.026 | 0.000 | 193 | 10.3 |
| 8.0 | 0.052 | 0.006 | 0.010 | 0.000 | 114 | 6.82 |
| 8.2 | 0.060 | 0.006 | 0.008 | 0.000 | 83.1 | 5.41 |
| 8.4 | 0.058 | 0.005 | 0.005 | 0.000 | 67.5 | 4.6 |
| 8.6 | 0.040 | 0.003 | 0.002 | 0.000 | 53.8 | 3.8 |
| 8.8 | 0.042 | 0.003 | 0.001 | 0.000 | 44.6 | 3.25 |
| 9.0 | 0.040 | 0.002 | 0.001 | 0.000 | 37.7 | 2.8 |
| 9.2 | 0.028 | 0.001 | 0.000 | 0.000 | 30.3 | 2.29 |
| 9.4 | 0.027 | 0.001 | 0.000 | 0.000 | 23.4 | 1.78 |
| 9.6 | 0.017 | 0.000 | 0.000 | 0.000 | 16.1 | 1.24 |

The peaks at 1.5 keV are below. A peak's place in LAK is the energy that has the same share of the electrons above it.

| Phase | Binding energy (eV) | In LAK (eV) | Height (b/eV per atom) | Made of |
| --- | --- | --- | --- | --- |
| Au | 2.3 ± 0.1 | 2.4 | 5440 | Au d 99% |
| Au | 3.5 ± 0.1 | 3.6 | 4770 | Au d 99% |
| Au | 4.6 ± 0.1 | 4.7 | 5820 | Au d 98% |

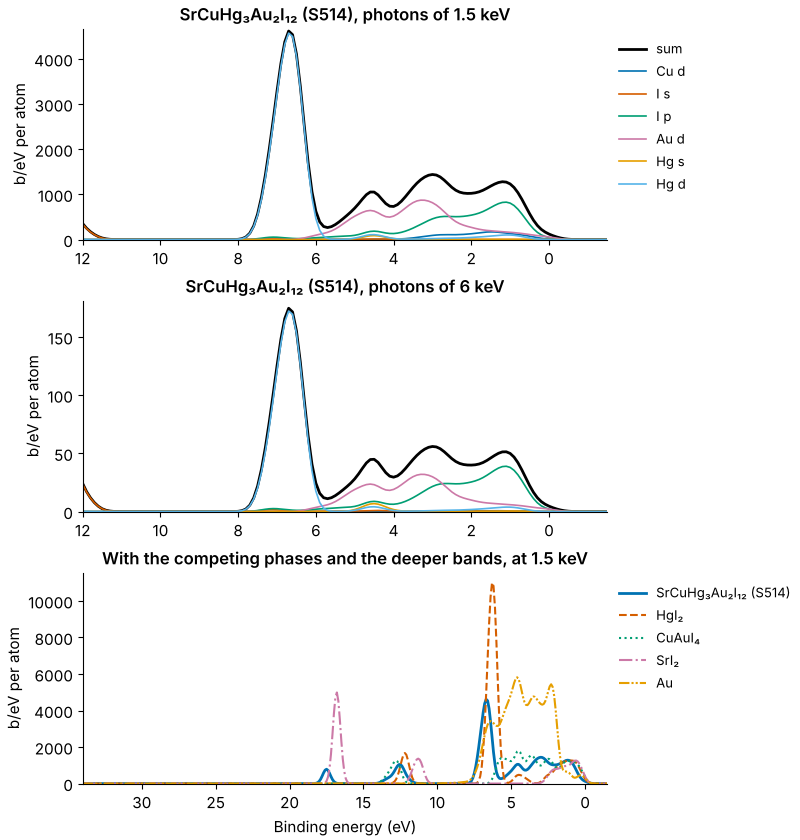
The valence photoemission of SrCuHg3Au2I12 (S514) in r²SCAN without spin–orbit coupling, by orbital at two photon energies, and beside its competing phases. Each crystal's energies are counted from its own valence top, or Fermi level if it has no gap, and lines are drawn 0.6 eV wide. The first two panels are scaled to the upper band, so a deeper peak may run off them.

Each is the whole time from the start to the converged result. Like runs can differ several times over from one machine to another.

```
```

## X-ray absorption at the K edges of SrCuHg3Au2I12, polymorph S514

At a K edge an X-ray lifts a 1s electron into the empty states that have p character at the same atom. The edge's place follows the atom's charge, and its shape the neighbours' arrangement, so it is a fingerprint of the site that needs no long-range order. An electron-loss spectrum at small angles has the same shape.

The hole pulls those states down, so it is put in. For each absorbing site a supercell is converged in r²SCAN at a cutoff of 450 eV, with the atoms held and one electron taken from that atom's 1s shell. With that density held, many more bands are found on a mesh at least as fine, and VASP sums the dipole transitions into the imaginary permittivity ε₂. It prints that multiplied by the factor CH_AMPLIFICATION, and the cross-section is σ = ωε₂V/c, with V the supercell's volume.

A transition's energy is the cost of making the hole, plus the empty level's own energy, which in a metal is counted from the Fermi level. That holds a constant of the absorber's PAW file, so only differences between crystals have meaning. The absorbing atom can have a fuller PAW file than the others, with its hole or without, so one supercell's energy and count of electrons can differ from one absorbing element to the next. The holes are made on sites that are picked to differ in the ground state's core levels and in neighbours, and each stands for the sites that are most like it in both. Quadrupole transitions, spin–orbit coupling, vibrations, multiplets and the hole's lifetime are left out.

Polymorph S514 has the space group P1 and 19 atoms in its cell. Taken as metals: SrCuHg3Au2I12, Au.

For reference, HgI2, CuAuI4, SrI2 and Au are relaxed in the same way and put through the same calculation. They made up the lowest mixture of competing phases at 0 K in the learned potential of the structure search. DFT may favour another mixture, so a sample that split could hold other phases, with other spectra.

### SrCuHg3Au2I12, polymorph S514

Within 0.02 Å its space group is P1, and its cell of 19 atoms has these vectors in Å, which fix x, y and z: a₁ = (4.3536, 0.0019, -0.0073); a₂ = (1.4492, 8.1087, 0.0250); a₃ = (0.4204, 3.6089, 20.2184). Each atom's number in VASP's tables for this cell (a supercell has its own), its site and its fractional coordinates are:

(This output is printed above, under “Field gradients at the nuclei of SrCuHg3Au2I12, polymorph S514”.)

(This table is printed above, under “Field gradients at the nuclei of SrCuHg3Au2I12, polymorph S514”.)

Its holes are made in a supercell of 76 atoms, in which a hole's images lie at least 10.9 Å away. It has no gap, so the electron stays in the cell, at the Fermi level.

A hole in Cu1's 1s shell, on a 3×3×2 mesh. The settings with the hole are below, and then the last cycles without it and with it.

```
ENCUT = 450
LREAL = Auto
NBANDS = 361
ISMEAR = 0
SIGMA = 0.1
METAGGA = R2SCAN
ICORELEVEL = 2
CLNT = 1
CLN = 1
CLL = 0
CLZ = 1
NELECT = 653.0

       N       E                     dE             d eps       ncg     rms          rms(c)
DAV:  13    -0.231709669577E+04    0.21472E-04   -0.88090E-04  8685   0.156E-01    0.878E-02
DAV:  14    -0.231709663907E+04    0.56706E-04   -0.16205E-04  4800   0.898E-02
   1 F= -.23170966E+04 E0= -.23170421E+04  d E =-.108993E+00
the core state eigenenergies are
   1-  1s  -8906.6799  2s  -1077.0323  2p   -932.6869  3s   -117.1821  3p    -73.8116

       N       E                     dE             d eps       ncg     rms          rms(c)
DAV:  19    -0.237309697189E+04   -0.92400E-04   -0.12048E-03  9720   0.707E-02    0.965E-02
DAV:  20    -0.237309695858E+04    0.13319E-04   -0.51150E-05  4635   0.220E-02
   1 F= -.23730970E+04 E0= -.23730414E+04  d E =-.111118E+00
```

The transitions use 1920 bands on a 4×3×2 mesh, and are amplified 3e+06 times. These are VASP's rows round the strongest, with the energy in eV on its own scale and ε₂ along xx, yy and zz, cut of the off-diagonal columns, which aren't used:

```
   8856.225557813128      0.002559148652      0.033533957322      0.020792430532
   8856.250119499542      0.009198208898      0.039453868687      0.020230245214
   8856.274681185958      0.039301069885      0.038740898085      0.019241994334
   8856.299242872372      0.144430817771      0.035202596879      0.018671291284
   8856.323804558786      0.393670188256      0.032142102452      0.018908769782
   8856.348366245200      0.750076393857      0.030557947498      0.020493567448
   8856.372927931614      0.975328245219      0.029844992953      0.024320851721
   8856.397489618028      0.862389680450      0.027112580596      0.028711318704
   8856.422051304444      0.522846300142      0.020595712673      0.032770875213
   8856.446612990858      0.222390150020      0.013470262161      0.044655121198
   8856.471174677272      0.075708473445      0.010069162684      0.072218107408
   8856.495736363686      0.036981420167      0.009702171729      0.100815401215
   8856.520298050100      0.033656957609      0.008673152943      0.102945997271
```

In the strongest row the mean of xx, yy and zz is 0.343, so before any further broadening σ = 8856.4 eV × (0.343/3e+06) × 2853 Å³/(ħc = 1973.3 eV Å) = 0.146 Mb, as 1 Å² is 100 Mb. The table's scale differs from the bands' by a constant, and on theirs that row is at 5.93 eV.

With the PAW file's arbitrary constant, the hole changes the energy by (-2373.041) − (-2317.042) = -55.999 eV, and the lowest empty level is at 2.357 eV, with the Fermi level at 2.354. So on the scale with that constant, which isn't the photon's energy, the transitions begin at -55.996 eV. This site stands for Cu1.

The K edge of Sr1 gave nothing, since the electrons didn't settle.

A hole in I2's 1s shell, on a 3×3×2 mesh. The settings with the hole are below, and then the last cycles without it and with it.

```
ENCUT = 450
LREAL = Auto
NBANDS = 361
ISMEAR = 0
SIGMA = 0.1
METAGGA = R2SCAN
ICORELEVEL = 2
CLNT = 3
CLN = 1
CLL = 0
CLZ = 1
NELECT = 653.0

       N       E                     dE             d eps       ncg     rms          rms(c)
DAV:  13    -0.231708637061E+04    0.70170E-03   -0.49186E-03  9750   0.419E-01    0.111E-01
DAV:  14    -0.231708640309E+04   -0.32482E-04   -0.25403E-04  6765   0.523E-02
   1 F= -.23170864E+04 E0= -.23170319E+04  d E =-.108991E+00
the core state eigenenergies are
   9-  1s -33096.1822  2s  -5134.4835  2p  -4614.1368  3s  -1041.9791  3p   -872.1711
       3d   -618.0898  4s   -181.8442  4p   -128.0629  4d    -48.9909

       N       E                     dE             d eps       ncg     rms          rms(c)
DAV:  18    -0.172833285084E+04   -0.14136E-03   -0.18678E-03  8520   0.627E-02    0.159E-01
DAV:  19    -0.172833281539E+04    0.35453E-04   -0.87167E-05  4935   0.427E-02
   1 F= -.17283328E+04 E0= -.17282734E+04  d E =-.118816E+00
```

The transitions use 1920 bands on a 4×3×2 mesh, and are amplified 4e+07 times. These are VASP's rows round the strongest, with the energy in eV on its own scale and ε₂ along xx, yy and zz, cut of the off-diagonal columns, which aren't used:

```
  32980.890889746865      0.241682044167      0.038094590101      0.100181110690
  32980.915712917566      0.227962925598      0.038357565197      0.102959737880
  32980.940536088274      0.245292157633      0.040180158970      0.116271621853
  32980.965359258975      0.332661126012      0.050269814465      0.159774723440
  32980.990182429683      0.498960454864      0.072256165022      0.245804537550
  32981.015005600384      0.659806934574      0.095144779962      0.336227024349
  32981.039828771085      0.658700885071      0.097368460568      0.347202379593
  32981.064651941793      0.467218338559      0.073648346400      0.255207151647
  32981.089475112494      0.235888361133      0.042809431243      0.135880586750
  32981.114298283203      0.090609549339      0.022260520260      0.058901087752
  32981.139121453903      0.031454579680      0.012788130901      0.026273646277
  32981.163944624612      0.012403669012      0.007969636124      0.013334390537
  32981.188767795313      0.005970038110      0.004337157221      0.006741660264
```

In the strongest row the mean of xx, yy and zz is 0.368, so before any further broadening σ = 32981.0 eV × (0.368/4e+07) × 2853 Å³/(ħc = 1973.3 eV Å) = 0.0438 Mb, as 1 Å² is 100 Mb. The table's scale differs from the bands' by a constant, and on theirs that row is at 4.55 eV.

With the PAW file's arbitrary constant, the hole changes the energy by (-1728.273) − (-2317.032) = 588.759 eV, and the lowest empty level is at 2.325 eV, with the Fermi level at 2.318. So on the scale with that constant, which isn't the photon's energy, the transitions begin at 588.766 eV. This site stands for I2.

A hole in I3's 1s shell, on a 3×3×2 mesh. The settings with the hole are below, and then the last cycles without it and with it.

```
ENCUT = 450
LREAL = Auto
NBANDS = 361
ISMEAR = 0
SIGMA = 0.1
METAGGA = R2SCAN
ICORELEVEL = 2
CLNT = 3
CLN = 1
CLL = 0
CLZ = 1
NELECT = 653.0

       N       E                     dE             d eps       ncg     rms          rms(c)
DAV:  17    -0.231708523946E+04    0.14377E-03   -0.52274E-04  7695   0.206E-01    0.442E-02
DAV:  18    -0.231708524688E+04   -0.74150E-05   -0.15505E-04  5805   0.508E-02
   1 F= -.23170852E+04 E0= -.23170307E+04  d E =-.109003E+00
the core state eigenenergies are
   9-  1s -33095.7422  2s  -5134.0608  2p  -4613.7120  3s  -1041.5765  3p   -871.7684
       3d   -617.6856  4s   -181.4734  4p   -127.6953  4d    -48.6355

       N       E                     dE             d eps       ncg     rms          rms(c)
DAV:  17    -0.172814132540E+04   -0.30119E-04   -0.96594E-04  9810   0.550E-02    0.176E-01
DAV:  18    -0.172814128022E+04    0.45178E-04   -0.34720E-05  4695   0.232E-02
   1 F= -.17281413E+04 E0= -.17280852E+04  d E =-.112067E+00
```

The transitions use 1920 bands on a 4×3×2 mesh, and are amplified 4e+07 times. These are VASP's rows round the strongest, with the energy in eV on its own scale and ε₂ along xx, yy and zz, cut of the off-diagonal columns, which aren't used:

```
  32982.473475535713      0.047151345301      0.156966157941      0.045174736366
  32982.498304630622      0.029742204092      0.199330842802      0.058798286113
  32982.523133725525      0.020770601960      0.203984185494      0.060577733935
  32982.547962820427      0.018850829132      0.206677395704      0.059974098343
  32982.572791915329      0.019623069242      0.260633187086      0.078536850330
  32982.597621010231      0.018876821191      0.330856395740      0.113103133945
  32982.622450105133      0.016073673661      0.328539089368      0.129930727330
  32982.647279200042      0.012574899506      0.239717835351      0.105951300476
  32982.672108294944      0.010639652730      0.142725198702      0.060580133382
  32982.696937389846      0.015005284548      0.105862988540      0.027975800733
  32982.721766484749      0.028063161645      0.124583053572      0.017151790106
  32982.746595579651      0.043412821046      0.149454371955      0.016517519278
  32982.771424674560      0.051105094991      0.147069061492      0.016129991573
```

In the strongest row the mean of xx, yy and zz is 0.158, so before any further broadening σ = 32982.6 eV × (0.158/4e+07) × 2853 Å³/(ħc = 1973.3 eV Å) = 0.0189 Mb, as 1 Å² is 100 Mb. The table's scale differs from the bands' by a constant, and on theirs that row is at 6.14 eV.

With the PAW file's arbitrary constant, the hole changes the energy by (-1728.085) − (-2317.031) = 588.945 eV, and the lowest empty level is at 2.453 eV, with the Fermi level at 2.450. So on the scale with that constant, which isn't the photon's energy, the transitions begin at 588.948 eV. This site stands for I3, I6.

A hole in I4's 1s shell, on a 3×3×2 mesh. The settings with the hole are below, and then the last cycles without it and with it.

```
ENCUT = 450
LREAL = Auto
NBANDS = 361
ISMEAR = 0
SIGMA = 0.1
METAGGA = R2SCAN
ICORELEVEL = 2
CLNT = 3
CLN = 1
CLL = 0
CLZ = 1
NELECT = 653.0

       N       E                     dE             d eps       ncg     rms          rms(c)
DAV:  14    -0.231708533657E+04   -0.12686E-04   -0.81205E-04  9375   0.157E-01    0.900E-02
DAV:  15    -0.231708530540E+04    0.31172E-04   -0.13002E-04  4800   0.838E-02
   1 F= -.23170853E+04 E0= -.23170308E+04  d E =-.108997E+00
the core state eigenenergies are
   9-  1s -33095.9534  2s  -5134.2646  2p  -4613.9169  3s  -1041.7691  3p   -871.9610
       3d   -617.8792  4s   -181.6487  4p   -127.8691  4d    -48.8035

       N       E                     dE             d eps       ncg     rms          rms(c)
DAV:  18    -0.172780110512E+04    0.18443E-03   -0.95252E-04  8985   0.112E-01    0.593E-02
DAV:  19    -0.172780113121E+04   -0.26091E-04   -0.51271E-04  8430   0.523E-02
   1 F= -.17278011E+04 E0= -.17277438E+04  d E =-.114711E+00
```

The transitions use 1920 bands on a 4×3×2 mesh, and are amplified 4e+07 times. These are VASP's rows round the strongest, with the energy in eV on its own scale and ε₂ along xx, yy and zz, cut of the off-diagonal columns, which aren't used:

```
  32979.314727593170      0.002277552806      0.000317107055      0.004763747495
  32979.339552725171      0.006174539501      0.000618868376      0.010789594882
  32979.364377857171      0.043581144269      0.004194779964      0.073905242931
  32979.389202989172      0.208301288298      0.020014668158      0.352773590602
  32979.414028121173      0.611690409055      0.058741362279      1.035665472478
  32979.438853253174      1.099992178770      0.105591180631      1.861985027672
  32979.463678385175      1.211043448852      0.116218485143      2.049486963711
  32979.488503517176      0.816176570920      0.078310916870      1.380919416852
  32979.513328649176      0.336674894419      0.032300643338      0.569500335521
  32979.538153781177      0.084994662576      0.008154337323      0.143738968421
  32979.562978913178      0.013130546641      0.001259812674      0.022200673758
  32979.587804045179      0.001241205258      0.000119101766      0.002098111400
  32979.612629177187      0.000071785487      0.000006889443      0.000121317794
```

In the strongest row the mean of xx, yy and zz is 1.13, so before any further broadening σ = 32979.5 eV × (1.13/4e+07) × 2853 Å³/(ħc = 1973.3 eV Å) = 0.134 Mb, as 1 Å² is 100 Mb. The table's scale differs from the bands' by a constant, and on theirs that row is at 2.98 eV.

With the PAW file's arbitrary constant, the hole changes the energy by (-1727.744) − (-2317.031) = 589.287 eV, and the lowest empty level is at 2.675 eV, with the Fermi level at 2.673. So on the scale with that constant, which isn't the photon's energy, the transitions begin at 589.290 eV. This site stands for I1, I4.

A hole in I5's 1s shell, on a 3×3×2 mesh. The settings with the hole are below, and then the last cycles without it and with it.

```
ENCUT = 450
LREAL = Auto
NBANDS = 361
ISMEAR = 0
SIGMA = 0.1
METAGGA = R2SCAN
ICORELEVEL = 2
CLNT = 3
CLN = 1
CLL = 0
CLZ = 1
NELECT = 653.0

       N       E                     dE             d eps       ncg     rms          rms(c)
DAV:  14    -0.231708497620E+04    0.10908E-03   -0.13856E-03  9480   0.194E-01    0.936E-02
DAV:  15    -0.231708497251E+04    0.36906E-05   -0.11159E-04  4890   0.557E-02
   1 F= -.23170850E+04 E0= -.23170305E+04  d E =-.108992E+00
the core state eigenenergies are
   9-  1s -33095.9865  2s  -5134.2991  2p  -4613.9512  3s  -1041.8045  3p   -871.9965
       3d   -617.9146  4s   -181.6849  4p   -127.9052  4d    -48.8401

       N       E                     dE             d eps       ncg     rms          rms(c)
DAV:  17    -0.172766183101E+04   -0.81322E-04   -0.10189E-03 10080   0.757E-02    0.115E-01
DAV:  18    -0.172766184137E+04   -0.10356E-04   -0.66878E-05  4980   0.265E-02
   1 F= -.17276618E+04 E0= -.17276045E+04  d E =-.114675E+00
```

The transitions use 1920 bands on a 4×3×2 mesh, and are amplified 4e+07 times. These are VASP's rows round the strongest, with the energy in eV on its own scale and ε₂ along xx, yy and zz, cut of the off-diagonal columns, which aren't used:

```
  32979.252846765092      0.005608601496      0.000941737003      0.008204195188
  32979.277674606346      0.004077893460      0.000911953300      0.006851044719
  32979.302502447601      0.011990674993      0.004070914107      0.019267422145
  32979.327330288856      0.071354592540      0.025254405667      0.111279592811
  32979.352158130110      0.289272258530      0.102475366548      0.449925594743
  32979.376985971365      0.722961311898      0.255970242799      1.124086506650
  32979.401813812619      1.107942180221      0.392066761867      1.722341190507
  32979.426641653874      1.040419825042      0.367998613073      1.617081446203
  32979.451469495129      0.598436383257      0.211579141897      0.929955701588
  32979.476297336383      0.210768512550      0.074489786110      0.327469302616
  32979.501125177638      0.045441818104      0.016054557247      0.070589606106
  32979.525953018892      0.005996135390      0.002117767948      0.009312714832
  32979.550780860140      0.000484142304      0.000170944279      0.000751791407
```

In the strongest row the mean of xx, yy and zz is 1.07, so before any further broadening σ = 32979.4 eV × (1.07/4e+07) × 2853 Å³/(ħc = 1973.3 eV Å) = 0.128 Mb, as 1 Å² is 100 Mb. The table's scale differs from the bands' by a constant, and on theirs that row is at 2.91 eV.

With the PAW file's arbitrary constant, the hole changes the energy by (-1727.605) − (-2317.030) = 589.426 eV, and the lowest empty level is at 2.660 eV, with the Fermi level at 2.654. So on the scale with that constant, which isn't the photon's energy, the transitions begin at 589.431 eV. This site stands for I5.

A hole in I7's 1s shell, on a 3×3×2 mesh. The settings with the hole are below, and then the last cycles without it and with it.

```
ENCUT = 450
LREAL = Auto
NBANDS = 361
ISMEAR = 0
SIGMA = 0.1
METAGGA = R2SCAN
ICORELEVEL = 2
CLNT = 3
CLN = 1
CLL = 0
CLZ = 1
NELECT = 653.0

       N       E                     dE             d eps       ncg     rms          rms(c)
DAV:  13    -0.231708562935E+04    0.38918E-03   -0.26288E-03  8820   0.446E-01    0.912E-02
DAV:  14    -0.231708563436E+04   -0.50068E-05   -0.71223E-04  7560   0.159E-01
   1 F= -.23170856E+04 E0= -.23170311E+04  d E =-.108996E+00
the core state eigenenergies are
   9-  1s -33095.8371  2s  -5134.1486  2p  -4613.8008  3s  -1041.6534  3p   -871.8454
       3d   -617.7635  4s   -181.5336  4p   -127.7540  4d    -48.6886

       N       E                     dE             d eps       ncg     rms          rms(c)
DAV:  16    -0.172789661986E+04   -0.32157E-03   -0.87560E-03 10050   0.171E-01    0.386E-01
DAV:  17    -0.172789659318E+04    0.26677E-04   -0.50708E-04  8340   0.407E-02
   1 F= -.17278966E+04 E0= -.17278395E+04  d E =-.114173E+00
```

The transitions use 1920 bands on a 4×3×2 mesh, and are amplified 4e+07 times. These are VASP's rows round the strongest, with the energy in eV on its own scale and ε₂ along xx, yy and zz, cut of the off-diagonal columns, which aren't used:

```
  32979.367706626450      0.000866397178      0.000185261442      0.000900128953
  32979.392531036610      0.006258840866      0.001020016362      0.005421142605
  32979.417355446778      0.050217747216      0.008122136266      0.043258490842
  32979.442179856938      0.250527034081      0.040527950820      0.215630940586
  32979.467004267106      0.769478623395      0.124525729705      0.661764582241
  32979.491828677274      1.455875964915      0.235715100032      1.251033654100
  32979.516653087434      1.697937251743      0.275062093192      1.457800588978
  32979.541477497602      1.221350629610      0.197992300973      1.047734966348
  32979.566301907762      0.542108173396      0.087953049804      0.464668811845
  32979.591126317930      0.148526662603      0.024120569058      0.127212444990
  32979.615950728097      0.025123067461      0.004084466005      0.021502806163
  32979.640775138258      0.002623573392      0.000427064800      0.002244139995
  32979.665599548425      0.000169119696      0.000027566741      0.000144586434
```

In the strongest row the mean of xx, yy and zz is 1.14, so before any further broadening σ = 32979.5 eV × (1.14/4e+07) × 2853 Å³/(ħc = 1973.3 eV Å) = 0.136 Mb, as 1 Å² is 100 Mb. The table's scale differs from the bands' by a constant, and on theirs that row is at 3.03 eV.

With the PAW file's arbitrary constant, the hole changes the energy by (-1727.840) − (-2317.031) = 589.192 eV, and the lowest empty level is at 2.680 eV, with the Fermi level at 2.680. So on the scale with that constant, which isn't the photon's energy, the transitions begin at 589.192 eV. This site stands for I7, I9.

A hole in I8's 1s shell, on a 3×3×2 mesh. The settings with the hole are below, and then the last cycles without it and with it.

```
ENCUT = 450
LREAL = Auto
NBANDS = 361
ISMEAR = 0
SIGMA = 0.1
METAGGA = R2SCAN
ICORELEVEL = 2
CLNT = 3
CLN = 1
CLL = 0
CLZ = 1
NELECT = 653.0

       N       E                     dE             d eps       ncg     rms          rms(c)
DAV:  16    -0.231708985808E+04    0.48579E-04   -0.13222E-03  9045   0.211E-01    0.355E-02
DAV:  17    -0.231708986480E+04   -0.67229E-05   -0.11730E-04  4905   0.534E-02
   1 F= -.23170899E+04 E0= -.23170354E+04  d E =-.108991E+00
the core state eigenenergies are
   9-  1s -33096.6764  2s  -5134.9766  2p  -4614.6297  3s  -1042.4765  3p   -872.6684
       3d   -618.5865  4s   -182.3496  4p   -128.5689  4d    -49.4979

       N       E                     dE             d eps       ncg     rms          rms(c)
DAV:  17    -0.172774824459E+04   -0.47026E-03   -0.69077E-03  9090   0.127E-01    0.151E-01
DAV:  18    -0.172774828822E+04   -0.43631E-04   -0.44388E-04  7470   0.647E-02
   1 F= -.17277483E+04 E0= -.17276899E+04  d E =-.116737E+00
```

The transitions use 1920 bands on a 4×3×2 mesh, and are amplified 4e+07 times. These are VASP's rows round the strongest, with the energy in eV on its own scale and ε₂ along xx, yy and zz, cut of the off-diagonal columns, which aren't used:

```
  32980.648110942137      0.251870074026      0.131099690043      0.059146778372
  32980.672935273622      0.312912359530      0.158242982823      0.089466488607
  32980.697759605100      0.359076608393      0.190993029272      0.115733152571
  32980.722583936586      0.396956070282      0.230069900967      0.129590486286
  32980.747408268071      0.461258504591      0.275535556933      0.136176779686
  32980.772232599556      0.534954473365      0.316318671085      0.138796747331
  32980.797056931042      0.550029810139      0.341713847774      0.131865647050
  32980.821881262527      0.492521037466      0.350388271793      0.122252595923
  32980.846705594013      0.412794584243      0.336722717641      0.131850960283
  32980.871529925498      0.335464949568      0.299528901431      0.163338141298
  32980.896354256984      0.253288107576      0.251863655163      0.187483690892
  32980.921178588462      0.175036671490      0.205754718135      0.181325842859
  32980.946002919947      0.121467040888      0.174551961244      0.159596861246
```

In the strongest row the mean of xx, yy and zz is 0.341, so before any further broadening σ = 32980.8 eV × (0.341/4e+07) × 2853 Å³/(ħc = 1973.3 eV Å) = 0.0407 Mb, as 1 Å² is 100 Mb. The table's scale differs from the bands' by a constant, and on theirs that row is at 4.31 eV.

With the PAW file's arbitrary constant, the hole changes the energy by (-1727.690) − (-2317.035) = 589.345 eV, and the lowest empty level is at 2.285 eV, with the Fermi level at 2.281. So on the scale with that constant, which isn't the photon's energy, the transitions begin at 589.349 eV. This site stands for I8.

A hole in I10's 1s shell, on a 3×3×2 mesh. The settings with the hole are below, and then the last cycles without it and with it.

```
ENCUT = 450
LREAL = Auto
NBANDS = 361
ISMEAR = 0
SIGMA = 0.1
METAGGA = R2SCAN
ICORELEVEL = 2
CLNT = 3
CLN = 1
CLL = 0
CLZ = 1
NELECT = 653.0

       N       E                     dE             d eps       ncg     rms          rms(c)
DAV:  14    -0.231708552544E+04    0.75529E-04   -0.98040E-04  8205   0.180E-01    0.787E-02
DAV:  15    -0.231708552161E+04    0.38310E-05   -0.15740E-04  5175   0.629E-02
   1 F= -.23170855E+04 E0= -.23170310E+04  d E =-.108996E+00
the core state eigenenergies are
   9-  1s -33095.9765  2s  -5134.2873  2p  -4613.9396  3s  -1041.7911  3p   -871.9831
       3d   -617.9013  4s   -181.6697  4p   -127.8899  4d    -48.8239

       N       E                     dE             d eps       ncg     rms          rms(c)
DAV:  20    -0.172817963881E+04    0.30930E-03   -0.93784E-04  9660   0.102E-01    0.209E-01
DAV:  21    -0.172817964642E+04   -0.76102E-05   -0.47156E-04  8670   0.456E-02
   1 F= -.17281796E+04 E0= -.17281211E+04  d E =-.117092E+00
```

The transitions use 1920 bands on a 4×3×2 mesh, and are amplified 4e+07 times. These are VASP's rows round the strongest, with the energy in eV on its own scale and ε₂ along xx, yy and zz, cut of the off-diagonal columns, which aren't used:

```
  32979.523137777906      0.000092708177      0.000011848357      0.000109213197
  32979.547961676741      0.001433852516      0.000185229306      0.001688692175
  32979.572785575576      0.014069002169      0.001835419859      0.016568004837
  32979.597609474404      0.087416869126      0.011501969281      0.102954640642
  32979.622433373239      0.343074815590      0.045461005612      0.404172536233
  32979.647257272074      0.848065224046      0.113013415037      0.999561564943
  32979.672081170909      1.316842984225      0.176246954503      1.553018187733
  32979.696905069744      1.281172188454      0.172028634505      1.512005227803
  32979.721728968580      0.779181455485      0.104867992076      0.920255814381
  32979.746552867415      0.295578729979      0.039845067703      0.349356889187
  32979.771376766250      0.069789087319      0.009417625626      0.082545939673
  32979.796200665085      0.010234709651      0.001381958457      0.012113494227
  32979.821024563913      0.000930361059      0.000125659676      0.001101784762
```

In the strongest row the mean of xx, yy and zz is 1.02, so before any further broadening σ = 32979.7 eV × (1.02/4e+07) × 2853 Å³/(ħc = 1973.3 eV Å) = 0.121 Mb, as 1 Å² is 100 Mb. The table's scale differs from the bands' by a constant, and on theirs that row is at 3.19 eV.

With the PAW file's arbitrary constant, the hole changes the energy by (-1728.121) − (-2317.031) = 588.910 eV, and the lowest empty level is at 2.461 eV, with the Fermi level at 2.456. So on the scale with that constant, which isn't the photon's energy, the transitions begin at 588.915 eV. This site stands for I10.

A hole in I11's 1s shell, on a 3×3×2 mesh. The settings with the hole are below, and then the last cycles without it and with it.

```
ENCUT = 450
LREAL = Auto
NBANDS = 361
ISMEAR = 0
SIGMA = 0.1
METAGGA = R2SCAN
ICORELEVEL = 2
CLNT = 3
CLN = 1
CLL = 0
CLZ = 1
NELECT = 653.0

       N       E                     dE             d eps       ncg     rms          rms(c)
DAV:  14    -0.231708302651E+04    0.82850E-04   -0.10314E-03  9195   0.195E-01    0.896E-02
DAV:  15    -0.231708300908E+04    0.17429E-04   -0.11038E-04  4770   0.615E-02
   1 F= -.23170830E+04 E0= -.23170285E+04  d E =-.108994E+00
the core state eigenenergies are
   9-  1s -33095.2238  2s  -5133.5515  2p  -4613.2017  3s  -1041.0752  3p   -871.2671
       3d   -617.1837  4s   -180.9852  4p   -127.2086  4d    -48.1547

       N       E                     dE             d eps       ncg     rms          rms(c)
DAV:  17    -0.172822981474E+04   -0.70761E-04   -0.29772E-03 10455   0.112E-01    0.156E-01
DAV:  18    -0.172822980596E+04    0.87785E-05   -0.32876E-04  7455   0.314E-02
   1 F= -.17282298E+04 E0= -.17281727E+04  d E =-.114247E+00
```

The transitions use 1920 bands on a 4×3×2 mesh, and are amplified 4e+07 times. These are VASP's rows round the strongest, with the energy in eV on its own scale and ε₂ along xx, yy and zz, cut of the off-diagonal columns, which aren't used:

```
  32982.568751695209      0.047363937133      0.051147443863      0.018515761791
  32982.593580759742      0.031784386110      0.067146253982      0.023605646249
  32982.618409824281      0.023972752698      0.098072163058      0.027951044885
  32982.643238888821      0.024494543927      0.158090981947      0.031244484919
  32982.668067953360      0.028841621700      0.261028443160      0.036204597967
  32982.692897017900      0.035913849577      0.382356230332      0.044733358852
  32982.717726082439      0.042703326204      0.457641115199      0.050756783814
  32982.742555146979      0.043257704670      0.450886341022      0.047997502293
  32982.767384211518      0.040003260912      0.379389122008      0.040539827882
  32982.792213276058      0.038790470671      0.283644559036      0.035333927965
  32982.817042340597      0.036710715710      0.203047655959      0.032747943894
  32982.841871405137      0.030086236891      0.151721354294      0.030609785900
  32982.866700469676      0.022936245195      0.115514512528      0.029585398175
```

In the strongest row the mean of xx, yy and zz is 0.184, so before any further broadening σ = 32982.7 eV × (0.184/4e+07) × 2853 Å³/(ħc = 1973.3 eV Å) = 0.0219 Mb, as 1 Å² is 100 Mb. The table's scale differs from the bands' by a constant, and on theirs that row is at 6.23 eV.

With the PAW file's arbitrary constant, the hole changes the energy by (-1728.173) − (-2317.029) = 588.856 eV, and the lowest empty level is at 2.674 eV, with the Fermi level at 2.669. So on the scale with that constant, which isn't the photon's energy, the transitions begin at 588.861 eV. This site stands for I11.

A hole in I12's 1s shell, on a 3×3×2 mesh. The settings with the hole are below, and then the last cycles without it and with it.

```
ENCUT = 450
LREAL = Auto
NBANDS = 361
ISMEAR = 0
SIGMA = 0.1
METAGGA = R2SCAN
ICORELEVEL = 2
CLNT = 3
CLN = 1
CLL = 0
CLZ = 1
NELECT = 653.0

       N       E                     dE             d eps       ncg     rms          rms(c)
DAV:  20    -0.231708893622E+04    0.29625E-03   -0.90708E-04  9345   0.232E-01    0.795E-02
DAV:  21    -0.231708890230E+04    0.33921E-04   -0.12271E-04  5505   0.524E-02
   1 F= -.23170889E+04 E0= -.23170344E+04  d E =-.109003E+00
the core state eigenenergies are
   9-  1s -33096.7352  2s  -5135.0351  2p  -4614.6881  3s  -1042.5351  3p   -872.7271
       3d   -618.6452  4s   -182.4077  4p   -128.6268  4d    -49.5556

       N       E                     dE             d eps       ncg     rms          rms(c)
DAV:  18    -0.172756434399E+04   -0.35150E-03   -0.37223E-03  8130   0.926E-02    0.158E-01
DAV:  19    -0.172756434565E+04   -0.16602E-05   -0.11313E-04  5325   0.366E-02
   1 F= -.17275643E+04 E0= -.17275083E+04  d E =-.111998E+00
```

The transitions use 1920 bands on a 4×3×2 mesh, and are amplified 4e+07 times. These are VASP's rows round the strongest, with the energy in eV on its own scale and ε₂ along xx, yy and zz, cut of the off-diagonal columns, which aren't used:

```
  32980.482287800245      0.119518175238      0.234744881123      0.010082338649
  32980.507112378138      0.205263065935      0.389351109636      0.016596846824
  32980.531936956024      0.273321135164      0.503696462213      0.021526167840
  32980.556761533917      0.302590546992      0.539193083401      0.022788977928
  32980.581586111803      0.322866282315      0.544818761390      0.021980300667
  32980.606410689696      0.362917490431      0.581718803570      0.022665500480
  32980.631235267581      0.380987599865      0.599468758161      0.024416762960
  32980.656059845467      0.328452479848      0.518565519797      0.023433976719
  32980.680884423360      0.234559404852      0.378785144116      0.019491307381
  32980.705709001246      0.163780409865      0.283659821505      0.016285626289
  32980.730533579139      0.145831003346      0.276131566034      0.015911704725
  32980.755358157025      0.160296354511      0.310998427170      0.016942684824
  32980.780182734918      0.163448360335      0.311519141639      0.016551827845
```

In the strongest row the mean of xx, yy and zz is 0.335, so before any further broadening σ = 32980.6 eV × (0.335/4e+07) × 2853 Å³/(ħc = 1973.3 eV Å) = 0.0399 Mb, as 1 Å² is 100 Mb. The table's scale differs from the bands' by a constant, and on theirs that row is at 4.14 eV.

With the PAW file's arbitrary constant, the hole changes the energy by (-1727.508) − (-2317.034) = 589.526 eV, and the lowest empty level is at 2.329 eV, with the Fermi level at 2.327. So on the scale with that constant, which isn't the photon's energy, the transitions begin at 589.529 eV. This site stands for I12.

A hole in Au2's 1s shell, on a 3×3×2 mesh. The settings with the hole are below, and then the last cycles without it and with it.

```
ENCUT = 450
LREAL = Auto
NBANDS = 365
ISMEAR = 0
SIGMA = 0.1
NELECT = 661.0
METAGGA = R2SCAN
ICORELEVEL = 2
CLNT = 4
CLN = 1
CLL = 0
CLZ = 1

       N       E                     dE             d eps       ncg     rms          rms(c)
DAV:  15    -0.231636592936E+04    0.15501E-03   -0.46743E-04  8055   0.204E-01    0.961E-02
DAV:  16    -0.231636591740E+04    0.11963E-04   -0.20118E-04  5925   0.978E-02
   1 F= -.23163659E+04 E0= -.23163115E+04  d E =-.108934E+00
the core state eigenenergies are
  57-  1s -80957.5603  2s -14323.6064  2p -12390.4225  3s  -3397.5067  3p  -2835.2088
       3d  -2236.4575  4s   -745.9568  4p   -560.5273  4d   -337.6362  4f    -89.8792

       N       E                     dE             d eps       ncg     rms          rms(c)
DAV:  19    -0.166534832118E+04   -0.17370E-03   -0.17101E-03  7995   0.626E-02    0.233E-01
DAV:  20    -0.166534831245E+04    0.87300E-05   -0.52476E-05  4650   0.338E-02
   1 F= -.16653483E+04 E0= -.16652962E+04  d E =-.104125E+00
```

The transitions use 1920 bands on a 4×3×2 mesh, and are amplified 3e+08 times. These are VASP's rows round the strongest, with the energy in eV on its own scale and ε₂ along xx, yy and zz, cut of the off-diagonal columns, which aren't used:

```
  80753.093911950651      0.068813053344      0.045297325261      0.168723831272
  80753.119111695662      0.081964435937      0.051283424956      0.315505915356
  80753.144311440672      0.093280316758      0.052879427893      0.481870701723
  80753.169511185682      0.102306081593      0.052676080719      0.601773584926
  80753.194710930693      0.111357847771      0.055603473525      0.658005505078
  80753.219910675703      0.130205144298      0.066837772765      0.690966259107
  80753.245110420714      0.161001017624      0.085236298429      0.671269950482
  80753.270310165724      0.180721744871      0.097352432364      0.549258357174
  80753.295509910735      0.169874073141      0.093631948404      0.388225628013
  80753.320709655745      0.152153882904      0.088765315593      0.287260916921
  80753.345909400756      0.164481543828      0.102535348377      0.271481284749
  80753.371109145766      0.192162792062      0.122672780512      0.297730151359
  80753.396308890777      0.196504643326      0.125800648192      0.326353769469
```

In the strongest row the mean of xx, yy and zz is 0.306, so before any further broadening σ = 80753.2 eV × (0.306/3e+08) × 2853 Å³/(ħc = 1973.3 eV Å) = 0.0119 Mb, as 1 Å² is 100 Mb. The table's scale differs from the bands' by a constant, and on theirs that row is at 6.28 eV.

With the PAW file's arbitrary constant, the hole changes the energy by (-1665.296) − (-2316.311) = 651.015 eV, and the lowest empty level is at 2.284 eV, with the Fermi level at 2.282. So on the scale with that constant, which isn't the photon's energy, the transitions begin at 651.017 eV. This site stands for Au1, Au2.

A hole in Hg1's 1s shell, on a 3×3×2 mesh. The settings with the hole are below, and then the last cycles without it and with it.

```
ENCUT = 450
LREAL = Auto
NBANDS = 365
ISMEAR = 0
SIGMA = 0.1
NELECT = 661.0
METAGGA = R2SCAN
ICORELEVEL = 2
CLNT = 5
CLN = 1
CLL = 0
CLZ = 1

       N       E                     dE             d eps       ncg     rms          rms(c)
DAV:  13    -0.231701778373E+04   -0.11528E-03   -0.10612E-03  9210   0.152E-01    0.964E-02
DAV:  14    -0.231701777198E+04    0.11753E-04   -0.90176E-05  4785   0.106E-01
   1 F= -.23170178E+04 E0= -.23169633E+04  d E =-.108998E+00
the core state eigenenergies are
  65-  1s -83357.6707  2s -14812.8191  2p -12780.6720  3s  -3531.4718  3p  -2942.7483
       3d  -2325.3633  4s   -784.6201  4p   -590.5567  4d   -360.0803  4f   -104.3686

       N       E                     dE             d eps       ncg     rms          rms(c)
DAV:  33    -0.168330954291E+04   -0.24475E-03   -0.35102E-03  9810   0.993E-02    0.131E-01
DAV:  34    -0.168330956380E+04   -0.20897E-04   -0.22021E-04  5865   0.537E-02
   1 F= -.16833096E+04 E0= -.16832499E+04  d E =-.119282E+00
```

The transitions use 1920 bands on a 4×3×2 mesh, and are amplified 3e+08 times. These are VASP's rows round the strongest, with the energy in eV on its own scale and ε₂ along xx, yy and zz, cut of the off-diagonal columns, which aren't used:

```
  83152.674445141864      0.030241966223      0.130924334946      0.029626600595
  83152.699680840000      0.049962963779      0.304028828885      0.042249056951
  83152.724916538151      0.098473559992      0.721590670045      0.059327993847
  83152.750152236287      0.172597605087      1.445840858467      0.091759412285
  83152.775387934424      0.234509668548      2.406946491420      0.154792127100
  83152.800623632560      0.255135179737      3.471599202233      0.253636485718
  83152.825859330711      0.236254351215      4.288128510386      0.356960532313
  83152.851095028847      0.193523269608      4.216227830673      0.397727488223
  83152.876330726984      0.163601148892      3.104754095013      0.352136855697
  83152.901566425135      0.179409229066      1.701421718815      0.281337486515
  83152.926802123271      0.236985404285      0.753876224480      0.258176301667
  83152.952037821407      0.313878347141      0.344064809891      0.298483114798
  83152.977273519544      0.390377161990      0.195543731947      0.370480957835
```

In the strongest row the mean of xx, yy and zz is 1.63, so before any further broadening σ = 83152.8 eV × (1.63/3e+08) × 2853 Å³/(ħc = 1973.3 eV Å) = 0.0652 Mb, as 1 Å² is 100 Mb. The table's scale differs from the bands' by a constant, and on theirs that row is at 5.61 eV.

With the PAW file's arbitrary constant, the hole changes the energy by (-1683.250) − (-2316.963) = 633.713 eV, and the lowest empty level is at 2.619 eV, with the Fermi level at 2.619. So on the scale with that constant, which isn't the photon's energy, the transitions begin at 633.713 eV. This site stands for Hg1, Hg3.

A hole in Hg2's 1s shell, on a 3×3×2 mesh. The settings with the hole are below, and then the last cycles without it and with it.

```
ENCUT = 450
LREAL = Auto
NBANDS = 365
ISMEAR = 0
SIGMA = 0.1
NELECT = 661.0
METAGGA = R2SCAN
ICORELEVEL = 2
CLNT = 5
CLN = 1
CLL = 0
CLZ = 1

       N       E                     dE             d eps       ncg     rms          rms(c)
DAV:  14    -0.231701669662E+04    0.44995E-03   -0.17457E-03  9300   0.435E-01    0.107E-01
DAV:  15    -0.231701672348E+04   -0.26853E-04   -0.65579E-04  8280   0.218E-01
   1 F= -.23170167E+04 E0= -.23169622E+04  d E =-.108999E+00
the core state eigenenergies are
  65-  1s -83357.7039  2s -14812.8517  2p -12780.7047  3s  -3531.5048  3p  -2942.7813
       3d  -2325.3962  4s   -784.6536  4p   -590.5901  4d   -360.1137  4f   -104.4021

       N       E                     dE             d eps       ncg     rms          rms(c)
DAV:  23    -0.168325866066E+04   -0.10147E-03   -0.16731E-03  9765   0.140E-01    0.294E-01
DAV:  24    -0.168325864546E+04    0.15201E-04   -0.19757E-04  5685   0.135E-01
   1 F= -.16832586E+04 E0= -.16831947E+04  d E =-.127826E+00
```

The transitions use 1920 bands on a 4×3×2 mesh, and are amplified 3e+08 times. These are VASP's rows round the strongest, with the energy in eV on its own scale and ε₂ along xx, yy and zz, cut of the off-diagonal columns, which aren't used:

```
  83152.557385529944      0.025626595536      0.010812540337      0.007781294545
  83152.582621332287      0.069171968097      0.039971956454      0.018401490066
  83152.607857134630      0.236999927286      0.157349136786      0.054645832807
  83152.633092936972      0.709067799512      0.493017125412      0.154024063076
  83152.658328739315      1.579073272975      1.118959297559      0.338131127063
  83152.683564541658      2.563886008066      1.823952576942      0.551826163257
  83152.708800344000      3.010804940721      2.128073983711      0.658562095678
  83152.734036146328      2.511867433193      1.747052210475      0.567740066956
  83152.759271948671      1.490005578477      1.002307819789      0.364527765644
  83152.784507751014      0.689220137562      0.432500901522      0.204737869605
  83152.809743553356      0.331597997710      0.185702342622      0.135430006355
  83152.834979355699      0.218043700554      0.109678724523      0.113606283577
  83152.860215158042      0.168636410165      0.082009199243      0.097965400903
```

In the strongest row the mean of xx, yy and zz is 1.93, so before any further broadening σ = 83152.7 eV × (1.93/3e+08) × 2853 Å³/(ħc = 1973.3 eV Å) = 0.0774 Mb, as 1 Å² is 100 Mb. The table's scale differs from the bands' by a constant, and on theirs that row is at 5.50 eV.

With the PAW file's arbitrary constant, the hole changes the energy by (-1683.195) − (-2316.962) = 633.767 eV, and the lowest empty level is at 2.621 eV, with the Fermi level at 2.619. So on the scale with that constant, which isn't the photon's energy, the transitions begin at 633.770 eV. This site stands for Hg2.

### HgI2, a competing phase

Within 0.02 Å its space group is P42/nmc, and its cell of 6 atoms has these vectors in Å, which fix x, y and z: a₁ = (4.4135, 0.0000, 0.0000); a₂ = (0.0000, 4.4135, 0.0000); a₃ = (0.0000, 0.0000, 12.4594). Each atom's number in VASP's tables for this cell (a supercell has its own), its site and its fractional coordinates are:

```
  1 I1    0.50000 0.00000 0.14118
  2 I1    0.50000 0.00000 0.64118
  3 I1    0.00000 0.50000 0.35882
  4 I1    0.00000 0.50000 0.85882
  5 Hg1   0.00000 0.00000 0.50000
  6 Hg1   0.50000 0.50000 0.00000
```

| Site | Atoms in the cell | Neighbours (within 1.2 times either atom's nearest, as they are or scaled by covalent radii, with no atom but hydrogen between; a cation among anions lists only those) |
| --- | --- | --- |
| I1 | 4 | 2 Hg at 2.82 Å |
| Hg1 | 2 | 4 I at 2.82 Å |

Its holes are made in a supercell of 48 atoms, in which a hole's images lie at least 12.5 Å away. The electron leaves the cell, whose charge a uniform background cancels.

With this electronic permittivity, from r²SCAN for independent particles, the images' energy is 0.274 eV.

(This output is printed above, under “Core-level photoemission of SrCuHg3Au2I12, polymorph S514”.)

A hole in I1's 1s shell, on a 2×2×2 mesh. The settings with the hole are below, and then the last cycles without it and with it.

```
ENCUT = 450
LREAL = Auto
NBANDS = 216
ISMEAR = 0
SIGMA = 0.03
METAGGA = R2SCAN
ICORELEVEL = 2
CLNT = 1
CLN = 1
CLL = 0
CLZ = 1
NELECT = 416.0

       N       E                     dE             d eps       ncg     rms          rms(c)
DAV:   5    -0.159230353589E+04   -0.94370E-04   -0.84575E-04  3945   0.669E-02    0.212E-01
DAV:   6    -0.159230355382E+04   -0.17936E-04   -0.11283E-04  2415   0.200E-02
   1 F= -.15923036E+04 E0= -.15923036E+04  d E =-.986724E-18
the core state eigenenergies are
   1-  1s -33096.7201  2s  -5135.0294  2p  -4614.6819  3s  -1042.5313  3p   -872.7233
       3d   -618.6417  4s   -182.4064  4p   -128.6262  4d    -49.5590

       N       E                     dE             d eps       ncg     rms          rms(c)
DAV:  10    -0.100492792071E+04    0.24690E-03   -0.17311E-03  4170   0.868E-02    0.560E-01
DAV:  11    -0.100492790864E+04    0.12068E-04   -0.99634E-05  3090   0.185E-02
   1 F= -.10049279E+04 E0= -.10049279E+04  d E =-.604715E-12
```

The transitions use 1320 bands on a 3×2×2 mesh, and are amplified 4e+07 times. These are VASP's rows round the strongest, with the energy in eV on its own scale and ε₂ along xx, yy and zz, cut of the off-diagonal columns, which aren't used:

```
  32979.329033540278      0.000450678058      0.067357729773      1.229161341499
  32979.353703282337      0.000182148759      0.167047255481      0.674177690378
  32979.378373024389      0.000095237273      0.448295487510      0.292312099076
  32979.403042766447      0.000145298671      0.965713905935      0.113604526502
  32979.427712508499      0.000284809160      1.711947366603      0.059907770460
  32979.452382250558      0.000436673740      2.437396174662      0.054388291444
  32979.477051992610      0.000468270231      2.551893132734      0.048089905446
  32979.501721734669      0.000336528908      1.831452131629      0.029447613294
  32979.526391476720      0.000159219135      0.870853333034      0.011551740232
  32979.551061218779      0.000049407369      0.270505284295      0.003267948728
  32979.575730960831      0.000011305730      0.054484686157      0.004025711827
  32979.600400702890      0.000008197363      0.007070301738      0.017871194910
  32979.625070444941      0.000021175341      0.000587335008      0.054350504738
```

In the strongest row the mean of xx, yy and zz is 0.867, so before any further broadening σ = 32979.5 eV × (0.867/4e+07) × 1942 Å³/(ħc = 1973.3 eV Å) = 0.0703 Mb, as 1 Å² is 100 Mb. The table's scale differs from the bands' by a constant, and on theirs that row is at 2.99 eV.

With the PAW file's arbitrary constant, the hole changes the energy by (-1004.928) − (-1592.304) = 587.376 eV, and the lowest empty level is at 2.465 eV. So on the scale with that constant, which isn't the photon's energy, the transitions begin at 589.840 eV. This site stands for I1.

A hole in Hg1's 1s shell, on a 2×2×2 mesh. The settings with the hole are below, and then the last cycles without it and with it.

```
ENCUT = 450
LREAL = Auto
NBANDS = 220
ISMEAR = 0
SIGMA = 0.03
NELECT = 424.0
METAGGA = R2SCAN
ICORELEVEL = 2
CLNT = 2
CLN = 1
CLL = 0
CLZ = 1

       N       E                     dE             d eps       ncg     rms          rms(c)
DAV:   5    -0.159222518386E+04    0.10349E-03   -0.93023E-04  4635   0.967E-02    0.431E-01
DAV:   6    -0.159222516685E+04    0.17012E-04   -0.34160E-04  4335   0.113E-01
   1 F= -.15922252E+04 E0= -.15922252E+04  d E =-.656404E-50
the core state eigenenergies are
  33-  1s -83358.2483  2s -14813.3956  2p -12781.2479  3s  -3532.0579  3p  -2943.3346
       3d  -2325.9482  4s   -785.2188  4p   -591.1564  4d   -360.6807  4f   -104.9711

       N       E                     dE             d eps       ncg     rms          rms(c)
DAV:  20    -0.960564829310E+03    0.17007E-04   -0.57031E-04  4305   0.747E-02    0.177E-01
DAV:  21    -0.960564839264E+03   -0.99540E-05   -0.84925E-05  2955   0.245E-02
   1 F= -.96056484E+03 E0= -.96056484E+03  d E =-.209662-106
```

The transitions use 1320 bands on a 3×2×2 mesh, and are amplified 3e+08 times. These are VASP's rows round the strongest, with the energy in eV on its own scale and ε₂ along xx, yy and zz, cut of the off-diagonal columns, which aren't used:

```
  83152.761485407405      0.452213071402      0.334482749587      0.039653694728
  83152.786723972255      0.997605351455      0.836075579785      0.169686173335
  83152.811962537118      1.648206483592      1.568129283462      0.470830974165
  83152.837201101967      2.351808010032      2.385982634723      0.900994558556
  83152.862439666816      3.077897761175      3.173578791162      1.326103447929
  83152.887678231666      3.504589241548      3.808707101161      1.677378727448
  83152.912916796515      3.336903736792      3.873717529148      1.949104607498
  83152.938155361364      2.744843378496      3.037635851832      2.114276486086
  83152.963393926213      1.969151527326      1.744415896636      2.088399028746
  83152.988632491062      1.111798298371      0.720004190267      1.787721067194
  83153.013871055911      0.434313967746      0.209057188183      1.216679046282
  83153.039109620760      0.108745342136      0.041204084734      0.591837760380
  83153.064348185624      0.016909682657      0.005304673016      0.192538878109
```

In the strongest row the mean of xx, yy and zz is 3.05, so before any further broadening σ = 83152.9 eV × (3.05/3e+08) × 1942 Å³/(ħc = 1973.3 eV Å) = 0.0833 Mb, as 1 Å² is 100 Mb. The table's scale differs from the bands' by a constant, and on theirs that row is at 5.70 eV.

With the PAW file's arbitrary constant, the hole changes the energy by (-960.565) − (-1592.225) = 631.660 eV, and the lowest empty level is at 2.143 eV. So on the scale with that constant, which isn't the photon's energy, the transitions begin at 633.803 eV. This site stands for Hg1.

### CuAuI4, a competing phase

Within 0.02 Å its space group is C2/c, and its cell of 12 atoms has these vectors in Å, which fix x, y and z: a₁ = (0.0000, -4.5436, 0.0000); a₂ = (-8.3809, 2.2718, 0.0523); a₃ = (-0.6804, 2.2718, -10.4314). Each atom's number in VASP's tables for this cell (a supercell has its own), its site and its fractional coordinates are:

(This output is printed above, under “Field gradients at the nuclei of SrCuHg3Au2I12, polymorph S514”.)

(This table is printed above, under “Field gradients at the nuclei of SrCuHg3Au2I12, polymorph S514”.)

Its holes are made in a supercell of 36 atoms, in which a hole's images lie at least 10.8 Å away. The electron leaves the cell, whose charge a uniform background cancels.

A hole in Cu1's 1s shell, on a 3×2×2 mesh. The hole pulls an empty level down to the valence top or below it, and the gap, which is negative if an empty level of one spin lies under a filled one of the other, goes from 0.06 to 0.01 eV. Electrons flow into that level, and the charge may spread. The settings with the hole are below, and then the last cycles without it and with it.

```
ENCUT = 450
LREAL = Auto
NBANDS = 158
ISMEAR = 0
SIGMA = 0.03
METAGGA = R2SCAN
ICORELEVEL = 2
CLNT = 1
CLN = 1
CLL = 0
CLZ = 1
NELECT = 300.0

       N       E                     dE             d eps       ncg     rms          rms(c)
DAV:  12    -0.962680333497E+03    0.80458E-04   -0.53297E-04  3780   0.285E-01    0.719E-02
DAV:  13    -0.962680335539E+03   -0.20417E-05   -0.30299E-04  2890   0.107E-01
   1 F= -.96268034E+03 E0= -.96267954E+03  d E =-.159386E-02
the core state eigenenergies are
   1-  1s  -8905.0071  2s  -1075.3475  2p   -931.0022  3s   -115.5477  3p    -72.1824

       N       E                     dE             d eps       ncg     rms          rms(c)
DAV:  22    -0.102249468883E+04    0.44472E-04   -0.24425E-04  2780   0.904E-02    0.129E-01
DAV:  23    -0.102249465879E+04    0.30035E-04   -0.53959E-05  1620   0.503E-02
   1 F= -.10224947E+04 E0= -.10224933E+04  d E =-.278342E-02
```

The transitions use 840 bands on a 3×3×3 mesh, and are amplified 3e+06 times. These are VASP's rows round the strongest, with the energy in eV on its own scale and ε₂ along xx, yy and zz, cut of the off-diagonal columns, which aren't used:

```
   8859.023832426297      0.096699977832      0.468473463303      0.205561639710
   8859.047722977804      0.101058398149      0.603704634569      0.287615850692
   8859.071613529313      0.083876805842      0.692679043047      0.301449557082
   8859.095504080822      0.068768767208      0.998051110984      0.261992887673
   8859.119394632331      0.075974404059      1.775955965829      0.259936469206
   8859.143285183838      0.097630516846      2.782309979985      0.329628919703
   8859.167175735347      0.107788595357      3.317024987220      0.408140869153
   8859.191066286856      0.091085246547      2.977437144620      0.407134095100
   8859.214956838365      0.064071370999      2.176115161139      0.335208904396
   8859.238847389872      0.056667349817      1.627505564409      0.299614832198
   8859.262737941381      0.071921672312      1.551539998261      0.355828060820
   8859.286628492890      0.082170684321      1.576961040017      0.452087532867
   8859.310519044398      0.071236749399      1.301083834902      0.520294204098
```

In the strongest row the mean of xx, yy and zz is 1.28, so before any further broadening σ = 8859.2 eV × (1.28/3e+06) × 1192 Å³/(ħc = 1973.3 eV Å) = 0.228 Mb, as 1 Å² is 100 Mb. The table's scale differs from the bands' by a constant, and on theirs that row is at 8.73 eV.

With the PAW file's arbitrary constant, the hole changes the energy by (-1022.493) − (-962.680) = -59.814 eV, and the lowest empty level is at 3.539 eV. So on the scale with that constant, which isn't the photon's energy, the transitions begin at -56.275 eV. This site stands for Cu1.

A hole in I2's 1s shell, on a 3×2×2 mesh. The settings with the hole are below, and then the last cycles without it and with it.

```
ENCUT = 450
LREAL = Auto
NBANDS = 158
ISMEAR = 0
SIGMA = 0.03
METAGGA = R2SCAN
ICORELEVEL = 2
CLNT = 2
CLN = 1
CLL = 0
CLZ = 1
NELECT = 300.0

       N       E                     dE             d eps       ncg     rms          rms(c)
DAV:  10    -0.962669608386E+03    0.48186E-05   -0.59308E-04  3350   0.225E-01    0.345E-02
DAV:  11    -0.962669613966E+03   -0.55805E-05   -0.11937E-04  1970   0.162E-01
   1 F= -.96266961E+03 E0= -.96266882E+03  d E =-.157959E-02
the core state eigenenergies are
   7-  1s -33095.0435  2s  -5133.3485  2p  -4613.0012  3s  -1040.8506  3p   -871.0426
       3d   -616.9607  4s   -180.7268  4p   -126.9466  4d    -47.8776

       N       E                     dE             d eps       ncg     rms          rms(c)
DAV:  15    -0.377165897070E+03   -0.85271E-04   -0.42589E-04  3750   0.174E-01    0.723E-02
DAV:  16    -0.377165910692E+03   -0.13622E-04   -0.58357E-05  1790   0.744E-02
   1 F= -.37716591E+03 E0= -.37716527E+03  d E =-.128118E-02
```

The transitions use 840 bands on a 3×3×3 mesh, and are amplified 4e+07 times. These are VASP's rows round the strongest, with the energy in eV on its own scale and ε₂ along xx, yy and zz, cut of the off-diagonal columns, which aren't used:

```
  32980.012031712919      0.007183048799      0.268077131202      0.411683065884
  32980.036693287999      0.008227235061      0.308996167525      0.474567526792
  32980.061354863072      0.007321714356      0.277557113397      0.428477846557
  32980.086016438152      0.006168430451      0.271155113027      0.441879462900
  32980.110678013232      0.006362883985      0.383439997687      0.683044202313
  32980.135339588312      0.007914732921      0.603447512316      1.134987406460
  32980.160001163393      0.009529065886      0.779585594396      1.498485020767
  32980.184662738473      0.009070930596      0.722179412980      1.397417880471
  32980.209324313553      0.006355109713      0.453925944499      0.879583266248
  32980.233985888633      0.003850369158      0.194985215488      0.379415307819
  32980.258647463706      0.004223474123      0.073564930241      0.149299658416
  32980.283309038787      0.008912436616      0.050251809035      0.113762967821
  32980.307970613867      0.016589030694      0.054271650381      0.131205366061
```

In the strongest row the mean of xx, yy and zz is 0.763, so before any further broadening σ = 32980.2 eV × (0.763/4e+07) × 1192 Å³/(ħc = 1973.3 eV Å) = 0.038 Mb, as 1 Å² is 100 Mb. The table's scale differs from the bands' by a constant, and on theirs that row is at 3.67 eV.

With the PAW file's arbitrary constant, the hole changes the energy by (-377.165) − (-962.669) = 585.504 eV, and the lowest empty level is at 3.528 eV. So on the scale with that constant, which isn't the photon's energy, the transitions begin at 589.031 eV. This site stands for I1, I2.

A hole in Au1's 1s shell, on a 3×2×2 mesh. The hole pulls an empty level down to the valence top or below it, and the gap, which is negative if an empty level of one spin lies under a filled one of the other, goes from 0.06 to 0.03 eV. Electrons flow into that level, and the charge may spread. The settings with the hole are below, and then the last cycles without it and with it.

```
ENCUT = 450
LREAL = Auto
NBANDS = 162
ISMEAR = 0
SIGMA = 0.03
NELECT = 308.0
METAGGA = R2SCAN
ICORELEVEL = 2
CLNT = 3
CLN = 1
CLL = 0
CLZ = 1

       N       E                     dE             d eps       ncg     rms          rms(c)
DAV:  13    -0.961938858410E+03    0.28202E-03   -0.92182E-04  5090   0.436E-01    0.972E-02
DAV:  14    -0.961938875678E+03   -0.17268E-04   -0.33904E-04  3350   0.789E-02
   1 F= -.96193888E+03 E0= -.96193807E+03  d E =-.161628E-02
the core state eigenenergies are
  31-  1s -80957.2980  2s -14323.3605  2p -12390.1769  3s  -3397.2483  3p  -2834.9501
       3d  -2236.2019  4s   -745.6772  4p   -560.2461  4d   -337.3540  4f    -89.5927

       N       E                     dE             d eps       ncg     rms          rms(c)
DAV:  18    -0.313768052672E+03    0.66576E-04   -0.44375E-04  2815   0.205E-01    0.217E-01
DAV:  19    -0.313768073683E+03   -0.21011E-04   -0.17177E-04  2150   0.909E-02
   1 F= -.31376807E+03 E0= -.31376300E+03  d E =-.101490E-01
```

The transitions use 840 bands on a 3×3×3 mesh, and are amplified 3e+08 times. These are VASP's rows round the strongest, with the energy in eV on its own scale and ε₂ along xx, yy and zz, cut of the off-diagonal columns, which aren't used:

```
  80754.357350154460      0.065604248300      0.305555466737      0.188009986834
  80754.382550067370      0.107746733323      0.548577904331      0.358507200574
  80754.407749980281      0.160919468336      0.897906954713      0.593594299473
  80754.432949893206      0.216934991026      1.306515332821      0.830939578383
  80754.458149806116      0.269603347911      1.724439405612      1.041477867718
  80754.483349719027      0.314330660355      2.112997492176      1.232166088351
  80754.508549631952      0.332409587084      2.297101809840      1.325760014762
  80754.533749544862      0.288268230331      1.994794006811      1.158459650381
  80754.558949457773      0.188037976021      1.295012240841      0.757671192554
  80754.584149370698      0.097603965025      0.718684725303      0.410244553119
  80754.609349283608      0.061428461868      0.596370730316      0.313508556441
  80754.634549196518      0.063864653663      0.795218831859      0.404222454033
  80754.659749109444      0.072363387593      0.981793843662      0.503381286132
```

In the strongest row the mean of xx, yy and zz is 1.32, so before any further broadening σ = 80754.5 eV × (1.32/3e+08) × 1192 Å³/(ħc = 1973.3 eV Å) = 0.0214 Mb, as 1 Å² is 100 Mb. The table's scale differs from the bands' by a constant, and on theirs that row is at 7.55 eV.

With the PAW file's arbitrary constant, the hole changes the energy by (-313.763) − (-961.938) = 648.175 eV, and the lowest empty level is at 3.351 eV. So on the scale with that constant, which isn't the photon's energy, the transitions begin at 651.526 eV. This site stands for Au1.

### SrI2, a competing phase

Within 0.02 Å its space group is Pnma, and its cell of 12 atoms has these vectors in Å, which fix x, y and z: a₁ = (0.0000, 4.8935, 0.0000); a₂ = (0.0000, 0.0000, 8.4483); a₃ = (12.3432, 0.0000, 0.0000). Each atom's number in VASP's tables for this cell (a supercell has its own), its site and its fractional coordinates are:

(This output is printed above, under “Field gradients at the nuclei of SrCuHg3Au2I12, polymorph S514”.)

(This table is printed above, under “Field gradients at the nuclei of SrCuHg3Au2I12, polymorph S514”.)

Its holes are made in a supercell of 48 atoms, in which a hole's images lie at least 12.9 Å away. The electron leaves the cell, whose charge a uniform background cancels.

With this electronic permittivity, from r²SCAN for independent particles, the images' energy is 0.422 eV.

(This output is printed above, under “Core-level photoemission of SrCuHg3Au2I12, polymorph S514”.)

A hole in Sr1's 1s shell, on a 2×2×2 mesh. The settings with the hole are below, and then the last cycles without it and with it.

```
ENCUT = 450
LREAL = Auto
NBANDS = 200
ISMEAR = 0
SIGMA = 0.03
METAGGA = R2SCAN
ICORELEVEL = 2
CLNT = 1
CLN = 1
CLL = 0
CLZ = 1
NELECT = 384.0

       N       E                     dE             d eps       ncg     rms          rms(c)
DAV:   6    -0.112581112842E+04   -0.87570E-04   -0.54841E-04  3720   0.541E-02    0.112E-01
DAV:   7    -0.112581117142E+04   -0.42995E-04   -0.14776E-04  2985   0.275E-02
   1 F= -.11258112E+04 E0= -.11258112E+04  d E =-.137101E-18
the core state eigenenergies are
   1-  1s -16012.8765  2s  -2179.7309  2p  -1940.9322  3s   -339.1494  3p   -260.7999
       3d   -131.0562

       N       E                     dE             d eps       ncg     rms          rms(c)
DAV:  33    -0.868524797177E+03    0.12684E-03   -0.68825E-05  2460   0.141E-02    0.496E-01
DAV:  34    -0.868524838190E+03   -0.41013E-04   -0.17712E-05  2040   0.738E-03
   1 F= -.86852484E+03 E0= -.86852484E+03  d E =-.592544E-21
```

The transitions use 1380 bands on a 2×2×2 mesh, and are amplified 1e+07 times. These are VASP's rows round the strongest, with the energy in eV on its own scale and ε₂ along xx, yy and zz, cut of the off-diagonal columns, which aren't used:

```
  15942.538701565101      0.281036319093      0.245312109684      0.250234389266
  15942.563599364454      0.335600130058      0.244840214731      0.198769478981
  15942.588497163808      0.372376494232      0.263463903615      0.167763626145
  15942.613394963162      0.352811554802      0.300292977447      0.170501788435
  15942.638292762516      0.310453900329      0.317690884199      0.213883794250
  15942.663190561871      0.309756346333      0.287353171498      0.291759728249
  15942.688088361225      0.321064991790      0.236781413351      0.352969002799
  15942.712986160579      0.276978865531      0.213678071058      0.335969552185
  15942.737883959933      0.194770046082      0.222338244473      0.267038736268
  15942.762781759287      0.133068540960      0.233392987195      0.234567506874
  15942.787679558642      0.110583504579      0.233897907405      0.249288858184
  15942.812577357994      0.114102233144      0.239729170972      0.246472364621
  15942.837475157348      0.127356393755      0.282757204443      0.212321612995
```

In the strongest row the mean of xx, yy and zz is 0.304, so before any further broadening σ = 15942.7 eV × (0.304/1e+07) × 2041 Å³/(ħc = 1973.3 eV Å) = 0.0501 Mb, as 1 Å² is 100 Mb. The table's scale differs from the bands' by a constant, and on theirs that row is at 8.62 eV.

With the PAW file's arbitrary constant, the hole changes the energy by (-868.525) − (-1125.811) = 257.286 eV, and the lowest empty level is at 3.790 eV. So on the scale with that constant, which isn't the photon's energy, the transitions begin at 261.076 eV. This site stands for Sr1.

A hole in I1's 1s shell, on a 2×2×2 mesh. The settings with the hole are below, and then the last cycles without it and with it.

```
ENCUT = 450
LREAL = Auto
NBANDS = 200
ISMEAR = 0
SIGMA = 0.03
METAGGA = R2SCAN
ICORELEVEL = 2
CLNT = 2
CLN = 1
CLL = 0
CLZ = 1
NELECT = 384.0

       N       E                     dE             d eps       ncg     rms          rms(c)
DAV:   6    -0.112109759763E+04   -0.20129E-03   -0.15398E-03  3480   0.792E-02    0.113E-01
DAV:   7    -0.112109759348E+04    0.41521E-05   -0.16191E-04  3360   0.247E-02
   1 F= -.11210976E+04 E0= -.11210976E+04  d E =-.668379E-19
the core state eigenenergies are
  17-  1s -33095.7922  2s  -5134.1244  2p  -4613.7740  3s  -1041.6533  3p   -871.8451
       3d   -617.7614  4s   -181.5706  4p   -127.7946  4d    -48.7432

       N       E                     dE             d eps       ncg     rms          rms(c)
DAV:  17    -0.534017248764E+03   -0.12083E-03   -0.15840E-03  4095   0.676E-02    0.311E-01
DAV:  18    -0.534017262614E+03   -0.13850E-04   -0.20767E-04  3210   0.219E-02
   1 F= -.53401726E+03 E0= -.53401726E+03  d E =-.983749E-15
```

The transitions use 1380 bands on a 2×2×2 mesh, and are amplified 4e+07 times. These are VASP's rows round the strongest, with the energy in eV on its own scale and ε₂ along xx, yy and zz, cut of the off-diagonal columns, which aren't used:

```
  32982.911859456617      0.098758058633      0.205490340546      0.052129354029
  32982.936692966126      0.079391459013      0.179515435428      0.050813502536
  32982.961526475628      0.049503429136      0.157210979369      0.059505938063
  32982.986359985138      0.031300062959      0.199403328246      0.086383744433
  32983.011193494640      0.032623415830      0.312895437736      0.118852652257
  32983.036027004149      0.048104540248      0.449045570604      0.142680813574
  32983.060860513651      0.069373646741      0.527699113362      0.156944267876
  32983.085694023161      0.089962159388      0.496866506002      0.160036346269
  32983.110527532663      0.106799439447      0.398129045437      0.152504828850
  32983.135361042172      0.122808023359      0.314851720229      0.153486634522
  32983.160194551681      0.143129815809      0.260683823266      0.186633240333
  32983.185028061183      0.155609194959      0.212890004138      0.247388760058
  32983.209861570693      0.138174206287      0.181704019809      0.293224023968
```

In the strongest row the mean of xx, yy and zz is 0.251, so before any further broadening σ = 32983.1 eV × (0.251/4e+07) × 2041 Å³/(ħc = 1973.3 eV Å) = 0.0214 Mb, as 1 Å² is 100 Mb. The table's scale differs from the bands' by a constant, and on theirs that row is at 6.57 eV.

With the PAW file's arbitrary constant, the hole changes the energy by (-534.017) − (-1121.098) = 587.080 eV, and the lowest empty level is at 5.249 eV. So on the scale with that constant, which isn't the photon's energy, the transitions begin at 592.329 eV. This site stands for I1.

A hole in I2's 1s shell, on a 2×2×2 mesh. The settings with the hole are below, and then the last cycles without it and with it.

```
ENCUT = 450
LREAL = Auto
NBANDS = 200
ISMEAR = 0
SIGMA = 0.03
METAGGA = R2SCAN
ICORELEVEL = 2
CLNT = 2
CLN = 1
CLL = 0
CLZ = 1
NELECT = 384.0

       N       E                     dE             d eps       ncg     rms          rms(c)
DAV:   6    -0.112109843569E+04   -0.19930E-03   -0.15269E-03  3480   0.787E-02    0.112E-01
DAV:   7    -0.112109843169E+04    0.40013E-05   -0.16184E-04  3345   0.248E-02
   1 F= -.11210984E+04 E0= -.11210984E+04  d E =-.460506E-19
the core state eigenenergies are
  17-  1s -33095.5070  2s  -5133.8372  2p  -4613.4871  3s  -1041.3632  3p   -871.5550
       3d   -617.4716  4s   -181.2759  4p   -127.4994  4d    -48.4467

       N       E                     dE             d eps       ncg     rms          rms(c)
DAV:  13    -0.534284140476E+03   -0.62971E-03   -0.58527E-03  3885   0.103E-01    0.286E-01
DAV:  14    -0.534284179467E+03   -0.38992E-04   -0.41813E-04  4470   0.281E-02
   1 F= -.53428418E+03 E0= -.53428418E+03  d E =-.677085E-13
```

The transitions use 1380 bands on a 2×2×2 mesh, and are amplified 4e+07 times. These are VASP's rows round the strongest, with the energy in eV on its own scale and ε₂ along xx, yy and zz, cut of the off-diagonal columns, which aren't used:

```
  32983.289592882989      0.120680202257      0.236807090628      0.112677041007
  32983.314426991703      0.127398550959      0.235207111669      0.122078352113
  32983.339261100424      0.127899942204      0.225908103276      0.142446192640
  32983.364095209137      0.141898841751      0.203549080922      0.188753096778
  32983.388929317851      0.172291269705      0.197353905677      0.266575807484
  32983.413763426564      0.183395851660      0.208623804681      0.347797830542
  32983.438597535278      0.154950274050      0.211189697005      0.390417450636
  32983.463431643999      0.117962622835      0.194128291181      0.378756351016
  32983.488265752712      0.106506164065      0.177757739922      0.326684250608
  32983.513099861426      0.113961520779      0.183720013761      0.254428441675
  32983.537933970139      0.121463469945      0.200973270403      0.194032981608
  32983.562768078853      0.127495774581      0.203923773478      0.170687024158
  32983.587602187567      0.135999250109      0.189019293552      0.172915048318
```

In the strongest row the mean of xx, yy and zz is 0.252, so before any further broadening σ = 32983.4 eV × (0.252/4e+07) × 2041 Å³/(ħc = 1973.3 eV Å) = 0.0215 Mb, as 1 Å² is 100 Mb. The table's scale differs from the bands' by a constant, and on theirs that row is at 6.95 eV.

With the PAW file's arbitrary constant, the hole changes the energy by (-534.284) − (-1121.098) = 586.814 eV, and the lowest empty level is at 5.228 eV. So on the scale with that constant, which isn't the photon's energy, the transitions begin at 592.042 eV. This site stands for I2.

### Au, a competing phase

Within 0.02 Å its space group is Fm-3m, and its cell of 1 atom has these vectors in Å, which fix x, y and z: a₁ = (0.0000, 2.0514, 2.0514); a₂ = (2.0514, 0.0000, 2.0514); a₃ = (2.0514, 2.0514, 0.0000). Each atom's number in VASP's tables for this cell (a supercell has its own), its site and its fractional coordinates are:

```
  1 Au1   0.50000 0.50000 0.50000
```

| Site | Atoms in the cell | Neighbours (within 1.2 times either atom's nearest, as they are or scaled by covalent radii, with no atom but hydrogen between; a cation among anions lists only those) |
| --- | --- | --- |
| Au1 | 1 | 12 Au at 2.90 Å |

Its holes are made in a supercell of 27 atoms, in which a hole's images lie at least 8.7 Å away. It has no gap, so the electron stays in the cell, at the Fermi level.

The K edge of Au1 gave nothing, since it stopped with an error.

### The spectra

Each is the mean over directions and sites, broadened by a Gaussian of 0.7 eV and a Lorentzian of 0.4 eV. Energies are counted from where the reference's curve first reaches half its greatest height. Two crystals' maxima need not be the same features. So the reference's whole curve is moved, in steps of 0.01 eV up to 4 either way, and scaled, until it fits the other best by least squares, leaving out the last 4 eV. The misfit is the root mean square of what is left, as a share of the curve's own, and the shift is given only where that is under 15%. Transitions are kept up to 20 eV above the lowest empty level, or until bands run out, so an edge with weak low states ends soon after its main peak. A charged cell's images would raise a tightly bound final state by their energy and lower a free one by as much, so they aren't corrected for. The error bar is the largest of the difference between two crystals' image energies, the fit's own uncertainty, taken as half the range of shifts whose misfit is within a tenth of the best, and the spectra's step of 0.05 eV. Sr's edge in SrCuHg3Au2I12 has no result. Au's curve in S514 rests only on Au2 (of 2 sites). No edge came from Au1, which may differ. Au's edge in Au has no result. In S514 these sites' edges stand in for their element's other sites: I2, I3, I4, I5, I7, I8, I10, I11 and I12 (of 12 sites); Hg1 and Hg2 (of 3 sites). At Au and Hg the hole's short life would wipe out the listed maxima, so those curves show the empty p states, and not a spectrum that could tell phases apart. A hole on Cu closes or all but closes the gap in CuAuI4, so its charge may spread there. A hole on Au closes or all but closes the gap in CuAuI4, so its charge may spread there.

#### Cu

The curves' zero, the half height of CuAuI4's, lies at -51.64 eV on the scale with the file's constant. The cross-sections are in Mb per atom.

| Energy (eV) | SrCuHg3Au2I12 (S514) | CuAuI4 |
| --- | --- | --- |
| -7.65 | 0 | 0 |
| -7.40 | 0 | 0 |
| -7.15 | 0 | 0 |
| -6.90 | 0 | 0 |
| -6.65 | 0.000067 | 0 |
| -6.40 | 0.0000856 | 0 |
| -6.15 | 0.000108 | 0 |
| -5.90 | 0.000139 | 0.000085 |
| -5.65 | 0.000175 | 0.000123 |
| -5.40 | 0.000223 | 0.000202 |
| -5.15 | 0.000292 | 0.000335 |
| -4.90 | 0.000408 | 0.000549 |
| -4.65 | 0.00057 | 0.000854 |
| -4.40 | 0.00072 | 0.00119 |
| -4.15 | 0.000803 | 0.00141 |
| -3.90 | 0.000852 | 0.00138 |
| -3.65 | 0.000959 | 0.00122 |
| -3.40 | 0.00121 | 0.0011 |
| -3.15 | 0.00172 | 0.00111 |
| -2.90 | 0.00267 | 0.00126 |
| -2.65 | 0.00426 | 0.00157 |
| -2.40 | 0.0065 | 0.00217 |
| -2.15 | 0.0089 | 0.00334 |
| -1.90 | 0.0106 | 0.0053 |
| -1.65 | 0.0117 | 0.00766 |
| -1.40 | 0.0139 | 0.00953 |
| -1.15 | 0.0187 | 0.0107 |
| -0.90 | 0.0243 | 0.0123 |
| -0.65 | 0.0276 | 0.0159 |
| -0.40 | 0.0287 | 0.0221 |
| -0.15 | 0.0302 | 0.0313 |
| +0.10 | 0.0326 | 0.0449 |
| +0.35 | 0.0352 | 0.0617 |
| +0.60 | 0.0386 | 0.0745 |
| +0.85 | 0.0434 | 0.0773 |
| +1.10 | 0.0489 | 0.0732 |
| +1.35 | 0.0545 | 0.0684 |
| +1.60 | 0.0589 | 0.0639 |
| +1.85 | 0.0595 | 0.058 |
| +2.10 | 0.0562 | 0.0515 |
| +2.35 | 0.0524 | 0.046 |
| +2.60 | 0.0497 | 0.0417 |
| +2.85 | 0.0471 | 0.0387 |
| +3.10 | 0.0446 | 0.0369 |
| +3.35 | 0.0427 | 0.0358 |
| +3.60 | 0.0415 | 0.0349 |
| +3.85 | 0.0399 | 0.0342 |
| +4.10 | 0.0374 | 0.0337 |
| +4.35 | 0.0352 | 0.0333 |
| +4.60 | 0.0343 | 0.0326 |
| +4.85 | 0.0346 | 0.0318 |
| +5.10 | 0.035 | 0.031 |
| +5.35 | 0.035 | 0.0305 |
| +5.60 | 0.0346 | 0.0307 |
| +5.85 | 0.0345 | 0.0322 |
| +6.10 | 0.035 | 0.0345 |
| +6.35 | 0.0355 | 0.0367 |
| +6.60 | 0.0357 | 0.0378 |
| +6.85 | 0.0355 | 0.0379 |
| +7.10 | 0.0355 | 0.0378 |
| +7.35 | 0.0359 | 0.0377 |
| +7.60 | 0.0366 | 0.0373 |
| +7.85 | 0.0372 | 0.0367 |
| +8.10 | 0.0375 | 0.0363 |
| +8.35 | 0.0371 | 0.0359 |
| +8.60 | 0.0363 | 0.0354 |
| +8.85 | 0.0354 | 0.0353 |
| +9.10 | 0.0347 | 0.0356 |
| +9.35 | 0.0341 | 0.0363 |
| +9.60 | 0.0335 | 0.0369 |
| +9.85 | 0.0329 | 0.0373 |
| +10.10 | 0.0325 | 0.0375 |
| +10.35 | 0.0323 | 0.0374 |
| +10.60 | 0.0321 | 0.0367 |
| +10.85 | 0.0318 | 0.0355 |
| +11.10 | 0.0317 | 0.0342 |
| +11.35 | 0.032 | 0.0334 |
| +11.60 | 0.0329 | 0.0332 |
| +11.85 | 0.0339 | 0.0333 |
| +12.10 | 0.0348 | 0.0329 |
| +12.35 | 0.0352 | 0.0322 |
| +12.60 | 0.0349 | 0.032 |
| +12.85 | 0.0343 | 0.0322 |
| +13.10 | 0.0336 | 0.0319 |
| +13.35 | 0.033 | 0.0308 |
| +13.60 | 0.0323 | 0.0294 |
| +13.85 | 0.0314 | 0.0285 |
| +14.10 | 0.0308 | 0.0279 |
| +14.35 | 0.0307 |  |

#### I

The curves' zero, the half height of HgI2's, lies at 589.82 eV on the scale with the file's constant. The cross-sections are in Mb per atom.

| Energy (eV) | SrCuHg3Au2I12 (S514) | HgI2 | CuAuI4 | SrI2 |
| --- | --- | --- | --- | --- |
| -4.05 | 0.0000416 | 0.0000473 | 0.0000401 | 0 |
| -3.80 | 0.0000488 | 0.0000531 | 0.0000508 | 0 |
| -3.55 | 0.0000571 | 0.00006 | 0.0000624 | 0 |
| -3.30 | 0.0000675 | 0.0000682 | 0.0000769 | 0 |
| -3.05 | 0.0000814 | 0.0000782 | 0.0000947 | 0 |
| -2.80 | 0.0000994 | 0.0000908 | 0.000122 | 0 |
| -2.55 | 0.000124 | 0.000107 | 0.000157 | 0 |
| -2.30 | 0.000159 | 0.00013 | 0.00021 | 0.0000144 |
| -2.05 | 0.00021 | 0.00016 | 0.000297 | 0.0000227 |
| -1.80 | 0.000292 | 0.000203 | 0.000464 | 0.000033 |
| -1.55 | 0.000439 | 0.000261 | 0.000849 | 0.0000439 |
| -1.30 | 0.000717 | 0.000346 | 0.00175 | 0.0000549 |
| -1.05 | 0.00127 | 0.000481 | 0.0034 | 0.0000665 |
| -0.80 | 0.0024 | 0.000726 | 0.00512 | 0.0000789 |
| -0.55 | 0.00419 | 0.00126 | 0.00555 | 0.0000927 |
| -0.30 | 0.00566 | 0.00252 | 0.00443 | 0.000108 |
| -0.05 | 0.00544 | 0.00515 | 0.00288 | 0.000127 |
| +0.20 | 0.00397 | 0.0089 | 0.0017 | 0.000151 |
| +0.45 | 0.00282 | 0.0113 | 0.00103 | 0.00018 |
| +0.70 | 0.00254 | 0.0103 | 0.000733 | 0.000218 |
| +0.95 | 0.0028 | 0.00713 | 0.000685 | 0.000271 |
| +1.20 | 0.00332 | 0.00448 | 0.00086 | 0.000349 |
| +1.45 | 0.00379 | 0.00291 | 0.0014 | 0.000486 |
| +1.70 | 0.00391 | 0.00195 | 0.00251 | 0.000754 |
| +1.95 | 0.00366 | 0.00132 | 0.00395 | 0.00125 |
| +2.20 | 0.00347 | 0.000973 | 0.00498 | 0.00195 |
| +2.45 | 0.00371 | 0.000876 | 0.0053 | 0.00271 |
| +2.70 | 0.00441 | 0.00103 | 0.00551 | 0.0035 |
| +2.95 | 0.00534 | 0.00153 | 0.00596 | 0.00457 |
| +3.20 | 0.00628 | 0.00258 | 0.00614 | 0.0062 |
| +3.45 | 0.00695 | 0.00419 | 0.00569 | 0.00842 |
| +3.70 | 0.007 | 0.00596 | 0.00497 | 0.0108 |
| +3.95 | 0.00647 | 0.00721 | 0.00432 | 0.0123 |
| +4.20 | 0.00572 | 0.00746 | 0.00381 | 0.0127 |
| +4.45 | 0.00512 | 0.00689 | 0.00358 | 0.0119 |
| +4.70 | 0.00483 | 0.00612 | 0.00378 | 0.0108 |
| +4.95 | 0.00489 | 0.00555 | 0.00436 | 0.00958 |
| +5.20 | 0.00533 | 0.00533 | 0.00511 | 0.0086 |
| +5.45 | 0.00608 | 0.00532 | 0.00584 | 0.00793 |
| +5.70 | 0.00689 | 0.00539 | 0.0066 | 0.0076 |
| +5.95 | 0.0075 | 0.00554 | 0.00748 | 0.00761 |
| +6.20 | 0.00786 | 0.00592 | 0.00832 | 0.00783 |
| +6.45 | 0.00801 | 0.00663 | 0.00886 | 0.00813 |
| +6.70 | 0.00803 | 0.00765 | 0.00902 | 0.0085 |
| +6.95 | 0.00801 | 0.00874 | 0.00898 | 0.00901 |
| +7.20 | 0.00799 | 0.00951 | 0.00889 | 0.0095 |
| +7.45 | 0.00794 | 0.00974 | 0.00886 | 0.00972 |
| +7.70 | 0.0078 | 0.0095 | 0.00889 | 0.00946 |
| +7.95 | 0.00758 | 0.00883 | 0.00889 | 0.0088 |
| +8.20 | 0.00733 | 0.0079 | 0.00875 | 0.00813 |
| +8.45 | 0.00705 | 0.00699 | 0.00846 | 0.00771 |
| +8.70 | 0.00675 | 0.00643 | 0.0081 | 0.00744 |
| +8.95 | 0.00646 | 0.00635 | 0.00771 | 0.00703 |
| +9.20 | 0.00621 | 0.00646 | 0.00726 | 0.00644 |
| +9.45 | 0.00599 | 0.00636 | 0.00689 | 0.00584 |
| +9.70 | 0.00581 | 0.00613 | 0.00669 | 0.00543 |
| +9.95 | 0.00569 | 0.00594 | 0.0066 | 0.00522 |
| +10.20 | 0.00565 | 0.00573 | 0.00652 | 0.00507 |
| +10.45 | 0.00569 | 0.0055 | 0.0064 | 0.00482 |
| +10.70 | 0.00579 | 0.00531 | 0.00624 | 0.00455 |
| +10.95 | 0.0059 | 0.00515 | 0.00615 | 0.00443 |
| +11.20 | 0.00599 | 0.00502 | 0.00623 | 0.00445 |
| +11.45 | 0.00606 | 0.00504 | 0.00641 | 0.00451 |
| +11.70 | 0.00611 | 0.00527 | 0.00658 | 0.00462 |
| +11.95 | 0.00616 | 0.00566 | 0.00663 | 0.00488 |
| +12.20 | 0.00623 | 0.006 | 0.00652 | 0.00526 |
| +12.45 | 0.00634 | 0.00614 | 0.00637 | 0.00569 |
| +12.70 | 0.00646 | 0.00617 | 0.00637 | 0.00604 |
| +12.95 | 0.00657 | 0.00625 | 0.00661 | 0.00623 |
| +13.20 | 0.00666 | 0.00626 | 0.00698 | 0.00631 |
| +13.45 | 0.00676 | 0.00612 | 0.00735 | 0.00639 |
| +13.70 | 0.00687 | 0.00612 | 0.00756 | 0.00653 |
| +13.95 | 0.007 | 0.0065 | 0.00748 | 0.00666 |
| +14.20 | 0.0071 | 0.007 | 0.0072 | 0.00672 |
| +14.45 | 0.00718 | 0.00721 | 0.00692 | 0.00671 |
| +14.70 | 0.00724 | 0.00711 | 0.0068 | 0.00676 |
| +14.95 | 0.00729 | 0.00703 | 0.00688 | 0.00695 |
| +15.20 | 0.00732 | 0.00716 | 0.00708 | 0.00721 |
| +15.45 | 0.00733 | 0.00754 | 0.00726 | 0.00738 |
| +15.70 | 0.00731 | 0.008 | 0.00733 | 0.00741 |
| +15.95 | 0.00729 | 0.00822 | 0.00724 | 0.00739 |
| +16.20 | 0.00729 | 0.0081 | 0.00707 | 0.00736 |
| +16.45 | 0.0073 | 0.00781 | 0.00695 | 0.00728 |
| +16.70 | 0.00729 | 0.00742 | 0.00688 | 0.00716 |
| +16.95 | 0.00727 | 0.00692 | 0.00686 | 0.00707 |
| +17.20 | 0.00726 | 0.00645 | 0.00686 | 0.00709 |
| +17.45 | 0.00726 | 0.00618 | 0.00686 | 0.00725 |
| +17.70 | 0.00728 | 0.00625 | 0.00678 | 0.00748 |
| +17.95 |  | 0.00667 | 0.00662 | 0.00773 |
| +18.20 |  | 0.00718 |  | 0.008 |
| +18.45 |  | 0.00744 |  | 0.0084 |
| +18.70 |  | 0.0073 |  | 0.00893 |
| +18.95 |  |  |  | 0.00932 |
| +19.20 |  |  |  | 0.00926 |
| +19.45 |  |  |  | 0.00887 |
| +19.70 |  |  |  | 0.00854 |
| +19.95 |  |  |  | 0.00846 |
| +20.20 |  |  |  | 0.00855 |
| +20.45 |  |  |  | 0.00868 |
| +20.70 |  |  |  | 0.00875 |
| +20.95 |  |  |  | 0.0087 |

#### Au

The curves' zero, the half height of CuAuI4's, lies at 655.36 eV on the scale with the file's constant. The cross-sections are in Mb per atom.

| Energy (eV) | SrCuHg3Au2I12 (S514) | CuAuI4 |
| --- | --- | --- |
| -7.35 | 0 | 0 |
| -7.10 | 0.00000541 | 0 |
| -6.85 | 0.00000687 | 0 |
| -6.60 | 0.00000922 | 0 |
| -6.35 | 0.0000128 | 0 |
| -6.10 | 0.0000179 | 0 |
| -5.85 | 0.0000231 | 0 |
| -5.60 | 0.0000278 | 0.0000058 |
| -5.35 | 0.0000332 | 0.00000977 |
| -5.10 | 0.0000404 | 0.000013 |
| -4.85 | 0.0000513 | 0.0000166 |
| -4.60 | 0.0000665 | 0.0000216 |
| -4.35 | 0.000081 | 0.0000292 |
| -4.10 | 0.0000894 | 0.0000419 |
| -3.85 | 0.0000958 | 0.0000599 |
| -3.60 | 0.000109 | 0.0000812 |
| -3.35 | 0.000135 | 0.0001 |
| -3.10 | 0.000181 | 0.000109 |
| -2.85 | 0.00026 | 0.000103 |
| -2.60 | 0.000399 | 0.0000931 |
| -2.35 | 0.000652 | 0.0000898 |
| -2.10 | 0.0011 | 0.000098 |
| -1.85 | 0.00178 | 0.000116 |
| -1.60 | 0.00244 | 0.000145 |
| -1.35 | 0.00278 | 0.000191 |
| -1.10 | 0.00298 | 0.000267 |
| -0.85 | 0.00347 | 0.000407 |
| -0.60 | 0.00431 | 0.000681 |
| -0.35 | 0.00498 | 0.00125 |
| -0.10 | 0.00491 | 0.0023 |
| +0.15 | 0.00417 | 0.00363 |
| +0.40 | 0.00333 | 0.0044 |
| +0.65 | 0.00278 | 0.00412 |
| +0.90 | 0.00258 | 0.00338 |
| +1.15 | 0.00261 | 0.00278 |
| +1.40 | 0.00268 | 0.00236 |
| +1.65 | 0.00271 | 0.0021 |
| +1.90 | 0.00278 | 0.00208 |
| +2.15 | 0.00295 | 0.00231 |
| +2.40 | 0.00316 | 0.00277 |
| +2.65 | 0.00327 | 0.00341 |
| +2.90 | 0.00323 | 0.00421 |
| +3.15 | 0.00315 | 0.00491 |
| +3.40 | 0.00311 | 0.00522 |
| +3.65 | 0.0031 | 0.00514 |
| +3.90 | 0.00306 | 0.00484 |
| +4.15 | 0.00297 | 0.00447 |
| +4.40 | 0.00284 | 0.00408 |
| +4.65 | 0.00269 | 0.00372 |
| +4.90 | 0.00259 | 0.00348 |
| +5.15 | 0.00256 | 0.00333 |
| +5.40 | 0.00256 | 0.00317 |
| +5.65 | 0.00256 | 0.003 |
| +5.90 | 0.00256 | 0.00286 |
| +6.15 | 0.00256 | 0.00278 |
| +6.40 | 0.00254 | 0.00273 |
| +6.65 | 0.00249 | 0.00274 |
| +6.90 | 0.00246 | 0.00279 |
| +7.15 | 0.00246 | 0.00286 |
| +7.40 | 0.00249 | 0.00288 |
| +7.65 | 0.00254 | 0.00286 |
| +7.90 | 0.00261 | 0.0028 |
| +8.15 | 0.00268 | 0.00277 |
| +8.40 | 0.00274 | 0.00276 |
| +8.65 | 0.0028 | 0.00273 |
| +8.90 | 0.00284 | 0.00269 |
| +9.15 | 0.00288 | 0.00266 |
| +9.40 | 0.00291 | 0.00263 |
| +9.65 | 0.00295 | 0.00259 |
| +9.90 | 0.00297 | 0.00256 |
| +10.15 | 0.00298 | 0.00255 |
| +10.40 | 0.00295 | 0.00256 |
| +10.65 | 0.00291 | 0.00259 |
| +10.90 | 0.00284 | 0.00264 |
| +11.15 | 0.00276 | 0.00269 |
| +11.40 | 0.00269 | 0.0027 |
| +11.65 | 0.00262 | 0.00268 |
| +11.90 | 0.00253 | 0.00265 |
| +12.15 | 0.00245 | 0.00265 |
| +12.40 | 0.00241 | 0.00269 |
| +12.65 | 0.00242 | 0.00275 |
| +12.90 | 0.00247 | 0.00279 |
| +13.15 | 0.00255 | 0.00278 |
| +13.40 | 0.00262 | 0.00274 |
| +13.65 | 0.00267 | 0.00274 |
| +13.90 | 0.00267 | 0.00277 |
| +14.15 | 0.00266 | 0.00273 |
| +14.40 | 0.00269 | 0.00262 |
| +14.65 |  | 0.00248 |
| +14.90 |  | 0.00241 |

#### Hg

The curves' zero, the half height of HgI2's, lies at 636.92 eV on the scale with the file's constant. The cross-sections are in Mb per atom.

| Energy (eV) | SrCuHg3Au2I12 (S514) | HgI2 |
| --- | --- | --- |
| -6.20 | 0 | 0 |
| -5.95 | 0.0000206 | 0 |
| -5.70 | 0.0000334 | 0 |
| -5.45 | 0.0000403 | 0.000021 |
| -5.20 | 0.0000461 | 0.0000297 |
| -4.95 | 0.0000521 | 0.0000373 |
| -4.70 | 0.0000593 | 0.0000445 |
| -4.45 | 0.0000678 | 0.0000521 |
| -4.20 | 0.000078 | 0.0000604 |
| -3.95 | 0.0000905 | 0.0000699 |
| -3.70 | 0.000107 | 0.0000814 |
| -3.45 | 0.000129 | 0.0000965 |
| -3.20 | 0.000157 | 0.000114 |
| -2.95 | 0.000189 | 0.000138 |
| -2.70 | 0.00023 | 0.000172 |
| -2.45 | 0.000296 | 0.000231 |
| -2.20 | 0.000408 | 0.000327 |
| -1.95 | 0.000587 | 0.000452 |
| -1.70 | 0.000819 | 0.000576 |
| -1.45 | 0.0011 | 0.000674 |
| -1.20 | 0.0016 | 0.000755 |
| -0.95 | 0.00283 | 0.000888 |
| -0.70 | 0.00554 | 0.00124 |
| -0.45 | 0.00966 | 0.00219 |
| -0.20 | 0.013 | 0.00443 |
| +0.05 | 0.0131 | 0.00838 |
| +0.30 | 0.0101 | 0.0124 |
| +0.55 | 0.00653 | 0.0132 |
| +0.80 | 0.00425 | 0.0108 |
| +1.05 | 0.00331 | 0.00805 |
| +1.30 | 0.00301 | 0.00632 |
| +1.55 | 0.00294 | 0.00541 |
| +1.80 | 0.00308 | 0.00506 |
| +2.05 | 0.00357 | 0.00506 |
| +2.30 | 0.00439 | 0.00503 |
| +2.55 | 0.0052 | 0.00463 |
| +2.80 | 0.00544 | 0.00394 |
| +3.05 | 0.005 | 0.00335 |
| +3.30 | 0.00428 | 0.00302 |
| +3.55 | 0.00367 | 0.00287 |
| +3.80 | 0.00321 | 0.00278 |
| +4.05 | 0.00287 | 0.00271 |
| +4.30 | 0.0026 | 0.00261 |
| +4.55 | 0.00244 | 0.00253 |
| +4.80 | 0.00237 | 0.00251 |
| +5.05 | 0.00236 | 0.00253 |
| +5.30 | 0.00238 | 0.00254 |
| +5.55 | 0.00243 | 0.00255 |
| +5.80 | 0.00249 | 0.00262 |
| +6.05 | 0.00255 | 0.00283 |
| +6.30 | 0.00261 | 0.00315 |
| +6.55 | 0.00269 | 0.00332 |
| +6.80 | 0.00276 | 0.00324 |
| +7.05 | 0.00281 | 0.00307 |
| +7.30 | 0.00283 | 0.00298 |
| +7.55 | 0.00283 | 0.00292 |
| +7.80 | 0.00286 | 0.00283 |
| +8.05 | 0.00292 | 0.00273 |
| +8.30 | 0.00298 | 0.00271 |
| +8.55 | 0.003 | 0.00274 |
| +8.80 | 0.00299 | 0.00278 |
| +9.05 | 0.00296 | 0.00277 |
| +9.30 | 0.00294 | 0.00268 |
| +9.55 | 0.00292 | 0.00254 |
| +9.80 | 0.00289 | 0.00245 |
| +10.05 | 0.00284 | 0.00245 |
| +10.30 | 0.0028 | 0.00251 |
| +10.55 | 0.00277 | 0.00256 |
| +10.80 | 0.00275 | 0.00261 |
| +11.05 | 0.00274 | 0.00269 |
| +11.30 | 0.00274 | 0.00276 |
| +11.55 | 0.00273 | 0.00276 |
| +11.80 | 0.00271 | 0.00268 |
| +12.05 | 0.00268 | 0.00263 |
| +12.30 | 0.00262 | 0.00268 |
| +12.55 | 0.00255 | 0.00284 |
| +12.80 | 0.00247 | 0.00302 |
| +13.05 | 0.00241 | 0.00308 |
| +13.30 | 0.00239 | 0.00298 |
| +13.55 | 0.00242 | 0.00281 |
| +13.80 | 0.00246 | 0.00263 |
| +14.05 | 0.00249 | 0.00249 |
| +14.30 | 0.00251 | 0.00238 |
| +14.55 | 0.00255 | 0.00228 |
| +14.80 | 0.0026 | 0.00215 |
| +15.05 | 0.00263 | 0.002 |
| +15.30 | 0.00265 | 0.0019 |
| +15.55 | 0.00262 | 0.00188 |

| Element | Phase | Reference | Up to five most prominent maxima, in eV (height in Mb) | Misfit to the reference (%) | Shift that aligns them (eV) |
| --- | --- | --- | --- | --- | --- |
| Cu | SrCuHg3Au2I12 (S514) | CuAuI4 | +1.7 (0.0598), +8.1 (0.0375), +12.3 (0.0352) | 21.4 | shapes differ |
| Cu | CuAuI4 | CuAuI4 | +0.8 (0.0775), +6.7 (0.038) | the reference |  |
| I | SrCuHg3Au2I12 (S514) | HgI2 | -0.2 (0.00581), +1.6 (0.00392), +3.6 (0.00706), +6.6 (0.00803) | 23.8 | shapes differ |
| I | HgI2 | HgI2 | +0.5 (0.0114), +4.1 (0.00749), +7.5 (0.00974), +15.9 (0.00822), +18.5 (0.00744) | the reference |  |
| I | CuAuI4 | HgI2 | -0.6 (0.00561), +3.1 (0.00615), +6.8 (0.00903), +13.8 (0.00757), +15.7 (0.00733) | 27.4 | shapes differ |
| I | SrI2 | HgI2 | +4.1 (0.0127), +7.5 (0.00972), +19.0 (0.00936) | 46.6 | shapes differ |
| Au | SrCuHg3Au2I12 (S514) | CuAuI4 | -0.2 (0.00505), +2.7 (0.00327), +10.0 (0.00298) | 27.1 | shapes differ |
| Au | CuAuI4 | CuAuI4 | +0.4 (0.00442), +3.4 (0.00523), +7.4 (0.00288), +13.0 (0.0028) | the reference |  |
| Hg | SrCuHg3Au2I12 (S514) | HgI2 | +0.0 (0.0135), +2.8 (0.00545), +8.6 (0.003) | 19.9 | shapes differ |
| Hg | HgI2 | HgI2 | +0.5 (0.0134), +6.6 (0.00333), +13.0 (0.00309) | the reference |  |

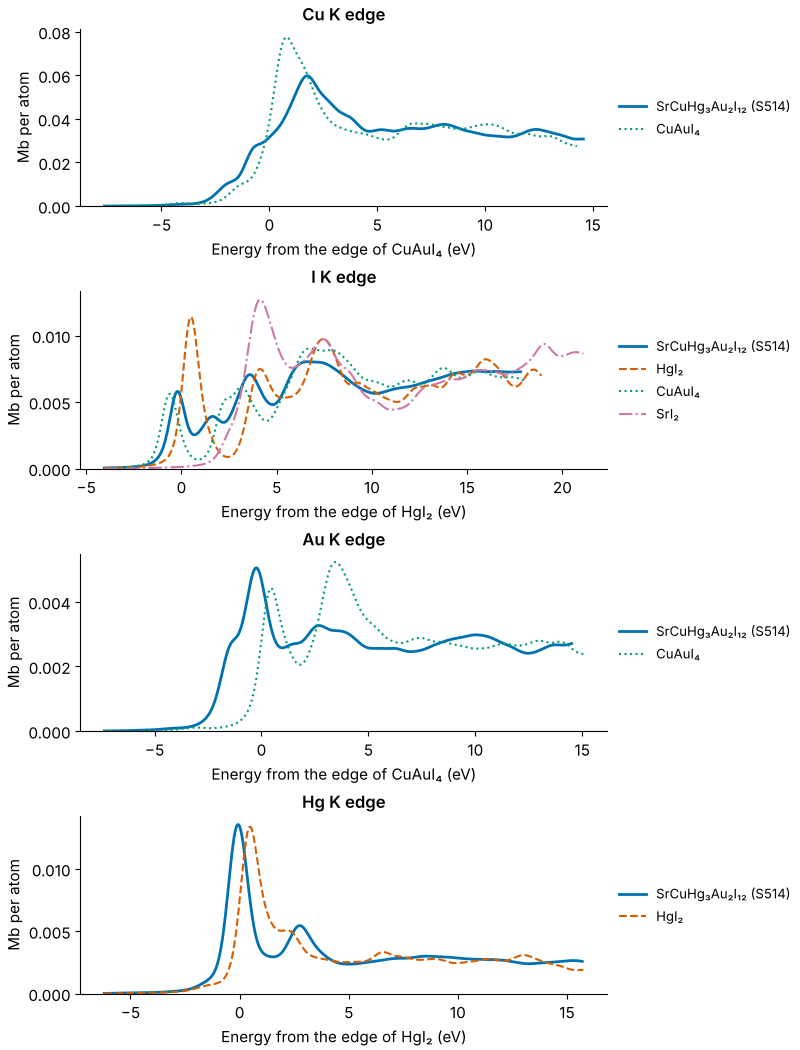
The K edges of a powder of SrCuHg3Au2I12 (S514) and of its competing phases, with a whole core hole, in r²SCAN. Lines are broadened by a Gaussian of 0.7 eV and a Lorentzian of 0.4 eV. The hole's lifetime isn't included, and would blur a heavy element's edge much more.

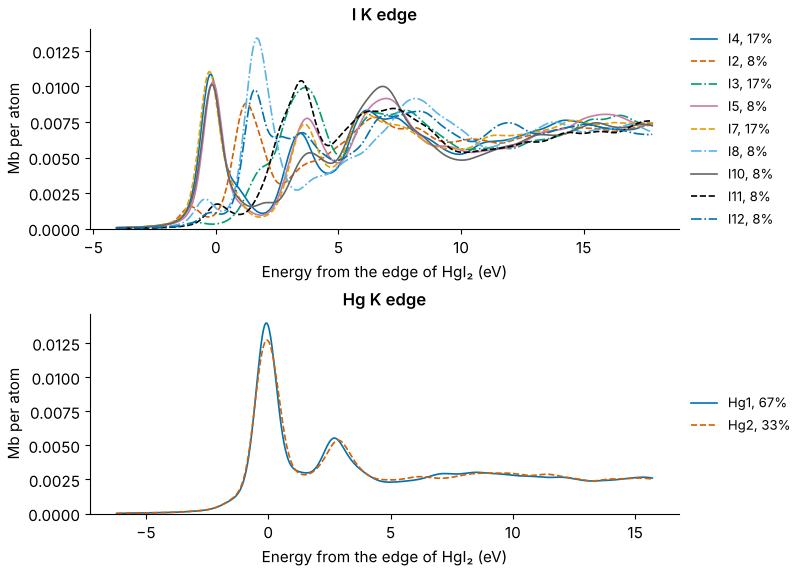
The K edges of single sites of SrCuHg3Au2I12 (S514), each with the share of the element's atoms that it stands for.

Each is the whole time from the start to the converged result. Like runs can differ several times over from one machine to another.

```
```

## Surface energies, cleavage and equilibrium shape of SrCuHg₃Au₂I₁₂, polymorph S514

### Set-up

The slabs are cut from polymorph S514, as DFT relaxed it. Miller indices refer to the conventional P1 cell with a = 4.354, b = 8.237 and c = 20.542 Å, α = 79.7°, β = 88.9° and γ = 79.8°.

A face's energy γ is what it costs to make a unit of its area, found from a slab with two faces: γ = (E_slab − N e_crystal)/2A, where the slab has N atoms and A is the area of one side. It sets which faces a crystal shows, where it cleaves, and how much small particles or thin films pay for their surface.

The many faces and cuts are ranked first in PET-MAD, an open machine-learned potential trained on r²SCAN, with the D3 dispersion correction added. The faces tried are the lattice's densest planes and those whose planes of atoms lie furthest apart. Each is cut between every two planes of atoms, through a plane whose atoms can be shared between the two sides, and along the path that breaks the weakest bonds, which needn't be flat. Every slab has the crystal's own composition. The lowest cuts are relaxed with their middle held, first in their own symmetry and then after a random shake of 0.1 Å.

### The ranking in PET-MAD

| Face | Spacing of lattice planes (Å) | Widest empty space between planes of atoms (Å) | Faces of its kind, with their opposites |
| --- | --- | --- | --- |
| (001) | 20.21 | 2.05 | 2 |
| (010) | 7.98 | 1.15 | 2 |
| (011) | 7.92 | 1.26 | 2 |
| (0 1 −1) | 7.00 | 1.91 | 2 |
| (012) | 6.89 | 2.64 | 2 |
| (0 1 −2) | 5.78 | 0.77 | 2 |
| (013) | 5.67 | 0.61 | 2 |
| (0 1 −3) | 4.75 | 0.68 | 2 |
| (014) | 4.66 | 0.73 | 2 |
| (100) | 4.29 | 0.62 | 2 |
| (114) | 3.31 | 1.30 | 2 |

For the cuts that were relaxed the program returned the following, with energies in J/m². Each relaxation has at most 90 steps, and a shake is kept only if it gains over 0.02 J/m² and 4%. A result is rejected if an atom moves over 3 Å, atoms come too close, the slab swells by 2.4 Å or its surface energy falls below −0.03 J/m², which may also drop a real reconstruction. Broken bonds are counted for one surface cell, whose area is given. A bond's cutoff is put in the widest gap among that pair's distances in the crystal, between 1.15 and 1.4 times the shortest, which gives 3.34 Å for Cu–Au, 3.13 Å for Au–I, 3.28 Å for Cu–I, 3.65 Å for Hg–I and 4.15 Å for Sr–I.

| Face | Atoms | Area (Å²) | Like sides | Broken bonds | Largest move (Å) | As cut | Relaxed | Shaken |
| --- | --- | --- | --- | --- | --- | --- | --- | --- |
| (012) | 38 | 103.5 | no | none | 0.17 | 0.112 | 0.109 | 0.109 |
| (011) | 38 | 90.1 | no | 1 Hg–I | 0.47 | 0.138 | 0.126 | 0.126 |
| (010) | 38 | 89.4 | no | 2 Hg–I | 0.59 | 0.149 | 0.130 | 0.130 |
| (013) | 57 | 125.8 | no | 1 Hg–I | 1.19 | 0.149 | 0.133 | 0.134 |
| (011) | 76 | 180.1 | no | 6 Hg–I | 1.93 | 0.338 | 0.135 | 0.135 |
| (011) | 76 | 180.1 | no | 7 Hg–I | 2.24 | 0.355 | 0.139 | 0.139 |
| (010) | 38 | 89.4 | no | 2 Hg–I | 1.83 | 0.176 | 0.148 | 0.148 |
| (010) | 76 | 178.8 | no | 2 Au–I, 1 Cu–Au, 2 Hg–I | 2.09 | 0.316 | 0.153 | 0.153 |
| (010) | 38 | 89.4 | no | 1 Sr–I, 2 Hg–I | 0.81 | 0.191 | 0.154 | 0.154 |
| (012) | 76 | 207.1 | no | 2 Sr–I, 1 Hg–I | 2.08 | 0.240 | 0.165 | 0.165 |
| (0 1 −1) | 38 | 101.8 | no | 3 Hg–I | 0.69 | 0.185 | 0.168 | 0.168 |
| (001) | 19 | 35.3 | no | 1 Hg–I | 0.64 | 0.203 | 0.169 | 0.169 |
| (0 1 −1) | 76 | 203.7 | no | 2 Au–I, 1 Cu–Au, 4 Hg–I, 2 Sr–I | 2.21 | 0.332 | 0.173 | 0.173 |
| (012) | 76 | 207.1 | no | 2 Sr–I, 1 Hg–I | 1.11 | 0.226 | 0.176 | 0.176 |
| (0 1 −1) | 38 | 101.8 | no | 1 Au–I, 1 Cu–Au, 2 Hg–I, 1 Sr–I | 1.86 | 0.338 | 0.178 | 0.178 |
| (0 1 −2) | 57 | 123.4 | no | 3 Hg–I, 1 Sr–I, 1 Au–I, 1 Cu–Au | 1.82 | 0.323 | 0.182 | 0.182 |
| (0 1 −2) | 57 | 123.4 | no | 1 Sr–I, 4 Hg–I | 0.51 | 0.215 | 0.187 | 0.187 |
| (0 1 −1) | 38 | 101.8 | no | 1 Cu–I, 2 Hg–I, 2 Sr–I | 1.67 | 0.298 | 0.188 | 0.188 |
| (010) | 38 | 89.4 | no | 1 Cu–I, 1 Hg–I, 2 Sr–I | 1.63 | 0.319 | 0.189 | 0.189 |
| (001) | 19 | 35.3 | no | 1 Au–I | 1.50 | 0.494 | 0.191 | 0.191 |
| (0 1 −3) | 57 | 150.3 | no | 1 Sr–I, 5 Hg–I | 0.90 | 0.222 | 0.203 | 0.203 |
| (014) | 57 | 153.0 | no | 4 Hg–I, 2 Sr–I, 1 Cu–I | 2.23 | 0.462 | 0.204 | 0.204 |
| (0 1 −2) | 114 | 246.9 | no | 6 Hg–I, 2 Cu–I, 6 Sr–I | 1.48 | 0.314 | 0.207 | 0.207 |
| (0 1 −2) | 57 | 123.4 | no | 3 Hg–I, 1 Cu–I, 3 Sr–I | 1.48 | 0.314 | 0.207 | 0.207 |
| (0 1 −2) | 114 | 246.9 | no | 8 Hg–I, 2 Sr–I, 2 Au–I, 2 Cu–Au | 1.81 | 0.398 | 0.213 | 0.213 |
| (114) | 152 | 431.3 | no | 4 Au–I, 2 Cu–I, 6 Sr–I, 12 Hg–I | 2.41 | 0.424 | 0.222 | 0.221 |
| (012) | 38 | 103.5 | no | 2 Sr–I, 1 Hg–I | 2.06 | 0.368 | 0.224 | 0.224 |
| (114) | 76 | 215.7 | no | 2 Au–I, 1 Cu–I, 3 Sr–I, 6 Hg–I | 2.69 | 0.410 | 0.224 | 0.224 |
| (114) | 152 | 431.3 | no | 6 Sr–I, 3 Cu–I, 4 Au–I, 12 Hg–I | 2.67 | 0.431 | 0.228 | 0.228 |
| (013) | 57 | 125.8 | no | 4 Hg–I, 2 Sr–I | 2.87 | 0.537 | 0.244 | rejected |
| (011) | 38 | 90.1 | no | 3 Hg–I | 2.30 | 0.377 | 0.246 | 0.246 |
| (014) | 114 | 306.0 | no | 11 Hg–I, 4 Sr–I, 2 Cu–I | 2.81 | 0.535 | 0.252 | rejected |
| (114) | 76 | 215.7 | no | 7 Hg–I, 2 Au–I, 1 Cu–I, 3 Sr–I | 2.07 | 0.316 | 0.259 | 0.259 |
| (100) | 76 | 166.5 | no | 6 Hg–I, 1 Au–I, 3 Sr–I, 1 Cu–I | 1.07 | 0.327 | 0.278 | 0.278 |
| (100) | 152 | 332.9 | no | 14 Hg–I, 6 Sr–I, 2 Cu–I, 4 Au–I | 2.30 | 0.577 | 0.297 | rejected |
| (100) | 76 | 166.5 | no | 7 Hg–I, 3 Sr–I, 1 Cu–I, 2 Au–I | 2.72 | 0.593 | 0.330 | 0.304 |
| (100) | 76 | 166.5 | no | 7 Hg–I, 3 Sr–I, 1 Cu–I, 2 Au–I | 1.52 | 0.558 | 0.304 | 0.304 |
| (0 1 −3) | 114 | 300.7 | no | 3 Au–I, 4 Cu–I, 1 Cu–Au, 2 Sr–I, 6 Hg–I |  | 0.386 | rejected | rejected |
| (0 1 −3) | 114 | 300.7 | no | 3 Au–I, 4 Cu–I, 1 Cu–Au, 2 Sr–I, 6 Hg–I |  | 0.387 | rejected | rejected |
| (013) | 57 | 125.8 | no | 2 Hg–I, 3 Sr–I, 1 Cu–I |  | 0.490 | rejected | rejected |
| (013) | 57 | 125.8 | no | 2 Sr–I, 2 Au–I, 1 Cu–I |  | 0.494 | rejected | rejected |
| (001) | 38 | 70.6 | no | 1 Au–I, 2 Cu–I, 1 Cu–Au |  | 0.505 | rejected | rejected |
| (001) | 38 | 70.6 | no | 1 Au–I, 2 Cu–I, 1 Cu–Au |  | 0.507 | rejected | rejected |
| (014) | 57 | 153.0 | no | 2 Au–I, 4 Hg–I, 2 Sr–I |  | 0.529 | rejected | rejected |
| (014) | 114 | 306.0 | no | 9 Hg–I, 2 Au–I, 4 Sr–I, 2 Cu–I |  | 0.535 | rejected | rejected |

A face's best cut is its lowest, though a tie within 5% goes to one with like sides, and then to the one with fewest atoms.

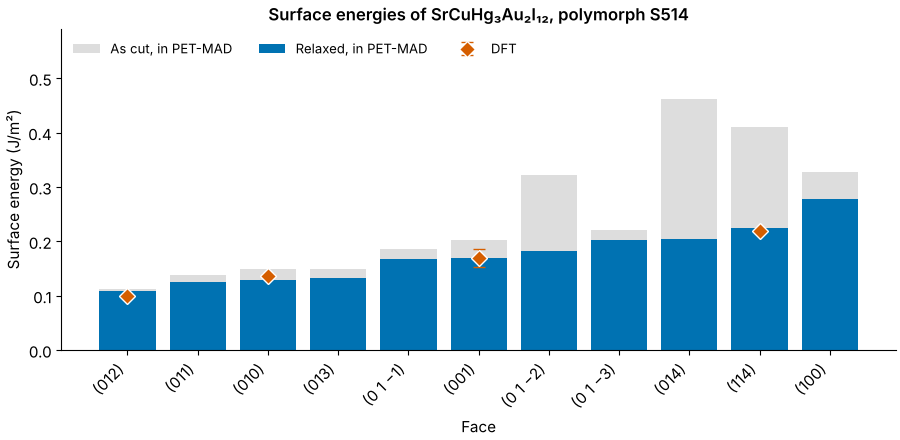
The energy of each face's best cut, before and after relaxing in PET-MAD, and in DFT for the faces that were run there, with their numerical errors where those are larger than the markers.

### The equilibrium shape

By Wulff's construction, the shape of least surface energy for its volume has each face at a distance from the centre in proportion to its γ. A face whose plane lies outside the others' doesn't appear. Where a slab's sides differ, both get their mean energy.

| Face | γ (J/m²) | Share of the area |
| --- | --- | --- |
| (012) | 0.109 | 27% |
| (011) | 0.126 | 1% |
| (010) | 0.130 | 26% |
| (013) | 0.133 | 3% |
| (0 1 −1) | 0.168 | none |
| (001) | 0.169 | 16% |
| (0 1 −2) | 0.182 | 3% |
| (0 1 −3) | 0.203 | none |
| (014) | 0.204 | none |
| (114) | 0.224 | 12% |
| (100) | 0.278 | 12% |

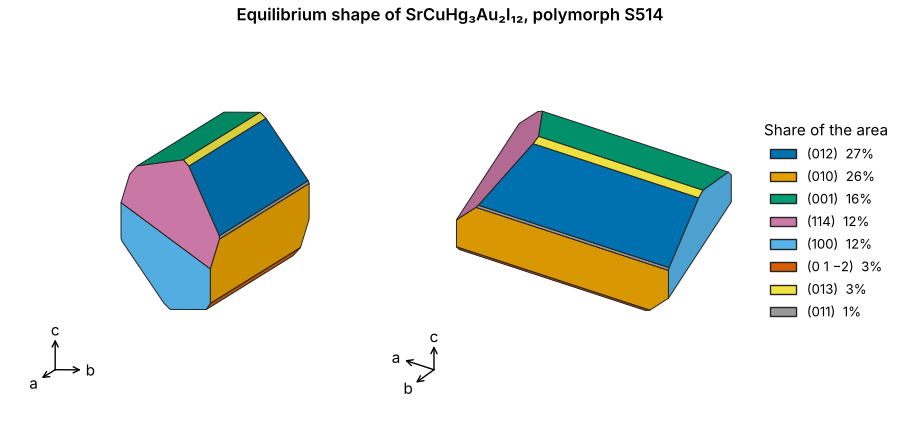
The equilibrium shape by Wulff's construction from PET-MAD's surface energies, seen from two directions. Faces that symmetry makes equal share a colour with their opposites, and the arrows are the cell's edges.

The mean over the area is Σ share × γ = 0.161 J/m², and the faces' spread about it is 35% of that. With the distances in units of γ, the shape has an area of 0.6317 and a volume of 0.03385, so its shape factor A/V^(2/3) is 6.04, against (36π)^(1/3) = 4.84 for a sphere. The crystal has 37.54 Å³ an atom, so a particle whose volume is that of a cube of side L has a surface energy per atom of 10.03 meV/Å² × 6.04 × 37.54 Å³/L, which is 45 meV for 5 nm, 11 meV for 20 nm and 2 meV for 100 nm.

### Slabs in DFT

The faces (012), (010), (001) and (114) are calculated in r²SCAN+rVV10, in VASP with a 600 eV cutoff. As it is calculated here, without spin or U, the crystal is a metal, so its levels are smeared by a Gaussian of 0.1 eV, and the energies used are energy(sigma->0). Each run starts from PET-MAD's slab. After each DFT point, the next geometry is the least of PET-MAD's energy with its slope corrected to DFT's forces, within 0.2 Å.

#### The (012) face

The slab has 38 atoms in 2 repeats of the crystal, and as cut is 11.1 Å thick between its outermost atoms, with 15.4 Å of vacuum. Its surface cell is 4.354 by 23.852 Å at 94.4°, with an area of 103.53 Å², and its k-mesh is 11×2×1. The cut breaks no bond of the crystal's first shells. Its two sides differ, so a dipole correction is applied, and the energy is the mean of the two. The 14 atoms nearest the middle are held.

The crystal itself is calculated first, in a cell with the same surface vectors and a 11×2×7 mesh, so that errors of the mesh cancel. VASP printed:

```
  FREE ENERGIE OF THE ION-ELECTRON SYSTEM (eV)
  ---------------------------------------------------
  free  energy   TOTEN  =      -576.09286513 eV

  energy  without entropy=     -576.06561018  energy(sigma->0) =     -576.07923766

 POSITION                                       TOTAL-FORCE (eV/Angst)
 -----------------------------------------------------------------------------------
      3.96171      9.36264      2.44935         0.003430     -0.004260      0.011468
      1.77948      6.49005      3.79047         0.000786      0.010121     -0.005662
      3.88383     20.50432      5.15385         0.004520      0.001148     -0.005955
     -0.09854     14.81023      1.45701        -0.006172      0.012268     -0.010395
      3.98727      8.83263      4.97005         0.000192     -0.001804      0.000855
      1.16292     24.50237      5.45853         0.000600      0.003579      0.008589
      1.76096      3.38024      2.05667         0.001831     -0.001376      0.005712
      3.93389      7.01206      1.31996         0.000103     -0.003114      0.000295
      2.86792     22.95054      1.79208        -0.001998     -0.002569     -0.002577
      3.21596     12.86665      5.01945         0.005550     -0.010034      0.000013
      2.08145     18.71373      1.62010         0.000347      0.003590     -0.006937
      1.15271     16.48823      5.09532         0.001274      0.004041     -0.001853
      3.96148      4.84023      5.56946         0.000521     -0.004715     -0.004120
      1.85149     10.57311      1.38444        -0.008752      0.003428      0.006542
      1.85587     14.06347      3.05357         0.005185     -0.003971      0.014836
      0.47079     11.68024      3.31761        -0.001547      0.005489     -0.004770
      1.09678     21.87533      3.46783         0.001167     -0.004708      0.001313
      2.69758     26.03697      3.90669        -0.005883      0.004885     -0.007312
     -0.48679     17.76529      3.37932        -0.001153     -0.011998     -0.000044
 -----------------------------------------------------------------------------------
    total drift:                                0.003185     -0.002435      0.001315
```

Its 19 atoms have −576.0792 eV, or −30.31996 eV each, and its largest force is 0.017 eV/Å. Those leftover forces are taken off the slab's, and the work that they do is added back to its energy, so that only the face moves the atoms.

The slab's point 1:

```
       N       E                     dE             d eps       ncg     rms          rms(c)
DAV:   1    -0.115270787157E+04   -0.11527E+04   -0.24083E+01  9735   0.249E+01    0.134E+01
DAV:   2    -0.115166848302E+04    0.10394E+01   -0.45599E+00 10500   0.151E+01    0.121E+01
DAV:   3    -0.115103180033E+04    0.63668E+00   -0.12316E+00 11400   0.786E+00    0.980E+00
DAV:   4    -0.115094331827E+04    0.88482E-01   -0.12011E+00 11355   0.459E+00    0.842E+00
DAV:   5    -0.115117543474E+04   -0.23212E+00   -0.24005E+00 10245   0.725E+00    0.815E+00
DAV:   6    -0.115139142787E+04   -0.21599E+00   -0.11804E+01 11040   0.994E+00    0.581E+00
DAV:   7    -0.115099363706E+04    0.39779E+00   -0.56466E-01 11040   0.468E+00    0.405E+00
DAV:   8    -0.115093769262E+04    0.55944E-01   -0.18110E-01 10380   0.212E+00    0.268E+00
DAV:   9    -0.115091322600E+04    0.24467E-01   -0.49426E-02 10245   0.113E+00    0.206E+00
DAV:  10    -0.115089049335E+04    0.22733E-01   -0.11882E-01 10755   0.144E+00    0.699E-01
DAV:  11    -0.115089676664E+04   -0.62733E-02   -0.21572E-02  9570   0.501E-01    0.847E-01
DAV:  12    -0.115089565863E+04    0.11080E-02   -0.98714E-02 11445   0.904E-01    0.609E-01
DAV:  13    -0.115089453155E+04    0.11271E-02   -0.14062E-02 10770   0.393E-01    0.264E-01
DAV:  14    -0.115089453605E+04   -0.44961E-05   -0.42978E-03 10500   0.187E-01    0.272E-01
DAV:  15    -0.115089468227E+04   -0.14622E-03   -0.13808E-03  8610   0.161E-01    0.115E-01
DAV:  16    -0.115089557298E+04   -0.89072E-03   -0.34824E-03  9540   0.187E-01    0.272E-01
DAV:  17    -0.115089540637E+04    0.16661E-03   -0.69926E-04  8895   0.992E-02    0.178E-01
DAV:  18    -0.115089541937E+04   -0.12998E-04   -0.66814E-05  6795   0.289E-02    0.153E-01
DAV:  19    -0.115089544358E+04   -0.24210E-04   -0.12835E-05  4590   0.301E-02    0.157E-01
DAV:  20    -0.115089550037E+04   -0.56790E-04   -0.75410E-06  4575   0.171E-02    0.151E-01
DAV:  21    -0.115089575377E+04   -0.25340E-03   -0.82302E-04  7020   0.819E-02    0.524E-02
DAV:  22    -0.115089589059E+04   -0.13682E-03   -0.30265E-04  8415   0.454E-02    0.470E-02
DAV:  23    -0.115089590715E+04   -0.16565E-04   -0.38996E-05  6270   0.193E-02    0.483E-02
DAV:  24    -0.115089591171E+04   -0.45616E-05   -0.32989E-06  4590   0.129E-02
   1 F= -.11508959E+04 E0= -.11508674E+04  d E =-.571154E-01

  FREE ENERGIE OF THE ION-ELECTRON SYSTEM (eV)
  ---------------------------------------------------
  free  energy   TOTEN  =     -1150.89591171 eV

  energy  without entropy=    -1150.83879627  energy(sigma->0) =    -1150.86735399

 dipolmoment           0.000000      0.000000      0.010429 electrons x Angstroem

 POSITION                                       TOTAL-FORCE (eV/Angst)
 -----------------------------------------------------------------------------------
     -0.39796      9.30792      8.81831        -0.010845      0.012563      0.027460
      1.06090     13.63784     15.71881        -0.005371      0.011930     -0.025172
      1.78464      6.49042     10.18555        -0.002398      0.008021     -0.017552
      3.25980     10.72746     17.06524         0.002738      0.036307     -0.037192
     -0.40929      6.94858      7.72029        -0.000623      0.016849     -0.001921
      1.83256     10.49646      7.76727         0.018773      0.046214      0.030628
     -0.19827     14.75334      7.85108         0.044297      0.016909     -0.011048
      2.10810     18.68929      7.97795         0.025142     -0.005890     -0.025230
     -1.54058     22.99511      8.16686        -0.020077     -0.007362     -0.026090
      1.82860      3.37687      8.49419        -0.007746     -0.017571     -0.006876
     -0.36633      8.83263     11.35009         0.006395      0.011796      0.041319
      3.21596     12.86665     11.39949         0.001830     -0.027738     -0.074080
      1.15271     16.48823     11.47537        -0.002509     -0.003607     -0.022249
     -0.46977     20.50432     11.53389        -0.018974      0.009380     -0.035142
      2.99905      0.72123     11.83858         0.000222     -0.021297      0.054735
      3.96148      4.84023     11.94950         0.018909     -0.014059      0.048055
      1.03308     11.28725     14.58942         0.024788     -0.015232      0.007453
     -1.04932     14.84830     14.65390        -0.070540      0.032372      0.046269
      1.35425     19.08543     14.72647         0.025659     -0.007813      0.013662
     -0.81936     22.98893     14.88956         0.009932      0.022127     -0.009298
      1.80324      3.44460     15.06153         0.048311      0.014698     -0.034539
      3.21374      7.65544     15.32613        -0.016085      0.024494     -0.008443
      1.11019     13.10027     18.22077         0.006767     -0.044713      0.032649
      0.31924     17.17864     18.31496         0.003791     -0.045160     -0.094774
      2.59593     20.80893     18.38143        -0.008696     -0.009642     -0.006251
      2.91526      1.00890     18.47470        -0.001585      0.014383      0.019677
     -0.04329      5.03739     18.65255         0.015332      0.040282      0.002155
      1.11302      9.10224     18.88677         0.003005     -0.003114      0.023296
      1.82286     14.01923      9.40454        -0.040011     -0.026995      0.001614
      0.46566     11.63057      9.71631        -0.018807     -0.013426     -0.025237
     -1.03492     18.32340     16.30433        -0.009452      0.010541      0.053054
      1.90722     15.96302     16.58876         0.000917      0.025295      0.008780
     -0.45826     17.75558      9.73625         0.006158     -0.019843      0.012093
      1.10333     21.89100      9.88186         0.011821      0.014033     -0.004479
      0.18011      2.25583     10.28673         0.000977      0.029048      0.004272
      0.94366     22.07796     16.67984         0.009659     -0.021800      0.025704
      0.04050      2.39787     16.74291        -0.020355     -0.044135      0.008056
      1.62831      6.58262     17.21685        -0.031349     -0.047846      0.004641
 -----------------------------------------------------------------------------------
    total drift:                                0.012302     -0.006048     -0.012828
```

The slab's point 2, which is its lowest:

```
       N       E                     dE             d eps       ncg     rms          rms(c)
DAV:   1    -0.114857328986E+04   -0.11486E+04   -0.93418E+01  9225   0.636E+01    0.844E+00
DAV:   2    -0.115081660972E+04   -0.22433E+01   -0.20986E+01  8910   0.143E+01    0.147E+00
DAV:   3    -0.115090664609E+04   -0.90036E-01   -0.94353E-01 10710   0.479E+00    0.160E+00
DAV:   4    -0.115090950255E+04   -0.28565E-02   -0.63810E-02 10515   0.138E+00    0.150E+00
DAV:   5    -0.115090828247E+04    0.12201E-02   -0.11196E-02 10095   0.552E-01    0.134E+00
DAV:   6    -0.115090645159E+04    0.18309E-02   -0.55621E-03 11355   0.585E-01    0.803E-01
DAV:   7    -0.115090630241E+04    0.14919E-03   -0.53413E-03 11415   0.474E-01    0.310E-01
DAV:   8    -0.115090646451E+04   -0.16210E-03   -0.21156E-03 11400   0.192E-01    0.177E-01
DAV:   9    -0.115090646393E+04    0.58081E-06   -0.42207E-04 11730   0.126E-01    0.107E-01
DAV:  10    -0.115090649532E+04   -0.31391E-04   -0.99740E-05  9285   0.530E-02    0.798E-02
DAV:  11    -0.115090650744E+04   -0.12121E-04   -0.35275E-05  5985   0.509E-02    0.447E-02
DAV:  12    -0.115090651559E+04   -0.81508E-05   -0.38575E-05  6525   0.284E-02
   1 F= -.11509065E+04 E0= -.11508781E+04  d E =-.568541E-01

  FREE ENERGIE OF THE ION-ELECTRON SYSTEM (eV)
  ---------------------------------------------------
  free  energy   TOTEN  =     -1150.90651559 eV

  energy  without entropy=    -1150.84966153  energy(sigma->0) =    -1150.87808856

 dipolmoment           0.000000      0.000000      0.010921 electrons x Angstroem

 POSITION                                       TOTAL-FORCE (eV/Angst)
 -----------------------------------------------------------------------------------
     -0.41678      9.32749      8.82698        -0.003051     -0.013723      0.001891
      1.06090     13.63784     15.71881        -0.005865     -0.001462      0.005082
      1.78246      6.48884     10.17507         0.001119      0.009402     -0.004001
      3.26741     10.71579     17.06270         0.000401      0.010506     -0.006651
     -0.41037      6.97698      7.71452         0.001702     -0.001155     -0.005850
      1.84494     10.53083      7.76354        -0.004455      0.005184      0.008799
     -0.17104     14.75222      7.83699        -0.004800      0.014618     -0.012360
      2.14806     18.66898      7.94853         0.005825      0.007717     -0.006045
     -1.57944     22.99041      8.13737        -0.005649     -0.004766     -0.004156
      1.81772      3.36835      8.48089        -0.000111     -0.002301      0.002747
     -0.36633      8.83263     11.35009         0.011612      0.006556      0.046033
      3.21596     12.86665     11.39949        -0.008282     -0.010854     -0.060621
      1.15271     16.48823     11.47537         0.022595     -0.000104     -0.010651
     -0.46977     20.50432     11.53389        -0.022325      0.016839     -0.058732
      2.99905      0.72123     11.83858         0.003316     -0.020007      0.044869
      3.96148      4.84023     11.94950         0.015156     -0.010446      0.026805
      1.03308     11.28725     14.58942         0.031443     -0.014049     -0.002078
     -1.04932     14.84830     14.65390        -0.047115      0.011732      0.011504
      1.35425     19.08543     14.72647        -0.011041      0.010965      0.005416
     -0.81936     22.98893     14.88956         0.011094      0.014190      0.024668
      1.80324      3.44460     15.06153         0.020477     -0.013213     -0.002465
      3.21374      7.65544     15.32613        -0.025467      0.009707     -0.004885
      1.12149     13.07133     18.22321         0.001140     -0.004124      0.002569
      0.29442     17.14069     18.29935         0.005478     -0.018000     -0.008111
      2.57689     20.78152     18.38338         0.000030      0.005299     -0.008394
      2.91470      1.00564     18.48611         0.006274      0.003689     -0.005400
     -0.04964      5.03627     18.64912        -0.000311      0.008673      0.008932
      1.12357      9.08638     18.89339         0.001443      0.002907     -0.004004
      1.83022     14.00949      9.39820         0.004694     -0.003121      0.013696
      0.45740     11.63443      9.70969        -0.003846      0.000596     -0.007346
     -1.06468     18.34545     16.34110         0.010565     -0.010959      0.023598
      1.90073     15.96407     16.57421        -0.000718      0.017618      0.007473
     -0.43790     17.74612      9.72312         0.001980     -0.015949     -0.007232
      1.09018     21.89370      9.87531        -0.004023     -0.002146     -0.005338
      0.18011      2.25583     10.28673        -0.004970      0.026284      0.003225
      0.94023     22.07215     16.68321        -0.002706     -0.017824     -0.000353
      0.03498      2.37711     16.73413         0.003410     -0.011629     -0.004461
      1.63010      6.56452     17.21259        -0.005017     -0.006651     -0.008174
 -----------------------------------------------------------------------------------
    total drift:                                0.002696     -0.011780      0.013507
```

For each point the relaxation's driver returned the following. Its force is the largest on a free atom, after the crystal's are taken off.

| Point | Energy (eV) | Work added back (eV) | Largest force (eV/Å) | Surface energy (J/m²) | Expected further fall (J/m²) | Electronic cycles |
| --- | --- | --- | --- | --- | --- | --- |
| 1 | −1150.8674 | −0.0020 | 0.101 | 0.0997 | 0.0007 | 24 |
| 2 | −1150.8781 | −0.0014 | 0.017 | 0.0990 | 0.0000 | 12 |

At the lowest point, γ = (E_slab + W − N e_crystal)/2A = (−1150.8781 + (−0.0014) − 38 × (−30.31996))/(2 × 103.53) = 0.00618 eV/Å², or 0.099 J/m². PET-MAD gave 0.109. The largest force on a held atom is 0.07 eV/Å. The relaxation ends here, since the forces on free atoms are under 0.04 eV/Å.

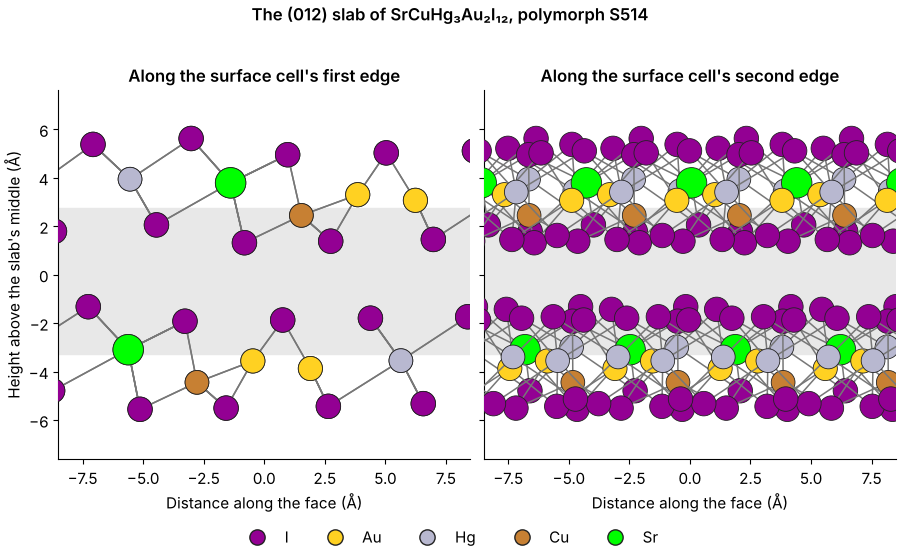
The (012) slab at its lowest point in DFT, seen edge on from two directions, with vacuum above and below. The grey band spans the atoms that were held where the crystal has them.

To test the thickness, the same cut is relaxed in PET-MAD with more repeats and a deeper skin of free atoms, in the cut's own symmetry. It returned:

| Atoms | Thickness (Å) | Energy (eV) | Crystal's energy per atom (eV) | γ (J/m²) |
| --- | --- | --- | --- | --- |
| 38 | 11.14 | −92.7117 | −2.476960 | 0.1093 |
| 57 | 18.03 | −139.8135 | −2.476960 | 0.1063 |
| 76 | 24.92 | −186.8773 | −2.476960 | 0.1061 |

Once relaxed it has I outermost. The atom that moved most is I 27, by 0.17 Å. The atoms are numbered in the order of VASP's output. In the table x and y lie in the face and z is the height above the slab's middle, all in Å. The move is from the atom's place in the crystal, and a positive outward move is away from the middle. Neighbours are counted out to the bonds' cutoffs.

| Atom | x | y | z | Move | Outward | Neighbours in the crystal, as cut and relaxed |
| --- | --- | --- | --- | --- | --- | --- |
| Cu 1 | −0.417 | 9.327 | −4.442 | 0.043 | +0.002 | 5, 5, 5 |
| Cu 2 | 1.061 | 13.638 | 2.449 | held |  | 5, 5, 5 |
| Sr 3 | 1.782 | 6.489 | −3.094 | 0.006 | −0.005 | 7, 7, 7 |
| Sr 4 | 3.267 | 10.716 | 3.793 | 0.061 | +0.003 | 7, 7, 7 |
| I 5 | −0.410 | 6.977 | −5.555 | 0.039 | −0.015 | 3, 3, 3 |
| I 6 | 1.845 | 10.531 | −5.506 | 0.043 | +0.001 | 3, 3, 3 |
| I 7 | −0.171 | 14.752 | −5.432 | 0.093 | 0.000 | 3, 3, 3 |
| I 8 | 2.148 | 18.669 | −5.321 | 0.095 | +0.052 | 2, 2, 2 |
| I 9 | −1.579 | 22.990 | −5.132 | 0.108 | +0.035 | 2, 2, 2 |
| I 10 | 1.818 | 3.368 | −4.789 | 0.073 | −0.044 | 3, 3, 3 |
| I 11 | −0.366 | 8.833 | −1.919 | held |  | 3, 3, 3 |
| I 12 | 3.216 | 12.867 | −1.870 | held |  | 2, 2, 2 |
| I 13 | 1.153 | 16.488 | −1.794 | held |  | 2, 2, 2 |
| I 14 | −0.470 | 20.504 | −1.736 | held |  | 3, 3, 3 |
| I 15 | 2.999 | 0.721 | −1.431 | held |  | 3, 3, 3 |
| I 16 | 3.961 | 4.840 | −1.320 | held |  | 3, 3, 3 |
| I 17 | 1.033 | 11.287 | 1.320 | held |  | 3, 3, 3 |
| I 18 | −1.049 | 14.848 | 1.384 | held |  | 3, 3, 3 |
| I 19 | 1.354 | 19.085 | 1.457 | held |  | 3, 3, 3 |
| I 20 | −0.819 | 22.989 | 1.620 | held |  | 2, 2, 2 |
| I 21 | 1.803 | 3.445 | 1.792 | held |  | 2, 2, 2 |
| I 22 | 3.214 | 7.655 | 2.057 | held |  | 3, 3, 3 |
| I 23 | 1.121 | 13.071 | 4.954 | 0.053 | −0.016 | 3, 3, 3 |
| I 24 | 0.294 | 17.141 | 5.030 | 0.023 | +0.010 | 2, 2, 2 |
| I 25 | 2.577 | 20.782 | 5.114 | 0.039 | +0.019 | 2, 2, 2 |
| I 26 | 2.915 | 1.006 | 5.217 | 0.115 | +0.063 | 3, 3, 3 |
| I 27 | −0.050 | 5.036 | 5.380 | 0.172 | −0.079 | 3, 3, 3 |
| I 28 | 1.124 | 9.086 | 5.624 | 0.088 | +0.054 | 3, 3, 3 |
| Au 29 | 1.830 | 14.009 | −3.871 | 0.069 | +0.035 | 3, 3, 3 |
| Au 30 | 0.457 | 11.634 | −3.560 | 0.049 | −0.012 | 3, 3, 3 |
| Au 31 | −1.065 | 18.345 | 3.072 | 0.028 | +0.018 | 3, 3, 3 |
| Au 32 | 1.901 | 15.964 | 3.305 | 0.028 | −0.013 | 3, 3, 3 |
| Hg 33 | −0.438 | 17.746 | −3.546 | 0.064 | +0.036 | 6, 6, 6 |
| Hg 34 | 1.090 | 21.894 | −3.394 | 0.034 | −0.027 | 5, 5, 5 |
| Hg 35 | 0.180 | 2.256 | −2.983 | held |  | 5, 5, 5 |
| Hg 36 | 0.940 | 22.072 | 3.414 | 0.053 | +0.034 | 6, 6, 6 |
| Hg 37 | 0.035 | 2.377 | 3.465 | 0.009 | −0.003 | 5, 5, 5 |
| Hg 38 | 1.630 | 6.565 | 3.943 | 0.050 | +0.036 | 5, 5, 5 |

These are the cut slab's bonds that have an atom within 2 Å of the outermost ones, with the same pairs of atoms after relaxing.

| Bond | Count | Mean and range as cut (Å) | Relaxed (Å) |
| --- | --- | --- | --- |
| Cu–Au | 1 | 2.621 (2.62) | 2.620 (2.62) |
| Au–I | 7 | 2.690 (2.62 to 2.98) | 2.689 (2.63 to 2.92) |
| Cu–I | 5 | 2.636 (2.58 to 2.76) | 2.630 (2.57 to 2.77) |
| Hg–I | 18 | 3.116 (2.66 to 3.57) | 3.112 (2.66 to 3.64) |
| Sr–I | 10 | 3.379 (3.26 to 3.56) | 3.378 (3.26 to 3.55) |

The surface stress f is the face's pull on the crystal along it. VASP printed these stresses for the slab's lowest point and then for the crystal, where a negative one is tension. x and y are those of the coordinates above, in which the surface cell's edges are (4.354, 0.000) and (−1.836, 23.781) Å.

```
  Direction    XX          YY          ZZ          XY          YZ          ZX
  in kB      -0.59048    -0.45664    -0.32326     0.31614    -0.08175     0.02461

  Direction    XX          YY          ZZ          XY          YZ          ZX
  in kB      -0.90758    -0.84386    -0.72947    -0.02007     0.05028     0.07294
```

With the slab's cell of 2747.7 Å³, and the 1426.6 Å³ that its atoms fill in the crystal, f = −0.01 (σ_slab V_slab − σ_crystal V_crystal)/2A in N/m. So f_xx = −0.01 × (−0.590 × 2747.7 − (−0.908) × 1426.6)/(2 × 103.53) = 0.02 N/m, and likewise f_yy = 0.00 and f_xy = −0.04. Its principal values are −0.03 and 0.05 N/m. A positive value means that the face would shrink, and each is the mean of the slab's two sides.

At point 1, one step from the lowest, the slab's stress was:

```
  Direction    XX          YY          ZZ          XY          YZ          ZX
  in kB      -0.69426    -0.51663    -0.28385     0.43788    -0.25074    -0.07747
```

That step changes a principal value by at most 0.03 N/m.

The error bar of this face's principal stresses, in N/m, is 0.027 for the last step. It leaves out the mesh, the thickness and the held atoms.

By Tersoff and Hamann's rule, an STM's current follows the density of the states between the Fermi level and the bias, at the tip. The tip is set to follow the density that those states have on average 2.5 Å above the outermost atom, or 8 times their largest near 5 Å if that is more. From VASP's partial densities the program returned:

| States | Window on the slab's zero (eV) | Levels in it | Density followed (e/Å³) | Lowest and highest tip (Å) | Corrugation (Å) |
| --- | --- | --- | --- | --- | --- |
| filled | −1.96 to −1.46 | 25 | 6.19e−06 | −1.52 and 3.15 | 4.67 |
| empty | −1.46 to −0.96 | 15 | 6.08e−06 | −1.57 and 3.12 | at least 4.69 |

The tip is kept between −2.0 and 5 Å. An image that rests on few levels depends on the k-mesh.

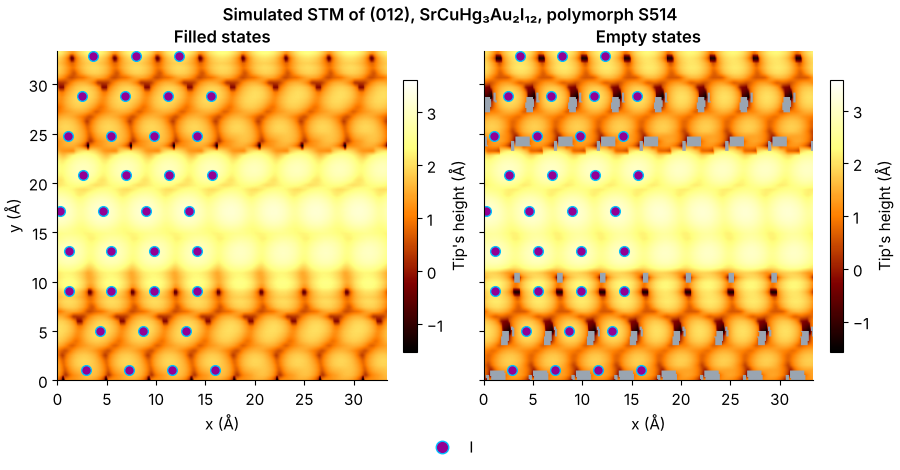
The (012) slab's upper side in a simulated constant-current STM, from its filled and empty states within 0.5 eV of the Fermi level. Heights are from the outermost atom, and the atoms within 1.2 Å of that are marked in the left half. In the grey areas the tip came within 1.5 Å of an atom, or within 0.15 Å of its lowest allowed height, before it reached that current, and gaps of under about 1 Å between such areas are grey too.

#### The (010) face

The slab has 38 atoms in 2 repeats of the crystal, and as cut is 16.5 Å thick between its outermost atoms, with 15.4 Å of vacuum. Its surface cell is 4.354 by 20.542 Å at 91.1°, with an area of 89.42 Å², and its k-mesh is 11×3×1. The cut breaks 2 Hg–I bonds in each surface cell. Its two sides differ, so a dipole correction is applied, and the energy is the mean of the two. The 15 atoms nearest the middle are held.

The crystal itself is calculated first, in a cell with the same surface vectors and a 11×3×6 mesh, so that errors of the mesh cancel. VASP printed:

```
  FREE ENERGIE OF THE ION-ELECTRON SYSTEM (eV)
  ---------------------------------------------------
  free  energy   TOTEN  =      -576.09298241 eV

  energy  without entropy=     -576.06581979  energy(sigma->0) =     -576.07940110

 POSITION                                       TOTAL-FORCE (eV/Angst)
 -----------------------------------------------------------------------------------
      2.50892      2.19120      2.99014         0.007558     -0.004811      0.005068
      4.29219     19.69980      2.05752         0.000604      0.011030      0.003066
      0.97825     10.09074      4.49330         0.004421      0.004675     -0.003708
      2.80228      6.89670      5.90891        -0.006456      0.016181      0.000326
      2.53448      0.10709      4.50384         0.000040     -0.002015     -0.000482
      2.61095     12.85116      7.40144         0.000446     -0.003382      0.008781
      1.37285     17.10523      6.66260         0.001641     -0.004854      0.003450
      2.48111      1.20576      0.57566        -0.000143     -0.002680     -0.001658
      4.31595     14.16012      3.64143        -0.002156     -0.000331     -0.003519
      1.76317      3.06545      7.24681         0.005817     -0.007629     -0.006739
      3.52948     11.13360      0.67152         0.000053      0.007042     -0.002852
      2.60074      7.15179      1.75560         0.001147      0.004063      0.001276
      2.12059     17.28286      2.26994         0.000297     -0.000992     -0.006222
      4.75230      3.80327      3.01251        -0.009205     -0.001948      0.007037
      4.75669      5.27183      6.59189         0.004542     -0.015235      0.008180
      3.37160      3.32737      5.18883        -0.002366      0.008975      0.000556
      2.54480     12.23855      4.16278        -0.000153     -0.006085     -0.001606
      4.14560     15.03027      7.28017        -0.005195      0.007992     -0.002133
      0.96124      9.25005      1.33981        -0.000893     -0.009998     -0.008821
 -----------------------------------------------------------------------------------
    total drift:                                0.006820      0.002000     -0.000305
```

Its 19 atoms have −576.0794 eV, or −30.31997 eV each, and its largest force is 0.018 eV/Å. Those leftover forces are taken off the slab's, and the work that they do is added back to its energy, so that only the face moves the atoms.

The slab's point 1:

```
       N       E                     dE             d eps       ncg     rms          rms(c)
DAV:   1    -0.115132597174E+04   -0.11513E+04   -0.15139E+01 13185   0.162E+01    0.141E+01
DAV:   2    -0.115074488292E+04    0.58109E+00   -0.24240E+00 14370   0.126E+01    0.114E+01
DAV:   3    -0.115065762538E+04    0.87258E-01   -0.13398E+00 14355   0.705E+00    0.900E+00
DAV:   4    -0.115073810970E+04   -0.80484E-01   -0.17645E+00 15075   0.496E+00    0.737E+00
DAV:   5    -0.115113372084E+04   -0.39561E+00   -0.89525E+00 14565   0.991E+00    0.680E+00
DAV:   6    -0.115074815837E+04    0.38556E+00   -0.63390E-01 15150   0.434E+00    0.439E+00
DAV:   7    -0.115064504830E+04    0.10311E+00   -0.13506E+00 14940   0.426E+00    0.184E+00
DAV:   8    -0.115065142932E+04   -0.63810E-02   -0.17861E-01 14160   0.206E+00    0.200E+00
DAV:   9    -0.115063612912E+04    0.15300E-01   -0.67823E-02 14070   0.195E+00    0.890E-01
DAV:  10    -0.115063675044E+04   -0.62132E-03   -0.34137E-02 15945   0.585E-01    0.550E-01
DAV:  11    -0.115063567469E+04    0.10757E-02   -0.10388E-02 13185   0.741E-01    0.277E-01
DAV:  12    -0.115063579158E+04   -0.11689E-03   -0.35662E-03 11970   0.186E-01    0.197E-01
DAV:  13    -0.115063629124E+04   -0.49966E-03   -0.55087E-03 12675   0.345E-01    0.311E-01
DAV:  14    -0.115063601380E+04    0.27743E-03   -0.43371E-03 14760   0.240E-01    0.720E-02
DAV:  15    -0.115063614978E+04   -0.13598E-03   -0.67488E-04 11385   0.657E-02    0.920E-02
DAV:  16    -0.115063617111E+04   -0.21325E-04   -0.41586E-05  8265   0.436E-02    0.702E-02
DAV:  17    -0.115063628049E+04   -0.10938E-03   -0.67185E-05  8310   0.585E-02    0.934E-02
DAV:  18    -0.115063636197E+04   -0.81484E-04   -0.23362E-04  9975   0.772E-02    0.264E-02
DAV:  19    -0.115063643599E+04   -0.74020E-04   -0.49932E-05  9960   0.313E-02    0.127E-02
DAV:  20    -0.115063645109E+04   -0.15095E-04   -0.10961E-05  7005   0.190E-02    0.164E-02
DAV:  21    -0.115063645887E+04   -0.77840E-05   -0.27089E-06  6540   0.119E-02
   1 F= -.11506365E+04 E0= -.11506028E+04  d E =-.673291E-01

  FREE ENERGIE OF THE ION-ELECTRON SYSTEM (eV)
  ---------------------------------------------------
  free  energy   TOTEN  =     -1150.63645887 eV

  energy  without entropy=    -1150.56912976  energy(sigma->0) =    -1150.60279432

 dipolmoment           0.000000      0.000000     -0.278530 electrons x Angstroem

 POSITION                                       TOTAL-FORCE (eV/Angst)
 -----------------------------------------------------------------------------------
      2.50238      2.18963     12.00599        -0.017498      0.001393     -0.005266
      4.09186      0.78940     19.99369        -0.024461      0.012265      0.011361
     -0.05426     19.63623     11.10982         0.003095     -0.064784     -0.040278
      1.39138     18.24820     19.04913         0.007167      0.048393      0.014255
     -0.03560     18.44943      7.88986        -0.013619      0.015667     -0.016474
      1.15078     14.26394      8.39645        -0.024371      0.030712      0.004820
      2.47776      1.14292      9.62500         0.010173      0.032356      0.038434
      3.26132     11.14178      9.71262         0.033413      0.013376      0.015999
      2.22316      7.10682     10.53308        -0.020905     -0.006521      0.015304
      2.14071     17.21260     11.43574        -0.008249      0.055833      0.030401
      0.36417      3.78615     11.98993        -0.010339     -0.007178      0.092495
      0.00422     14.13252     12.68250         0.001223      0.004272      0.007019
      0.97825     10.09074     13.50781        -0.024815     -0.062873      0.087025
      2.53448      0.10709     13.51835         0.004747      0.015006      0.102496
      2.80228      6.89670     14.92342        -0.018988      0.037020     -0.011996
      1.37285     17.10523     15.67711        -0.000996     -0.009836      0.041461
      1.76317      3.06545     16.26132         0.042847     -0.005565     -0.048308
      2.61095     12.85116     16.41595         0.007212      0.004268      0.033830
      3.54579     20.29272     17.56728         0.036800      0.034135      0.021414
      0.62866      9.68200     17.66313         0.012038      0.039065      0.015741
      4.05353      5.70020     18.74722        -0.007602      0.041661      0.013519
      3.58320     15.82761     19.26105        -0.000476      0.021810      0.024674
      1.91356      2.36272     19.97515        -0.015471     -0.006813      0.030258
      1.59625     12.70793     20.62860        -0.019286     -0.040167      0.030492
      2.67993      8.64658     21.51616         0.020332      0.045051      0.021905
      3.58041     19.25781     21.48574         0.002237     -0.050584     -0.005558
      0.41007      5.49467     22.92442         0.039432     -0.025030      0.031208
      3.64564      1.73230     24.45959        -0.048379      0.039531     -0.084302
      3.37160      3.32737     14.20334         0.007621      0.035968     -0.101345
      0.40309      5.27183     15.60640        -0.006062     -0.046725     -0.047086
      0.67944      1.95505     22.24394         0.033510     -0.025959     -0.044761
      2.40224      3.84455     23.36306        -0.025720      0.000587      0.020839
      2.82665     16.31255      8.54119         0.022084     -0.032132     -0.016944
      0.53009      9.15940     10.42430         0.010323     -0.012036     -0.084386
      2.54480     12.23855     13.17729         0.018423     -0.006393     -0.109252
     -0.20800     15.03027     16.29468         0.006041      0.006649     -0.049231
      2.41403      7.79845     18.33143        -0.002437     -0.121112     -0.023760
     -0.13786     10.73135     20.86874        -0.029047     -0.011308     -0.016005
 -----------------------------------------------------------------------------------
    total drift:                               -0.009346     -0.002494     -0.008735
```

The slab's point 2, which is its lowest:

```
       N       E                     dE             d eps       ncg     rms          rms(c)
DAV:   1    -0.115066080631E+04   -0.11507E+04   -0.94464E-05 12330   0.744E-02    0.561E-02
DAV:   2    -0.115066080528E+04    0.10282E-05   -0.14465E-04 10215   0.652E-02    0.447E-02
DAV:   3    -0.115066081351E+04   -0.82298E-05   -0.92330E-05  7005   0.465E-02    0.404E-02
DAV:   4    -0.115066081307E+04    0.43991E-06   -0.45768E-05  6525   0.364E-02    0.274E-02
DAV:   5    -0.115066083433E+04   -0.21264E-04   -0.24282E-05  7410   0.315E-02    0.191E-02
DAV:   6    -0.115066084174E+04   -0.74079E-05   -0.21419E-05  7110   0.247E-02
   1 F= -.11506608E+04 E0= -.11506284E+04  d E =-.648014E-01

  FREE ENERGIE OF THE ION-ELECTRON SYSTEM (eV)
  ---------------------------------------------------
  free  energy   TOTEN  =     -1150.66084174 eV

  energy  without entropy=    -1150.59604036  energy(sigma->0) =    -1150.62844105

 dipolmoment           0.000000      0.000000     -0.255705 electrons x Angstroem

 POSITION                                       TOTAL-FORCE (eV/Angst)
 -----------------------------------------------------------------------------------
      2.47929      2.20029     12.02425         0.007990     -0.000919      0.023532
      4.05080      0.77397     19.99279         0.019980     -0.010856      0.003251
     -0.05375     19.63966     11.08050         0.002439      0.011668     -0.001762
      1.39138     18.24820     19.04913         0.014286      0.025345     -0.008594
     -0.05968     18.50328      7.85464        -0.006877      0.004511      0.003284
      1.11497     14.33052      8.37697        -0.005423      0.005355      0.011570
      2.48327      1.18824      9.64164         0.000205     -0.000818     -0.002454
      3.30313     11.16587      9.69705         0.004323      0.002452      0.003356
      2.23012      7.10659     10.51015        -0.003865      0.007787      0.002816
      2.13980     17.23600     11.42549         0.000952     -0.002659     -0.007345
      0.37761      3.81334     12.01865        -0.005538     -0.000089      0.017697
     -0.00269     14.14118     12.68979        -0.003645      0.003556     -0.001880
      0.97825     10.09074     13.50781        -0.014202     -0.041648      0.034787
      2.53448      0.10709     13.51835         0.016341      0.019420      0.072668
      2.80228      6.89670     14.92342        -0.021407      0.040380     -0.010105
      1.37285     17.10523     15.67711        -0.002494     -0.011165      0.044763
      1.76317      3.06545     16.26132         0.038126     -0.012208     -0.039228
      2.61095     12.85116     16.41595         0.005255      0.007339      0.050241
      3.54579     20.29272     17.56728         0.029182      0.022463      0.007085
      0.62866      9.68200     17.66313         0.008088      0.038708      0.030193
      4.05353      5.70020     18.74722        -0.008329      0.049511      0.028724
      3.58107     15.82845     19.26962        -0.001128     -0.000490     -0.003102
      1.91197      2.35992     19.96753        -0.011553     -0.002541     -0.000006
      1.54141     12.68871     20.67174        -0.005330     -0.000083     -0.000045
      2.62342      8.63854     21.53283         0.000444      0.010055     -0.001588
      3.59711     19.22710     21.48032        -0.000414     -0.006527     -0.002849
      0.30857      5.50193     22.99005         0.001570     -0.000117      0.011319
      3.53289      1.70160     24.36870        -0.003835     -0.006706     -0.024680
      3.37160      3.32737     14.20334        -0.023224      0.034001     -0.028299
      0.40309      5.27183     15.60640        -0.004874     -0.047558     -0.053186
      0.65502      1.92517     22.20893        -0.021120     -0.004457      0.017536
      2.29405      3.85271     23.38676        -0.007029     -0.003302     -0.012325
      2.85793     16.33143      8.52319        -0.000432     -0.000364     -0.002842
      0.56851      9.17064     10.35704        -0.003463      0.005685     -0.023891
      2.54480     12.23855     13.17729         0.009539     -0.019494     -0.092435
     -0.20800     15.03027     16.29468         0.004784      0.014898     -0.048326
      2.41403      7.79845     18.33143        -0.006403     -0.128972     -0.009668
      4.14474     10.72391     20.87613        -0.002917     -0.002159      0.011789
 -----------------------------------------------------------------------------------
    total drift:                               -0.005901      0.013279     -0.031208
```

For each point the relaxation's driver returned the following. Its force is the largest on a free atom, after the crystal's are taken off.

| Point | Energy (eV) | Work added back (eV) | Largest force (eV/Å) | Surface energy (J/m²) | Expected further fall (J/m²) | Electronic cycles |
| --- | --- | --- | --- | --- | --- | --- |
| 1 | −1150.6028 | −0.0028 | 0.105 | 0.1392 | 0.0018 | 21 |
| 2 | −1150.6284 | −0.0038 | 0.028 | 0.1368 | 0.0002 | 6 |

At the lowest point, γ = (E_slab + W − N e_crystal)/2A = (−1150.6284 + (−0.0038) − 38 × (−30.31997))/(2 × 89.42) = 0.00854 eV/Å², or 0.137 J/m². PET-MAD gave 0.130. The largest force on a held atom is 0.13 eV/Å. The relaxation ends here, since the forces on free atoms are under 0.04 eV/Å.

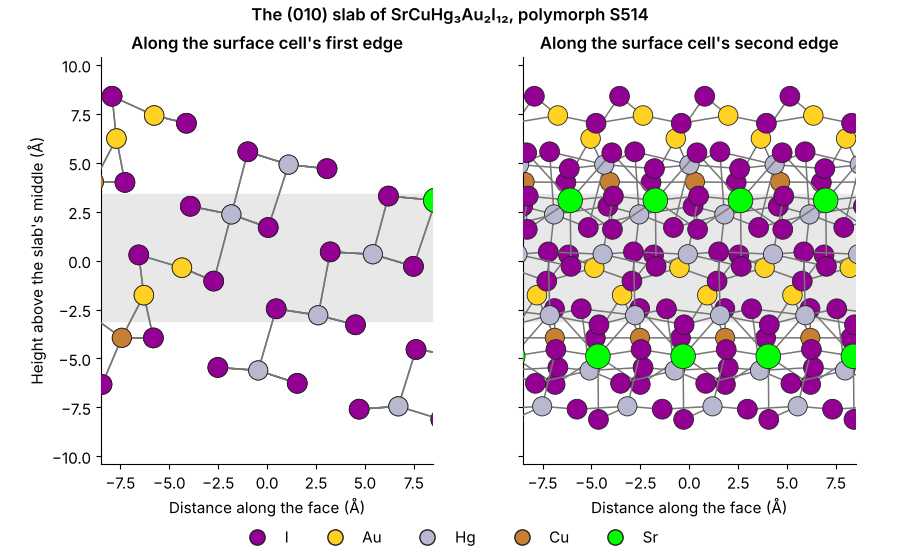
The (010) slab at its lowest point in DFT, seen edge on from two directions, with vacuum above and below. The grey band spans the atoms that were held where the crystal has them.

To test the thickness, the same cut is relaxed in PET-MAD with more repeats and a deeper skin of free atoms, in the cut's own symmetry. It returned:

| Atoms | Thickness (Å) | Energy (eV) | Crystal's energy per atom (eV) | γ (J/m²) |
| --- | --- | --- | --- | --- |
| 38 | 16.54 | −92.7317 | −2.478411 | 0.1297 |
| 57 | 24.52 | −139.8438 | −2.478411 | 0.1277 |
| 76 | 32.49 | −186.9553 | −2.478411 | 0.1258 |

Once relaxed it has I outermost. The atom that moved most is Au 32, by 0.48 Å. The atoms are numbered in the order of VASP's output. In the table x and y lie in the face and z is the height above the slab's middle, all in Å. The move is from the atom's place in the crystal, and a positive outward move is away from the middle. Neighbours are counted out to the bonds' cutoffs.

| Atom | x | y | z | Move | Outward | Neighbours in the crystal, as cut and relaxed |
| --- | --- | --- | --- | --- | --- | --- |
| Cu 1 | 2.479 | 2.200 | −3.945 | 0.037 | −0.020 | 5, 5, 5 |
| Cu 2 | 4.051 | 0.774 | 4.024 | 0.096 | +0.011 | 5, 5, 5 |
| Sr 3 | −0.054 | 19.640 | −4.889 | 0.061 | −0.008 | 7, 7, 7 |
| Sr 4 | 1.391 | 18.248 | 3.080 | held |  | 7, 7, 7 |
| I 5 | −0.060 | 18.503 | −8.115 | 0.165 | −0.155 | 3, 3, 2 |
| I 6 | 1.115 | 14.331 | −7.592 | 0.080 | +0.062 | 3, 2, 2 |
| I 7 | 2.483 | 1.188 | −6.328 | 0.054 | −0.051 | 3, 3, 3 |
| I 8 | 3.303 | 11.166 | −6.272 | 0.229 | −0.011 | 2, 2, 2 |
| I 9 | 2.230 | 7.107 | −5.459 | 0.455 | +0.260 | 2, 2, 2 |
| I 10 | 2.140 | 17.236 | −4.544 | 0.150 | −0.141 | 3, 3, 3 |
| I 11 | 0.378 | 3.813 | −3.951 | 0.025 | +0.008 | 3, 3, 3 |
| I 12 | −0.003 | 14.141 | −3.279 | 0.052 | −0.034 | 2, 2, 2 |
| I 13 | 0.978 | 10.091 | −2.461 | held |  | 3, 3, 3 |
| I 14 | 2.534 | 0.107 | −2.451 | held |  | 3, 3, 3 |
| I 15 | 2.802 | 6.897 | −1.046 | held |  | 3, 3, 3 |
| I 16 | 1.373 | 17.105 | −0.292 | held |  | 3, 3, 3 |
| I 17 | 1.763 | 3.065 | 0.292 | held |  | 2, 2, 2 |
| I 18 | 2.611 | 12.851 | 0.447 | held |  | 3, 3, 3 |
| I 19 | 3.546 | 20.293 | 1.598 | held |  | 3, 3, 3 |
| I 20 | 0.629 | 9.682 | 1.694 | held |  | 2, 2, 3 |
| I 21 | 4.054 | 5.700 | 2.778 | held |  | 2, 2, 2 |
| I 22 | 3.581 | 15.828 | 3.300 | 0.011 | +0.008 | 3, 3, 3 |
| I 23 | 1.912 | 2.360 | 3.998 | 0.071 | −0.037 | 3, 3, 3 |
| I 24 | 1.541 | 12.689 | 4.703 | 0.134 | +0.039 | 2, 2, 2 |
| I 25 | 2.623 | 8.639 | 5.564 | 0.198 | +0.048 | 3, 3, 3 |
| I 26 | 3.597 | 19.227 | 5.511 | 0.036 | −0.015 | 3, 3, 3 |
| I 27 | 0.309 | 5.502 | 7.021 | 0.421 | +0.090 | 3, 2, 2 |
| I 28 | 3.533 | 1.702 | 8.399 | 0.354 | +0.130 | 2, 2, 2 |
| Au 29 | 3.372 | 3.327 | −1.766 | held |  | 3, 3, 3 |
| Au 30 | 0.403 | 5.272 | −0.363 | held |  | 3, 3, 3 |
| Au 31 | 0.655 | 1.925 | 6.240 | 0.193 | +0.028 | 3, 3, 3 |
| Au 32 | 2.294 | 3.853 | 7.418 | 0.481 | −0.197 | 3, 3, 3 |
| Hg 33 | 2.858 | 16.331 | −7.446 | 0.304 | −0.206 | 5, 5, 4 |
| Hg 34 | 0.569 | 9.171 | −5.612 | 0.401 | −0.003 | 6, 5, 5 |
| Hg 35 | 2.545 | 12.239 | −2.792 | held |  | 5, 5, 5 |
| Hg 36 | −0.208 | 15.030 | 0.325 | held |  | 5, 5, 5 |
| Hg 37 | 2.414 | 7.798 | 2.362 | held |  | 6, 6, 6 |
| Hg 38 | 4.145 | 10.724 | 4.907 | 0.321 | −0.278 | 5, 4, 5 |

These are the cut slab's bonds that have an atom within 2 Å of the outermost ones, with the same pairs of atoms after relaxing.

| Bond | Count | Mean and range as cut (Å) | Relaxed (Å) |
| --- | --- | --- | --- |
| Au–I | 4 | 2.727 (2.63 to 2.98) | 2.705 (2.61 to 2.91) |
| Cu–I | 1 | 2.608 (2.61) | 2.589 (2.59) |
| Hg–I | 7 | 3.070 (2.67 to 3.57) | 3.080 (2.65 to 3.70) |
| Sr–I | 3 | 3.409 (3.32 to 3.56) | 3.368 (3.32 to 3.42) |

The surface stress f is the face's pull on the crystal along it. VASP printed these stresses for the slab's lowest point and then for the crystal, where a negative one is tension. x and y are those of the coordinates above, in which the surface cell's edges are (4.354, 0.000) and (−0.388, 20.539) Å.

```
  Direction    XX          YY          ZZ          XY          YZ          ZX
  in kB      -0.46052    -0.29556    -0.29716    -0.05542    -0.09645    -0.12377

  Direction    XX          YY          ZZ          XY          YZ          ZX
  in kB      -0.91311    -0.83991    -0.72835    -0.06554    -0.05729     0.04152
```

With the slab's cell of 2855.8 Å³, and the 1426.6 Å³ that its atoms fill in the crystal, f = −0.01 (σ_slab V_slab − σ_crystal V_crystal)/2A in N/m. So f_xx = −0.01 × (−0.461 × 2855.8 − (−0.913) × 1426.6)/(2 × 89.42) = 0.00 N/m, and likewise f_yy = −0.02 and f_xy = 0.00. Its principal values are −0.02 and 0.00 N/m. A positive value means that the face would shrink, and each is the mean of the slab's two sides.

At point 1, one step from the lowest, the slab's stress was:

```
  Direction    XX          YY          ZZ          XY          YZ          ZX
  in kB      -0.70109    -0.46822    -0.49059     0.08974    -0.15690    -0.13477
```

That step changes a principal value by at most 0.05 N/m.

The error bar of this face's principal stresses, in N/m, is 0.047 for the last step. It leaves out the mesh, the thickness and the held atoms.

By Tersoff and Hamann's rule, an STM's current follows the density of the states between the Fermi level and the bias, at the tip. The tip is set to follow the density that those states have on average 2.5 Å above the outermost atom, or 8 times their largest near 5 Å if that is more. From VASP's partial densities the program returned:

| States | Window on the slab's zero (eV) | Levels in it | Density followed (e/Å³) | Lowest and highest tip (Å) | Corrugation (Å) |
| --- | --- | --- | --- | --- | --- |
| filled | −2.24 to −1.74 | 65 | 1.38e−05 | −1.84 and 3.42 | at least 5.26 |
| empty | −1.74 to −1.24 | 22 | 8.34e−06 | −1.85 and 3.36 | at least 5.21 |

The tip is kept between −2.0 and 5 Å. An image that rests on few levels depends on the k-mesh.

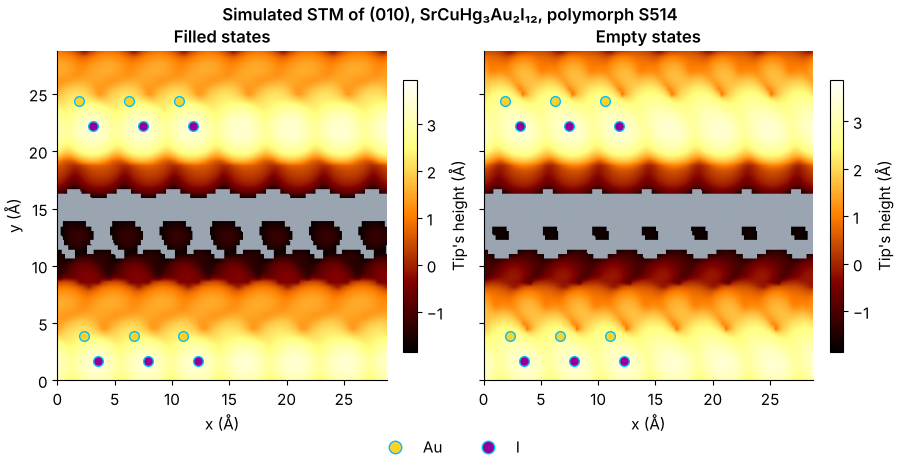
The (010) slab's upper side in a simulated constant-current STM, from its filled and empty states within 0.5 eV of the Fermi level. Heights are from the outermost atom, and the atoms within 1.2 Å of that are marked in the left half. In the grey areas the tip came within 1.5 Å of an atom, or within 0.15 Å of its lowest allowed height, before it reached that current, and gaps of under about 1 Å between such areas are grey too.

#### The (001) face

The slab has 19 atoms in 1 repeat of the crystal, and as cut is 20.8 Å thick between its outermost atoms, with 15.4 Å of vacuum. Its surface cell is 4.354 by 8.237 Å at 79.8°, with an area of 35.30 Å², and its k-mesh is 12×6×1. The cut breaks 1 Hg–I bond in each surface cell. Its two sides differ, so a dipole correction is applied, and the energy is the mean of the two. The 10 atoms nearest the middle are held.

The crystal itself is calculated first, in a cell with the same surface vectors and a 12×6×3 mesh, so that errors of the mesh cancel. VASP printed:

```
  FREE ENERGIE OF THE ION-ELECTRON SYSTEM (eV)
  ---------------------------------------------------
  free  energy   TOTEN  =      -576.09293626 eV

  energy  without entropy=     -576.06590918  energy(sigma->0) =     -576.07942272

 POSITION                                       TOTAL-FORCE (eV/Angst)
 -----------------------------------------------------------------------------------
      2.89703      8.36253      2.64894        -0.001912      0.013912     -0.003509
      5.06840      7.98743      5.79690         0.001015      0.000529     -0.010862
      4.65528      3.99607     14.81464         0.005233     -0.005494     -0.003979
      2.12570      5.96063     17.70363        -0.005931     -0.002359     -0.014342
      1.46980      2.11679      4.42838         0.000593     -0.001200      0.002176
      1.93437      6.36302     11.57817         0.001106      0.008537      0.001897
      5.04988      4.87451      7.52510         0.002275      0.004017      0.004988
      2.86921      6.16349      4.05072         0.000607     -0.001412      0.002475
      3.63937      2.42941     10.96352        -0.001816     -0.003662      0.001996
      5.05209      4.28580      1.02674         0.006360     -0.006475      0.007869
      4.30569      8.15743     14.47284         0.000902     -0.003974     -0.005750
      3.37695      9.93686     18.19623         0.001704     -0.000764     -0.004093
      2.89680      8.62912      8.13676         0.000928     -0.006592      0.002512
      5.14041      8.09593      1.05891        -0.008478      0.006663      0.001244
      4.08011      6.92348     19.17998         0.005103      0.011005      0.015623
      2.30692      2.21419      1.13750        -0.002434      0.000326     -0.009630
      1.86822      3.28636     12.76071         0.000333     -0.002089      0.007020
      3.46903      5.85358      9.45598        -0.004867     -0.004572     -0.005447
      1.73745      9.15214     16.20631        -0.000721     -0.006395      0.009814
 -----------------------------------------------------------------------------------
    total drift:                               -0.004380      0.010259     -0.010392
```

Its 19 atoms have −576.0794 eV, or −30.31997 eV each, and its largest force is 0.020 eV/Å. Those leftover forces are taken off the slab's, and the work that they do is added back to its energy, so that only the face moves the atoms.

The slab's point 1:

```
       N       E                     dE             d eps       ncg     rms          rms(c)
DAV:   1    -0.575469863801E+03   -0.57547E+03   -0.53623E+00 13968   0.170E+01    0.103E+01
DAV:   2    -0.575336411430E+03    0.13345E+00   -0.10919E+00 15616   0.120E+01    0.759E+00
DAV:   3    -0.575335343908E+03    0.10675E-02   -0.17940E-01 16968   0.267E+00    0.566E+00
DAV:   4    -0.575332451474E+03    0.28924E-02   -0.92641E-02 16648   0.307E+00    0.116E+00
DAV:   5    -0.575329885628E+03    0.25658E-02   -0.60143E-02 15368   0.249E+00    0.784E-01
DAV:   6    -0.575329300902E+03    0.58473E-03   -0.95338E-03 17168   0.828E-01    0.575E-01
DAV:   7    -0.575328982241E+03    0.31866E-03   -0.49050E-03 17104   0.628E-01    0.338E-01
DAV:   8    -0.575328659976E+03    0.32226E-03   -0.24142E-03 15064   0.541E-01    0.170E-01
DAV:   9    -0.575328702598E+03   -0.42621E-04   -0.61113E-04 15512   0.144E-01    0.104E-01
DAV:  10    -0.575328799639E+03   -0.97041E-04   -0.11667E-04 14408   0.119E-01    0.610E-02
DAV:  11    -0.575328860212E+03   -0.60573E-04   -0.16126E-04 10904   0.136E-01    0.343E-02
DAV:  12    -0.575328996613E+03   -0.13640E-03   -0.72050E-05 10240   0.786E-02    0.196E-02
DAV:  13    -0.575329094444E+03   -0.97831E-04   -0.35072E-05 10616   0.277E-02    0.138E-02
DAV:  14    -0.575329146862E+03   -0.52418E-04   -0.79268E-06  8464   0.221E-02    0.924E-03
DAV:  15    -0.575329210829E+03   -0.63966E-04   -0.82746E-06  8344   0.185E-02    0.980E-03
DAV:  16    -0.575329266032E+03   -0.55204E-04   -0.76081E-06  8456   0.195E-02    0.693E-03
DAV:  17    -0.575329393710E+03   -0.12768E-03   -0.44161E-05 10776   0.268E-02    0.543E-03
DAV:  18    -0.575329390816E+03    0.28936E-05   -0.41907E-06  8528   0.126E-02
   1 F= -.57532939E+03 E0= -.57531501E+03  d E =-.287668E-01

  FREE ENERGIE OF THE ION-ELECTRON SYSTEM (eV)
  ---------------------------------------------------
  free  energy   TOTEN  =      -575.32939082 eV

  energy  without entropy=     -575.30062397  energy(sigma->0) =     -575.31500739

 dipolmoment           0.000000      0.000000      0.107751 electrons x Angstroem

 POSITION                                       TOTAL-FORCE (eV/Angst)
 -----------------------------------------------------------------------------------
      1.44424      0.25443     19.59214         0.005500      0.006743      0.035186
      5.06840      7.98743     22.74010         0.017724     -0.025109      0.192753
      4.60369      7.01900      7.83689        -0.044902      0.014477      0.034569
      3.84494      4.43410     11.23516         0.054225      0.011136      0.001256
      4.20804      0.26370     11.72736        -0.000046      0.021968     -0.014634
      1.73759      2.28361     14.44011         0.028678     -0.033720     -0.040745
      2.98884      6.25984     14.93271        -0.056052     -0.003877     -0.001934
      5.05209      4.28580     17.96994        -0.015006     -0.013157      0.028723
      5.14041      8.09593     18.00211        -0.013886     -0.002714     -0.026217
      2.86921      6.16349     20.99392        -0.022887      0.086118     -0.151993
      1.46980      2.11679     21.37158         0.015106     -0.022397     -0.068227
      4.93296      4.83840     24.24246         0.014493     -0.035458     -0.047856
      1.46456      0.48244     25.10264         0.011793     -0.013562     -0.003258
      1.66165      5.83551     28.27526         0.002135     -0.020007     -0.088190
      3.69201      3.24645     15.91646         0.017149     -0.000252      0.107017
      2.30692      2.21419     18.08070         0.000365     -0.016937      0.045239
      2.97806      7.46645      9.86791         0.005343     -0.026671     -0.107385
      1.22086      5.28204     13.12184         0.011104      0.024021     -0.007030
      3.45917      5.75620     26.29948        -0.030837      0.049397      0.112724
 -----------------------------------------------------------------------------------
    total drift:                                0.003299      0.010666      0.018245
```

The slab's point 2, which is its lowest:

```
       N       E                     dE             d eps       ncg     rms          rms(c)
DAV:   1    -0.557362102544E+03   -0.55736E+03   -0.45247E+02 14408   0.199E+02    0.611E+01
DAV:   2    -0.574493198541E+03   -0.17131E+02   -0.17723E+02 15792   0.480E+01    0.110E+01
DAV:   3    -0.575362068406E+03   -0.86887E+00   -0.97500E+00 16208   0.145E+01    0.107E+01
DAV:   4    -0.575403193791E+03   -0.41125E-01   -0.50358E-01 17240   0.368E+00    0.945E+00
DAV:   5    -0.575384078137E+03    0.19116E-01   -0.41135E-02 16968   0.109E+00    0.806E+00
DAV:   6    -0.575347338173E+03    0.36740E-01   -0.65565E-02 15608   0.230E+00    0.380E+00
DAV:   7    -0.575346665207E+03    0.67297E-03   -0.65565E-02 17264   0.146E+00    0.133E+00
DAV:   8    -0.575347597231E+03   -0.93202E-03   -0.20603E-02 14632   0.911E-01    0.143E+00
DAV:   9    -0.575347995583E+03   -0.39835E-03   -0.23722E-03 13856   0.368E-01    0.792E-01
DAV:  10    -0.575348287305E+03   -0.29172E-03   -0.13904E-03 16384   0.259E-01    0.303E-01
DAV:  11    -0.575348084405E+03    0.20290E-03   -0.14229E-03 16304   0.349E-01    0.151E-01
DAV:  12    -0.575348136315E+03   -0.51910E-04   -0.46049E-04 15560   0.897E-02    0.143E-01
DAV:  13    -0.575348135133E+03    0.11820E-05   -0.81162E-05 12176   0.765E-02    0.861E-02
DAV:  14    -0.575348176238E+03   -0.41105E-04   -0.76694E-05 15288   0.510E-02    0.378E-02
DAV:  15    -0.575348179952E+03   -0.37139E-05   -0.10605E-05  9264   0.271E-02
   1 F= -.57534818E+03 E0= -.57533424E+03  d E =-.278761E-01

  FREE ENERGIE OF THE ION-ELECTRON SYSTEM (eV)
  ---------------------------------------------------
  free  energy   TOTEN  =      -575.34817995 eV

  energy  without entropy=     -575.32030390  energy(sigma->0) =     -575.33424192

 dipolmoment           0.000000      0.000000      0.125752 electrons x Angstroem

 POSITION                                       TOTAL-FORCE (eV/Angst)
 -----------------------------------------------------------------------------------
      1.44424      0.25443     19.59214         0.005045      0.001976      0.035853
      5.06840      7.98743     22.74010         0.027094     -0.045238      0.173668
      4.54114      7.01703      7.73203        -0.015803     -0.000964      0.000726
      3.91453      4.47227     11.19826         0.014548      0.003831     -0.006197
      4.20110      0.30507     11.63579         0.010140     -0.003514     -0.013537
      1.73759      2.28361     14.44011         0.019548     -0.016315     -0.065114
      2.98884      6.25984     14.93271        -0.024405      0.034473     -0.019246
      5.05209      4.28580     17.96994        -0.018230     -0.012953      0.028626
      5.14041      8.09593     18.00211        -0.015252     -0.002710     -0.022363
      2.86921      6.16349     20.99392        -0.025085      0.103669     -0.159578
      1.46980      2.11679     21.37158         0.013585     -0.026361     -0.059996
      4.91226      4.83255     24.21650        -0.002114     -0.005300     -0.004331
      1.47319      0.48914     25.10650         0.002930     -0.005201      0.010361
      1.62233      5.82001     28.22951        -0.019807     -0.005257     -0.009543
      3.69201      3.24645     15.91646         0.021272     -0.016118      0.097423
      2.30692      2.21419     18.08070         0.000000     -0.017780      0.036612
      2.90908      7.48168      9.74268        -0.012965      0.000872     -0.030983
      1.26395      5.34711     13.07642         0.006201      0.003599      0.006243
      3.49042      5.80465     26.30723         0.013300      0.009291      0.001377
 -----------------------------------------------------------------------------------
    total drift:                                0.010126      0.018259     -0.012605
```

For each point the relaxation's driver returned the following. Its force is the largest on a free atom, after the crystal's are taken off.

| Point | Energy (eV) | Work added back (eV) | Largest force (eV/Å) | Surface energy (J/m²) | Expected further fall (J/m²) | Electronic cycles |
| --- | --- | --- | --- | --- | --- | --- |
| 1 | −575.3150 | 0.0016 | 0.132 | 0.1738 | 0.0033 | 18 |
| 2 | −575.3342 | 0.0004 | 0.037 | 0.1692 | 0.0007 | 15 |

At the lowest point, γ = (E_slab + W − N e_crystal)/2A = (−575.3342 + (0.0004) − 19 × (−30.31997))/(2 × 35.30) = 0.01056 eV/Å², or 0.169 J/m². PET-MAD gave 0.169. The largest force on a held atom is 0.19 eV/Å. The relaxation ends here, since the forces on free atoms are under 0.04 eV/Å.

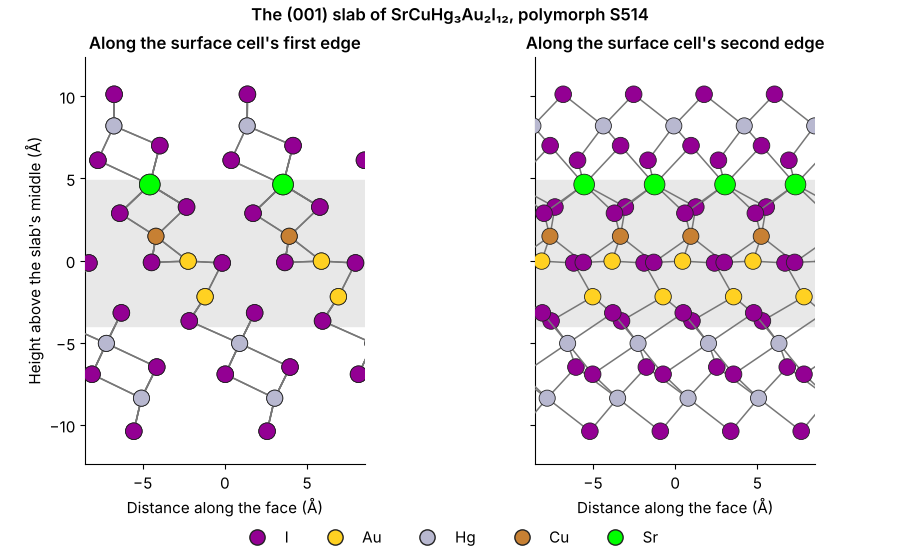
The (001) slab at its lowest point in DFT, seen edge on from two directions, with vacuum above and below. The grey band spans the atoms that were held where the crystal has them.

To test the thickness, the same cut is relaxed in PET-MAD with more repeats and a deeper skin of free atoms, in the cut's own symmetry. It returned:

| Atoms | Thickness (Å) | Energy (eV) | Crystal's energy per atom (eV) | γ (J/m²) |
| --- | --- | --- | --- | --- |
| 19 | 20.82 | −46.3007 | −2.476169 | 0.1694 |
| 38 | 41.03 | −93.3910 | −2.476169 | 0.1596 |
| 57 | 61.23 | −140.4662 | −2.476169 | 0.1533 |

Once relaxed it has I outermost. The atom that moved most is I 14, by 0.69 Å. The atoms are numbered in the order of VASP's output. In the table x and y lie in the face and z is the height above the slab's middle, all in Å. The move is from the atom's place in the crystal, and a positive outward move is away from the middle. Neighbours are counted out to the bonds' cutoffs.

| Atom | x | y | z | Move | Outward | Neighbours in the crystal, as cut and relaxed |
| --- | --- | --- | --- | --- | --- | --- |
| Cu 1 | 1.444 | 0.254 | 1.481 | held |  | 5, 5, 5 |
| Sr 2 | 5.068 | 7.987 | 4.629 | held |  | 7, 7, 7 |
| I 3 | 4.541 | 7.017 | −10.379 | 0.228 | −0.032 | 2, 2, 2 |
| I 4 | 3.915 | 4.472 | −6.912 | 0.014 | +0.011 | 2, 2, 3 |
| I 5 | 4.201 | 0.305 | −6.475 | 0.108 | −0.085 | 3, 3, 3 |
| I 6 | 1.738 | 2.284 | −3.671 | held |  | 3, 3, 3 |
| I 7 | 2.989 | 6.260 | −3.178 | held |  | 2, 2, 2 |
| I 8 | 5.052 | 4.286 | −0.141 | held |  | 2, 2, 2 |
| I 9 | 5.140 | 8.096 | −0.109 | held |  | 3, 3, 3 |
| I 10 | 2.869 | 6.163 | 2.883 | held |  | 3, 3, 3 |
| I 11 | 1.470 | 2.117 | 3.261 | held |  | 3, 3, 3 |
| I 12 | 4.912 | 4.833 | 6.106 | 0.290 | −0.252 | 3, 3, 2 |
| I 13 | 1.473 | 0.489 | 6.996 | 0.051 | +0.027 | 3, 3, 3 |
| I 14 | 1.622 | 5.820 | 10.119 | 0.691 | −0.292 | 3, 2, 2 |
| Au 15 | 3.692 | 3.246 | −2.194 | held |  | 3, 3, 3 |
| Au 16 | 2.307 | 2.214 | −0.030 | held |  | 3, 3, 3 |
| Hg 17 | 2.909 | 7.482 | −8.368 | 0.341 | −0.245 | 5, 4, 5 |
| Hg 18 | 1.264 | 5.347 | −5.034 | 0.204 | −0.134 | 6, 6, 6 |
| Hg 19 | 3.490 | 5.805 | 8.197 | 0.106 | −0.092 | 5, 5, 4 |

These are the cut slab's bonds that have an atom within 2 Å of the outermost ones, with the same pairs of atoms after relaxing.

| Bond | Count | Mean and range as cut (Å) | Relaxed (Å) |
| --- | --- | --- | --- |
| Hg–I | 7 | 3.069 (2.66 to 3.57) | 3.057 (2.63 to 3.73) |

The surface stress f is the face's pull on the crystal along it. VASP printed these stresses for the slab's lowest point and then for the crystal, where a negative one is tension. x and y are those of the coordinates above, in which the surface cell's edges are (4.354, 0.000) and (1.453, 8.108) Å.

```
  Direction    XX          YY          ZZ          XY          YZ          ZX
  in kB      -0.10443    -0.71541     0.32074    -0.05970    -0.12225     0.00378

  Direction    XX          YY          ZZ          XY          YZ          ZX
  in kB      -0.65145    -0.51899    -0.64362     0.03729     0.04384     0.06092
```

With the slab's cell of 1278.6 Å³, and the 713.3 Å³ that its atoms fill in the crystal, f = −0.01 (σ_slab V_slab − σ_crystal V_crystal)/2A in N/m. So f_xx = −0.01 × (−0.104 × 1278.6 − (−0.651) × 713.3)/(2 × 35.30) = −0.05 N/m, and likewise f_yy = 0.08 and f_xy = 0.01. Its principal values are −0.05 and 0.08 N/m. A positive value means that the face would shrink, and each is the mean of the slab's two sides.

At point 1, one step from the lowest, the slab's stress was:

```
  Direction    XX          YY          ZZ          XY          YZ          ZX
  in kB      -0.11955    -0.52490     0.36753    -0.15284    -0.21702     0.04105
```

That step changes a principal value by at most 0.03 N/m.

The error bar of this face's principal stresses, in N/m, is 0.026 for the last step. It leaves out the mesh, the thickness and the held atoms.

By Tersoff and Hamann's rule, an STM's current follows the density of the states between the Fermi level and the bias, at the tip. The tip is set to follow the density that those states have on average 2.5 Å above the outermost atom, or 8 times their largest near 5 Å if that is more. From VASP's partial densities the program returned:

| States | Window on the slab's zero (eV) | Levels in it | Density followed (e/Å³) | Lowest and highest tip (Å) | Corrugation (Å) |
| --- | --- | --- | --- | --- | --- |
| filled | −1.81 to −1.31 | 85 | 1.31e−04 | −1.85 and 3.10 | at least 4.95 |
| empty | −1.31 to −0.81 | 21 | 2.56e−06 | −1.85 and 3.11 | at least 4.96 |

The tip is kept between −2.0 and 5 Å. An image that rests on few levels depends on the k-mesh.

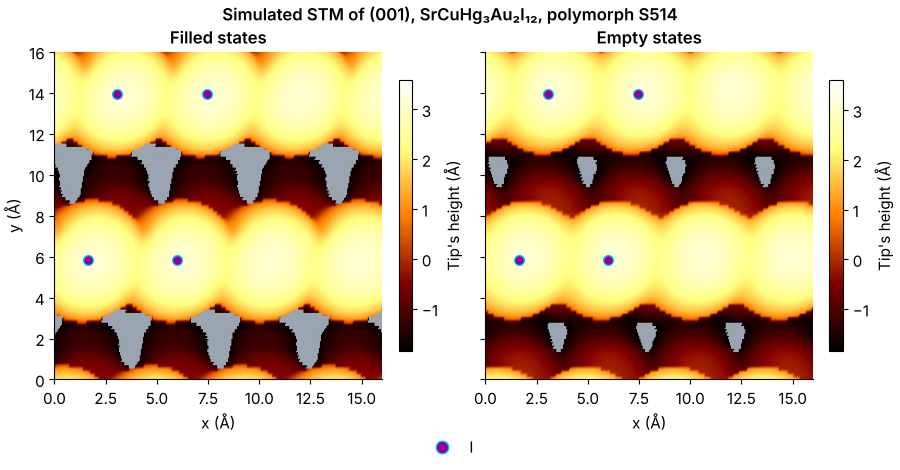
The (001) slab's upper side in a simulated constant-current STM, from its filled and empty states within 0.5 eV of the Fermi level. Heights are from the outermost atom, and the atoms within 1.2 Å of that are marked in the left half. In the grey areas the tip came within 1.5 Å of an atom, or within 0.15 Å of its lowest allowed height, before it reached that current, and gaps of under about 1 Å between such areas are grey too.

#### The (114) face

The slab has 76 atoms in 4 repeats of the crystal, and as cut is 11.9 Å thick between its outermost atoms, with 15.4 Å of vacuum. Its surface cell is 8.611 by 25.049 Å at 88.7°, with an area of 215.65 Å², and its k-mesh is 6×2×1. The cut breaks 2 Au–I bonds, 1 Cu–I bond, 3 Sr–I bonds and 6 Hg–I bonds in each surface cell. For speed the projectors are applied in real space, here and in the crystal's run. Its two sides differ, so a dipole correction is applied, and the energy is the mean of the two. The 36 atoms nearest the middle are held.

The crystal itself is calculated first, in a cell with the same surface vectors and a 6×2×15 mesh, so that errors of the mesh cancel. VASP printed:

```
  FREE ENERGIE OF THE ION-ELECTRON SYSTEM (eV)
  ---------------------------------------------------
  free  energy   TOTEN  =      -576.10291624 eV

  energy  without entropy=     -576.07591129  energy(sigma->0) =     -576.08941376

 POSITION                                       TOTAL-FORCE (eV/Angst)
 -----------------------------------------------------------------------------------
      2.68614     17.80844      1.07994         0.009981      0.002592      0.012730
      3.06806     21.63685      1.17956         0.005180     -0.010114     -0.003473
      0.32951      7.31594      1.79997         0.003576     -0.009604      0.015892
      3.03137     10.66302      2.11866        -0.008065     -0.020776     -0.027529
      4.43104     18.85947      2.65668        -0.017656      0.008542      0.002955
      2.00815      3.32541      1.77197        -0.003597     -0.006054      0.011021
      0.14331     23.66104      1.34021         0.016293      0.000344      0.024162
      0.62498     19.39256      1.28912        -0.003406     -0.001039     -0.025881
      6.34148      2.66389      1.63507         0.007022     -0.016760      0.004183
      6.73312     16.11210      0.65090        -0.034120      0.039415     -0.013674
      4.36543      6.40654      2.46357        -0.019568      0.006922     -0.011937
      7.82026     11.99475      1.13345         0.010039      0.005591      0.010258
      3.81760     -0.43763      1.08628        -0.002798     -0.014126     -0.007948
      1.67942     15.33080      1.77263         0.015155      0.002563     -0.009114
      4.74612     12.99705      1.42969         0.013147      0.006645      0.015451
      4.24076     15.71911      1.37523         0.003443     -0.005434     -0.003719
      7.74497      4.92858      1.58398         0.003049      0.004375      0.006452
      1.01152      0.86086      1.54586         0.003791     -0.002841     -0.006814
      6.16714      9.03573      1.80672        -0.001467      0.009761      0.006988
 -----------------------------------------------------------------------------------
    total drift:                               -0.087951     -0.002138     -0.047518
```

Its 19 atoms have −576.0894 eV, or −30.32050 eV each, and its largest force is 0.054 eV/Å. Those leftover forces are taken off the slab's, and the work that they do is added back to its energy, so that only the face moves the atoms.

The slab's point 1:

```
       N       E                     dE             d eps       ncg     rms          rms(c)
DAV:   1    -0.232103543846E+04   -0.23210E+04   -0.42487E+01 12180   0.405E+01    0.673E+01
DAV:   2    -0.234589001662E+04   -0.24855E+02   -0.59456E+02 13260   0.445E+01    0.168E+02
DAV:   3    -0.234228640401E+04    0.36036E+01   -0.57019E+01 13830   0.122E+01    0.121E+02
DAV:   4    -0.231542885116E+04    0.26858E+02   -0.26507E+01 12795   0.102E+01    0.462E+01
DAV:   5    -0.230391951377E+04    0.11509E+02   -0.19074E+01 13605   0.114E+01    0.171E+01
DAV:   6    -0.230122498808E+04    0.26945E+01   -0.59985E+00 14235   0.568E+00    0.135E+01
DAV:   7    -0.229915553262E+04    0.20695E+01   -0.31099E+00 13605   0.732E+00    0.115E+01
DAV:   8    -0.229890467006E+04    0.25086E+00   -0.38334E+00 13185   0.119E+01    0.120E+01
DAV:   9    -0.229881966325E+04    0.85007E-01   -0.19426E+00 13095   0.306E+00    0.106E+01
DAV:  10    -0.229859463727E+04    0.22503E+00   -0.27628E+00 12405   0.463E+00    0.772E+00
DAV:  11    -0.229857429235E+04    0.20345E-01   -0.38340E-01 13410   0.189E+00    0.550E+00
DAV:  12    -0.229852868620E+04    0.45606E-01   -0.10264E-01 14235   0.176E+00    0.356E+00
DAV:  13    -0.229854291736E+04   -0.14231E-01   -0.13942E-01 12165   0.196E+00    0.275E+00
DAV:  14    -0.229852072751E+04    0.22190E-01   -0.58730E-02 14160   0.837E-01    0.202E+00
DAV:  15    -0.229852210154E+04   -0.13740E-02   -0.16529E-02 13455   0.284E-01    0.168E+00
DAV:  16    -0.229852158810E+04    0.51344E-03   -0.55338E-03 12840   0.374E-01    0.104E+00
DAV:  17    -0.229852116538E+04    0.42272E-03   -0.11283E-02 13965   0.407E-01    0.775E-01
DAV:  18    -0.229852141909E+04   -0.25371E-03   -0.19910E-03 11580   0.126E-01    0.615E-01
DAV:  19    -0.229852178076E+04   -0.36167E-03   -0.51134E-04  9075   0.118E-01    0.603E-01
DAV:  20    -0.229852230329E+04   -0.52253E-03   -0.78464E-03  9675   0.278E-01    0.271E-01
DAV:  21    -0.229852283859E+04   -0.53530E-03   -0.34309E-03 12495   0.239E-01    0.159E-01
DAV:  22    -0.229852308243E+04   -0.24384E-03   -0.61155E-04 10050   0.514E-02    0.170E-01
DAV:  23    -0.229852314666E+04   -0.64228E-04   -0.10242E-04  7185   0.426E-02    0.117E-01
DAV:  24    -0.229852362140E+04   -0.47474E-03   -0.53560E-05  6795   0.317E-02    0.131E-01
DAV:  25    -0.229852500374E+04   -0.13823E-02   -0.22070E-03 10380   0.156E-01    0.176E-01
DAV:  26    -0.229852586660E+04   -0.86287E-03   -0.48429E-04 10740   0.450E-02    0.201E-01
DAV:  27    -0.229852588503E+04   -0.18422E-04   -0.27941E-04  7530   0.705E-02    0.104E-01
DAV:  28    -0.229852625052E+04   -0.36549E-03   -0.81213E-05  7890   0.302E-02    0.790E-02
DAV:  29    -0.229852666147E+04   -0.41096E-03   -0.11514E-04  7065   0.402E-02    0.131E-01
DAV:  30    -0.229852735398E+04   -0.69251E-03   -0.57482E-04  9135   0.907E-02    0.316E-02
DAV:  31    -0.229852755389E+04   -0.19991E-03   -0.85227E-05  8280   0.258E-02    0.242E-02
DAV:  32    -0.229852762068E+04   -0.66791E-04   -0.18908E-05  6015   0.206E-02    0.323E-02
DAV:  33    -0.229852764696E+04   -0.26274E-04   -0.48443E-06  5760   0.112E-02    0.306E-02
DAV:  34    -0.229852776809E+04   -0.12114E-03   -0.60554E-06  5610   0.155E-02    0.267E-02
DAV:  35    -0.229852817775E+04   -0.40966E-03   -0.53723E-05  6420   0.175E-02    0.485E-02
DAV:  36    -0.229852852150E+04   -0.34375E-03   -0.76749E-05  7635   0.314E-02    0.270E-02
DAV:  37    -0.229852857750E+04   -0.55996E-04   -0.13102E-05  6060   0.148E-02    0.198E-02
DAV:  38    -0.229852861951E+04   -0.42013E-04   -0.97000E-06  5760   0.143E-02    0.166E-02
DAV:  39    -0.229852870230E+04   -0.82784E-04   -0.25866E-05  5760   0.152E-02    0.275E-02
DAV:  40    -0.229852871600E+04   -0.13702E-04   -0.82021E-06  5760   0.147E-02
   1 F= -.22985287E+04 E0= -.22984593E+04  d E =-.138804E+00

  FREE ENERGIE OF THE ION-ELECTRON SYSTEM (eV)
  ---------------------------------------------------
  free  energy   TOTEN  =     -2298.52871600 eV

  energy  without entropy=    -2298.38991232  energy(sigma->0) =    -2298.45931416

 dipolmoment           0.000000      0.000000      0.884889 electrons x Angstroem

 POSITION                                       TOTAL-FORCE (eV/Angst)
 -----------------------------------------------------------------------------------
      2.53640     17.44348      8.65732         0.032531      0.034584     -0.057678
      1.21960     15.38708     11.43662         0.036648     -0.033679      0.038972
      8.36445     12.96573     14.74421        -0.042803     -0.118131     -0.011828
      6.81143     10.28003     18.31926         0.041189     -0.058638      0.038611
      3.03131     21.65369      8.38729         0.013462     -0.109229     -0.144805
      1.60151     19.21549     11.53624        -0.020073     -0.109600      0.082869
      8.74636     16.79414     14.84383        -0.037474      0.007535      0.148403
      7.17358     14.18077     18.07565         0.039171      0.004900      0.009179
      6.20066     14.63256      7.06880        -0.127885      0.061371      0.093349
      4.65986     24.31662      7.79153         0.036865      0.069636     -0.000023
      6.10994     10.48386      6.74969        -0.058902     -0.041197      0.133326
      0.73224     19.32703      8.23337        -0.079074     -0.004498     -0.005718
      9.02552     23.73746      8.26466         0.054068      0.041907      0.087595
      6.45550      2.59771      8.66563         0.036693      0.002617     -0.045868
      2.21045      3.27800      8.94775        -0.061238      0.061989     -0.005848
      1.34471     15.21433      8.76282         0.068428     -0.009786     -0.002930
      0.23679      7.22431      8.46604        -0.023435      0.008435     -0.005805
      2.88587     10.74982      9.16800        -0.009471     -0.025186      0.028752
      4.42814      6.51192      9.43634         0.012467      0.012621      0.005462
      4.50983     18.78544      9.44049         0.034016     -0.001041      0.072599
      5.22680     13.74504     10.91277         0.035555     -0.035117      0.079005
      2.93722     22.18361     11.44296         0.121297     -0.006515      0.231066
      6.35371      9.57339     11.49013        -0.021166      0.038191      0.234717
      7.76983     16.97121     11.64580        -0.000070      0.057410      0.049200
      7.28816     21.23968     11.69689         0.074632      0.045171     -0.086737
      4.87494      0.24253     11.99175        -0.041641      0.044215     -0.141892
      0.54161      0.90405     12.12865         0.031315     -0.106716     -0.141682
      8.82427     12.90944     12.12931        -0.041947      0.006446     -0.048041
      7.47436      4.89458     12.15665         0.086786      0.115836     -0.110757
      1.56483      8.24167     12.47534         0.047951     -0.011596     -0.088017
      2.89889      3.98519     12.82025         0.033230      0.043299     -0.112748
      2.96450     16.43812     13.01336         0.033832      0.013115     -0.148694
      3.80003     11.26939     14.31517         0.003884     -0.018338     -0.071004
      1.47068     19.76226     14.75055         0.020727     -0.018655     -0.008474
      4.88717      7.15204     14.79771         0.027264      0.041253     -0.113166
      6.30329     14.54985     14.95338         0.004312     -0.032558     -0.101016
      5.82162     18.81832     15.00447        -0.022489     -0.137131     -0.057523
      3.99456     22.86377     15.29933         0.082775      0.073022      0.019317
      8.27262     23.52529     15.43624         0.059444     -0.003891     -0.090882
      7.35773     10.48809     15.43690         0.195420      0.084753     -0.107480
      6.00782      2.47323     15.46423         0.053739     -0.133436     -0.019530
      8.70968      5.82031     15.78293         0.009145      0.131888     -0.274503
      1.43234      1.56383     16.12783        -0.022002      0.106142     -0.184099
      1.52756     14.01178     16.24295         0.014175     -0.006881      0.071624
      2.23993      8.66144     17.68822        -0.089539      0.038630     -0.088671
      8.57045     17.16513     18.10100         0.003390     -0.047359      0.047563
      3.58933      4.66791     18.06427         0.004957     -0.037241      0.014285
      4.80059     11.89137     18.16555         0.033313      0.003880      0.006641
      4.46273     16.23973     18.57771         0.003656      0.063164      0.004756
      2.47375     20.42082     18.77947         0.052894     -0.036781      0.030434
      6.72491     21.04556     18.61214         0.011446     -0.051178      0.004270
      5.82724      7.90950     18.65204         0.004363      0.039596      0.048723
      4.21318      0.09984     18.94955        -0.043376     -0.026716      0.018883
      0.18634      3.69620     20.39944        -0.059899      0.110652     -0.171944
      0.59067     24.16152     19.93869        -0.017491      0.022042      0.007575
      8.62012     11.62653     19.48540        -0.036560      0.113019      0.053654
      3.85999     15.17776      8.03903        -0.073261      0.019200     -0.010335
      5.01717     12.44713      8.45396         0.050087     -0.050718     -0.170811
      2.77422     13.29776     11.73191         0.036587      0.035878     -0.027866
      3.27958     10.57570     11.78637        -0.030957      0.121892      0.006004
      1.30768     10.87640     15.03949        -0.050299     -0.095056      0.038041
      1.81304      8.15434     15.09396        -0.071132      0.002097      0.282501
      8.37246      8.12169     18.30216        -0.012173     -0.069052     -0.075394
      0.24456      5.21498     18.28625         0.049839     -0.035150      0.048457
      1.67245      0.65445      8.77809        -0.009144     -0.073438     -0.049481
      8.02613      4.72387      8.99788        -0.026510     -0.078290      0.006589
      6.29828      8.77247      8.88838        -0.019204      0.012900      0.006753
      8.74253     23.48210     11.90254        -0.140285      0.028586      0.141491
      6.27843      2.50722     11.94066        -0.098365     -0.197959      0.110546
      4.70059      6.61438     12.16340        -0.095834      0.101907      0.007865
      7.27599     21.06074     15.21013        -0.028512      0.110289      0.158432
      4.81189      0.08587     15.24824        -0.087348     -0.088493      0.217255
      3.23405      4.19302     15.47098        -0.021545     -0.089308      0.170795
      5.69452     18.61073     18.41332        -0.020530      0.056249     -0.023497
      3.54548     22.81718     18.76584         0.025797      0.069972     -0.014380
      0.78001      1.41866     18.76556         0.024283     -0.057732     -0.036436
 -----------------------------------------------------------------------------------
    total drift:                               -0.066811     -0.095282     -0.008483
```

For each point the relaxation's driver returned the following. Its force is the largest on a free atom, after the crystal's are taken off.

| Point | Energy (eV) | Work added back (eV) | Largest force (eV/Å) | Surface energy (J/m²) | Expected further fall (J/m²) | Electronic cycles |
| --- | --- | --- | --- | --- | --- | --- |
| 1 | −2298.4593 | 0.0096 | 0.213 | 0.2195 | 0.0035 | 40 |

At the lowest point, γ = (E_slab + W − N e_crystal)/2A = (−2298.4593 + (0.0096) − 76 × (−30.32050))/(2 × 215.65) = 0.01370 eV/Å², or 0.219 J/m². PET-MAD gave 0.224. The largest force on a held atom is 0.30 eV/Å. No step was taken in DFT, so this is its energy at PET-MAD's geometry, and a step is expected to gain 0.0035 J/m².

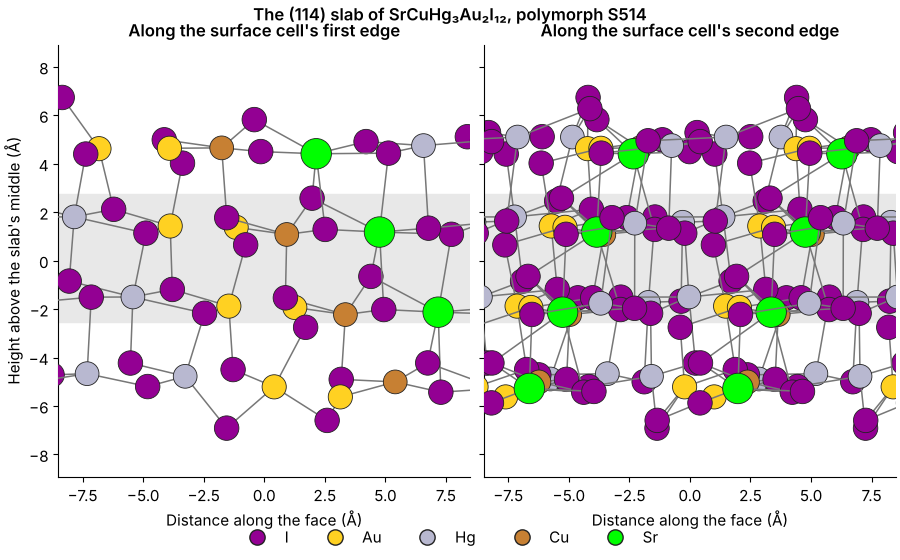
The (114) slab as PET-MAD relaxed it, seen edge on from two directions, with vacuum above and below. The grey band spans the atoms that were held where the crystal has them.

Once relaxed it has I outermost. The atom that moved most is I 11, by 2.69 Å. The atoms are numbered in the order of VASP's output. In the table x and y lie in the face and z is the height above the slab's middle, all in Å. The move is from the atom's place in the crystal, and a positive outward move is away from the middle. Neighbours are counted out to the bonds' cutoffs.

| Atom | x | y | z | Move | Outward | Neighbours in the crystal, as cut and relaxed |
| --- | --- | --- | --- | --- | --- | --- |
| Cu 1 | 2.536 | 17.443 | −5.007 | 0.659 | −0.528 | 5, 4, 4 |
| Cu 2 | 1.220 | 15.387 | −2.228 | held |  | 5, 5, 5 |
| Cu 3 | 8.364 | 12.966 | 1.080 | held |  | 5, 5, 5 |
| Cu 4 | 6.811 | 10.280 | 4.655 | 0.386 | +0.267 | 5, 5, 5 |
| Sr 5 | 3.031 | 21.654 | −5.277 | 0.164 | −0.159 | 7, 5, 5 |
| Sr 6 | 1.602 | 19.215 | −2.128 | held |  | 7, 7, 7 |
| Sr 7 | 8.746 | 16.794 | 1.180 | held |  | 7, 7, 7 |
| Sr 8 | 7.174 | 14.181 | 4.411 | 0.232 | −0.076 | 7, 6, 6 |
| I 9 | 6.201 | 14.633 | −6.595 | 1.694 | +0.631 | 2, 1, 2 |
| I 10 | 4.660 | 24.317 | −5.873 | 0.517 | +0.344 | 3, 2, 2 |
| I 11 | 6.110 | 10.484 | −6.915 | 2.695 | +1.433 | 2, 1, 2 |
| I 12 | 0.732 | 19.327 | −5.431 | 0.164 | +0.105 | 3, 3, 3 |
| I 13 | 9.026 | 23.737 | −5.400 | 0.308 | +0.125 | 3, 3, 2 |
| I 14 | 6.455 | 2.598 | −4.999 | 0.133 | +0.019 | 2, 2, 2 |
| I 15 | 2.210 | 3.278 | −4.717 | 0.243 | −0.127 | 3, 2, 2 |
| I 16 | 1.345 | 15.214 | −4.901 | 0.359 | +0.059 | 3, 3, 3 |
| I 17 | 0.237 | 7.224 | −5.198 | 0.405 | +0.383 | 3, 2, 2 |
| I 18 | 2.886 | 10.750 | −4.496 | 0.169 | 0.000 | 3, 3, 2 |
| I 19 | 4.428 | 6.512 | −4.228 | 0.144 | +0.076 | 2, 2, 2 |
| I 20 | 4.510 | 18.785 | −4.224 | 0.286 | +0.265 | 3, 3, 3 |
| I 21 | 5.227 | 13.745 | −2.751 | 0.116 | +0.095 | 2, 2, 2 |
| I 22 | 2.937 | 22.184 | −2.221 | held |  | 3, 3, 3 |
| I 23 | 6.354 | 9.573 | −2.174 | held |  | 2, 2, 2 |
| I 24 | 7.770 | 16.971 | −2.018 | held |  | 3, 3, 3 |
| I 25 | 7.288 | 21.240 | −1.967 | held |  | 3, 3, 3 |
| I 26 | 4.875 | 0.243 | −1.673 | held |  | 2, 2, 2 |
| I 27 | 0.542 | 0.904 | −1.536 | held |  | 3, 3, 3 |
| I 28 | 8.824 | 12.909 | −1.535 | held |  | 3, 3, 3 |
| I 29 | 7.474 | 4.895 | −1.508 | held |  | 3, 3, 3 |
| I 30 | 1.565 | 8.242 | −1.189 | held |  | 3, 3, 3 |
| I 31 | 2.899 | 3.985 | −0.844 | held |  | 2, 2, 2 |
| I 32 | 2.965 | 16.438 | −0.651 | held |  | 3, 3, 3 |
| I 33 | 3.800 | 11.269 | 0.651 | held |  | 2, 2, 2 |
| I 34 | 1.471 | 19.762 | 1.086 | held |  | 3, 3, 3 |
| I 35 | 4.887 | 7.152 | 1.133 | held |  | 2, 2, 2 |
| I 36 | 6.303 | 14.550 | 1.289 | held |  | 3, 3, 3 |
| I 37 | 5.822 | 18.818 | 1.340 | held |  | 3, 3, 3 |
| I 38 | 3.995 | 22.864 | 1.635 | held |  | 2, 2, 2 |
| I 39 | 8.273 | 23.525 | 1.772 | held |  | 3, 3, 3 |
| I 40 | 7.358 | 10.488 | 1.773 | held |  | 3, 3, 3 |
| I 41 | 6.008 | 2.473 | 1.800 | held |  | 3, 3, 3 |
| I 42 | 8.710 | 5.820 | 2.119 | held |  | 3, 3, 3 |
| I 43 | 1.432 | 1.564 | 2.464 | held |  | 2, 2, 2 |
| I 44 | 1.528 | 14.012 | 2.579 | 0.084 | −0.078 | 3, 3, 3 |
| I 45 | 2.240 | 8.661 | 4.024 | 0.219 | +0.065 | 2, 2, 2 |
| I 46 | 8.570 | 17.165 | 4.437 | 0.186 | +0.043 | 3, 3, 3 |
| I 47 | 3.589 | 4.668 | 4.400 | 0.185 | −0.041 | 2, 2, 1 |
| I 48 | 4.801 | 11.891 | 4.501 | 0.258 | −0.095 | 3, 2, 2 |
| I 49 | 4.463 | 16.240 | 4.913 | 0.327 | +0.266 | 3, 2, 2 |
| I 50 | 2.474 | 20.421 | 5.115 | 0.182 | +0.173 | 2, 1, 1 |
| I 51 | 6.725 | 21.046 | 4.948 | 0.165 | −0.132 | 3, 3, 3 |
| I 52 | 5.827 | 7.910 | 4.988 | 0.193 | −0.092 | 3, 2, 2 |
| I 53 | 4.213 | 0.100 | 5.285 | 0.376 | +0.178 | 3, 3, 1 |
| I 54 | 8.798 | 3.696 | 6.735 | 2.054 | +1.309 | 3, 2, 2 |
| I 55 | 9.202 | 24.162 | 6.274 | 0.505 | +0.503 | 2, 1, 2 |
| I 56 | 8.620 | 11.627 | 5.821 | 0.148 | −0.143 | 3, 2, 2 |
| Au 57 | 3.860 | 15.178 | −5.625 | 0.766 | +0.385 | 3, 3, 3 |
| Au 58 | 5.017 | 12.447 | −5.210 | 0.614 | +0.025 | 3, 2, 4 |
| Au 59 | 2.774 | 13.298 | −1.932 | held |  | 3, 3, 3 |
| Au 60 | 3.280 | 10.576 | −1.878 | held |  | 3, 3, 3 |
| Au 61 | 1.308 | 10.876 | 1.375 | held |  | 3, 3, 3 |
| Au 62 | 1.813 | 8.154 | 1.430 | held |  | 3, 3, 3 |
| Au 63 | 8.372 | 8.122 | 4.638 | 0.346 | −0.045 | 3, 3, 3 |
| Au 64 | 0.245 | 5.215 | 4.622 | 0.540 | −0.115 | 3, 2, 2 |
| Hg 65 | 1.672 | 0.654 | −4.886 | 0.716 | −0.183 | 5, 4, 4 |
| Hg 66 | 8.026 | 4.724 | −4.666 | 0.504 | −0.365 | 5, 4, 4 |
| Hg 67 | 6.298 | 8.772 | −4.776 | 0.296 | −0.033 | 6, 5, 4 |
| Hg 68 | 8.743 | 23.482 | −1.762 | held |  | 5, 5, 4 |
| Hg 69 | 6.278 | 2.507 | −1.724 | held |  | 5, 5, 5 |
| Hg 70 | 4.701 | 6.614 | −1.501 | held |  | 6, 6, 6 |
| Hg 71 | 7.276 | 21.061 | 1.546 | held |  | 5, 5, 5 |
| Hg 72 | 4.812 | 0.086 | 1.584 | held |  | 5, 5, 4 |
| Hg 73 | 3.234 | 4.193 | 1.807 | held |  | 6, 6, 6 |
| Hg 74 | 5.695 | 18.611 | 4.749 | 0.158 | −0.104 | 5, 4, 4 |
| Hg 75 | 3.545 | 22.817 | 5.102 | 0.453 | +0.210 | 5, 4, 5 |
| Hg 76 | 0.780 | 1.419 | 5.101 | 1.049 | −0.013 | 6, 5, 3 |

These are the cut slab's bonds that have an atom within 2 Å of the outermost ones, with the same pairs of atoms after relaxing.

| Bond | Count | Mean and range as cut (Å) | Relaxed (Å) |
| --- | --- | --- | --- |
| Cu–Au | 1 | 2.621 (2.62) | 2.696 (2.70) |
| Au–I | 6 | 2.749 (2.62 to 2.98) | 2.666 (2.58 to 2.82) |
| Cu–I | 5 | 2.657 (2.58 to 2.76) | 2.562 (2.51 to 2.64) |
| Hg–I | 23 | 3.124 (2.66 to 3.57) | 3.114 (2.63 to 4.35) |
| Sr–I | 8 | 3.396 (3.26 to 3.56) | 3.301 (3.10 to 3.44) |

The surface stress f is the face's pull on the crystal along it. VASP printed these stresses for the slab's lowest point and then for the crystal, where a negative one is tension. x and y are those of the coordinates above, in which the surface cell's edges are (8.611, 0.000) and (0.586, 25.043) Å.

```
  Direction    XX          YY          ZZ          XY          YZ          ZX
  in kB      -1.56528    -3.10332    -0.51017     0.27838     0.39075     0.27559

  Direction    XX          YY          ZZ          XY          YZ          ZX
  in kB      -0.73193    -0.78183    -0.89396     0.06167    -0.00849     0.20294
```

With the slab's cell of 5893.4 Å³, and the 2853.1 Å³ that its atoms fill in the crystal, f = −0.01 (σ_slab V_slab − σ_crystal V_crystal)/2A in N/m. So f_xx = −0.01 × (−1.565 × 5893.4 − (−0.732) × 2853.1)/(2 × 215.65) = 0.17 N/m, and likewise f_yy = 0.37 and f_xy = −0.03. Its principal values are 0.16 and 0.38 N/m. A positive value means that the face would shrink, and each is the mean of the slab's two sides.

By Tersoff and Hamann's rule, an STM's current follows the density of the states between the Fermi level and the bias, at the tip. The tip is set to follow the density that those states have on average 2.5 Å above the outermost atom, or 8 times their largest near 5 Å if that is more. From VASP's partial densities the program returned:

| States | Window on the slab's zero (eV) | Levels in it | Density followed (e/Å³) | Lowest and highest tip (Å) | Corrugation (Å) |
| --- | --- | --- | --- | --- | --- |
| filled | −2.24 to −1.74 | 82 | 2.47e−05 | −0.48 and 3.49 | 3.97 |
| empty | −1.74 to −1.24 | 15 | 1.06e−06 | −0.78 and 3.48 | 4.26 |

The tip is kept between −2.0 and 5 Å. An image that rests on few levels depends on the k-mesh.

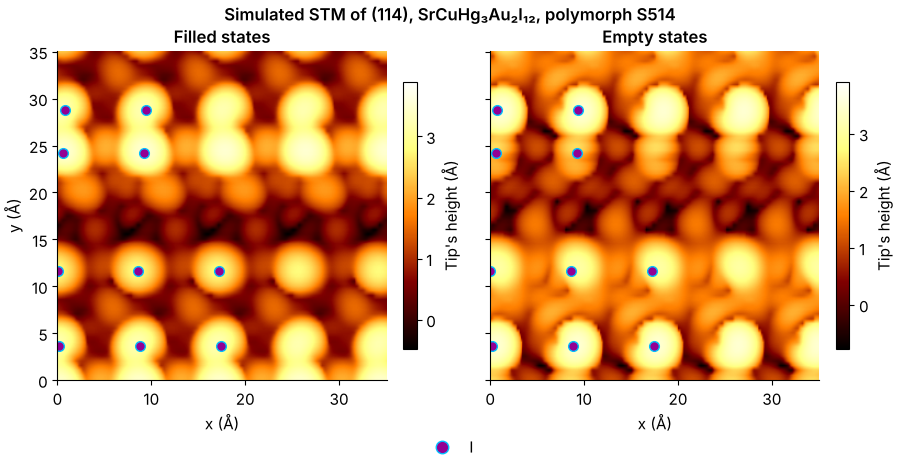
The (114) slab's upper side in a simulated constant-current STM, from its filled and empty states within 0.5 eV of the Fermi level. Heights are from the outermost atom, and the atoms within 1.2 Å of that are marked in the left half.

### What the slabs give

| Face | DFT (J/m²) | PET-MAD (J/m²) | Ratio | 2γ in DFT (meV/Å²) |
| --- | --- | --- | --- | --- |
| (012) | 0.099 | 0.109 | 0.91 | 12.4 |
| (010) | 0.137 | 0.130 | 1.05 | 17.1 |
| (001) | 0.169 | 0.169 | 1.00 | 21.1 |
| (114) | 0.219 | 0.224 | 0.98 | 27.4 |

The errors of (012) in J/m² are 0.000 for further relaxation and 0.003 for the thickness, which combine as √(0.000² + 0.003²) = 0.003 (rounded up to 0.01). The errors of (010) in J/m² are 0.000 for further relaxation and 0.004 for the thickness, which combine as √(0.000² + 0.004²) = 0.004 (rounded up to 0.01). The errors of (001) in J/m² are 0.001 for further relaxation and 0.016 for the thickness, which combine as √(0.001² + 0.016²) = 0.016. The errors of (114) in J/m² are 0.003 for further relaxation (rounded up to 0.01). The error bars cover further relaxation, and on (012), (010) and (001) alone the thickness. They don't cover the mesh or the functional's own error.

The least work that parts the crystal along (012) is that of making two faces, 2γ = 0.198 J/m². A real crack takes more. Since that cut breaks no bond of the first shells, it is also the energy of peeling thick flakes apart there.

### Result

Of the 4 faces calculated in r²SCAN+rVV10, the lowest is (012) at 0.10 ± 0.01 J/m², with I outermost. Its cut breaks no bond of the crystal's first shells. Making two such faces takes 2γ = 0.20 J/m², or 12 meV/Å². Next come (010) at 0.14 ± 0.01, (001) at 0.17 ± 0.02 and (114) at 0.22 ± 0.01 J/m². PET-MAD gives 0.11, 0.13, 0.17 and 0.22 for these. The error bars cover further relaxation, and on (012), (010) and (001) alone the thickness. They don't cover the mesh or the functional's own error. In PET-MAD the 11 faces run from 0.11 to 0.28 J/m².

By PET-MAD's energies the equilibrium crystal has the most area on (012) (27% of its area), (010) (26%) and (001) (16%), with a mean of 0.16 J/m².

### Limits

The faces are clean, in vacuum and at 0 K, and have the crystal's own composition. A rearrangement that one shake missed, a reconstruction in a larger cell, another termination or adsorbed molecules could lower them. The relaxation of (114) ended with forces of up to 0.21 eV/Å. Its next step was expected to gain 0.003 J/m², and later ones could gain more. (114) has one DFT point, at PET-MAD's geometry. The two sides of (012) differ, so its energy is their mean. The two sides of (010) differ, so its energy is their mean. The two sides of (001) differ, so its energy is their mean. The two sides of (114) differ, so its energy is their mean. In PET-MAD an atom moves over 2 Å on (014), which may be a reaction. DFT didn't check that, and the ranking depends on it. Spin–orbit coupling is left out, though it is strong in Au and Hg.

Further known sources of error: the slab's atoms that were held still.

## Adsorption of small molecules on SrCuHg₃Au₂I₁₂, polymorph S514

### Set-up

The slabs are cut from polymorph S514, as DFT relaxed it. Its indices are those of the surface energies.

The adsorption energy is E = E_both − E_slab − E_molecule, which is negative where the molecule binds. It bears on how the crystal takes to air, and on its use as a sensor or a catalyst.

The face is (012), on its best cut. It is the upper side of the (012) slab, whose other side differs and isn't searched. It is in a slab of 76 atoms whose surface cell is 8.71 by 23.85 Å at 94.4°, with one molecule in it. The sites are searched in PET-MAD, an open machine-learned potential trained on r²SCAN, with the D3 dispersion correction added. In each try the molecule is turned at random, lowered at a random place until it touches, and relaxed together with 32 of the slab's atoms. Those over 4 Å under the top are held. Water is also started split, as OH and H. A molecule counts as split if its own bonds have changed. After each try the molecule is taken away and the face relaxed again. If that lies over 0.05 eV under the clean face, the molecule has also set off a change of the face, and E_slab is the changed face's energy. A try doesn't count if it gains over 6 eV, if it only swaps an H with the slab, or if the molecule or a piece of it ends over 4.5 Å from the slab.

### The search

PET-MAD returned −185.5151 eV for the clean slab, and the following for the molecules alone.

| Molecule | Energy (eV) | Bonds (Å) |
| --- | --- | --- |
| H₂O | −15.3019 | O–H 0.96, O–H 0.96 |
| CO₂ | −24.7570 | C–O 1.16, C–O 1.16 |
| CO | −16.0395 | O–C 1.13 |
| NH₃ | −20.7768 | N–H 1.01, N–H 1.01, N–H 1.01 |

#### H₂O

The contacts are the shortest distance from each of the molecule's elements to the slab, and name the molecule's atom first. The height is its mean above the face's outermost atom.

| Started | Ended | Energy (eV) | E_slab (eV) | Adsorption energy (eV) | Its bonds (Å) | Closest contacts (Å) | Height (Å) | Face's largest move (Å) | Counts |
| --- | --- | --- | --- | --- | --- | --- | --- | --- | --- |
| whole | whole | −201.3330 | −185.5151 | −0.516 | O–H 0.96, O–H 0.96 | O–Sr 2.68, H–I 2.87 | 1.36 | 0.32 | yes |
| split | whole | −201.3310 | −185.5151 | −0.514 | O–H 0.96, O–H 0.96 | O–Sr 2.68, H–I 2.88 | 1.34 | 0.24 | yes |
| whole | whole | −201.3251 | −185.5151 | −0.508 | O–H 0.96, O–H 0.96 | O–Sr 2.66, H–I 2.85 | 1.30 | 0.29 | yes |
| whole | whole | −201.1114 | −185.5151 | −0.294 | O–H 0.96, O–H 0.96 | H–I 2.90, O–I 3.08 | 1.73 | 0.20 | yes |
| split | whole | −201.0961 | −185.5151 | −0.279 | O–H 0.96, O–H 0.97 | H–I 2.85, O–I 3.09 | 1.86 | 0.18 | yes |
| whole | whole | −201.0473 | −185.5151 | −0.230 | O–H 0.96, O–H 0.96 | H–I 3.07, O–I 3.38 | 2.07 | 0.13 | yes |
| whole | whole | −201.0421 | −185.5151 | −0.225 | O–H 0.96, O–H 0.96 | H–I 2.87, O–I 3.67 | 2.32 | 0.11 | yes |
| whole | whole | −201.0301 | −185.5151 | −0.213 | O–H 0.96, O–H 0.96 | H–I 3.07, O–I 3.81 | 2.47 | 0.12 | yes |
| split | whole | −201.0268 | −185.5151 | −0.210 | O–H 0.96, O–H 0.96 | H–I 3.15, O–I 3.82 | 2.47 | 0.19 | yes |
| split | whole | −201.0175 | −185.5151 | −0.200 | O–H 0.96, O–H 0.96 | H–I 2.96, O–I 3.70 | 2.31 | 0.18 | yes |
| whole | whole | −201.0169 | −185.5151 | −0.200 | O–H 0.96, O–H 0.96 | H–I 2.98, O–I 3.86 | 2.54 | 0.18 | yes |
| whole | whole | −201.0153 | −185.5151 | −0.198 | O–H 0.96, O–H 0.96 | H–I 3.15, O–I 3.77 | 2.41 | 0.17 | yes |
| whole | whole | −200.9998 | −185.5151 | −0.183 | O–H 0.96, O–H 0.96 | H–I 3.18, O–I 3.85 | 2.69 | 0.16 | yes |
| whole | whole | −200.9937 | −185.5151 | −0.177 | O–H 0.96, O–H 0.96 | H–I 3.04, O–I 3.81 | 2.71 | 0.32 | yes |
| whole | whole | −200.9882 | −185.5151 | −0.171 | O–H 0.96, O–H 0.96 | H–I 3.41, O–I 3.91 | 2.83 | 0.20 | yes |
| whole | whole | −200.9768 | −185.5151 | −0.160 | O–H 0.96, O–H 0.96 | H–I 3.15, O–I 3.88 | 2.69 | 0.13 | yes |
| whole | whole | −200.9745 | −185.5151 | −0.157 | O–H 0.96, O–H 0.96 | H–I 2.99, O–I 3.69 | 2.86 | 0.14 | yes |
| whole | whole | −200.9655 | −185.5151 | −0.149 | O–H 0.96, O–H 0.96 | H–I 3.08, O–I 3.81 | 2.94 | 0.26 | yes |
| split | split | −198.6059 | −185.5151 | 2.211 | O–H 0.97 | H–I 1.69, O–I 2.16 | −0.20 | 1.74 | yes |
| split | split | −198.5950 | −185.5151 | 2.222 | O–H 0.97 | H–I 1.63, O–Sr 2.39 | 0.38 | 1.07 | yes, though still falling |
| split | split | −198.4325 | −185.5151 | 2.385 | O–H 0.96 | H–I 1.65, O–Hg 2.05 | −0.16 | 1.73 | yes |
| split | split | −198.4023 | −185.5151 | 2.415 | O–H 0.97 | H–I 1.89, O–I 2.10 | −0.13 | 1.01 | yes |
| split | split | −198.2964 | −185.5151 | 2.521 | O–H 0.97 | H–I 1.66, O–I 2.01 | 0.54 | 1.05 | yes |
| split | split | −198.2443 | −185.5151 | 2.573 | O–H 0.97 | H–I 1.77, O–I 2.11 | 0.77 | 0.54 | yes |
| split | split | −198.1983 | −185.5151 | 2.619 | O–H 0.97 | H–Hg 1.63, O–I 2.03 | −0.54 | 1.94 | yes |
| split | split | −198.0928 | −185.5151 | 2.724 | O–H 0.97 | H–I 1.70, O–I 2.10 | 0.88 | 1.33 | yes |
| split | split | −197.9539 | −185.5151 | 2.863 | O–H 0.97 | H–Hg 1.85, O–I 2.02 | −0.16 | 1.31 | yes |
| split | split | −197.9044 | −185.5151 | 2.913 | O–H 0.96 | H–I 1.80, O–I 2.19 | 0.31 | 1.01 | yes |

#### CO₂

| Started | Ended | Energy (eV) | E_slab (eV) | Adsorption energy (eV) | Its bonds (Å) | Closest contacts (Å) | Height (Å) | Face's largest move (Å) | Counts |
| --- | --- | --- | --- | --- | --- | --- | --- | --- | --- |
| whole | whole | −210.5711 | −185.5151 | −0.299 | C–O 1.16, C–O 1.16 | C–I 3.78, O–I 3.82 | 2.83 | 0.09 | yes |
| whole | whole | −210.5701 | −185.5151 | −0.298 | C–O 1.16, C–O 1.16 | C–I 3.77, O–I 3.81 | 3.07 | 0.12 | yes |
| whole | whole | −210.5650 | −185.5151 | −0.293 | C–O 1.16, C–O 1.16 | O–I 3.65, C–I 3.66 | 2.78 | 0.13 | yes |
| whole | whole | −210.5635 | −185.5151 | −0.291 | C–O 1.16, C–O 1.16 | O–I 3.84, C–I 3.89 | 3.10 | 0.13 | yes |
| whole | whole | −210.5601 | −185.5151 | −0.288 | C–O 1.16, C–O 1.16 | C–I 3.86, O–I 4.01 | 3.36 | 0.17 | yes |
| whole | whole | −210.5562 | −185.5151 | −0.284 | C–O 1.16, C–O 1.16 | O–I 3.81, C–I 3.97 | 2.95 | 0.18 | yes |
| whole | whole | −210.5524 | −185.5151 | −0.280 | C–O 1.16, C–O 1.16 | C–I 3.87, O–I 3.91 | 3.10 | 0.11 | yes |
| whole | whole | −210.5488 | −185.5151 | −0.277 | C–O 1.16, C–O 1.16 | C–I 3.74, O–I 3.84 | 2.96 | 0.32 | yes |
| whole | whole | −210.5487 | −185.5151 | −0.277 | C–O 1.16, C–O 1.16 | O–I 3.72, C–I 4.03 | 2.83 | 0.13 | yes |
| whole | whole | −210.5440 | −185.5151 | −0.272 | C–O 1.16, C–O 1.16 | O–I 3.60, C–I 4.11 | 2.91 | 0.13 | yes |
| whole | whole | −210.5431 | −185.5151 | −0.271 | C–O 1.16, C–O 1.16 | O–I 3.89, C–I 4.23 | 3.20 | 0.08 | yes |
| whole | whole | −210.5362 | −185.5151 | −0.264 | C–O 1.16, C–O 1.16 | C–I 3.82, O–I 3.96 | 3.25 | 0.12 | yes |
| whole | whole | −210.5078 | −185.5151 | −0.236 | C–O 1.16, C–O 1.16 | C–I 3.73, O–I 3.84 | 3.24 | 0.28 | yes |
| whole | whole | −210.5062 | −185.5151 | −0.234 | C–O 1.16, C–O 1.16 | O–I 3.98, C–I 4.35 | 4.01 | 0.19 | yes |

#### CO

| Started | Ended | Energy (eV) | E_slab (eV) | Adsorption energy (eV) | Its bonds (Å) | Closest contacts (Å) | Height (Å) | Face's largest move (Å) | Counts |
| --- | --- | --- | --- | --- | --- | --- | --- | --- | --- |
| whole | whole | −201.7225 | −185.5151 | −0.168 | O–C 1.12 | O–I 3.72, C–I 3.89 | 2.83 | 0.09 | yes |
| whole | whole | −201.7086 | −185.5151 | −0.154 | O–C 1.12 | O–I 3.88, C–I 3.99 | 2.66 | 0.11 | yes |
| whole | whole | −201.7050 | −185.5151 | −0.150 | O–C 1.13 | C–I 3.80, O–I 3.93 | 2.82 | 0.14 | yes |
| whole | whole | −201.7013 | −185.5151 | −0.147 | O–C 1.13 | C–I 3.77, O–I 3.92 | 3.14 | 0.18 | yes |
| whole | whole | −201.6978 | −185.5151 | −0.143 | O–C 1.13 | O–I 3.57, C–I 3.75 | 2.60 | 0.12 | yes |
| whole | whole | −201.6936 | −185.5151 | −0.139 | O–C 1.13 | C–I 3.68, O–I 3.87 | 2.56 | 0.11 | yes |
| whole | whole | −201.6935 | −185.5151 | −0.139 | O–C 1.13 | O–I 3.74, C–I 3.83 | 2.71 | 0.20 | yes |
| whole | whole | −201.6909 | −185.5151 | −0.136 | O–C 1.13 | C–I 3.69, O–I 3.89 | 2.97 | 0.13 | yes |
| whole | whole | −201.6897 | −185.5151 | −0.135 | O–C 1.13 | C–I 3.73, O–I 3.93 | 2.82 | 0.22 | yes |
| whole | whole | −201.6888 | −185.5151 | −0.134 | O–C 1.12 | C–I 3.90, O–I 4.09 | 3.41 | 0.15 | yes |
| whole | whole | −201.6828 | −185.5151 | −0.128 | O–C 1.13 | C–I 3.88, O–I 4.03 | 3.13 | 0.18 | yes |
| whole | whole | −201.6815 | −185.5151 | −0.127 | O–C 1.13 | C–I 3.54, O–I 3.90 | 2.81 | 0.12 | yes |
| whole | whole | −201.6743 | −185.5151 | −0.120 | O–C 1.13 | C–I 3.71, O–I 3.92 | 3.05 | 0.11 | yes |
| whole | whole | −201.6666 | −185.5151 | −0.112 | O–C 1.12 | C–I 3.82, O–I 3.92 | 3.33 | 0.11 | yes |

#### NH₃

| Started | Ended | Energy (eV) | E_slab (eV) | Adsorption energy (eV) | Its bonds (Å) | Closest contacts (Å) | Height (Å) | Face's largest move (Å) | Counts |
| --- | --- | --- | --- | --- | --- | --- | --- | --- | --- |
| whole | whole | −206.9576 | −185.5151 | −0.666 | N–H 1.01, N–H 1.01, N–H 1.01 | N–Sr 2.74, H–I 2.99 | 1.51 | 0.28 | yes |
| whole | whole | −206.9556 | −185.5151 | −0.664 | N–H 1.01, N–H 1.01, N–H 1.01 | N–Sr 2.74, H–I 3.04 | 1.54 | 0.27 | yes |
| whole | whole | −206.6657 | −185.5151 | −0.374 | N–H 1.01, N–H 1.01, N–H 1.01 | N–I 2.98, H–I 3.12 | 2.06 | 0.20 | yes |
| whole | whole | −206.5958 | −185.5151 | −0.304 | N–H 1.01, N–H 1.01, N–H 1.01 | N–I 3.10, H–I 3.25 | 2.28 | 0.29 | yes |
| whole | whole | −206.5408 | −185.5151 | −0.249 | N–H 1.01, N–H 1.01, N–H 1.01 | H–I 3.01, N–I 3.68 | 2.68 | 0.12 | yes |
| whole | whole | −206.5281 | −185.5151 | −0.236 | N–H 1.01, N–H 1.01, N–H 1.01 | H–I 3.28, N–I 3.94 | 2.94 | 0.15 | yes |
| whole | whole | −206.5231 | −185.5151 | −0.231 | N–H 1.01, N–H 1.01, N–H 1.01 | H–I 3.38, N–I 3.72 | 2.76 | 0.17 | yes |
| whole | whole | −206.5203 | −185.5151 | −0.228 | N–H 1.01, N–H 1.01, N–H 1.01 | H–I 3.53, N–I 4.00 | 2.96 | 0.14 | yes |
| whole | whole | −206.5099 | −185.5151 | −0.218 | N–H 1.01, N–H 1.01, N–H 1.01 | H–I 3.30, N–I 3.69 | 2.85 | 0.15 | yes |
| whole | whole | −206.5034 | −185.5151 | −0.212 | N–H 1.01, N–H 1.01, N–H 1.01 | H–I 3.41, N–I 3.84 | 3.13 | 0.19 | yes |
| whole | whole | −206.5024 | −185.5151 | −0.211 | N–H 1.01, N–H 1.01, N–H 1.01 | H–I 3.18, N–I 3.93 | 3.21 | 0.29 | yes |
| whole | whole | −206.5005 | −185.5151 | −0.209 | N–H 1.01, N–H 1.01, N–H 1.01 | H–I 3.27, N–I 4.22 | 3.14 | 0.32 | yes |
| whole | whole | −206.4982 | −185.5151 | −0.206 | N–H 1.01, N–H 1.01, N–H 1.01 | H–I 3.04, N–I 4.04 | 3.26 | 0.13 | yes |
| whole | whole | −206.4737 | −185.5151 | −0.182 | N–H 1.01, N–H 1.01, N–H 1.01 | H–I 3.40, N–I 4.16 | 3.52 | 0.18 | yes |

For the most strongly bound try, NH₃, E = −206.9576 − (−185.5151) − (−20.7768) = −0.666 eV.

### The check in DFT

These lowest tries are run as they are in r²SCAN+rVV10, with a dipole correction, a 600 eV cutoff and a 5×2×1 mesh. Forces remain, since DFT relaxes nothing here and the held atoms never moved. For the clean slab VASP printed:

```
       N       E                     dE             d eps       ncg     rms          rms(c)
DAV:   1    -0.230238992021E+04   -0.23024E+04   -0.18459E+01  9045   0.150E+01    0.195E+01
DAV:   2    -0.230386536618E+04   -0.14754E+01   -0.18192E+01  9045   0.228E+01    0.176E+01
DAV:   3    -0.230198162597E+04    0.18837E+01   -0.20764E+00  8160   0.193E+01    0.120E+01
DAV:   4    -0.230235893158E+04   -0.37731E+00   -0.87935E+00  9435   0.131E+01    0.957E+00
DAV:   5    -0.230189724128E+04    0.46169E+00   -0.46502E+00  9225   0.939E+00    0.525E+00
DAV:   6    -0.230207704885E+04   -0.17981E+00   -0.42378E+00  8550   0.123E+01    0.601E+00
DAV:   7    -0.230181986235E+04    0.25719E+00   -0.13032E+00  8910   0.625E+00    0.277E+00
DAV:   8    -0.230181978802E+04    0.74332E-04   -0.65251E-01 10155   0.319E+00    0.321E+00
DAV:   9    -0.230176467724E+04    0.55111E-01   -0.34082E-01 10005   0.213E+00    0.105E+00
DAV:  10    -0.230176873707E+04   -0.40598E-02   -0.57624E-02  9330   0.978E-01    0.757E-01
DAV:  11    -0.230176877401E+04   -0.36949E-04   -0.14923E-02  7890   0.664E-01    0.450E-01
DAV:  12    -0.230176882780E+04   -0.53788E-04   -0.74609E-03  7815   0.675E-01    0.284E-01
DAV:  13    -0.230176864258E+04    0.18522E-03   -0.29912E-03  7425   0.267E-01    0.103E-01
DAV:  14    -0.230176883951E+04   -0.19693E-03   -0.79836E-04  6840   0.112E-01    0.940E-02
DAV:  15    -0.230176879841E+04    0.41104E-04   -0.17006E-04  4470   0.826E-02
   1 F= -.23017688E+04 E0= -.23017104E+04  d E =-.116710E+00

  FREE ENERGIE OF THE ION-ELECTRON SYSTEM (eV)
  ---------------------------------------------------
  free  energy   TOTEN  =     -2301.76879841 eV

  energy  without entropy=    -2301.65208878  energy(sigma->0) =    -2301.71044359

 dipolmoment           0.000000      0.000000      0.164269 electrons x Angstroem
```

With NH₃:

```
       N       E                     dE             d eps       ncg     rms          rms(c)
DAV:   1    -0.232567429973E+04   -0.23257E+04   -0.40287E+01  9645   0.244E+01    0.179E+01
DAV:   2    -0.232543449161E+04    0.23981E+00   -0.19784E+01  9285   0.354E+01    0.205E+01
DAV:   3    -0.232349065466E+04    0.19438E+01   -0.24885E+01  8805   0.227E+01    0.139E+01
DAV:   4    -0.232286233175E+04    0.62832E+00   -0.28782E+00  8880   0.114E+01    0.998E+00
DAV:   5    -0.232264269658E+04    0.21964E+00   -0.18611E+00  8970   0.879E+00    0.656E+00
DAV:   6    -0.232304087494E+04   -0.39818E+00   -0.25446E+00  9255   0.117E+01    0.928E+00
DAV:   7    -0.232347682496E+04   -0.43595E+00   -0.20592E+01  9465   0.111E+01    0.115E+01
DAV:   8    -0.232287773530E+04    0.59909E+00   -0.18290E+01  9375   0.106E+01    0.564E+00
DAV:   9    -0.232268936790E+04    0.18837E+00   -0.32494E+00 10245   0.400E+00    0.350E+00
DAV:  10    -0.232263326657E+04    0.56101E-01   -0.46654E-01 10095   0.205E+00    0.185E+00
DAV:  11    -0.232262827481E+04    0.49918E-02   -0.48162E-02 10035   0.584E-01    0.157E+00
DAV:  12    -0.232262712349E+04    0.11513E-02   -0.45328E-03  7530   0.260E-01    0.152E+00
DAV:  13    -0.232261606146E+04    0.11062E-01   -0.52547E-03  7530   0.550E-01    0.112E+00
DAV:  14    -0.232260202822E+04    0.14033E-01   -0.43256E-02 10290   0.117E+00    0.534E-01
DAV:  15    -0.232260270643E+04   -0.67821E-03   -0.23361E-02  9585   0.419E-01    0.326E-01
DAV:  16    -0.232260282593E+04   -0.11951E-03   -0.18130E-03  8880   0.172E-01    0.270E-01
DAV:  17    -0.232260293395E+04   -0.10802E-03   -0.44241E-04  6240   0.106E-01    0.215E-01
DAV:  18    -0.232260294163E+04   -0.76744E-05   -0.53044E-04  5850   0.107E-01
   1 F= -.23226029E+04 E0= -.23225447E+04  d E =-.116485E+00

  FREE ENERGIE OF THE ION-ELECTRON SYSTEM (eV)
  ---------------------------------------------------
  free  energy   TOTEN  =     -2322.60294163 eV

  energy  without entropy=    -2322.48645692  energy(sigma->0) =    -2322.54469927

 dipolmoment           0.000000      0.000000     -0.148806 electrons x Angstroem

 POSITION                                       TOTAL-FORCE (eV/Angst)
 -----------------------------------------------------------------------------------
     -0.22544     11.01366     20.67922         0.066243     -0.026742      0.036168
      7.67053     12.41151     20.44457         0.006906      0.101376      0.035271
      6.85347     11.01902     20.67320        -0.070083     -0.049317      0.028409
      7.67066     11.42253     20.22917        -0.018097     -0.034349     -0.128817
     -0.39796      9.30792      9.05922        -0.006403      0.009910      0.034728
      1.08638     13.65197     15.87110        -0.038406     -0.060098      0.051460
      3.95564      9.30792      9.05922        -0.008593      0.006162      0.031322
      5.45247     13.65062     15.87492        -0.053153     -0.059129      0.051931
      1.78464      6.49042     10.42646        -0.003061     -0.015952      0.009341
      3.25543     10.72566     17.19222         0.004649     -0.087907      0.075136
      6.13824      6.49042     10.42646        -0.000596     -0.016385      0.008460
      7.62793     10.86200     17.54553        -0.023466     -0.076471      0.092555
     -0.40929      6.94858      7.96120         0.033369      0.041822     -0.014502
      1.83256     10.49646      8.00818         0.047553      0.020889     -0.008821
     -0.19827     14.75334      8.09199         0.000710     -0.007717     -0.014094
      2.10810     18.68929      8.21886         0.029903     -0.006271     -0.011108
     -1.54058     22.99511      8.40777         0.000692      0.008255     -0.072022
      1.82860      3.37686      8.73510         0.028004      0.014084     -0.057018
     -0.36633      8.83263     11.59100         0.003674      0.013493      0.014320
      3.21596     12.86665     11.64040         0.007529     -0.002034     -0.052717
      1.15271     16.48823     11.71628         0.000795     -0.017893      0.006396
     -0.46977     20.50432     11.77480         0.002465     -0.020906     -0.036947
      2.99905      0.72123     12.07949        -0.000078     -0.087239      0.017277
      3.96148      4.84023     12.19041         0.021243     -0.036949      0.014697
      1.03308     11.28725     14.83033        -0.196421     -0.021705      0.009337
     -1.04932     14.84830     14.89481        -0.063972      0.090136      0.033417
      1.35425     19.08543     14.96738         0.054069     -0.036836      0.035002
     -0.79965     22.96263     15.15452         0.015691     -0.079445      0.039623
      1.91097      3.38787     15.17868        -0.051220     -0.041344      0.067526
      3.15823      7.67484     15.35763         0.011008     -0.009683      0.014152
      1.25184     13.18732     18.41252        -0.006385      0.012361      0.000788
      0.34233     17.22498     18.56454        -0.038809     -0.014431     -0.106041
      2.58266     20.88787     18.73672         0.000668     -0.099228     -0.020432
      2.94507      1.07192     18.64564         0.021429     -0.019836      0.022296
     -0.07845      5.02275     18.70494         0.034493      0.152580     -0.038547
      1.20065      8.99051     18.99720         0.008232      0.019175      0.044000
      3.94430      6.94858      7.96120         0.033519      0.040891     -0.013945
      6.18616     10.49646      8.00818         0.052153      0.019314     -0.012263
      4.15533     14.75334      8.09199        -0.004354     -0.007308     -0.012005
      6.46170     18.68929      8.21886         0.028578     -0.005902     -0.011751
      2.81302     22.99511      8.40777         0.000332      0.008019     -0.071848
      6.18220      3.37686      8.73510         0.028413      0.014019     -0.057526
      3.98727      8.83263     11.59100         0.005487      0.018527      0.008266
      7.56955     12.86665     11.64040         0.007660     -0.006172     -0.055541
      5.50631     16.48823     11.71628         0.001275     -0.018144      0.003862
      3.88383     20.50432     11.77480         0.002179     -0.020724     -0.034723
      7.35265      0.72123     12.07949         0.000726     -0.085825      0.016810
      8.31508      4.84023     12.19041         0.018300     -0.024116      0.023939
      5.38668     11.28725     14.83033         0.177671     -0.004268     -0.072213
      3.30428     14.84830     14.89481        -0.066843      0.164695     -0.066083
      5.70785     19.08543     14.96738         0.070861     -0.040843      0.053721
      3.55455     22.96931     15.15372         0.023963     -0.087863      0.036716
      6.26934      3.39388     15.18166        -0.030587     -0.050853      0.036556
      7.52271      7.73555     15.45195         0.006360      0.008427      0.026598
      5.33342     13.17438     18.40899        -0.011049      0.014419     -0.030692
      4.69348     17.22853     18.55522        -0.059072     -0.044521     -0.119417
      6.93370     20.88304     18.73346         0.005300     -0.087421     -0.023046
      7.30018      1.07646     18.65519        -0.003453     -0.035071      0.005494
      4.26090      5.01569     18.70353         0.053131      0.085988     -0.041205
      5.36014      8.99991     18.98719         0.004748      0.058552      0.031655
      1.82286     14.01923      9.64545        -0.042581     -0.033795      0.011407
      0.46566     11.63057      9.95722        -0.018195     -0.020054     -0.016860
     -1.00352     18.25626     16.48379        -0.041055      0.045567      0.044888
      1.90662     15.93481     16.86647         0.089065      0.100702      0.001799
      6.17645     14.01923      9.64545        -0.039782     -0.026762      0.007238
      4.81926     11.63057      9.95722        -0.021125     -0.020110     -0.014636
      3.35728     18.24726     16.46181        -0.027476      0.017539      0.056178
      6.25859     15.93250     16.86388         0.056126      0.104084     -0.013476
     -0.45826     17.75558      9.97716         0.007589      0.004822      0.014940
      1.10333     21.89100     10.12277         0.013865      0.046825      0.007385
      0.18011      2.25583     10.52764        -0.004677      0.033585      0.026732
      0.84391     21.88674     16.96790        -0.025384      0.159678     -0.027160
      0.24594      2.25096     16.91065        -0.020014      0.021015     -0.008906
      1.58719      6.49167     17.18823        -0.036700     -0.083028      0.029642
      3.89534     17.75558      9.97716         0.007321      0.006587      0.013609
      5.45693     21.89100     10.12277         0.013874      0.046312      0.007799
      4.53371      2.25583     10.52764        -0.004565      0.034649      0.026854
      5.19210     21.89681     16.97426        -0.013400      0.157443     -0.021556
      4.59827      2.24601     16.90039        -0.020635      0.025838     -0.005262
      5.94053      6.48960     17.21384        -0.038133     -0.097093      0.025479
 -----------------------------------------------------------------------------------
    total drift:                               -0.058056     -0.329030      0.128488
```

For NH₃ alone:

```
  FREE ENERGIE OF THE ION-ELECTRON SYSTEM (eV)
  ---------------------------------------------------
  free  energy   TOTEN  =       -20.19720939 eV

  energy  without entropy=      -20.19720939  energy(sigma->0) =      -20.19720939
```

So E = −2322.5447 − (−2301.7104) − (−20.1972) = −0.637 eV, against PET-MAD's −0.666. The largest force on the molecule's atoms is 0.13 eV/Å.

With H₂O:

```
       N       E                     dE             d eps       ncg     rms          rms(c)
DAV:   1    -0.231873763849E+04   -0.23187E+04   -0.28152E+01  9135   0.162E+01    0.195E+01
DAV:   2    -0.232050117317E+04   -0.17635E+01   -0.14520E+01 10245   0.258E+01    0.182E+01
DAV:   3    -0.231882098199E+04    0.16802E+01   -0.25042E+01  9270   0.233E+01    0.170E+01
DAV:   4    -0.231818715617E+04    0.63383E+00   -0.73621E+00  9210   0.119E+01    0.115E+01
DAV:   5    -0.231799420350E+04    0.19295E+00   -0.27669E+00  8865   0.131E+01    0.104E+01
DAV:   6    -0.231773319117E+04    0.26101E+00   -0.21322E+01  8640   0.136E+01    0.760E+00
DAV:   7    -0.231789064890E+04   -0.15746E+00   -0.74726E+00 10590   0.731E+00    0.778E+00
DAV:   8    -0.231754006053E+04    0.35059E+00   -0.17884E+00  8280   0.844E+00    0.421E+00
DAV:   9    -0.231738570113E+04    0.15436E+00   -0.94160E-01 10065   0.454E+00    0.262E+00
DAV:  10    -0.231734249543E+04    0.43206E-01   -0.28652E-01 10230   0.225E+00    0.168E+00
DAV:  11    -0.231734381550E+04   -0.13201E-02   -0.72417E-02  9135   0.622E-01    0.153E+00
DAV:  12    -0.231734061495E+04    0.32005E-02   -0.87216E-03  8745   0.398E-01    0.138E+00
DAV:  13    -0.231734078335E+04   -0.16840E-03   -0.50107E-02  7950   0.988E-01    0.127E+00
DAV:  14    -0.231733486892E+04    0.59144E-02   -0.69563E-02  8745   0.110E+00    0.707E-01
DAV:  15    -0.231733200537E+04    0.28635E-02   -0.24284E-02 10020   0.678E-01    0.409E-01
DAV:  16    -0.231733212386E+04   -0.11849E-03   -0.55751E-03  7725   0.154E-01    0.368E-01
DAV:  17    -0.231733227964E+04   -0.15578E-03   -0.63036E-04  5760   0.146E-01    0.362E-01
DAV:  18    -0.231733206559E+04    0.21404E-03   -0.14872E-04  5055   0.757E-02    0.318E-01
DAV:  19    -0.231733163454E+04    0.43106E-03   -0.20429E-03  8700   0.157E-01    0.262E-01
DAV:  20    -0.231733203337E+04   -0.39884E-03   -0.15102E-03  9045   0.159E-01    0.305E-01
DAV:  21    -0.231733200135E+04    0.32022E-04   -0.36543E-04  4980   0.577E-02
   1 F= -.23173320E+04 E0= -.23172735E+04  d E =-.116915E+00

  FREE ENERGIE OF THE ION-ELECTRON SYSTEM (eV)
  ---------------------------------------------------
  free  energy   TOTEN  =     -2317.33200135 eV

  energy  without entropy=    -2317.21508626  energy(sigma->0) =    -2317.27354381

 dipolmoment           0.000000      0.000000     -0.056692 electrons x Angstroem

 POSITION                                       TOTAL-FORCE (eV/Angst)
 -----------------------------------------------------------------------------------
     -0.75362     10.49516     20.56532         0.016855     -0.022143     -0.000473
     -0.58159     12.00163     20.31753         0.023844      0.012723      0.057591
      7.56777     11.24631     20.09866        -0.011945      0.037841     -0.089479
     -0.39796      9.30792      9.05922        -0.009606      0.014355      0.038675
      1.08012     13.65212     15.87574        -0.038901     -0.054833      0.060680
      3.95564      9.30792      9.05922        -0.008328      0.015389      0.040613
      5.43857     13.65163     15.88561        -0.054286     -0.068697      0.045158
      1.78464      6.49042     10.42646        -0.007541     -0.016070      0.012276
      3.26401     10.72041     17.20470        -0.016395     -0.083060      0.069513
      6.13824      6.49042     10.42646        -0.001367     -0.016396      0.012174
      7.61006     10.79208     17.46248        -0.003328     -0.076423      0.104146
     -0.40929      6.94858      7.96120         0.030665      0.040753     -0.013339
      1.83256     10.49646      8.00818         0.045584      0.033557     -0.010217
     -0.19827     14.75334      8.09199        -0.002380     -0.005133     -0.008085
      2.10810     18.68929      8.21886         0.027747     -0.007371     -0.009628
     -1.54058     22.99511      8.40777        -0.001521      0.007461     -0.071171
      1.82860      3.37686      8.73510         0.025300      0.011889     -0.054142
     -0.36633      8.83263     11.59100         0.002790      0.021757      0.014162
      3.21596     12.86665     11.64040         0.004044      0.002016     -0.058700
      1.15271     16.48823     11.71628        -0.001595     -0.017059      0.003492
     -0.46977     20.50432     11.77480         0.002063     -0.024466     -0.041527
      2.99905      0.72123     12.07949        -0.001616     -0.093401      0.017183
      3.96148      4.84023     12.19041         0.017772     -0.039132      0.013506
      1.03308     11.28725     14.83033        -0.161647     -0.015581     -0.004317
     -1.04932     14.84830     14.89481        -0.081843      0.091122      0.048527
      1.35425     19.08543     14.96738         0.048178     -0.057892      0.053080
     -0.80529     22.93041     15.14884         0.039159     -0.066682      0.041919
      1.89709      3.35836     15.16717        -0.052422     -0.021764      0.072244
      3.12266      7.65975     15.32463        -0.014466     -0.003962      0.055584
      1.23798     13.15112     18.42212         0.004250     -0.010632     -0.034567
      0.31978     17.18966     18.55703        -0.033415     -0.036519     -0.130585
      2.57029     20.84721     18.73918         0.028838     -0.066273     -0.001187
      2.93046      1.03077     18.63148         0.071782     -0.050767      0.006827
     -0.11044      5.00204     18.66922         0.040792      0.099757     -0.030007
      1.19838      8.95842     18.96640        -0.014822      0.004800      0.018766
      3.94430      6.94858      7.96120         0.030501      0.037785     -0.013741
      6.18616     10.49646      8.00818         0.052290      0.032551     -0.009410
      4.15533     14.75334      8.09199        -0.002785     -0.004150     -0.009115
      6.46170     18.68929      8.21886         0.026414     -0.006834     -0.009995
      2.81302     22.99511      8.40777        -0.001732      0.007362     -0.070468
      6.18220      3.37686      8.73510         0.025838      0.012219     -0.054789
      3.98727      8.83263     11.59100         0.006080      0.024161      0.011738
      7.56955     12.86665     11.64040         0.004881      0.004779     -0.055480
      5.50631     16.48823     11.71628        -0.000479     -0.015488      0.002448
      3.88383     20.50432     11.77480         0.001377     -0.026691     -0.041805
      7.35265      0.72123     12.07949        -0.000669     -0.096593      0.012223
      8.31508      4.84023     12.19041         0.014796     -0.029270      0.021801
      5.38668     11.28725     14.83033         0.139306     -0.012258     -0.107437
      3.30428     14.84830     14.89481        -0.085967      0.146909     -0.069478
      5.70785     19.08543     14.96738         0.075218     -0.064883      0.040751
      3.54948     22.92302     15.14853         0.021697     -0.036653      0.050474
      6.25224      3.34680     15.16019        -0.059541     -0.027352      0.071659
      7.49545      7.70120     15.39500        -0.017558     -0.002751      0.033184
      5.39612     13.14845     18.40352        -0.019719      0.004552      0.012679
      4.68461     17.21220     18.56093        -0.060980     -0.051724     -0.123795
      6.92941     20.85537     18.73966        -0.024001     -0.084695     -0.009609
      7.28537      1.03569     18.63590         0.035797     -0.063104     -0.006569
      4.24263      4.97841     18.65698         0.049310      0.040989     -0.058009
      5.37144      8.95870     18.95127         0.055816      0.027235      0.005542
      1.82286     14.01923      9.64545        -0.034215     -0.019479      0.003025
      0.46566     11.63057      9.95722        -0.021894     -0.016113     -0.011720
     -1.00768     18.23980     16.47796        -0.043216      0.033819      0.047970
      1.90238     15.94105     16.85196         0.073103      0.088610      0.002907
      6.17645     14.01923      9.64545        -0.038375     -0.021805      0.004396
      4.81926     11.63057      9.95722        -0.023508     -0.012985     -0.015678
      3.35587     18.25744     16.47574        -0.048344      0.047599      0.055164
      6.25862     15.91644     16.88097         0.071633      0.113471     -0.027474
     -0.45826     17.75558      9.97716         0.003421     -0.000509      0.007879
      1.10333     21.89100     10.12277         0.008075      0.046759      0.007346
      0.18011      2.25583     10.52764        -0.009214      0.037354      0.026680
      0.83155     21.85078     16.96688        -0.016744      0.173507     -0.009322
      0.22027      2.21587     16.88758        -0.012001      0.027011     -0.020639
      1.56625      6.42562     17.13106        -0.026403     -0.071790      0.030527
      3.89534     17.75558      9.97716         0.003192     -0.000089      0.006555
      5.45693     21.89100     10.12277         0.010693      0.048720      0.007941
      4.53371      2.25583     10.52764        -0.008522      0.038633      0.027460
      5.18436     21.83546     16.96270        -0.017415      0.178222     -0.008414
      4.59292      2.19795     16.89145        -0.017605      0.032952     -0.009907
      5.90258      6.49142     17.18143        -0.030786     -0.079150      0.023817
 -----------------------------------------------------------------------------------
    total drift:                                0.125111     -0.500093     -0.047209
```

For H₂O alone:

```
  FREE ENERGIE OF THE ION-ELECTRON SYSTEM (eV)
  ---------------------------------------------------
  free  energy   TOTEN  =       -15.06444121 eV

  energy  without entropy=      -15.06444121  energy(sigma->0) =      -15.06444121
```

So E = −2317.2735 − (−2301.7104) − (−15.0644) = −0.499 eV, against PET-MAD's −0.516. The largest force on the molecule's atoms is 0.10 eV/Å.

With CO₂:

```
       N       E                     dE             d eps       ncg     rms          rms(c)
DAV:   1    -0.232737232628E+04   -0.23274E+04   -0.20562E+01  8715   0.132E+01    0.198E+01
DAV:   2    -0.232791192715E+04   -0.53960E+00   -0.10847E+01  9870   0.144E+01    0.165E+01
DAV:   3    -0.232835806072E+04   -0.44613E+00   -0.27380E+01  9195   0.178E+01    0.132E+01
DAV:   4    -0.232850338433E+04   -0.14532E+00   -0.29766E+01  9000   0.209E+01    0.146E+01
DAV:   5    -0.232828567584E+04    0.21771E+00   -0.37540E+01  9300   0.142E+01    0.922E+00
DAV:   6    -0.232757058042E+04    0.71510E+00   -0.18468E+00  9825   0.777E+00    0.593E+00
DAV:   7    -0.232716850239E+04    0.40208E+00   -0.27392E+00  8895   0.825E+00    0.445E+00
DAV:   8    -0.232712947650E+04    0.39026E-01   -0.15293E+00 10560   0.283E+00    0.283E+00
DAV:   9    -0.232716845771E+04   -0.38981E-01   -0.64415E-01  9150   0.339E+00    0.276E+00
DAV:  10    -0.232713113532E+04    0.37322E-01   -0.37059E-01 10305   0.210E+00    0.144E+00
DAV:  11    -0.232712168957E+04    0.94458E-02   -0.44209E-02  8910   0.104E+00    0.105E+00
DAV:  12    -0.232711930617E+04    0.23834E-02   -0.32610E-02  9045   0.529E-01    0.883E-01
DAV:  13    -0.232711898048E+04    0.32569E-03   -0.10210E-01  7665   0.111E+00    0.103E+00
DAV:  14    -0.232711344724E+04    0.55332E-02   -0.51677E-02  8490   0.706E-01    0.266E-01
DAV:  15    -0.232711477055E+04   -0.13233E-02   -0.70113E-03  8265   0.228E-01    0.280E-01
DAV:  16    -0.232711450924E+04    0.26131E-03   -0.83732E-04  6390   0.133E-01    0.219E-01
DAV:  17    -0.232711449253E+04    0.16713E-04   -0.39694E-04  5190   0.962E-02
   1 F= -.23271145E+04 E0= -.23270562E+04  d E =-.116670E+00

  FREE ENERGIE OF THE ION-ELECTRON SYSTEM (eV)
  ---------------------------------------------------
  free  energy   TOTEN  =     -2327.11449253 eV

  energy  without entropy=    -2326.99782217  energy(sigma->0) =    -2327.05615735

 dipolmoment           0.000000      0.000000      0.164121 electrons x Angstroem

 POSITION                                       TOTAL-FORCE (eV/Angst)
 -----------------------------------------------------------------------------------
      5.74420     19.23775     21.87222        -0.017059      0.012195     -0.012191
      4.90533     19.99753     22.11827        -0.195041      0.174269      0.015193
      6.57957     18.47007     21.63177         0.226339     -0.180782     -0.065782
     -0.39796      9.30792      9.05922        -0.007445      0.009534      0.032978
      1.08669     13.64800     15.91533        -0.046744     -0.050179      0.037809
      3.95564      9.30792      9.05922        -0.008973      0.007347      0.032486
      5.44051     13.64391     15.91634        -0.052880     -0.039726      0.035587
      1.78464      6.49042     10.42646        -0.002371     -0.020492      0.005845
      3.25380     10.76410     17.27177        -0.002789     -0.079435      0.033802
      6.13824      6.49042     10.42646        -0.003030     -0.020570      0.005807
      7.60737     10.76495     17.27148        -0.003441     -0.077661      0.037009
     -0.40929      6.94858      7.96120         0.031916      0.041167     -0.009317
      1.83256     10.49646      8.00818         0.050212      0.019025     -0.007637
     -0.19827     14.75334      8.09199        -0.000812     -0.005684     -0.014475
      2.10810     18.68929      8.21886         0.028197     -0.004904     -0.010054
     -1.54058     22.99511      8.40777        -0.000771      0.007326     -0.069468
      1.82860      3.37686      8.73510         0.026915      0.013746     -0.054449
     -0.36633      8.83263     11.59100         0.000855      0.009292      0.029366
      3.21596     12.86665     11.64040         0.005232      0.000633     -0.044335
      1.15271     16.48823     11.71628         0.000067     -0.013655      0.010958
     -0.46977     20.50432     11.77480         0.003700     -0.024186     -0.032892
      2.99905      0.72123     12.07949        -0.000118     -0.073027      0.024398
      3.96148      4.84023     12.19041         0.009810     -0.023309      0.023018
      1.03308     11.28725     14.83033        -0.006634      0.010069     -0.132945
     -1.04932     14.84830     14.89481        -0.080119      0.077756      0.028822
      1.35425     19.08543     14.96738         0.071639     -0.039423      0.042858
     -0.79240     22.97961     15.13530         0.009576     -0.045287      0.030980
      1.88421      3.44060     15.20459        -0.060895     -0.016279      0.037974
      3.15152      7.71926     15.45653         0.004858      0.006798     -0.010529
      1.11122     13.10269     18.43390        -0.006915      0.022161      0.029858
      0.32985     17.19930     18.55659        -0.060817     -0.037107     -0.060865
      2.58762     20.88217     18.69785         0.037962     -0.041546      0.048861
      2.92436      1.08431     18.64029         0.038557     -0.047687     -0.018664
     -0.10874      5.06317     18.76426         0.061885      0.086245     -0.064402
      1.10082      9.10343     19.04281         0.004268      0.018665      0.047111
      3.94430      6.94858      7.96120         0.032102      0.041594     -0.009743
      6.18616     10.49646      8.00818         0.050934      0.018236     -0.008729
      4.15533     14.75334      8.09199        -0.001563     -0.005562     -0.014955
      6.46170     18.68929      8.21886         0.028195     -0.004533     -0.010270
      2.81302     22.99511      8.40777        -0.000970      0.007689     -0.070242
      6.18220      3.37686      8.73510         0.027382      0.014073     -0.054496
      3.98727      8.83263     11.59100         0.000948      0.009104      0.029495
      7.56955     12.86665     11.64040         0.006614     -0.000577     -0.043748
      5.50631     16.48823     11.71628         0.000178     -0.013435      0.009716
      3.88383     20.50432     11.77480         0.003899     -0.022754     -0.037134
      7.35265      0.72123     12.07949         0.000078     -0.071568      0.022211
      8.31508      4.84023     12.19041         0.010277     -0.023174      0.023197
      5.38668     11.28725     14.83033        -0.005888      0.002376     -0.136362
      3.30428     14.84830     14.89481        -0.083588      0.090182      0.054064
      5.70785     19.08543     14.96738         0.054986     -0.048727      0.066936
      3.57101     22.98035     15.13453        -0.013743     -0.091296      0.040719
      6.23944      3.44620     15.20624        -0.064125      0.006830      0.054714
      7.50790      7.72293     15.45831        -0.023355     -0.002046     -0.004004
      5.46211     13.10405     18.43527         0.003541      0.018227      0.034509
      4.68514     17.19391     18.55998        -0.038741      0.009816     -0.115969
      6.95625     20.88739     18.69635        -0.046891     -0.086764      0.059306
      7.27507      1.08494     18.64144         0.045251     -0.057809      0.007804
      4.24438      5.06631     18.76463         0.070900      0.109401     -0.082102
      5.45450      9.10327     19.04150         0.011805      0.018506      0.043541
      1.82286     14.01923      9.64545        -0.039951     -0.030018      0.002368
      0.46566     11.63057      9.95722        -0.019370     -0.027203     -0.023227
     -1.00540     18.26205     16.48964        -0.040433      0.035723      0.049433
      1.89340     15.94040     16.85193         0.096551      0.071580     -0.019731
      6.17645     14.01923      9.64545        -0.037864     -0.026048      0.001353
      4.81926     11.63057      9.95722        -0.019122     -0.027195     -0.021134
      3.33597     18.27183     16.50778        -0.034055      0.011287      0.064008
      6.25210     15.94025     16.85109         0.087595      0.051955     -0.002916
     -0.45826     17.75558      9.97716         0.006357      0.007890      0.014448
      1.10333     21.89100     10.12277         0.013791      0.041519      0.007870
      0.18011      2.25583     10.52764        -0.004236      0.030689      0.023300
      0.88586     21.91254     16.91337        -0.016753      0.158897     -0.015289
      0.20784      2.30250     16.92324        -0.006501      0.025942     -0.025929
      1.58680      6.57958     17.32509        -0.048606     -0.091083      0.047978
      3.89534     17.75558      9.97716         0.006455      0.008240      0.014158
      5.45693     21.89100     10.12277         0.013761      0.041799      0.007524
      4.53371      2.25583     10.52764        -0.004474      0.029852      0.022483
      5.21516     21.89326     16.93610        -0.021453      0.165399     -0.018414
      4.55928      2.31066     16.92147        -0.010959      0.022585     -0.017767
      5.93605      6.58534     17.32204        -0.044087     -0.094888      0.048311
 -----------------------------------------------------------------------------------
    total drift:                                0.011975     -0.343972     -0.014986
```

For CO₂ alone:

```
  FREE ENERGIE OF THE ION-ELECTRON SYSTEM (eV)
  ---------------------------------------------------
  free  energy   TOTEN  =       -25.19075556 eV

  energy  without entropy=      -25.19075556  energy(sigma->0) =      -25.19075556
```

So E = −2327.0562 − (−2301.7104) − (−25.1908) = −0.155 eV, against PET-MAD's −0.299. The largest force on the molecule's atoms is 0.30 eV/Å.

### Result

| Molecule | PET-MAD (eV) | DFT at that geometry, where checked (eV) | Closest contacts (Å) |
| --- | --- | --- | --- |
| NH₃ | −0.67 | −0.64 | N–Sr 2.74, H–I 2.99 |
| H₂O | −0.52 | −0.50 | O–Sr 2.68, H–I 2.87 |
| CO₂ | −0.30 | −0.15 | C–I 3.78, O–I 3.82 |
| CO | −0.17 |  | O–I 3.72, C–I 3.89 |
| H₂O, split | 2.21 |  | H–I 1.69, O–I 2.16 |

DFT differs from PET-MAD by +0.03, +0.02 and +0.14 eV. The largest in size, 0.14 eV, is taken as PET-MAD's error bar for the molecules that were checked.

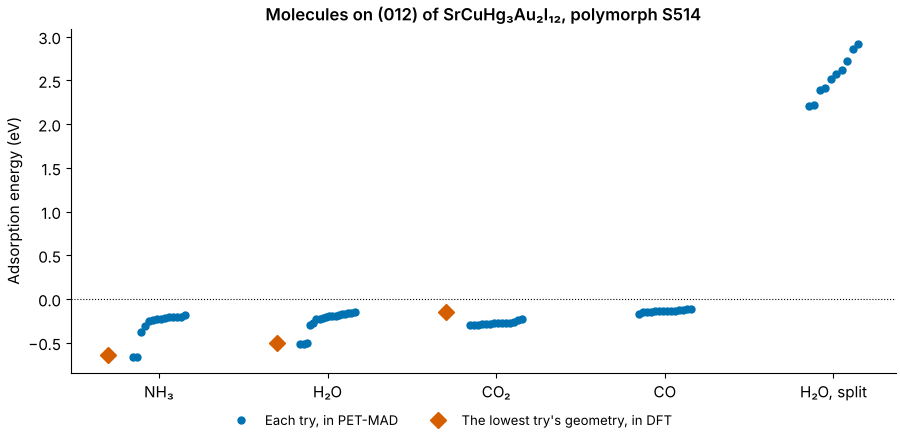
The adsorption energy at the end of each try that counts. Below zero the molecule is bound.

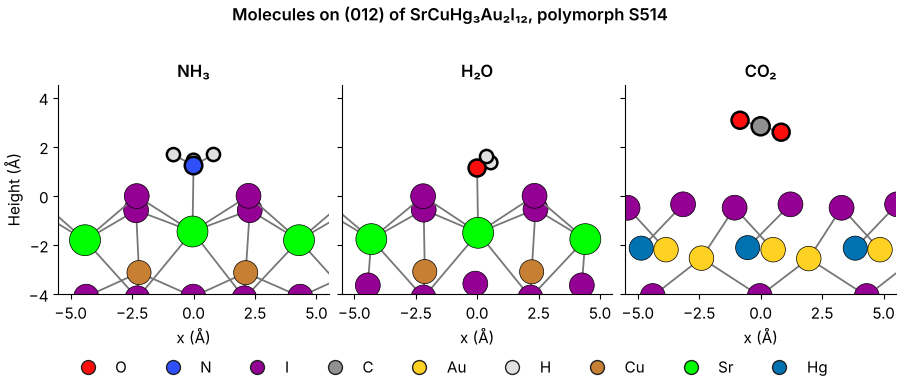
The geometries of the most strongly bound molecules in PET-MAD, seen along y, with a slice of the slab 7.2 Å deep. The molecule's atoms have heavy outlines and are drawn in front, and heights are from the face's outermost atom, which can lie outside the slice.

### Limits

These are static energies at 0 K for one molecule in each cell, with no zero-point energy or entropy. No barrier to splitting was calculated, and a search from random starts can miss the lowest site. Molecules with a spin, such as O₂, were left out, as PET-MAD has none. CO₂ was only started straight, and its lowest try stayed nearly so. Bent and bonded to the face, it might bind far more strongly. Under H₂O, split, an atom of the face moves 1.7 Å. Spin–orbit coupling is left out, though it is strong in Au and Hg.

## Native point defects in polymorph S514 of SrCuHg₃Au₂I₁₂

### The set-up

The host is state S514. Its space group is P1, with 19 atoms in its smallest cell.

Each defect is put in a supercell of 57 atoms, whose edges are 9.97, 10.88 and 20.54 Å and whose angles are 96.9°, 81.0° and 102.6°. A defect lies 9.97 Å from its nearest image. The supercell's vectors are the rows (−1, −1, 0), (−2, 1, 0) and (0, 0, −1) in the small cell's. The cell is held at the perfect crystal's size and shape, as suits a dilute defect, and all the atoms move, with no symmetry imposed.

The energies are from VASP in r²SCAN+rVV10, with plane waves to 330 eV and lighter PAW datasets than the crystal's own relaxation had, as is usual for supercells. The supercell's k-mesh is 2×2×1, with a Gaussian smearing of 0.1 eV. The atoms are relaxed on it. A mesh with one more point along each axis then gives the energies that are used, and the difference measures their error. VASP's output for the small cell, with these settings, ended as follows.

```
       N       E                     dE             d eps       ncg     rms          rms(c)
...
DAV:   2    -0.574650553989E+03   -0.82606E-01   -0.32950E+00  9830   0.420E+01    0.645E+00
DAV:   3    -0.574401611485E+03    0.24894E+00   -0.15839E+00  9340   0.218E+01    0.333E+00
DAV:   4    -0.574356439059E+03    0.45172E-01   -0.31316E-01  9960   0.102E+01    0.103E+00
DAV:   5    -0.574359405823E+03   -0.29668E-02   -0.73699E-02 10610   0.248E+00    0.419E-01
DAV:   6    -0.574358702812E+03    0.70301E-03   -0.10623E-02 10580   0.124E+00    0.213E-01
DAV:   7    -0.574358704646E+03   -0.18341E-05   -0.93119E-04  9520   0.127E-01    0.122E-01
DAV:   8    -0.574358732539E+03   -0.27893E-04   -0.22483E-04 10420   0.138E-01    0.298E-02
DAV:   9    -0.574358733242E+03   -0.70298E-06   -0.31837E-05  6380   0.549E-02
   1 F= -.57435873E+03 E0= -.57434438E+03  d E =-.287120E-01

  free  energy   TOTEN  =      -574.35873324 eV
  energy  without entropy=     -574.33002121  energy(sigma->0) =     -574.34437723
```

VASP's last iterations for it, and its energy in eV, were these.

```
       N       E                     dE             d eps       ncg     rms          rms(c)
...
DAV:   7    -0.172311685412E+04    0.21976E-01   -0.28276E-01  3075   0.367E+00    0.151E+00
DAV:   8    -0.172309279774E+04    0.24056E-01   -0.14139E-01  3375   0.384E+00    0.420E-01
DAV:   9    -0.172309468492E+04   -0.18872E-02   -0.27358E-02  3090   0.695E-01    0.312E-01
DAV:  10    -0.172309434131E+04    0.34361E-03   -0.35691E-03  3165   0.328E-01    0.168E-01
DAV:  11    -0.172309436292E+04   -0.21609E-04   -0.11728E-03  2805   0.169E-01    0.730E-02
DAV:  12    -0.172309436117E+04    0.17479E-05   -0.23560E-04  1635   0.156E-01
   1 F= -.17230944E+04 E0= -.17230523E+04  d E =-.841742E-01

  free  energy   TOTEN  =     -1723.09436117 eV
  energy  without entropy=    -1723.01018698  energy(sigma->0) =    -1723.05227407
```

With the second sampling of k, which measures the error of the first, it gave this.

```
   1 F= -.17230954E+04 E0= -.17230526E+04  d E =-.855138E-01
```

With these settings the largest force in the small cell was 0.066 eV/Å, so its atoms were relaxed again, which left 0.022 eV/Å on a 8×4×2 mesh. The perfect supercell's energy is −1723.0523 eV, or −30.2290 eV per atom, against −574.3444/19 = −30.2287 from the small cell on that mesh. On the denser mesh the supercell's is −1723.0526 eV, which is the one that the defects are compared with. The runs have no spin.

A defect's formation energy is

E_f = E_defect − E_perfect − Σ n_i μ_i,

where n_i atoms of element i are added from a reservoir at the chemical potential μ_i. With no gap to speak of in these runs, the electrons screen any charge, so only neutral cells are needed.

### The chemical potentials

The potentials must add up to the crystal's energy, and mustn't be so high that another phase would grow instead. From the competing phases that the structure search had relaxed in its learned potential, those that bound this region were picked, with the pure elements, and calculated with the supercells' settings. Each takes the form that that potential puts lowest at 0 K, or a nearly equal one, so molecular elements are solids or lone molecules with no thermal energy. A phase whose cell had already been relaxed in DFT, for the crystal's stability, keeps that cell, and only its atoms move.

VASP's last line for each phase is this, with the cell that it's for.

```
Hg3             1 F= -.14716572E+03 E0= -.14716425E+03  d E =-.293838E-02
I4Hg2           1 F= -.19741761E+03 E0= -.19741761E+03  d E =-.333322E-21
Sr4I8           1 F= -.27737356E+03 E0= -.27737356E+03  d E =-.811588E-11
Cu2I4Hg1        1 F= -.16925981E+03 E0= -.16925981E+03  d E =-.234192E-11
Au1             1 F= -.50386404E+02 E0= -.50385856E+02  d E =-.109578E-02
Cu4I4           1 F= -.14102979E+03 E0= -.14102979E+03  d E =-.131456E-21
Cu1             1 F= -.10538473E+02 E0= -.10537720E+02  d E =-.150611E-02
Sr1             1 F= -.14836119E+02 E0= -.14831799E+02  d E =-.864043E-02
I24Au8          1 F= -.98908156E+03 E0= -.98908156E+03  d E =-.778823E-11
Cu5I6           1 F= -.20116346E+03 E0= -.20115161E+03  d E =-.236999E-01
I4              1 F= -.97364301E+02 E0= -.97364301E+02  d E =-.122608E-12
Cu2I8Au2        1 F= -.31794797E+03 E0= -.31794794E+03  d E =-.612119E-04
```

A phase's energy is its E0 over its atoms, and its formation energy is that less the pure elements' in the same proportions. For the crystal that is −30.2287 − (0.0526 × (−14.8318) + 0.0526 × (−10.5377) + 0.1579 × (−49.0548) + 0.1053 × (−50.3859) + 0.6316 × (−24.3411)) = −0.471 eV per atom.

| Phase | Space group | Energy (eV/atom) | Formation energy (eV/atom) | In the learned potential | Source |
|---|---|---|---|---|---|
| Hg | P-1 | −49.0548 | 0.000 | 0.000 | DFT |
| HgI₂ | P4_2/nmc | −32.9029 | −0.324 | −0.369 | DFT |
| SrI₂ | Pnma | −23.1145 | −1.943 | −1.972 | DFT |
| Cu₂HgI₄ | I-42m | −24.1800 | −0.252 | −0.344 | DFT |
| Au | Fm-3m | −50.3859 | 0.000 | 0.000 | DFT |
| CuI | F-43m | −17.6287 | −0.189 | −0.319 | DFT |
| Cu | Fm-3m | −10.5377 | 0.000 | 0.000 | DFT |
| Sr | Fm-3m | −14.8318 | 0.000 | 0.000 | DFT |
| AuI₃ | P2_1/c | −30.9088 | −0.057 | −0.006 | DFT |
| Cu₅I₆ | C2 | −18.2865 | −0.220 | −0.295 | DFT |
| I | Cmce | −24.3411 | 0.000 | 0.000 | DFT |
| CuAuI₄ | C2/c | −26.4957 | −0.114 | −0.112 | DFT |
| SrCuHg₃Au₂I₁₂ | P1 | −30.2287 | −0.471 |  | DFT |

With these settings the crystal lies 26 meV per atom above a mixture of HgI₂, SrI₂, Au, AuI₃ and Cu₅I₆, so no chemical potentials make it stable. A choice has to be made, and the one made here is to raise every other phase by those 26 meV per atom. The crystal then just touches that mixture, and the potentials can move only as far as the mixture's own can. This describes a metastable crystal that is kept from splitting, and a potential can exceed its pure element's by that much.

Writing Δμ for a potential less the pure element's, the crystal requires 0.0526 Δμ(Sr) + 0.0526 Δμ(Cu) + 0.1579 Δμ(Hg) + 0.1053 Δμ(Au) + 0.6316 Δμ(I) = −0.471 eV. The region's corners are these, in eV.

| Δμ(Sr) | Δμ(Cu) | Δμ(Hg) | Δμ(Au) | Δμ(I) | Phases that it touches |
|---|---|---|---|---|---|
| −5.65 | −0.37 | −0.80 | 0.03 | −0.05 | HgI₂, SrI₂, Au, AuI₃, Cu₅I₆, CuAuI₄ |

So the neighbouring phases leave the potentials no room, and there is only one condition, fixed by those rival phases.

### Choosing each defect's site

The small cell has 19 distinct sites, and the widest corners of the atoms' Voronoi cells give 8 distinct voids. Its vectors are (4.354, 0.002, −0.007), (1.449, 8.109, 0.025) and (0.420, 3.609, 20.218) Å.

| Site | Fractional coordinates | In the small cell | Nearest atom (Å) |
|---|---|---|---|
| Sr1 | 0.898 0.530 0.003 | 1 |  |
| Cu1 | 0.374 0.647 0.848 | 1 |  |
| Hg1 | 0.378 0.794 0.348 | 1 |  |
| Hg2 | 0.630 0.185 0.184 | 1 |  |
| Hg3 | 0.117 0.440 0.519 | 1 |  |
| Au1 | 0.756 0.099 0.666 | 1 |  |
| Au2 | 0.487 0.923 0.773 | 1 |  |
| I1 | 0.995 0.835 0.450 | 1 |  |
| I2 | 0.342 0.013 0.593 | 1 |  |
| I3 | 0.309 0.837 0.936 | 1 |  |
| I4 | 0.263 0.200 0.289 | 1 |  |
| I5 | 0.027 0.107 0.089 | 1 |  |
| I6 | 0.462 0.344 0.917 | 1 |  |
| I7 | 0.814 0.729 0.259 | 1 |  |
| I8 | 0.032 0.181 0.767 | 1 |  |
| I9 | 0.742 0.356 0.433 | 1 |  |
| I10 | 0.467 0.492 0.617 | 1 |  |
| I11 | 0.380 0.557 0.119 | 1 |  |
| I12 | 0.895 0.650 0.769 | 1 |  |
| void 1 | 0.679 0.847 0.056 | 1 | 3 |
| void 2 | 0.923 0.762 0.624 | 1 | 2.97 |
| void 3 | 0.604 0.868 0.123 | 1 | 2.92 |
| void 4 | 0.416 0.078 0.429 | 1 | 2.91 |
| void 5 | 0.801 0.793 0.116 | 1 | 2.89 |
| void 6 | 0.455 0.413 0.758 | 1 | 2.86 |
| void 7 | 0.745 0.016 0.980 | 1 | 2.85 |
| void 8 | 0.556 0.042 0.010 | 1 | 2.82 |

Every vacancy, interstitial and antisite was first relaxed, shaken and neutral, in the potential PET-MAD, with the far atoms held, and the lowest site of each kind went on to DFT. The table gives the energy that it returned for each, in eV, with a star where the relaxation hadn't ended. The perfect supercell's was −132.849.

| Defect | Sites | Chosen |
|---|---|---|
| Sr vacancy | Sr1 −124.195 | Sr1 |
| Sr-on-Cu antisite | Cu1 −134.275* | Cu1 |
| Sr-on-Hg antisite | Hg1 −138.443; Hg2 −138.420; Hg3 −138.551 | Hg3 |
| Sr-on-Au antisite | Au1 −135.680; Au2 −135.457* | Au1 |
| Sr-on-I antisite | I1 −136.022*; I2 −135.942; I3 −135.289; I4 −135.514; I5 −135.263*; I6 −134.538; I7 −135.841; I8 −136.355*; I9 −135.773*; I10 −135.791; I11 −135.038*; I12 −135.303* | I8 |
| Cu vacancy | Cu1 −127.771 | Cu1 |
| Cu-on-Sr antisite | Sr1 −129.406 | Sr1 |
| Cu-on-Hg antisite | Hg1 −135.693; Hg2 −135.673; Hg3 −135.732* | Hg3 |
| Cu-on-Au antisite | Au1 −133.642; Au2 −133.601 | Au1 |
| Cu-on-I antisite | I1 −133.621; I2 −134.020; I3 −132.661*; I4 −133.480; I5 −132.597*; I6 −131.996; I7 −133.767*; I8 −133.637*; I9 −132.831*; I10 −133.721*; I11 −133.011*; I12 −133.245 | I2 |
| Hg vacancy | Hg1 −129.957; Hg2 −129.887; Hg3 −130.243 | Hg3 |
| Hg-on-Sr antisite | Sr1 −126.309 | Sr1 |
| Hg-on-Cu antisite | Cu1 −128.956 | Cu1 |
| Hg-on-Au antisite | Au1 −130.319; Au2 −129.957 | Au1 |
| Hg-on-I antisite | I1 −131.222; I2 −131.443; I3 −130.914; I4 −131.028; I5 −130.778*; I6 −130.681; I7 −131.141*; I8 −131.089*; I9 −131.097; I10 −131.143; I11 −130.875; I12 −130.938 | I2 |
| Au vacancy | Au1 −128.588; Au2 −128.963 | Au2 |
| Au-on-Sr antisite | Sr1 −128.688 | Sr1 |
| Au-on-Cu antisite | Cu1 −131.752 | Cu1 |
| Au-on-Hg antisite | Hg1 −134.957; Hg2 −135.077; Hg3 −134.984 | Hg2 |
| Au-on-I antisite | I1 −133.461; I2 −133.521*; I3 −132.871; I4 −133.358; I5 −133.027; I6 −132.587; I7 −133.312; I8 −133.372*; I9 −133.237; I10 −133.541; I11 −132.974*; I12 −133.226 | I10 |
| I vacancy | I1 −130.189; I2 −130.471; I3 −130.240; I4 −130.246; I5 −130.045; I6 −129.890; I7 −130.297; I8 −130.157; I9 −130.412; I10 −130.513; I11 −130.334; I12 −129.709 | I10 |
| I-on-Sr antisite | Sr1 −125.718 | Sr1 |
| I-on-Cu antisite | Cu1 −128.405 | Cu1 |
| I-on-Hg antisite | Hg1 −132.133; Hg2 −132.099; Hg3 −132.083 | Hg1 |
| I-on-Au antisite | Au1 −129.988; Au2 −129.760 | Au1 |
| Sr interstitial | void 1 −138.701; void 2 −139.338; void 3 −138.732; void 4 −139.400; void 5 −138.755; void 6 −138.240; void 7 −138.438*; void 8 −138.529 | void 4 |
| Cu interstitial | void 1 −136.701; void 2 −137.158; void 3 −136.891; void 4 −137.017; void 5 −136.915; void 6 −136.992*; void 7 −136.726; void 8 −136.625 | void 2 |
| Hg interstitial | void 1 −132.843; void 2 −133.437; void 3 −132.876; void 4 −133.345; void 5 −132.885; void 6 −132.633; void 7 −132.695; void 8 −132.690 | void 2 |
| Au interstitial | void 1 −135.928; void 2 −136.212; void 3 −136.051*; void 4 −135.975; void 5 −135.989; void 6 −136.008*; void 7 −135.841; void 8 −135.845 | void 2 |
| I interstitial | void 1 −133.196; void 2 −133.153; void 3 −133.239; void 4 −133.368*; void 5 −133.240; void 6 −132.091*; void 7 −133.187; void 8 −133.196 | void 4 |

Together these 135 relaxations took 3 min of wall time on 60 CPU cores.

### The defects, one by one

Each energy's error bar adds these in quadrature, in this order: its change with the second sampling of k, and the energy that the optimiser still expected to gain, or that of the last three steps where a large force was left. The sum goes up to the next 0.01 eV, unless it's within 0.003 eV of the one below, and is never under 0.01 eV. In VASP's lines F is the free energy and E0 the energy without smearing, which is the one used, and the count of steps starts again whenever the program did.

#### The Sr vacancy, on site Sr1

##### Charge 0

VASP printed this energy after each step of the relaxation, in eV, and then these last iterations.

```
   1 F= -.17013940E+04 E0= -.17013285E+04  d E =-.131007E+00
   1 F= -.17015122E+04 E0= -.17014523E+04  d E =-.170151E+04
   2 F= -.17015967E+04 E0= -.17015439E+04  d E =-.170160E+04
   3 F= -.17016817E+04 E0= -.17016398E+04  d E =-.170168E+04
   4 F= -.17017488E+04 E0= -.17017119E+04  d E =-.170175E+04
   5 F= -.17018096E+04 E0= -.17017758E+04  d E =-.170181E+04
   6 F= -.17018391E+04 E0= -.17018056E+04  d E =-.170184E+04
   7 F= -.17018591E+04 E0= -.17018267E+04  d E =-.170186E+04
   8 F= -.17018722E+04 E0= -.17018413E+04  d E =-.170187E+04
   9 F= -.17018820E+04 E0= -.17018518E+04  d E =-.170188E+04
  10 F= -.17018909E+04 E0= -.17018607E+04  d E =-.170189E+04
  11 F= -.17018977E+04 E0= -.17018674E+04  d E =-.170190E+04
  12 F= -.17019017E+04 E0= -.17018719E+04  d E =-.170190E+04
  13 F= -.17019051E+04 E0= -.17018756E+04  d E =-.170191E+04
  14 F= -.17018970E+04 E0= -.17018685E+04  d E =-.170190E+04
  15 F= -.17019011E+04 E0= -.17018723E+04  d E =-.170190E+04
  16 F= -.17019012E+04 E0= -.17018712E+04  d E =-.170190E+04
  17 F= -.17019099E+04 E0= -.17018804E+04  d E =-.170191E+04
  18 F= -.17019092E+04 E0= -.17018802E+04  d E =-.170191E+04
   1 F= -.17019114E+04 E0= -.17018822E+04  d E =-.583271E-01
   1 F= -.17018246E+04 E0= -.17017913E+04  d E =-.667103E-01
   1 F= -.17019106E+04 E0= -.17018808E+04  d E =-.597534E-01

       N       E                     dE             d eps       ncg     rms          rms(c)
...
DAV:  16    -0.170190988294E+04    0.31183E-01   -0.85503E-02  3150   0.343E+00    0.682E-01
DAV:  17    -0.170191244717E+04   -0.25642E-02   -0.16509E-02  2970   0.486E-01    0.574E-01
DAV:  18    -0.170191171551E+04    0.73167E-03   -0.76496E-04  2565   0.247E-01    0.455E-01
DAV:  19    -0.170191106416E+04    0.65134E-03   -0.21873E-03  2880   0.218E-01    0.213E-01
DAV:  20    -0.170191073643E+04    0.32773E-03   -0.14356E-03  2955   0.345E-01    0.205E-01
DAV:  21    -0.170191064171E+04    0.94721E-04   -0.67547E-04  2235   0.164E-01
   1 F= -.17019106E+04 E0= -.17018808E+04  d E =-.597534E-01

  free  energy   TOTEN  =     -1701.91064171 eV
  energy  without entropy=    -1701.85088827  energy(sigma->0) =    -1701.88076499
```

It started from PET-MAD's structure, slightly shaken. In 22 steps F fell by 0.52 eV, E0 ended at −1701.8808 eV, and the largest force ended at 0.042 eV/Å.

Its atoms are Cu 1 to 3, Sr 4 to 5, I 6 to 41, Au 42 to 47 and Hg 48 to 56. These are the relaxed atoms nearest to the defect, and any others that moved far.

| Atom | From the defect (Å) | Offset x, y, z (Å) | Moved (Å) |
|---|---|---|---|
| I40 | 3.13 | −2.06 0.75 2.23 | 0.20 |
| I16 | 3.14 | 2.12 0.79 2.18 | 0.25 |
| I11 | 3.17 | 1.98 −1.74 −1.75 | 0.20 |
| I32 | 3.26 | −1.89 2.20 −1.49 | 0.30 |
| I35 | 3.51 | −2.26 −1.91 −1.88 | 0.20 |
| Cu1 | 3.54 | 1.83 0.46 −3.00 | 0.38 |
| I8 | 3.79 | 2.54 2.38 −1.50 | 0.38 |
| Cu3 | 3.88 | −2.25 0.28 −3.15 | 0.14 |
| I10 | 3.91 | −0.08 −3.43 1.88 | 0.36 |
| Hg49 | 4.18 | 2.15 −1.88 3.04 | 0.91 |
| Hg55 | 4.19 | −1.88 −1.87 3.24 | 0.59 |
| Sr5 | 4.19 | −4.19 −0.06 −0.08 | 0.20 |
| Sr4 | 4.26 | 4.26 −0.11 −0.07 | 0.18 |
| I41 | 4.82 | 0.03 0.31 −4.81 | 0.20 |
| Au47 | 5.23 | −1.40 2.50 −4.37 | 0.30 |
| Hg52 | 6.83 | −0.53 5.93 3.35 | 0.53 |
| I25 | 7.10 | −3.07 4.57 −4.49 | 0.32 |
| Au44 | 7.49 | −0.29 3.71 −6.50 | 0.57 |
| Hg54 | 7.80 | −2.00 3.50 6.68 | 0.43 |
| Hg48 | 7.94 | 2.40 3.61 6.65 | 0.46 |
| Hg51 | 7.99 | 0.92 −4.48 6.55 | 0.54 |
| Au46 | 8.08 | −1.71 −4.44 −6.53 | 0.52 |
| Au42 | 8.36 | 2.71 −4.37 −6.60 | 0.49 |
| I6 | 10.00 | −0.10 −4.10 9.12 | 0.32 |

E_defect − E_perfect = −1701.8808 − (−1723.0523) = 21.172 eV.

With the second sampling of k the same atoms gave this.

```
   1 F= -.17019403E+04 E0= -.17019163E+04  d E =-.479954E-01
```

There the difference is −1701.9163 − (−1723.0526) = 21.136 eV, which is the one used, as that mesh is denser. The error bar is √(0.035² + 0.002²), which is rounded to 0.04 eV.

Against the pure elements, E_f = 21.136 + (−14.832) = 6.30 ± 0.04 eV. It becomes 6.30 + (−5.65) = 0.65 eV when fixed by the rival phases.

#### The Sr-on-Cu antisite, on site Cu1

##### Charge 0

VASP printed this energy after each step of the relaxation, in eV, and then these last iterations.

```
   1 F= -.17313222E+04 E0= -.17312879E+04  d E =-.685142E-01
   1 F= -.17314676E+04 E0= -.17314348E+04  d E =-.173147E+04
   2 F= -.17315112E+04 E0= -.17314794E+04  d E =-.173151E+04
   3 F= -.17315301E+04 E0= -.17314988E+04  d E =-.173153E+04
   4 F= -.17315412E+04 E0= -.17315100E+04  d E =-.173154E+04
   5 F= -.17315483E+04 E0= -.17315171E+04  d E =-.173155E+04
   6 F= -.17315531E+04 E0= -.17315224E+04  d E =-.173155E+04
   7 F= -.17315574E+04 E0= -.17315267E+04  d E =-.173156E+04
   8 F= -.17315583E+04 E0= -.17315283E+04  d E =-.173156E+04
   9 F= -.17315611E+04 E0= -.17315312E+04  d E =-.173156E+04
  10 F= -.17315587E+04 E0= -.17315288E+04  d E =-.173156E+04
  11 F= -.17315621E+04 E0= -.17315322E+04  d E =-.173156E+04
   1 F= -.17315632E+04 E0= -.17315334E+04  d E =-.595570E-01

       N       E                     dE             d eps       ncg     rms          rms(c)
...
DAV:   5    -0.173157196974E+04    0.23559E-01   -0.30053E-01  3270   0.523E+00    0.119E+00
DAV:   6    -0.173156303815E+04    0.89316E-02   -0.11935E-01  3375   0.268E+00    0.507E-01
DAV:   7    -0.173156352822E+04   -0.49007E-03   -0.15606E-02  3330   0.786E-01    0.350E-01
DAV:   8    -0.173156328760E+04    0.24061E-03   -0.36933E-03  3240   0.515E-01    0.195E-01
DAV:   9    -0.173156326262E+04    0.24982E-04   -0.18467E-03  2700   0.399E-01    0.114E-01
DAV:  10    -0.173156322338E+04    0.39244E-04   -0.65894E-04  2280   0.222E-01
   1 F= -.17315632E+04 E0= -.17315334E+04  d E =-.595570E-01

  free  energy   TOTEN  =     -1731.56322338 eV
  energy  without entropy=    -1731.50366635  energy(sigma->0) =    -1731.53344486
```

It started from PET-MAD's structure, slightly shaken. In 13 steps F fell by 0.24 eV, E0 ended at −1731.5334 eV, and the largest force ended at 0.027 eV/Å.

Its atoms are Cu 1 to 2, Sr 3 to 6, I 7 to 42, Au 43 to 48 and Hg 49 to 57. These are the relaxed atoms nearest to the defect, and any others that moved far.

| Atom | From the defect (Å) | Offset x, y, z (Å) | Moved (Å) |
|---|---|---|---|
| Sr5 (the defect's) | 0.00 | 0.00 0.00 0.00 | 1.77 |
| I36 | 3.15 | −0.09 −1.37 2.83 | 0.89 |
| I30 | 3.18 | −2.68 1.25 −1.15 | 0.62 |
| I42 | 3.19 | 2.50 1.54 −1.25 | 0.71 |
| I14 | 3.36 | 2.12 −2.45 −0.91 | 0.20 |
| I33 | 3.37 | −0.09 2.59 2.15 | 0.95 |
| I38 | 3.41 | −2.24 −2.47 −0.70 | 0.12 |
| Au48 | 3.72 | 0.87 3.53 −0.78 | 0.20 |
| I40 | 3.75 | −0.01 −0.36 −3.73 | 0.20 |
| Cu1 | 4.59 | 4.26 1.50 0.77 | 0.11 |
| Au44 | 4.62 | −0.61 −4.53 −0.63 | 0.13 |
| Sr6 | 4.66 | 2.06 0.88 4.08 | 0.27 |
| I12 | 4.72 | 4.16 −0.74 2.12 | 0.16 |
| Sr4 | 4.74 | −2.29 0.89 4.05 | 0.26 |
| Au46 | 5.03 | −3.44 3.65 −0.36 | 0.36 |
| Au45 | 5.68 | −3.71 −3.12 −2.95 | 0.48 |

These pairs are much closer than any of their kind in the perfect crystal: Sr–Au at 3.72 Å.

E_defect − E_perfect = −1731.5334 − (−1723.0523) = −8.481 eV.

With the second sampling of k the same atoms gave this.

```
   1 F= -.17315627E+04 E0= -.17315306E+04  d E =-.640515E-01
```

There the difference is −1731.5306 − (−1723.0526) = −8.478 eV, which is the one used, as that mesh is denser. The error bar is √(0.003² + 0.001²), which is rounded to 0.01 eV.

Against the pure elements, E_f = −8.478 − (−14.832) + (−10.538) = −4.18 ± 0.01 eV. It becomes −4.18 − (−5.65) + (−0.37) = 1.10 eV when fixed by the rival phases.

#### The Sr-on-Hg antisite, on site Hg3

##### Charge 0

VASP printed this energy after each step of the relaxation, in eV, and then these last iterations.

```
   1 F= -.16932063E+04 E0= -.16931637E+04  d E =-.851859E-01
   1 F= -.16933247E+04 E0= -.16932816E+04  d E =-.169332E+04
   2 F= -.16933640E+04 E0= -.16933212E+04  d E =-.169336E+04
   3 F= -.16933825E+04 E0= -.16933398E+04  d E =-.169338E+04
   4 F= -.16933931E+04 E0= -.16933506E+04  d E =-.169339E+04
   5 F= -.16933994E+04 E0= -.16933570E+04  d E =-.169340E+04
   6 F= -.16934029E+04 E0= -.16933606E+04  d E =-.169340E+04
   1 F= -.16934053E+04 E0= -.16933630E+04  d E =-.846891E-01

       N       E                     dE             d eps       ncg     rms          rms(c)
...
DAV:   5    -0.169340768609E+04    0.26939E-02   -0.96180E-02  3360   0.281E+00    0.592E-01
DAV:   6    -0.169340557616E+04    0.21099E-02   -0.34350E-02  3210   0.190E+00    0.372E-01
DAV:   7    -0.169340564918E+04   -0.73025E-04   -0.78709E-03  2955   0.584E-01    0.292E-01
DAV:   8    -0.169340562949E+04    0.19689E-04   -0.55450E-03  2505   0.734E-01    0.242E-01
DAV:   9    -0.169340533382E+04    0.29568E-03   -0.25015E-03  2445   0.486E-01    0.885E-02
DAV:  10    -0.169340534049E+04   -0.66713E-05   -0.34575E-04  1875   0.169E-01
   1 F= -.16934053E+04 E0= -.16933630E+04  d E =-.846891E-01

  free  energy   TOTEN  =     -1693.40534049 eV
  energy  without entropy=    -1693.32065135  energy(sigma->0) =    -1693.36299592
```

It started from PET-MAD's structure, slightly shaken. In 8 steps F fell by 0.20 eV, E0 ended at −1693.3630 eV, and the largest force ended at 0.020 eV/Å.

Its atoms are Cu 1 to 3, Sr 4 to 7, I 8 to 43, Au 44 to 49 and Hg 50 to 57. These are the relaxed atoms nearest to the defect, and any others that moved far.

| Atom | From the defect (Å) | Offset x, y, z (Å) | Moved (Å) |
|---|---|---|---|
| Sr7 (the defect's) | 0.00 | 0.00 0.00 0.00 | 0.20 |
| I28 | 3.16 | −2.10 −0.82 −2.21 | 0.58 |
| I41 | 3.18 | 2.03 1.07 2.20 | 0.41 |
| I40 | 3.28 | 2.65 −0.78 −1.77 | 0.06 |
| I29 | 3.32 | −2.60 0.97 1.82 | 0.13 |
| I33 | 3.33 | 0.61 −2.96 1.38 | 0.15 |
| I20 | 3.35 | 0.11 3.03 −1.41 | 0.09 |
| Au46 | 4.07 | −1.96 −2.02 2.94 | 0.08 |
| Au48 | 4.16 | 2.37 −1.73 2.95 | 0.35 |
| Hg55 | 4.23 | −4.22 0.14 −0.27 | 0.22 |
| Hg52 | 4.43 | 4.42 0.27 0.03 | 0.14 |
| Hg56 | 4.62 | 1.56 2.41 −3.61 | 0.15 |
| Hg53 | 4.97 | −2.76 2.14 −3.54 | 0.29 |
| I39 | 5.10 | −0.54 −1.04 4.96 | 0.01 |
| I23 | 7.06 | −4.32 −2.75 −4.86 | 0.33 |

These pairs are much closer than any of their kind in the perfect crystal: Au–Sr at 4.07 Å and Au–Sr at 4.16 Å.

E_defect − E_perfect = −1693.3630 − (−1723.0523) = 29.689 eV.

With the second sampling of k the same atoms gave this.

```
   1 F= -.16934089E+04 E0= -.16933673E+04  d E =-.831518E-01
```

There the difference is −1693.3673 − (−1723.0526) = 29.685 eV, which is the one used, as that mesh is denser. The error bar is √(0.004² + 0.002²), which is rounded to 0.01 eV.

Against the pure elements, E_f = 29.685 − (−14.832) + (−49.055) = −4.54 ± 0.01 eV. It becomes −4.54 − (−5.65) + (−0.80) = 0.32 eV when fixed by the rival phases.

#### The Sr-on-Au antisite, on site Au1

##### Charge 0

VASP printed this energy after each step of the relaxation, in eV, and then these last iterations.

```
   1 F= -.16924035E+04 E0= -.16923739E+04  d E =-.590960E-01
   1 F= -.16925413E+04 E0= -.16925139E+04  d E =-.169254E+04
   2 F= -.16926201E+04 E0= -.16925946E+04  d E =-.169262E+04
   3 F= -.16926404E+04 E0= -.16926156E+04  d E =-.169264E+04
   4 F= -.16926528E+04 E0= -.16926283E+04  d E =-.169265E+04
   5 F= -.16926618E+04 E0= -.16926381E+04  d E =-.169266E+04
   6 F= -.16926683E+04 E0= -.16926454E+04  d E =-.169267E+04
   7 F= -.16926697E+04 E0= -.16926480E+04  d E =-.169267E+04
   8 F= -.16926728E+04 E0= -.16926510E+04  d E =-.169267E+04
   9 F= -.16926749E+04 E0= -.16926532E+04  d E =-.169267E+04
   1 F= -.16926762E+04 E0= -.16926547E+04  d E =-.430374E-01

       N       E                     dE             d eps       ncg     rms          rms(c)
...
DAV:   4    -0.169267642992E+04    0.40613E-01   -0.31708E-01  2880   0.511E+00    0.796E-01
DAV:   5    -0.169268011360E+04   -0.36837E-02   -0.80268E-02  3285   0.269E+00    0.649E-01
DAV:   6    -0.169267595164E+04    0.41620E-02   -0.38291E-02  3360   0.195E+00    0.254E-01
DAV:   7    -0.169267629595E+04   -0.34431E-03   -0.42453E-03  3045   0.146E-01    0.174E-01
DAV:   8    -0.169267618080E+04    0.11515E-03   -0.67469E-04  2130   0.278E-01    0.745E-02
DAV:   9    -0.169267617572E+04    0.50782E-05   -0.22077E-04  1350   0.118E-01
   1 F= -.16926762E+04 E0= -.16926547E+04  d E =-.430374E-01

  free  energy   TOTEN  =     -1692.67617572 eV
  energy  without entropy=    -1692.63313830  energy(sigma->0) =    -1692.65465701
```

It started from PET-MAD's structure, slightly shaken. In 11 steps F fell by 0.27 eV, E0 ended at −1692.6547 eV, and the largest force ended at 0.023 eV/Å.

Its atoms are Cu 1 to 3, Sr 4 to 7, I 8 to 43, Au 44 to 48 and Hg 49 to 57. These are the relaxed atoms nearest to the defect, and any others that moved far.

| Atom | From the defect (Å) | Offset x, y, z (Å) | Moved (Å) |
|---|---|---|---|
| Sr7 (the defect's) | 0.00 | 0.00 0.00 0.00 | 0.30 |
| I33 | 3.15 | −2.56 −1.09 −1.47 | 0.42 |
| I15 | 3.15 | 1.26 1.24 2.61 | 0.47 |
| I9 | 3.22 | 2.55 −1.24 −1.52 | 0.52 |
| Au45 | 3.29 | −1.63 −1.02 2.68 | 0.34 |
| I41 | 3.32 | −0.96 3.06 −0.84 | 0.09 |
| Au47 | 3.72 | 2.71 −0.93 2.38 | 0.14 |
| I19 | 3.76 | −0.16 −3.09 2.13 | 0.25 |
| I39 | 3.91 | −3.06 1.10 2.18 | 0.21 |
| Au44 | 4.11 | 4.10 0.05 0.19 | 0.08 |
| Hg51 | 4.33 | 1.93 2.32 −3.11 | 0.38 |
| Hg57 | 4.39 | −2.65 2.15 −2.77 | 0.08 |
| I17 | 4.45 | 3.28 2.89 −0.80 | 0.16 |
| Au46 | 4.52 | −4.51 −0.12 0.28 | 0.15 |

These pairs are much closer than any of their kind in the perfect crystal: Au–Sr at 3.29 Å, Au–Sr at 3.72 Å and Au–Sr at 4.11 Å.

E_defect − E_perfect = −1692.6547 − (−1723.0523) = 30.398 eV.

With the second sampling of k the same atoms gave this.

```
   1 F= -.16926806E+04 E0= -.16926591E+04  d E =-.429367E-01
```

There the difference is −1692.6591 − (−1723.0526) = 30.393 eV, which is the one used, as that mesh is denser. The error bar is √(0.004² + 0.001²), which is rounded to 0.01 eV.

Against the pure elements, E_f = 30.393 − (−14.832) + (−50.386) = −5.16 ± 0.01 eV. It becomes −5.16 − (−5.65) + (0.03) = 0.52 eV when fixed by the rival phases.

#### The Sr-on-I antisite, on site I8

##### Charge 0

VASP printed this energy after each step of the relaxation, in eV, and then these last iterations.

```
   1 F= -.17169217E+04 E0= -.17169017E+04  d E =-.400859E-01
   1 F= -.17171451E+04 E0= -.17171275E+04  d E =-.171715E+04
   2 F= -.17172462E+04 E0= -.17172339E+04  d E =-.171725E+04
   3 F= -.17173040E+04 E0= -.17172976E+04  d E =-.171730E+04
   4 F= -.17173408E+04 E0= -.17173371E+04  d E =-.171734E+04
   5 F= -.17173734E+04 E0= -.17173718E+04  d E =-.171737E+04
   6 F= -.17173993E+04 E0= -.17173980E+04  d E =-.171740E+04
   7 F= -.17174213E+04 E0= -.17174204E+04  d E =-.171742E+04
   8 F= -.17174362E+04 E0= -.17174359E+04  d E =-.171744E+04
   9 F= -.17174470E+04 E0= -.17174467E+04  d E =-.171745E+04
  10 F= -.17174564E+04 E0= -.17174559E+04  d E =-.171746E+04
  11 F= -.17174636E+04 E0= -.17174630E+04  d E =-.171746E+04
  12 F= -.17174693E+04 E0= -.17174687E+04  d E =-.171747E+04
  13 F= -.17174766E+04 E0= -.17174760E+04  d E =-.171748E+04
  14 F= -.17174812E+04 E0= -.17174806E+04  d E =-.171748E+04
  15 F= -.17174852E+04 E0= -.17174846E+04  d E =-.171749E+04
  16 F= -.17174877E+04 E0= -.17174871E+04  d E =-.171749E+04
  17 F= -.17174903E+04 E0= -.17174898E+04  d E =-.171749E+04
  18 F= -.17174922E+04 E0= -.17174916E+04  d E =-.171749E+04
   1 F= -.17174937E+04 E0= -.17174931E+04  d E =-.106719E-02
   1 F= -.17173618E+04 E0= -.17173615E+04  d E =-.594903E-03
   1 F= -.17174938E+04 E0= -.17174933E+04  d E =-.104018E-02

       N       E                     dE             d eps       ncg     rms          rms(c)
...
DAV:   9    -0.171749751018E+04    0.11805E-02   -0.19575E-01  3270   0.411E+00    0.105E+00
DAV:  10    -0.171749380548E+04    0.37047E-02   -0.46109E-02  3375   0.245E+00    0.731E-01
DAV:  11    -0.171749355194E+04    0.25354E-03   -0.75913E-03  3105   0.563E-01    0.413E-01
DAV:  12    -0.171749411808E+04   -0.56615E-03   -0.45091E-03  3390   0.620E-01    0.209E-01
DAV:  13    -0.171749382060E+04    0.29749E-03   -0.20679E-03  2955   0.472E-01    0.139E-01
DAV:  14    -0.171749377970E+04    0.40896E-04   -0.25262E-04  1890   0.149E-01
   1 F= -.17174938E+04 E0= -.17174933E+04  d E =-.104018E-02

  free  energy   TOTEN  =     -1717.49377970 eV
  energy  without entropy=    -1717.49273952  energy(sigma->0) =    -1717.49325961
```

It started from PET-MAD's structure, slightly shaken. In 22 steps F fell by 0.57 eV, E0 ended at −1717.4933 eV, and the largest force ended at 0.045 eV/Å.

Its atoms are Cu 1 to 3, Sr 4 to 7, I 8 to 42, Au 43 to 48 and Hg 49 to 57. These are the relaxed atoms nearest to the defect, and any others that moved far.

| Atom | From the defect (Å) | Offset x, y, z (Å) | Moved (Å) |
|---|---|---|---|
| Sr7 (the defect's) | 0.00 | 0.00 0.00 0.00 | 1.45 |
| I29 | 3.26 | −1.52 1.18 −2.63 | 0.41 |
| Au44 | 3.27 | 1.29 −2.87 0.90 | 1.21 |
| Au45 | 3.29 | −0.14 −2.98 −1.37 | 1.00 |
| I31 | 3.29 | 0.98 3.08 0.59 | 0.33 |
| I27 | 3.42 | −3.22 −1.02 0.54 | 0.29 |
| I25 | 3.58 | −1.12 0.68 3.33 | 0.35 |
| I40 | 3.61 | 2.65 0.98 −2.25 | 0.53 |
| Au48 | 3.72 | −1.75 −3.18 0.80 | 0.23 |
| Au47 | 3.78 | 3.07 −1.96 −1.00 | 0.93 |
| Cu2 | 3.99 | −1.54 3.01 2.12 | 0.23 |
| I19 | 4.55 | −3.55 2.79 0.54 | 0.13 |
| I33 | 4.73 | 1.94 −3.03 −3.08 | 0.11 |
| I37 | 4.75 | 2.92 0.78 3.66 | 0.14 |
| Hg57 | 4.86 | 1.42 0.42 −4.63 | 0.31 |
| I15 | 4.93 | 4.73 −1.13 0.84 | 0.56 |
| I10 | 4.99 | 1.53 −3.10 3.60 | 0.37 |
| I21 | 5.03 | −2.26 −3.32 −3.03 | 0.36 |
| Hg54 | 5.08 | −2.77 −0.75 −4.19 | 0.95 |
| Au46 | 5.12 | −0.83 5.02 0.53 | 0.40 |
| Au43 | 5.42 | −5.00 −1.60 −1.33 | 0.53 |
| I42 | 5.65 | −0.64 −5.57 0.73 | 0.30 |
| I17 | 6.40 | −5.87 1.06 −2.34 | 0.34 |
| Hg51 | 7.30 | 5.87 −0.25 −4.33 | 0.44 |

These pairs are much closer than any of their kind in the perfect crystal: Au–Sr at 3.27 Å, Au–Sr at 3.29 Å, Sr–Au at 3.72 Å and Sr–Au at 3.78 Å.

E_defect − E_perfect = −1717.4933 − (−1723.0523) = 5.559 eV.

With the second sampling of k the same atoms gave this.

```
   1 F= -.17175061E+04 E0= -.17175058E+04  d E =-.738953E-03
```

There the difference is −1717.5058 − (−1723.0526) = 5.547 eV, which is the one used, as that mesh is denser. The error bar is √(0.012² + 0.002²), which is rounded to 0.01 eV.

Against the pure elements, E_f = 5.547 − (−14.832) + (−24.341) = −3.96 ± 0.01 eV. It becomes −3.96 − (−5.65) + (−0.05) = 1.64 eV when fixed by the rival phases.

#### The Cu vacancy, on site Cu1

##### Charge 0

VASP printed this energy after each step of the relaxation, in eV, and then these last iterations.

```
   1 F= -.17119275E+04 E0= -.17118852E+04  d E =-.847007E-01
   1 F= -.17119722E+04 E0= -.17119317E+04  d E =-.171197E+04
   2 F= -.17120013E+04 E0= -.17119611E+04  d E =-.171200E+04
   3 F= -.17120173E+04 E0= -.17119769E+04  d E =-.171202E+04
   4 F= -.17120303E+04 E0= -.17119899E+04  d E =-.171203E+04
   5 F= -.17120374E+04 E0= -.17119968E+04  d E =-.171204E+04
   6 F= -.17120308E+04 E0= -.17119906E+04  d E =-.171203E+04
   7 F= -.17120479E+04 E0= -.17120070E+04  d E =-.171205E+04
   8 F= -.17120519E+04 E0= -.17120109E+04  d E =-.171205E+04
   9 F= -.17120587E+04 E0= -.17120176E+04  d E =-.171206E+04
  10 F= -.17120622E+04 E0= -.17120217E+04  d E =-.171206E+04
  11 F= -.17120682E+04 E0= -.17120275E+04  d E =-.171207E+04
  12 F= -.17120717E+04 E0= -.17120312E+04  d E =-.171207E+04
  13 F= -.17120737E+04 E0= -.17120331E+04  d E =-.171207E+04
  14 F= -.17120755E+04 E0= -.17120351E+04  d E =-.171208E+04
  15 F= -.17120773E+04 E0= -.17120369E+04  d E =-.171208E+04
  16 F= -.17120773E+04 E0= -.17120369E+04  d E =-.171208E+04
  17 F= -.17120792E+04 E0= -.17120388E+04  d E =-.171208E+04
  18 F= -.17120805E+04 E0= -.17120402E+04  d E =-.171208E+04
   1 F= -.17120817E+04 E0= -.17120416E+04  d E =-.801162E-01

       N       E                     dE             d eps       ncg     rms          rms(c)
...
DAV:   4    -0.171208991668E+04    0.30156E-01   -0.46450E-01  2745   0.614E+00    0.136E+00
DAV:   5    -0.171208054260E+04    0.93741E-02   -0.98694E-02  3015   0.298E+00    0.507E-01
DAV:   6    -0.171208175297E+04   -0.12104E-02   -0.19433E-02  2955   0.886E-01    0.251E-01
DAV:   7    -0.171208171497E+04    0.38003E-04   -0.35427E-03  3030   0.537E-01    0.213E-01
DAV:   8    -0.171208162967E+04    0.85302E-04   -0.11987E-03  2220   0.367E-01    0.125E-01
DAV:   9    -0.171208166571E+04   -0.36039E-04   -0.10869E-03  2010   0.368E-01
   1 F= -.17120817E+04 E0= -.17120416E+04  d E =-.801162E-01

  free  energy   TOTEN  =     -1712.08166571 eV
  energy  without entropy=    -1712.00154951  energy(sigma->0) =    -1712.04160761
```

It started from PET-MAD's structure, slightly shaken. In 20 steps F fell by 0.15 eV, E0 ended at −1712.0416 eV, and the largest force ended at 0.026 eV/Å.

Its atoms are Cu 1 to 2, Sr 3 to 5, I 6 to 41, Au 42 to 47 and Hg 48 to 56. These are the relaxed atoms nearest to the defect, and any others that moved far.

| Atom | From the defect (Å) | Offset x, y, z (Å) | Moved (Å) |
|---|---|---|---|
| I32 | 2.43 | 0.10 1.88 1.53 | 0.24 |
| Au47 | 2.48 | 0.78 2.06 −1.13 | 0.41 |
| I41 | 2.58 | 2.18 −0.20 −1.37 | 0.27 |
| I29 | 2.74 | −2.18 −0.23 −1.64 | 0.09 |
| I35 | 2.83 | −0.05 −2.40 1.50 | 0.23 |
| Sr4 | 3.66 | −2.14 −0.44 2.94 | 0.20 |
| Sr5 | 3.67 | 2.17 −0.49 2.91 | 0.23 |
| Cu2 | 4.35 | −4.35 −0.02 −0.07 | 0.07 |
| Cu1 | 4.39 | 4.39 −0.07 0.03 | 0.09 |
| Au45 | 4.40 | −3.59 1.96 −1.62 | 0.15 |
| I25 | 4.53 | −0.75 4.17 −1.61 | 0.13 |
| I13 | 4.81 | 2.13 −4.02 −1.56 | 0.12 |
| Au44 | 4.81 | 2.19 2.71 −3.32 | 0.48 |
| I37 | 4.89 | −2.27 −4.09 −1.43 | 0.24 |
| Au42 | 5.42 | −2.29 3.33 −3.61 | 0.38 |
| Au46 | 5.90 | 0.46 −4.72 −3.51 | 0.55 |
| I31 | 7.03 | 4.43 2.20 −5.00 | 0.32 |

E_defect − E_perfect = −1712.0416 − (−1723.0523) = 11.011 eV.

With the second sampling of k the same atoms gave this.

```
   1 F= -.17120995E+04 E0= -.17120670E+04  d E =-.650423E-01
```

There the difference is −1712.0670 − (−1723.0526) = 10.986 eV, which is the one used, as that mesh is denser. The error bar is √(0.025² + 0.002²), which is rounded to 0.03 eV.

Against the pure elements, E_f = 10.986 + (−10.538) = 0.45 ± 0.03 eV. It becomes 0.45 + (−0.37) = 0.08 eV when fixed by the rival phases.

#### The Cu-on-Sr antisite, on site Sr1

##### Charge 0

VASP printed this energy after each step of the relaxation, in eV, and then these last iterations.

```
   1 F= -.17127699E+04 E0= -.17127115E+04  d E =-.116870E+00
   1 F= -.17128475E+04 E0= -.17127900E+04  d E =-.171285E+04
   2 F= -.17128662E+04 E0= -.17128084E+04  d E =-.171287E+04
   3 F= -.17128875E+04 E0= -.17128304E+04  d E =-.171289E+04
   4 F= -.17128864E+04 E0= -.17128288E+04  d E =-.171289E+04
   5 F= -.17128983E+04 E0= -.17128404E+04  d E =-.171290E+04
   6 F= -.17129086E+04 E0= -.17128504E+04  d E =-.171291E+04
   7 F= -.17129138E+04 E0= -.17128554E+04  d E =-.171291E+04
   8 F= -.17129137E+04 E0= -.17128563E+04  d E =-.171291E+04
   9 F= -.17129198E+04 E0= -.17128619E+04  d E =-.171292E+04
  10 F= -.17129222E+04 E0= -.17128642E+04  d E =-.171292E+04
  11 F= -.17129240E+04 E0= -.17128659E+04  d E =-.171292E+04
  12 F= -.17129248E+04 E0= -.17128675E+04  d E =-.171292E+04
  13 F= -.17129279E+04 E0= -.17128704E+04  d E =-.171293E+04
  14 F= -.17129258E+04 E0= -.17128689E+04  d E =-.171293E+04
  15 F= -.17129305E+04 E0= -.17128735E+04  d E =-.171293E+04
  16 F= -.17129321E+04 E0= -.17128752E+04  d E =-.171293E+04
  17 F= -.17129351E+04 E0= -.17128787E+04  d E =-.171294E+04
  18 F= -.17128945E+04 E0= -.17128423E+04  d E =-.171289E+04
  19 F= -.17129380E+04 E0= -.17128824E+04  d E =-.171294E+04
   1 F= -.17129388E+04 E0= -.17128841E+04  d E =-.109384E+00

       N       E                     dE             d eps       ncg     rms          rms(c)
...
DAV:   6    -0.171296033718E+04    0.17857E-01   -0.16740E-01  3495   0.398E+00    0.175E+00
DAV:   7    -0.171294236005E+04    0.17977E-01   -0.12532E-01  3495   0.317E+00    0.824E-01
DAV:   8    -0.171293965082E+04    0.27092E-02   -0.31884E-02  3435   0.130E+00    0.477E-01
DAV:   9    -0.171293883542E+04    0.81540E-03   -0.12984E-02  3180   0.487E-01    0.276E-01
DAV:  10    -0.171293882390E+04    0.11522E-04   -0.21718E-03  2955   0.252E-01    0.218E-01
DAV:  11    -0.171293879997E+04    0.23928E-04   -0.52050E-04  2220   0.234E-01
   1 F= -.17129388E+04 E0= -.17128841E+04  d E =-.109384E+00

  free  energy   TOTEN  =     -1712.93879997 eV
  energy  without entropy=    -1712.82941625  energy(sigma->0) =    -1712.88410811
```

It started from PET-MAD's structure, slightly shaken. In 21 steps F fell by 0.17 eV, E0 ended at −1712.8841 eV, and the largest force ended at 0.046 eV/Å.

Its atoms are Cu 1 to 4, Sr 5 to 6, I 7 to 42, Au 43 to 48 and Hg 49 to 57. These are the relaxed atoms nearest to the defect, and any others that moved far.

| Atom | From the defect (Å) | Offset x, y, z (Å) | Moved (Å) |
|---|---|---|---|
| Cu4 (the defect's) | 0.00 | 0.00 0.00 0.00 | 1.36 |
| I17 | 2.62 | 1.69 1.42 1.41 | 0.15 |
| I12 | 2.63 | 1.12 −0.69 −2.28 | 0.61 |
| I41 | 2.65 | −2.17 1.20 0.95 | 0.87 |
| I11 | 2.70 | −0.52 −2.50 0.87 | 0.25 |
| Hg56 | 3.74 | −2.21 −1.41 2.67 | 0.15 |
| Hg50 | 3.87 | 2.30 −1.38 2.79 | 0.18 |
| Sr5 | 4.02 | 3.81 0.87 −0.97 | 0.12 |
| I36 | 4.22 | −2.91 −1.09 −2.86 | 0.29 |
| Cu1 | 4.22 | 1.21 1.41 −3.79 | 0.45 |
| I9 | 4.44 | 1.91 3.31 −2.25 | 0.40 |
| I23 | 4.54 | 3.82 −2.32 0.78 | 0.12 |
| I33 | 4.74 | −2.60 3.09 −2.48 | 0.31 |
| Sr6 | 4.93 | −4.76 0.75 −1.01 | 0.27 |
| Au44 | 6.63 | 2.40 3.31 −5.22 | 0.32 |
| Au43 | 8.64 | 2.04 −3.48 −7.64 | 0.50 |

E_defect − E_perfect = −1712.8841 − (−1723.0523) = 10.168 eV.

With the second sampling of k the same atoms gave this.

```
   1 F= -.17129553E+04 E0= -.17129062E+04  d E =-.982114E-01
```

There the difference is −1712.9062 − (−1723.0526) = 10.146 eV, which is the one used, as that mesh is denser. The error bar is √(0.022² + 0.002²), which is rounded to 0.02 eV.

Against the pure elements, E_f = 10.146 + (−14.832) − (−10.538) = 5.85 ± 0.02 eV. It becomes 5.85 + (−5.65) − (−0.37) = 0.57 eV when fixed by the rival phases.

#### The Cu-on-Hg antisite, on site Hg3

##### Charge 0

VASP printed this energy after each step of the relaxation, in eV, and then these last iterations.

```
   1 F= -.16836147E+04 E0= -.16835633E+04  d E =-.102854E+00
   1 F= -.16837285E+04 E0= -.16836776E+04  d E =-.168373E+04
   2 F= -.16837638E+04 E0= -.16837142E+04  d E =-.168376E+04
   3 F= -.16837771E+04 E0= -.16837274E+04  d E =-.168378E+04
   4 F= -.16837850E+04 E0= -.16837366E+04  d E =-.168379E+04
   5 F= -.16837925E+04 E0= -.16837450E+04  d E =-.168379E+04
   6 F= -.16837991E+04 E0= -.16837523E+04  d E =-.168380E+04
   7 F= -.16838021E+04 E0= -.16837567E+04  d E =-.168380E+04
   8 F= -.16838061E+04 E0= -.16837603E+04  d E =-.168381E+04
   9 F= -.16838089E+04 E0= -.16837626E+04  d E =-.168381E+04
  10 F= -.16838108E+04 E0= -.16837647E+04  d E =-.168381E+04
  11 F= -.16838049E+04 E0= -.16837594E+04  d E =-.168380E+04
  12 F= -.16838113E+04 E0= -.16837655E+04  d E =-.168381E+04
  13 F= -.16838096E+04 E0= -.16837630E+04  d E =-.168381E+04
  14 F= -.16838136E+04 E0= -.16837670E+04  d E =-.168381E+04
  15 F= -.16838130E+04 E0= -.16837669E+04  d E =-.168381E+04
   1 F= -.16838151E+04 E0= -.16837688E+04  d E =-.926041E-01

       N       E                     dE             d eps       ncg     rms          rms(c)
...
DAV:   9    -0.168381775117E+04   -0.17278E-02   -0.17710E-02  3165   0.729E-01    0.669E-01
DAV:  10    -0.168381676986E+04    0.98131E-03   -0.59431E-03  2895   0.774E-01    0.568E-01
DAV:  11    -0.168381548425E+04    0.12856E-02   -0.47424E-03  2400   0.681E-01    0.355E-01
DAV:  12    -0.168381489920E+04    0.58506E-03   -0.41225E-03  2670   0.463E-01    0.762E-02
DAV:  13    -0.168381509686E+04   -0.19766E-03   -0.74392E-04  2265   0.143E-01    0.735E-02
DAV:  14    -0.168381510386E+04   -0.70055E-05   -0.17542E-04  1470   0.885E-02
   1 F= -.16838151E+04 E0= -.16837688E+04  d E =-.926041E-01

  free  energy   TOTEN  =     -1683.81510386 eV
  energy  without entropy=    -1683.72249980  energy(sigma->0) =    -1683.76880183
```

It started from PET-MAD's structure, slightly shaken. In 17 steps F fell by 0.20 eV, E0 ended at −1683.7688 eV, and the largest force ended at 0.014 eV/Å.

Its atoms are Cu 1 to 4, Sr 5 to 7, I 8 to 43, Au 44 to 49 and Hg 50 to 57. These are the relaxed atoms nearest to the defect, and any others that moved far.

| Atom | From the defect (Å) | Offset x, y, z (Å) | Moved (Å) |
|---|---|---|---|
| Cu4 (the defect's) | 0.00 | 0.00 0.00 0.00 | 0.77 |
| I41 | 2.57 | 1.14 0.30 2.28 | 0.31 |
| I28 | 2.58 | −1.94 −1.24 −1.16 | 0.36 |
| I20 | 2.63 | −0.32 2.50 −0.73 | 0.28 |
| I40 | 2.72 | 2.02 −1.33 −1.24 | 0.07 |
| Hg56 | 3.79 | 1.14 2.06 −2.98 | 0.11 |
| I33 | 4.07 | −0.23 −3.48 2.11 | 0.16 |
| I29 | 4.11 | −3.18 0.38 2.57 | 0.15 |
| Hg52 | 4.11 | 4.04 −0.63 0.43 | 0.41 |
| Hg55 | 4.43 | −4.38 −0.60 0.27 | 0.63 |
| Au48 | 4.44 | 1.47 −2.14 3.60 | 0.54 |
| Hg53 | 4.76 | −3.23 1.94 −2.92 | 0.07 |
| I32 | 4.80 | 3.96 2.58 −0.79 | 0.17 |
| Au46 | 4.99 | −2.60 −2.31 3.57 | 0.23 |

E_defect − E_perfect = −1683.7688 − (−1723.0523) = 39.283 eV.

With the second sampling of k the same atoms gave this.

```
   1 F= -.16838268E+04 E0= -.16837855E+04  d E =-.824932E-01
```

There the difference is −1683.7855 − (−1723.0526) = 39.267 eV, which is the one used, as that mesh is denser. The error bar is √(0.016² + 0.001²), which is rounded to 0.02 eV.

Against the pure elements, E_f = 39.267 − (−10.538) + (−49.055) = 0.75 ± 0.02 eV. It becomes 0.75 − (−0.37) + (−0.80) = 0.32 eV when fixed by the rival phases.

#### The Cu-on-Au antisite, on site Au1

##### Charge 0

VASP printed this energy after each step of the relaxation, in eV, and then these last iterations.

```
   1 F= -.16835057E+04 E0= -.16834653E+04  d E =-.808472E-01
   1 F= -.16835415E+04 E0= -.16835010E+04  d E =-.168354E+04
   2 F= -.16835528E+04 E0= -.16835120E+04  d E =-.168355E+04
   3 F= -.16835595E+04 E0= -.16835186E+04  d E =-.168356E+04
   4 F= -.16835705E+04 E0= -.16835295E+04  d E =-.168357E+04
   5 F= -.16834979E+04 E0= -.16834571E+04  d E =-.168350E+04
   6 F= -.16835791E+04 E0= -.16835380E+04  d E =-.168358E+04
   7 F= -.16835900E+04 E0= -.16835488E+04  d E =-.168359E+04
   8 F= -.16835962E+04 E0= -.16835550E+04  d E =-.168360E+04
   9 F= -.16836031E+04 E0= -.16835620E+04  d E =-.168360E+04
  10 F= -.16835980E+04 E0= -.16835572E+04  d E =-.168360E+04
  11 F= -.16836083E+04 E0= -.16835674E+04  d E =-.168361E+04
  12 F= -.16835568E+04 E0= -.16835163E+04  d E =-.168356E+04
  13 F= -.16836147E+04 E0= -.16835739E+04  d E =-.168361E+04
  14 F= -.16836172E+04 E0= -.16835766E+04  d E =-.168362E+04
  15 F= -.16836193E+04 E0= -.16835791E+04  d E =-.168362E+04
  16 F= -.16836240E+04 E0= -.16835838E+04  d E =-.168362E+04
  17 F= -.16836264E+04 E0= -.16835867E+04  d E =-.168363E+04
  18 F= -.16836271E+04 E0= -.16835879E+04  d E =-.168363E+04
   1 F= -.16836283E+04 E0= -.16835891E+04  d E =-.783564E-01

       N       E                     dE             d eps       ncg     rms          rms(c)
...
DAV:   6    -0.168362928474E+04    0.17850E-01   -0.21673E-01  3225   0.369E+00    0.656E-01
DAV:   7    -0.168362861380E+04    0.67094E-03   -0.29282E-02  3240   0.168E+00    0.368E-01
DAV:   8    -0.168362849465E+04    0.11915E-03   -0.10514E-02  3045   0.891E-01    0.274E-01
DAV:   9    -0.168362827363E+04    0.22103E-03   -0.34815E-03  2805   0.508E-01    0.131E-01
DAV:  10    -0.168362827780E+04   -0.41743E-05   -0.12158E-03  2145   0.420E-01    0.936E-02
DAV:  11    -0.168362825231E+04    0.25494E-04   -0.33183E-04  1755   0.214E-01
   1 F= -.16836283E+04 E0= -.16835891E+04  d E =-.783564E-01

  free  energy   TOTEN  =     -1683.62825231 eV
  energy  without entropy=    -1683.54989588  energy(sigma->0) =    -1683.58907409
```

It started from PET-MAD's structure, slightly shaken. In 20 steps F fell by 0.12 eV, E0 ended at −1683.5891 eV, and the largest force ended at 0.022 eV/Å.

Its atoms are Cu 1 to 4, Sr 5 to 7, I 8 to 43, Au 44 to 48 and Hg 49 to 57. These are the relaxed atoms nearest to the defect, and any others that moved far.

| Atom | From the defect (Å) | Offset x, y, z (Å) | Moved (Å) |
|---|---|---|---|
| Cu4 (the defect's) | 0.00 | 0.00 0.00 0.00 | 0.29 |
| I33 | 2.57 | −1.92 −1.18 −1.23 | 0.22 |
| I15 | 2.63 | 1.19 0.73 2.22 | 0.24 |
| I9 | 2.71 | 2.14 −1.03 −1.31 | 0.39 |
| I41 | 2.75 | −0.60 2.55 −0.84 | 0.21 |
| Au45 | 2.77 | −1.24 −1.21 2.16 | 0.17 |
| I39 | 3.79 | −3.01 0.75 2.18 | 0.10 |
| Au47 | 3.85 | 2.88 −1.31 2.19 | 0.13 |
| Au44 | 3.95 | 3.94 0.20 0.18 | 0.68 |
| I19 | 4.09 | 0.02 −3.51 2.09 | 0.05 |
| Hg57 | 4.13 | −2.25 1.88 −2.90 | 0.10 |
| Hg51 | 4.29 | 2.13 2.05 −3.12 | 0.23 |
| Au46 | 4.34 | −4.33 −0.31 0.11 | 0.07 |
| I17 | 4.75 | 3.71 2.81 −1.00 | 0.10 |
| Hg54 | 7.17 | 0.72 −6.50 −2.94 | 0.36 |

E_defect − E_perfect = −1683.5891 − (−1723.0523) = 39.463 eV.

With the second sampling of k the same atoms gave this.

```
   1 F= -.16836318E+04 E0= -.16835924E+04  d E =-.788723E-01
```

There the difference is −1683.5924 − (−1723.0526) = 39.460 eV, which is the one used, as that mesh is denser. The error bar is √(0.003² + 0.001²), which is rounded to 0.01 eV.

Against the pure elements, E_f = 39.460 − (−10.538) + (−50.386) = −0.39 ± 0.01 eV. It becomes −0.39 − (−0.37) + (0.03) = 0.00 eV when fixed by the rival phases.

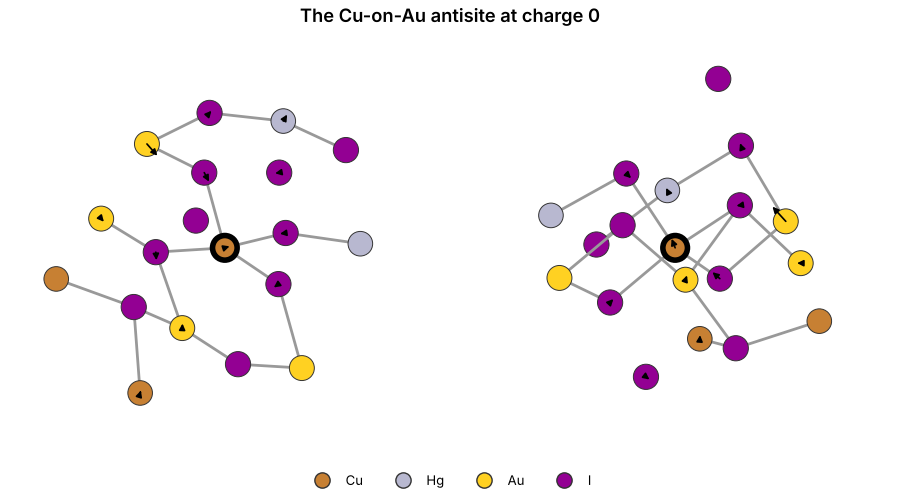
The relaxed atoms within 5.4 Å of the Cu-on-Au antisite at charge 0, in two views. The defect's own atom has a thick black ring. An arrow starts at an atom's new place and shows the move that brought it there, at true scale, where that is over 0.1 Å.

#### The Cu-on-I antisite, on site I2

##### Charge 0

VASP printed this energy after each step of the relaxation, in eV, and then these last iterations.

```
   1 F= -.17077500E+04 E0= -.17077191E+04  d E =-.619408E-01
   1 F= -.17079951E+04 E0= -.17079643E+04  d E =-.170800E+04
   2 F= -.17080933E+04 E0= -.17080626E+04  d E =-.170809E+04
   3 F= -.17081457E+04 E0= -.17081152E+04  d E =-.170815E+04
   4 F= -.17081780E+04 E0= -.17081474E+04  d E =-.170818E+04
   5 F= -.17082005E+04 E0= -.17081696E+04  d E =-.170820E+04
   6 F= -.17082127E+04 E0= -.17081819E+04  d E =-.170821E+04
   7 F= -.17082221E+04 E0= -.17081911E+04  d E =-.170822E+04
   8 F= -.17082269E+04 E0= -.17081957E+04  d E =-.170823E+04
   9 F= -.17082296E+04 E0= -.17081983E+04  d E =-.170823E+04
  10 F= -.17082313E+04 E0= -.17081999E+04  d E =-.170823E+04
   1 F= -.17082326E+04 E0= -.17082010E+04  d E =-.631886E-01
   1 F= -.17082032E+04 E0= -.17081705E+04  d E =-.654686E-01
   1 F= -.17082328E+04 E0= -.17082010E+04  d E =-.637684E-01

       N       E                     dE             d eps       ncg     rms          rms(c)
...
DAV:   8    -0.170823631899E+04    0.54004E-02   -0.23327E-01  3435   0.304E+00    0.166E+00
DAV:   9    -0.170823578533E+04    0.53366E-03   -0.72141E-02  3360   0.187E+00    0.101E+00
DAV:  10    -0.170823518412E+04    0.60121E-03   -0.70082E-02  3315   0.230E+00    0.678E-01
DAV:  11    -0.170823306246E+04    0.21217E-02   -0.22557E-02  3165   0.146E+00    0.379E-01
DAV:  12    -0.170823287986E+04    0.18259E-03   -0.29734E-03  3105   0.341E-01    0.304E-01
DAV:  13    -0.170823284848E+04    0.31389E-04   -0.21435E-04  1695   0.135E-01
   1 F= -.17082328E+04 E0= -.17082010E+04  d E =-.637684E-01

  free  energy   TOTEN  =     -1708.23284848 eV
  energy  without entropy=    -1708.16908003  energy(sigma->0) =    -1708.20096425
```

It started from PET-MAD's structure, slightly shaken. In 14 steps F fell by 0.48 eV, E0 ended at −1708.2010 eV, and the largest force ended at 0.054 eV/Å.

Its atoms are Cu 1 to 4, Sr 5 to 7, I 8 to 42, Au 43 to 48 and Hg 49 to 57. These are the relaxed atoms nearest to the defect, and any others that moved far.

| Atom | From the defect (Å) | Offset x, y, z (Å) | Moved (Å) |
|---|---|---|---|
| Cu4 (the defect's) | 0.00 | 0.00 0.00 0.00 | 1.76 |
| I17 | 2.53 | 0.32 −2.33 −0.93 | 0.79 |
| Au45 | 2.56 | −1.57 2.01 0.17 | 0.39 |
| Au44 | 2.66 | 0.88 0.77 2.39 | 0.24 |
| Au47 | 2.73 | 2.51 1.03 0.28 | 0.97 |
| I21 | 3.38 | −2.92 0.68 −1.56 | 1.07 |
| I42 | 3.39 | −2.06 −1.45 2.27 | 0.21 |
| I19 | 3.58 | 2.29 −1.46 2.33 | 0.25 |
| I38 | 3.82 | −0.41 3.06 2.24 | 0.20 |
| Au48 | 4.06 | −3.45 0.76 2.01 | 0.34 |
| Cu1 | 4.11 | −0.02 −1.25 3.91 | 0.30 |
| Hg51 | 4.52 | −1.65 −3.18 −2.75 | 0.76 |
| I32 | 4.63 | −1.17 −0.67 −4.43 | 0.39 |
| I9 | 4.87 | 4.44 1.29 −1.53 | 0.47 |
| I27 | 5.97 | 2.31 −5.22 1.75 | 0.41 |
| Au43 | 6.02 | 0.50 −6.00 0.06 | 0.47 |
| I16 | 6.56 | 1.07 −4.87 −4.27 | 0.36 |

E_defect − E_perfect = −1708.2010 − (−1723.0523) = 14.851 eV.

With the second sampling of k the same atoms gave this.

```
   1 F= -.17082359E+04 E0= -.17082011E+04  d E =-.694837E-01
```

There the difference is −1708.2011 − (−1723.0526) = 14.851 eV, which is the one used, as that mesh is denser. The error bar is √(0.000² + 0.002²), which is rounded to 0.01 eV.

Against the pure elements, E_f = 14.851 − (−10.538) + (−24.341) = 1.05 ± 0.01 eV. It becomes 1.05 − (−0.37) + (−0.05) = 1.37 eV when fixed by the rival phases.

#### The Hg vacancy, on site Hg3

##### Charge 0

VASP printed this energy after each step of the relaxation, in eV, and then these last iterations.

```
   1 F= -.16718271E+04 E0= -.16717834E+04  d E =-.872692E-01
   1 F= -.16721584E+04 E0= -.16721196E+04  d E =-.167216E+04
   2 F= -.16722280E+04 E0= -.16721922E+04  d E =-.167223E+04
   3 F= -.16722711E+04 E0= -.16722388E+04  d E =-.167227E+04
   4 F= -.16723076E+04 E0= -.16722769E+04  d E =-.167231E+04
   5 F= -.16723300E+04 E0= -.16722992E+04  d E =-.167233E+04
   6 F= -.16723452E+04 E0= -.16723141E+04  d E =-.167235E+04
   7 F= -.16723543E+04 E0= -.16723233E+04  d E =-.167235E+04
   8 F= -.16723615E+04 E0= -.16723305E+04  d E =-.167236E+04
   9 F= -.16723695E+04 E0= -.16723389E+04  d E =-.167237E+04
  10 F= -.16723724E+04 E0= -.16723428E+04  d E =-.167237E+04
  11 F= -.16723835E+04 E0= -.16723539E+04  d E =-.167238E+04
  12 F= -.16723823E+04 E0= -.16723524E+04  d E =-.167238E+04
  13 F= -.16723949E+04 E0= -.16723657E+04  d E =-.167239E+04
  14 F= -.16723907E+04 E0= -.16723624E+04  d E =-.167239E+04
  15 F= -.16723966E+04 E0= -.16723680E+04  d E =-.167240E+04
  16 F= -.16723747E+04 E0= -.16723450E+04  d E =-.167237E+04
  17 F= -.16723993E+04 E0= -.16723705E+04  d E =-.167240E+04
  18 F= -.16724004E+04 E0= -.16723716E+04  d E =-.167240E+04
   1 F= -.16724015E+04 E0= -.16723727E+04  d E =-.576280E-01

       N       E                     dE             d eps       ncg     rms          rms(c)
...
DAV:   4    -0.167240662664E+04    0.37479E-01   -0.49754E-01  2835   0.776E+00    0.123E+00
DAV:   5    -0.167240019147E+04    0.64352E-02   -0.12580E-01  3075   0.277E+00    0.448E-01
DAV:   6    -0.167240200035E+04   -0.18089E-02   -0.20410E-02  3120   0.123E+00    0.363E-01
DAV:   7    -0.167240152780E+04    0.47255E-03   -0.63968E-03  3030   0.104E+00    0.208E-01
DAV:   8    -0.167240153397E+04   -0.61691E-05   -0.14393E-03  2070   0.520E-01    0.139E-01
DAV:   9    -0.167240148902E+04    0.44955E-04   -0.60289E-04  1905   0.244E-01
   1 F= -.16724015E+04 E0= -.16723727E+04  d E =-.576280E-01

  free  energy   TOTEN  =     -1672.40148902 eV
  energy  without entropy=    -1672.34386099  energy(sigma->0) =    -1672.37267500
```

It started from PET-MAD's structure, slightly shaken. In 20 steps F fell by 0.57 eV, E0 ended at −1672.3727 eV, and the largest force ended at 0.029 eV/Å.

Its atoms are Cu 1 to 3, Sr 4 to 6, I 7 to 42, Au 43 to 48 and Hg 49 to 56. These are the relaxed atoms nearest to the defect, and any others that moved far.

| Atom | From the defect (Å) | Offset x, y, z (Å) | Moved (Å) |
|---|---|---|---|
| I40 | 2.73 | 1.79 0.62 1.96 | 0.23 |
| I27 | 2.74 | −1.66 −0.99 −1.95 | 0.25 |
| I19 | 3.09 | 0.29 2.85 −1.16 | 0.38 |
| I39 | 3.24 | 2.44 −1.06 −1.85 | 0.18 |
| I32 | 3.36 | 0.31 −2.98 1.52 | 0.21 |
| I28 | 3.36 | −2.75 0.49 1.87 | 0.34 |
| Hg54 | 4.08 | −4.00 −0.69 −0.43 | 0.91 |
| Au47 | 4.11 | 1.89 −1.76 3.20 | 0.68 |
| Hg55 | 4.19 | 1.87 2.03 −3.16 | 0.48 |
| Hg52 | 4.24 | −2.36 1.76 −3.05 | 0.77 |
| Hg51 | 4.31 | 4.30 −0.26 −0.10 | 0.31 |
| Au45 | 4.34 | −2.31 −1.97 3.09 | 0.41 |
| I7 | 5.08 | −4.05 2.82 −1.21 | 0.37 |
| I20 | 5.29 | −3.87 −3.32 1.43 | 0.19 |
| I31 | 5.42 | −1.14 −5.16 −1.23 | 0.35 |
| Hg49 | 6.73 | 0.46 −5.86 −3.28 | 0.39 |
| Au43 | 7.08 | −0.97 6.26 3.16 | 0.58 |
| Hg50 | 8.12 | −1.02 4.64 −6.58 | 0.31 |

E_defect − E_perfect = −1672.3727 − (−1723.0523) = 50.680 eV.

With the second sampling of k the same atoms gave this.

```
   1 F= -.16724189E+04 E0= -.16723911E+04  d E =-.554455E-01
```

There the difference is −1672.3911 − (−1723.0526) = 50.661 eV, which is the one used, as that mesh is denser. The error bar is √(0.018² + 0.001²), which is rounded to 0.02 eV.

Against the pure elements, E_f = 50.661 + (−49.055) = 1.61 ± 0.02 eV. It becomes 1.61 + (−0.80) = 0.81 eV when fixed by the rival phases.

#### The Hg-on-Sr antisite, on site Sr1

##### Charge 0

VASP printed this energy after each step of the relaxation, in eV, and then these last iterations.

```
   1 F= -.17520453E+04 E0= -.17520049E+04  d E =-.806770E-01
   1 F= -.17520841E+04 E0= -.17520442E+04  d E =-.175208E+04
   2 F= -.17521041E+04 E0= -.17520642E+04  d E =-.175210E+04
   3 F= -.17521188E+04 E0= -.17520794E+04  d E =-.175212E+04
   4 F= -.17521287E+04 E0= -.17520899E+04  d E =-.175213E+04
   5 F= -.17521364E+04 E0= -.17520983E+04  d E =-.175214E+04
   6 F= -.17521413E+04 E0= -.17521035E+04  d E =-.175214E+04
   7 F= -.17521438E+04 E0= -.17521062E+04  d E =-.175214E+04
   1 F= -.17521451E+04 E0= -.17521077E+04  d E =-.748286E-01
   1 F= -.17521467E+04 E0= -.17521095E+04  d E =-.744404E-01

       N       E                     dE             d eps       ncg     rms          rms(c)
...
DAV:   6    -0.175214821993E+04    0.21980E-02   -0.92191E-02  3405   0.264E+00    0.575E-01
DAV:   7    -0.175214722541E+04    0.99452E-03   -0.18691E-02  3285   0.142E+00    0.371E-01
DAV:   8    -0.175214698680E+04    0.23861E-03   -0.73623E-03  2985   0.735E-01    0.271E-01
DAV:   9    -0.175214685669E+04    0.13011E-03   -0.40806E-03  2595   0.608E-01    0.168E-01
DAV:  10    -0.175214669011E+04    0.16658E-03   -0.19872E-03  2235   0.492E-01    0.652E-02
DAV:  11    -0.175214667677E+04    0.13336E-04   -0.32735E-04  1725   0.175E-01
   1 F= -.17521467E+04 E0= -.17521095E+04  d E =-.744404E-01

  free  energy   TOTEN  =     -1752.14667677 eV
  energy  without entropy=    -1752.07223640  energy(sigma->0) =    -1752.10945659
```

It started from PET-MAD's structure, slightly shaken. In 10 steps F fell by 0.10 eV, E0 ended at −1752.1095 eV, and the largest force ended at 0.046 eV/Å.

Its atoms are Cu 1 to 3, Sr 4 to 5, I 6 to 41, Au 42 to 47 and Hg 48 to 57. These are the relaxed atoms nearest to the defect, and any others that moved far.

| Atom | From the defect (Å) | Offset x, y, z (Å) | Moved (Å) |
|---|---|---|---|
| Hg54 (the defect's) | 0.00 | 0.00 0.00 0.00 | 0.93 |
| I40 | 2.86 | −1.99 1.18 1.67 | 0.50 |
| I11 | 2.90 | 1.84 −0.89 −2.05 | 0.22 |
| I16 | 3.00 | 2.01 1.39 1.74 | 0.21 |
| I10 | 3.07 | −0.15 −2.72 1.41 | 0.43 |
| I35 | 3.27 | −2.23 −1.00 −2.17 | 0.13 |
| Hg56 | 4.11 | −1.77 −1.70 3.29 | 0.37 |
| Cu1 | 4.14 | 1.83 1.28 −3.48 | 0.22 |
| I32 | 4.26 | −2.20 3.14 −1.85 | 0.16 |
| Cu3 | 4.37 | −2.29 1.22 −3.52 | 0.05 |
| I8 | 4.39 | 2.28 3.23 −1.91 | 0.32 |
| Sr4 | 4.39 | 4.27 0.89 −0.53 | 0.15 |
| Hg49 | 4.48 | 2.71 −1.41 3.27 | 0.14 |
| Sr5 | 4.49 | −4.37 0.84 −0.55 | 0.20 |

E_defect − E_perfect = −1752.1095 − (−1723.0523) = −29.057 eV.

With the second sampling of k the same atoms gave this.

```
   1 F= -.17521497E+04 E0= -.17521125E+04  d E =-.744762E-01
```

There the difference is −1752.1125 − (−1723.0526) = −29.060 eV, which is the one used, as that mesh is denser. The error bar is √(0.003² + 0.001²), which is rounded to 0.01 eV.

Against the pure elements, E_f = −29.060 + (−14.832) − (−49.055) = 5.16 ± 0.01 eV. It becomes 5.16 + (−5.65) − (−0.80) = 0.31 eV when fixed by the rival phases.

#### The Hg-on-Cu antisite, on site Cu1

##### Charge 0

VASP printed this energy after each step of the relaxation, in eV, and then these last iterations.

```
   1 F= -.17616425E+04 E0= -.17616115E+04  d E =-.620504E-01
   1 F= -.17616988E+04 E0= -.17616686E+04  d E =-.176170E+04
   2 F= -.17617178E+04 E0= -.17616891E+04  d E =-.176172E+04
   3 F= -.17617281E+04 E0= -.17617002E+04  d E =-.176173E+04
   4 F= -.17617358E+04 E0= -.17617091E+04  d E =-.176174E+04
   5 F= -.17617390E+04 E0= -.17617129E+04  d E =-.176174E+04
   6 F= -.17617401E+04 E0= -.17617146E+04  d E =-.176174E+04
   7 F= -.17617424E+04 E0= -.17617168E+04  d E =-.176174E+04
   1 F= -.17617425E+04 E0= -.17617168E+04  d E =-.515240E-01

       N       E                     dE             d eps       ncg     rms          rms(c)
...
DAV:   5    -0.176175682540E+04   -0.61226E-02   -0.30388E-01  3195   0.291E+00    0.159E+00
DAV:   6    -0.176174916250E+04    0.76629E-02   -0.26341E-01  3270   0.335E+00    0.106E+00
DAV:   7    -0.176174295535E+04    0.62071E-02   -0.81667E-02  3375   0.242E+00    0.495E-01
DAV:   8    -0.176174277264E+04    0.18271E-03   -0.12339E-02  3165   0.106E+00    0.335E-01
DAV:   9    -0.176174257779E+04    0.19485E-03   -0.36764E-03  3030   0.590E-01    0.185E-01
DAV:  10    -0.176174254443E+04    0.33368E-04   -0.95999E-04  2700   0.264E-01
   1 F= -.17617425E+04 E0= -.17617168E+04  d E =-.515240E-01

  free  energy   TOTEN  =     -1761.74254443 eV
  energy  without entropy=    -1761.69102041  energy(sigma->0) =    -1761.71678242
```

It started from PET-MAD's structure, slightly shaken. In 9 steps F fell by 0.10 eV, E0 ended at −1761.7168 eV, and the largest force ended at 0.024 eV/Å.

Its atoms are Cu 1 to 2, Sr 3 to 5, I 6 to 41, Au 42 to 47 and Hg 48 to 57. These are the relaxed atoms nearest to the defect, and any others that moved far.

| Atom | From the defect (Å) | Offset x, y, z (Å) | Moved (Å) |
|---|---|---|---|
| Hg54 (the defect's) | 0.00 | 0.00 0.00 0.00 | 0.13 |
| Au47 | 2.75 | 1.11 1.82 −1.73 | 0.34 |
| I32 | 2.83 | 0.01 1.86 2.14 | 0.33 |
| I35 | 2.83 | 0.05 −2.37 1.55 | 0.13 |
| I29 | 2.90 | −2.28 −0.48 −1.73 | 0.33 |
| I41 | 3.10 | 2.49 −0.40 −1.80 | 0.32 |
| Sr4 | 4.01 | −2.16 −0.51 3.34 | 0.16 |
| Sr5 | 4.03 | 2.25 −0.48 3.30 | 0.12 |
| I25 | 4.11 | −0.63 3.77 −1.52 | 0.19 |
| Au45 | 4.19 | −3.45 1.84 −1.49 | 0.06 |
| Cu2 | 4.36 | −4.36 −0.11 0.07 | 0.08 |
| Cu1 | 4.43 | 4.43 −0.11 0.01 | 0.04 |
| I20 | 4.96 | −4.26 1.74 1.86 | 0.03 |
| I37 | 4.97 | −2.10 −4.19 −1.67 | 0.09 |
| Au44 | 5.50 | 2.44 3.04 −3.88 | 0.31 |

These pairs are much closer than any of their kind in the perfect crystal: Hg–Au at 2.75 Å.

E_defect − E_perfect = −1761.7168 − (−1723.0523) = −38.665 eV.

With the second sampling of k the same atoms gave this.

```
   1 F= -.17617342E+04 E0= -.17617005E+04  d E =-.674147E-01
```

There the difference is −1761.7005 − (−1723.0526) = −38.648 eV, which is the one used, as that mesh is denser. The error bar is √(0.017² + 0.001²), which is rounded to 0.02 eV.

Against the pure elements, E_f = −38.648 + (−10.538) − (−49.055) = −0.13 ± 0.02 eV. It becomes −0.13 + (−0.37) − (−0.80) = 0.30 eV when fixed by the rival phases.

#### The Hg-on-Au antisite, on site Au1

##### Charge 0

VASP printed this energy after each step of the relaxation, in eV, and then these last iterations.

```
   1 F= -.17225154E+04 E0= -.17224808E+04  d E =-.693200E-01
   1 F= -.17225740E+04 E0= -.17225391E+04  d E =-.172257E+04
   2 F= -.17225978E+04 E0= -.17225640E+04  d E =-.172260E+04
   3 F= -.17226024E+04 E0= -.17225691E+04  d E =-.172260E+04
   4 F= -.17226050E+04 E0= -.17225727E+04  d E =-.172261E+04
   5 F= -.17226073E+04 E0= -.17225756E+04  d E =-.172261E+04
   1 F= -.17226086E+04 E0= -.17225772E+04  d E =-.628074E-01

       N       E                     dE             d eps       ncg     rms          rms(c)
...
DAV:   5    -0.172261685381E+04   -0.41334E-03   -0.20408E-01  3105   0.532E+00    0.112E+00
DAV:   6    -0.172260862322E+04    0.82306E-02   -0.95354E-02  3210   0.291E+00    0.361E-01
DAV:   7    -0.172260923582E+04   -0.61260E-03   -0.15525E-02  3300   0.102E+00    0.323E-01
DAV:   8    -0.172260891676E+04    0.31906E-03   -0.65640E-03  2670   0.791E-01    0.214E-01
DAV:   9    -0.172260865903E+04    0.25773E-03   -0.19291E-03  2580   0.435E-01    0.978E-02
DAV:  10    -0.172260864882E+04    0.10210E-04   -0.48124E-04  2070   0.165E-01
   1 F= -.17226086E+04 E0= -.17225772E+04  d E =-.628074E-01

  free  energy   TOTEN  =     -1722.60864882 eV
  energy  without entropy=    -1722.54584146  energy(sigma->0) =    -1722.57724514
```

It started from PET-MAD's structure, slightly shaken. In 7 steps F fell by 0.09 eV, E0 ended at −1722.5773 eV, and the largest force ended at 0.029 eV/Å.

Its atoms are Cu 1 to 3, Sr 4 to 6, I 7 to 42, Au 43 to 47 and Hg 48 to 57. These are the relaxed atoms nearest to the defect, and any others that moved far.

| Atom | From the defect (Å) | Offset x, y, z (Å) | Moved (Å) |
|---|---|---|---|
| Hg54 (the defect's) | 0.00 | 0.00 0.00 0.00 | 0.22 |
| I32 | 2.76 | −2.14 −1.07 −1.38 | 0.13 |
| I14 | 2.84 | 1.31 0.97 2.33 | 0.12 |
| I8 | 2.96 | 2.40 −1.10 −1.35 | 0.09 |
| Au44 | 3.01 | −1.43 −1.13 2.39 | 0.07 |
| I40 | 3.13 | −0.75 2.92 −0.83 | 0.05 |
| I38 | 3.86 | −3.02 0.93 2.22 | 0.05 |
| Au46 | 3.88 | 2.88 −1.14 2.34 | 0.02 |
| I18 | 4.02 | −0.07 −3.35 2.23 | 0.04 |
| Hg50 | 4.18 | 2.02 2.19 −2.93 | 0.17 |
| Au43 | 4.28 | 4.27 −0.06 0.19 | 0.06 |
| Hg57 | 4.31 | −2.42 2.16 −2.84 | 0.06 |
| Au45 | 4.42 | −4.42 −0.11 0.21 | 0.03 |
| I39 | 4.67 | 0.13 1.12 −4.54 | 0.01 |

These pairs are much closer than any of their kind in the perfect crystal: Au–Hg at 3.01 Å.

E_defect − E_perfect = −1722.5773 − (−1723.0523) = 0.475 eV.

With the second sampling of k the same atoms gave this.

```
   1 F= -.17226045E+04 E0= -.17225664E+04  d E =-.763198E-01
```

There the difference is −1722.5664 − (−1723.0526) = 0.486 eV, which is the one used, as that mesh is denser. The error bar is √(0.011² + 0.001²), which is rounded to 0.01 eV.

Against the pure elements, E_f = 0.486 − (−49.055) + (−50.386) = −0.84 ± 0.01 eV. It becomes −0.84 − (−0.80) + (0.03) = −0.02 eV when fixed by the rival phases.

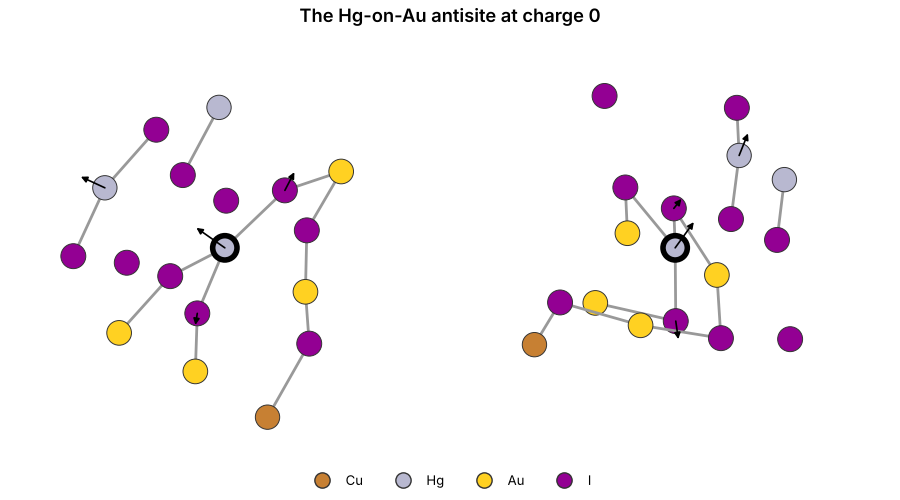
The relaxed atoms within 5.5 Å of the Hg-on-Au antisite at charge 0, in two views. The defect's own atom has a thick black ring. An arrow starts at an atom's new place and shows the move that brought it there, 5 times enlarged, where that is over 0.1 Å.

#### The Hg-on-I antisite, on site I2

##### Charge 0

VASP printed this energy after each step of the relaxation, in eV, and then these last iterations.

```
   1 F= -.17473991E+04 E0= -.17473523E+04  d E =-.937498E-01
   1 F= -.17474743E+04 E0= -.17474296E+04  d E =-.174747E+04
   2 F= -.17475021E+04 E0= -.17474590E+04  d E =-.174750E+04
   3 F= -.17475178E+04 E0= -.17474767E+04  d E =-.174752E+04
   4 F= -.17475314E+04 E0= -.17474942E+04  d E =-.174753E+04
   5 F= -.17475423E+04 E0= -.17475058E+04  d E =-.174754E+04
   6 F= -.17475562E+04 E0= -.17475228E+04  d E =-.174756E+04
   7 F= -.17475645E+04 E0= -.17475338E+04  d E =-.174756E+04
   8 F= -.17475723E+04 E0= -.17475430E+04  d E =-.174757E+04
   9 F= -.17475762E+04 E0= -.17475471E+04  d E =-.174758E+04
  10 F= -.17475796E+04 E0= -.17475525E+04  d E =-.174758E+04
  11 F= -.17475817E+04 E0= -.17475552E+04  d E =-.174758E+04
  12 F= -.17475838E+04 E0= -.17475584E+04  d E =-.174758E+04
  13 F= -.17475852E+04 E0= -.17475597E+04  d E =-.174759E+04
  14 F= -.17475862E+04 E0= -.17475615E+04  d E =-.174759E+04
  15 F= -.17475797E+04 E0= -.17475550E+04  d E =-.174758E+04
  16 F= -.17475857E+04 E0= -.17475612E+04  d E =-.174759E+04
  17 F= -.17475824E+04 E0= -.17475575E+04  d E =-.174758E+04
  18 F= -.17475869E+04 E0= -.17475624E+04  d E =-.174759E+04
   1 F= -.17475816E+04 E0= -.17475579E+04  d E =-.474382E-01

       N       E                     dE             d eps       ncg     rms          rms(c)
...
DAV:   8    -0.174760381209E+04   -0.28338E-01   -0.21688E-01  3300   0.361E+00    0.152E+00
DAV:   9    -0.174759663501E+04    0.71771E-02   -0.77922E-02  3315   0.281E+00    0.117E+00
DAV:  10    -0.174758798796E+04    0.86471E-02   -0.28778E-02  3480   0.152E+00    0.791E-01
DAV:  11    -0.174758102686E+04    0.69611E-02   -0.31860E-02  3210   0.175E+00    0.201E-01
DAV:  12    -0.174758161393E+04   -0.58707E-03   -0.69351E-03  3120   0.310E-01    0.195E-01
DAV:  13    -0.174758161022E+04    0.37099E-05   -0.28852E-04  2100   0.939E-02
   1 F= -.17475816E+04 E0= -.17475579E+04  d E =-.474382E-01

  free  energy   TOTEN  =     -1747.58161022 eV
  energy  without entropy=    -1747.53417207  energy(sigma->0) =    -1747.55789114
```

It started from PET-MAD's structure, slightly shaken. In 20 steps F fell by 0.18 eV, E0 ended at −1747.5579 eV, and the largest force ended at 0.045 eV/Å.

Its atoms are Cu 1 to 3, Sr 4 to 6, I 7 to 41, Au 42 to 47 and Hg 48 to 57. These are the relaxed atoms nearest to the defect, and any others that moved far.

| Atom | From the defect (Å) | Offset x, y, z (Å) | Moved (Å) |
|---|---|---|---|
| Hg54 (the defect's) | 0.00 | 0.00 0.00 0.00 | 0.81 |
| Au46 | 2.71 | 2.11 1.30 1.09 | 0.35 |
| Au44 | 2.86 | −2.20 1.52 1.03 | 0.20 |
| I16 | 3.03 | −0.30 −3.02 −0.01 | 0.48 |
| Au43 | 3.20 | 0.51 0.47 3.12 | 0.13 |
| I20 | 3.79 | −3.70 0.39 −0.74 | 0.74 |
| I31 | 3.93 | −1.59 −1.07 −3.43 | 0.33 |
| I18 | 4.05 | 1.90 −1.75 3.12 | 0.13 |
| I37 | 4.15 | −0.96 2.64 3.06 | 0.06 |
| I8 | 4.37 | 4.22 0.96 −0.63 | 0.37 |
| I41 | 4.40 | −2.49 −1.75 3.17 | 0.18 |
| Hg57 | 4.46 | −0.45 3.97 −1.99 | 0.14 |
| I39 | 4.50 | 1.24 4.32 0.08 | 0.31 |
| I7 | 4.51 | 2.64 −1.31 −3.41 | 0.11 |
| Hg50 | 4.78 | −1.93 −3.84 −2.10 | 0.44 |
| Au42 | 6.36 | 0.26 −6.28 0.96 | 0.34 |

These pairs are much closer than any of their kind in the perfect crystal: Hg–Au at 2.71 Å, Au–Hg at 2.86 Å and Au–Hg at 3.20 Å.

E_defect − E_perfect = −1747.5579 − (−1723.0523) = −24.506 eV.

With the second sampling of k the same atoms gave this.

```
   1 F= -.17475967E+04 E0= -.17475762E+04  d E =-.410114E-01
```

There the difference is −1747.5762 − (−1723.0526) = −24.524 eV, which is the one used, as that mesh is denser. The error bar is √(0.018² + 0.008²), which is rounded to 0.02 eV.

Against the pure elements, E_f = −24.524 − (−49.055) + (−24.341) = 0.19 ± 0.02 eV. It becomes 0.19 − (−0.80) + (−0.05) = 0.94 eV when fixed by the rival phases.

#### The Au vacancy, on site Au2

##### Charge 0

VASP printed this energy after each step of the relaxation, in eV, and then these last iterations.

```
   1 F= -.16724612E+04 E0= -.16724136E+04  d E =-.951528E-01
   1 F= -.16725153E+04 E0= -.16724681E+04  d E =-.167252E+04
   2 F= -.16725375E+04 E0= -.16724912E+04  d E =-.167254E+04
   3 F= -.16725475E+04 E0= -.16725018E+04  d E =-.167255E+04
   4 F= -.16725595E+04 E0= -.16725136E+04  d E =-.167256E+04
   5 F= -.16725624E+04 E0= -.16725162E+04  d E =-.167256E+04
   6 F= -.16725669E+04 E0= -.16725207E+04  d E =-.167257E+04
   7 F= -.16725726E+04 E0= -.16725262E+04  d E =-.167257E+04
   8 F= -.16725688E+04 E0= -.16725222E+04  d E =-.167257E+04
   9 F= -.16725786E+04 E0= -.16725320E+04  d E =-.167258E+04
  10 F= -.16725770E+04 E0= -.16725299E+04  d E =-.167258E+04
  11 F= -.16725824E+04 E0= -.16725352E+04  d E =-.167258E+04
  12 F= -.16725852E+04 E0= -.16725377E+04  d E =-.167259E+04
  13 F= -.16725861E+04 E0= -.16725387E+04  d E =-.167259E+04
  14 F= -.16725837E+04 E0= -.16725364E+04  d E =-.167258E+04
  15 F= -.16725877E+04 E0= -.16725403E+04  d E =-.167259E+04
  16 F= -.16725817E+04 E0= -.16725342E+04  d E =-.167258E+04
  17 F= -.16725886E+04 E0= -.16725411E+04  d E =-.167259E+04
  18 F= -.16725838E+04 E0= -.16725363E+04  d E =-.167258E+04
  19 F= -.16725883E+04 E0= -.16725407E+04  d E =-.167259E+04
   1 F= -.16725883E+04 E0= -.16725407E+04  d E =-.953151E-01

       N       E                     dE             d eps       ncg     rms          rms(c)
DAV:   1    -0.167258860253E+04   -0.16726E+04   -0.24939E-03  2730   0.220E-01    0.144E-01
DAV:   2    -0.167258856235E+04    0.40179E-04   -0.32979E-03  2655   0.371E-01    0.163E-01
DAV:   3    -0.167258850055E+04    0.61805E-04   -0.40092E-03  1995   0.509E-01    0.137E-01
DAV:   4    -0.167258834058E+04    0.15997E-03   -0.12925E-03  1635   0.273E-01    0.402E-02
DAV:   5    -0.167258833947E+04    0.11118E-05   -0.13091E-04  1260   0.107E-01
   1 F= -.16725883E+04 E0= -.16725407E+04  d E =-.953151E-01

  free  energy   TOTEN  =     -1672.58833947 eV
  energy  without entropy=    -1672.49302437  energy(sigma->0) =    -1672.54068192
```

It started from PET-MAD's structure, slightly shaken. In 21 steps F fell by 0.13 eV, E0 ended at −1672.5407 eV, and the largest force ended at 0.042 eV/Å.

Its atoms are Cu 1 to 3, Sr 4 to 6, I 7 to 42, Au 43 to 47 and Hg 48 to 56. These are the relaxed atoms nearest to the defect, and any others that moved far.

| Atom | From the defect (Å) | Offset x, y, z (Å) | Moved (Å) |
|---|---|---|---|
| I26 | 2.07 | −1.09 1.66 −0.57 | 0.80 |
| Au45 | 2.44 | 1.12 0.94 −1.95 | 0.37 |
| I42 | 2.51 | 1.27 −2.16 −0.05 | 0.15 |
| Cu3 | 2.71 | −0.77 −2.10 1.52 | 0.16 |
| I38 | 3.25 | 2.61 1.94 0.06 | 0.27 |
| I33 | 3.31 | −0.86 −0.15 3.19 | 0.12 |
| I30 | 3.69 | −2.93 −2.24 −0.03 | 0.06 |
| I20 | 3.89 | −0.38 −0.09 −3.87 | 0.34 |
| Au43 | 3.99 | −3.17 1.17 −2.14 | 0.25 |
| Cu1 | 4.20 | 3.34 −2.06 1.50 | 0.20 |
| Au44 | 4.30 | 4.30 −0.10 0.09 | 0.16 |
| Au46 | 4.40 | −4.40 −0.08 −0.01 | 0.11 |
| I32 | 4.73 | 3.35 0.16 −3.33 | 0.55 |
| I9 | 4.88 | 3.59 −0.18 3.30 | 0.10 |

E_defect − E_perfect = −1672.5407 − (−1723.0523) = 50.512 eV.

With the second sampling of k the same atoms gave this.

```
   1 F= -.16725951E+04 E0= -.16725463E+04  d E =-.975372E-01
```

There the difference is −1672.5463 − (−1723.0526) = 50.506 eV, which is the one used, as that mesh is denser. The error bar is √(0.005² + 0.006²), which is rounded to 0.01 eV.

Against the pure elements, E_f = 50.506 + (−50.386) = 0.12 ± 0.01 eV. It becomes 0.12 + (0.03) = 0.15 eV when fixed by the rival phases.

#### The Au-on-Sr antisite, on site Sr1

##### Charge 0

VASP printed this energy after each step of the relaxation, in eV, and then these last iterations.

```
   1 F= -.17523041E+04 E0= -.17522481E+04  d E =-.111957E+00
   1 F= -.17523948E+04 E0= -.17523414E+04  d E =-.175239E+04
   2 F= -.17524361E+04 E0= -.17523842E+04  d E =-.175244E+04
   3 F= -.17524695E+04 E0= -.17524199E+04  d E =-.175247E+04
   4 F= -.17524898E+04 E0= -.17524430E+04  d E =-.175249E+04
   5 F= -.17525070E+04 E0= -.17524626E+04  d E =-.175251E+04
   6 F= -.17525152E+04 E0= -.17524742E+04  d E =-.175252E+04
   7 F= -.17525237E+04 E0= -.17524820E+04  d E =-.175252E+04
   8 F= -.17525275E+04 E0= -.17524856E+04  d E =-.175253E+04
   9 F= -.17525297E+04 E0= -.17524889E+04  d E =-.175253E+04
  10 F= -.17525303E+04 E0= -.17524907E+04  d E =-.175253E+04
   1 F= -.17525322E+04 E0= -.17524926E+04  d E =-.792490E-01

       N       E                     dE             d eps       ncg     rms          rms(c)
...
DAV:   5    -0.175253235625E+04    0.11922E-01   -0.11226E-01  3210   0.323E+00    0.622E-01
DAV:   6    -0.175253255729E+04   -0.20104E-03   -0.21239E-02  3225   0.816E-01    0.464E-01
DAV:   7    -0.175253282377E+04   -0.26648E-03   -0.12865E-02  3285   0.762E-01    0.394E-01
DAV:   8    -0.175253235468E+04    0.46909E-03   -0.58654E-03  2985   0.763E-01    0.163E-01
DAV:   9    -0.175253227157E+04    0.83113E-04   -0.16430E-03  2280   0.371E-01    0.101E-01
DAV:  10    -0.175253224593E+04    0.25636E-04   -0.43472E-04  1770   0.177E-01
   1 F= -.17525322E+04 E0= -.17524926E+04  d E =-.792490E-01

  free  energy   TOTEN  =     -1752.53224593 eV
  energy  without entropy=    -1752.45299692  energy(sigma->0) =    -1752.49262143
```

It started from PET-MAD's structure, slightly shaken. In 12 steps F fell by 0.23 eV, E0 ended at −1752.4926 eV, and the largest force ended at 0.018 eV/Å.

Its atoms are Cu 1 to 3, Sr 4 to 5, I 6 to 41, Au 42 to 48 and Hg 49 to 57. These are the relaxed atoms nearest to the defect, and any others that moved far.

| Atom | From the defect (Å) | Offset x, y, z (Å) | Moved (Å) |
|---|---|---|---|
| Au46 (the defect's) | 0.00 | 0.00 0.00 0.00 | 0.67 |
| I40 | 2.72 | −1.84 0.92 1.79 | 0.64 |
| I16 | 2.74 | 1.84 1.08 1.72 | 0.54 |
| I11 | 2.76 | 1.88 −0.97 −1.77 | 0.35 |
| I35 | 2.79 | −1.90 −1.05 −1.75 | 0.45 |
| I10 | 3.44 | −0.01 −3.01 1.66 | 0.54 |
| Cu1 | 3.98 | 1.96 1.17 −3.26 | 0.22 |
| Cu3 | 4.05 | −2.16 1.09 −3.25 | 0.15 |
| I32 | 4.09 | −2.18 3.05 −1.63 | 0.20 |
| I8 | 4.32 | 2.37 3.17 −1.72 | 0.41 |
| Hg56 | 4.40 | −1.61 −2.04 3.54 | 0.54 |
| Sr5 | 4.40 | −4.33 0.74 −0.31 | 0.19 |
| Sr4 | 4.45 | 4.37 0.79 −0.34 | 0.23 |
| Hg50 | 4.82 | 2.72 −1.90 3.49 | 0.39 |
| Au43 | 6.40 | 3.06 3.22 −4.62 | 0.35 |
| I12 | 6.91 | 4.06 2.86 4.81 | 0.42 |
| Hg49 | 8.12 | 2.49 3.71 6.78 | 0.31 |

E_defect − E_perfect = −1752.4926 − (−1723.0523) = −29.440 eV.

With the second sampling of k the same atoms gave this.

```
   1 F= -.17525195E+04 E0= -.17524709E+04  d E =-.971777E-01
```

There the difference is −1752.4709 − (−1723.0526) = −29.418 eV, which is the one used, as that mesh is denser. The error bar is √(0.022² + 0.002²), which is rounded to 0.02 eV.

Against the pure elements, E_f = −29.418 + (−14.832) − (−50.386) = 6.14 ± 0.02 eV. It becomes 6.14 + (−5.65) − (0.03) = 0.46 eV when fixed by the rival phases.

#### The Au-on-Cu antisite, on site Cu1

##### Charge 0

VASP printed this energy after each step of the relaxation, in eV, and then these last iterations.

```
   1 F= -.17624231E+04 E0= -.17623818E+04  d E =-.824755E-01
   1 F= -.17624346E+04 E0= -.17623930E+04  d E =-.176243E+04
   2 F= -.17624399E+04 E0= -.17623981E+04  d E =-.176244E+04
   3 F= -.17624415E+04 E0= -.17623997E+04  d E =-.176244E+04
   1 F= -.17624428E+04 E0= -.17624009E+04  d E =-.838585E-01
   1 F= -.17624327E+04 E0= -.17623899E+04  d E =-.856181E-01
   1 F= -.17624445E+04 E0= -.17624021E+04  d E =-.847935E-01

       N       E                     dE             d eps       ncg     rms          rms(c)
...
DAV:   6    -0.176246277875E+04    0.24068E-01   -0.68503E-01  3300   0.607E+00    0.170E+00
DAV:   7    -0.176244691102E+04    0.15868E-01   -0.27490E-01  3225   0.429E+00    0.934E-01
DAV:   8    -0.176244456390E+04    0.23471E-02   -0.34169E-02  3390   0.126E+00    0.472E-01
DAV:   9    -0.176244494530E+04   -0.38140E-03   -0.96666E-03  3330   0.949E-01    0.357E-01
DAV:  10    -0.176244452327E+04    0.42203E-03   -0.37675E-03  3075   0.553E-01    0.155E-01
DAV:  11    -0.176244453262E+04   -0.93484E-05   -0.56797E-04  2325   0.770E-02
   1 F= -.17624445E+04 E0= -.17624021E+04  d E =-.847935E-01

  free  energy   TOTEN  =     -1762.44453262 eV
  energy  without entropy=    -1762.35973909  energy(sigma->0) =    -1762.40213585
```

It started from PET-MAD's structure, slightly shaken. In 7 steps F fell by 0.02 eV, E0 ended at −1762.4021 eV, and the largest force ended at 0.027 eV/Å.

Its atoms are Cu 1 to 2, Sr 3 to 5, I 6 to 41, Au 42 to 48 and Hg 49 to 57. These are the relaxed atoms nearest to the defect, and any others that moved far.

| Atom | From the defect (Å) | Offset x, y, z (Å) | Moved (Å) |
|---|---|---|---|
| Au46 (the defect's) | 0.00 | 0.00 0.00 0.00 | 0.13 |
| I32 | 2.71 | 0.04 1.97 1.87 | 0.25 |
| Au48 | 2.73 | 0.92 1.91 −1.72 | 0.10 |
| I35 | 2.74 | −0.01 −2.36 1.40 | 0.18 |
| I29 | 2.86 | −2.18 −0.33 −1.81 | 0.14 |
| I41 | 3.01 | 2.35 −0.28 −1.86 | 0.16 |
| Sr4 | 3.74 | −2.15 −0.40 3.03 | 0.02 |
| Sr5 | 3.74 | 2.18 −0.41 3.02 | 0.03 |
| Cu2 | 4.33 | −4.33 −0.04 −0.14 | 0.03 |
| Au45 | 4.33 | −3.50 1.92 −1.67 | 0.06 |
| Cu1 | 4.37 | 4.37 −0.05 −0.17 | 0.04 |
| I25 | 4.37 | −0.71 3.96 −1.71 | 0.05 |
| I37 | 4.95 | −2.15 −4.09 −1.77 | 0.03 |
| I13 | 4.96 | 2.20 −4.07 −1.77 | 0.03 |

These pairs are much closer than any of their kind in the perfect crystal: Sr–Au at 3.74 Å and Au–Sr at 3.74 Å.

E_defect − E_perfect = −1762.4021 − (−1723.0523) = −39.350 eV.

With the second sampling of k the same atoms gave this.

```
   1 F= -.17624461E+04 E0= -.17624030E+04  d E =-.861771E-01
```

There the difference is −1762.4030 − (−1723.0526) = −39.350 eV, which is the one used, as that mesh is denser. The error bar is √(0.001² + 0.003²), which is rounded to 0.01 eV.

Against the pure elements, E_f = −39.350 + (−10.538) − (−50.386) = 0.50 ± 0.01 eV. It becomes 0.50 + (−0.37) − (0.03) = 0.10 eV when fixed by the rival phases.

#### The Au-on-Hg antisite, on site Hg2

##### Charge 0

VASP printed this energy after each step of the relaxation, in eV, and then these last iterations.

```
   1 F= -.17231449E+04 E0= -.17230871E+04  d E =-.115610E+00
   1 F= -.17232625E+04 E0= -.17232061E+04  d E =-.172326E+04
   2 F= -.17233045E+04 E0= -.17232505E+04  d E =-.172330E+04
   3 F= -.17233269E+04 E0= -.17232739E+04  d E =-.172333E+04
   4 F= -.17233500E+04 E0= -.17233012E+04  d E =-.172335E+04
   5 F= -.17233587E+04 E0= -.17233132E+04  d E =-.172336E+04
   6 F= -.17233655E+04 E0= -.17233209E+04  d E =-.172337E+04
   7 F= -.17233710E+04 E0= -.17233259E+04  d E =-.172337E+04
   8 F= -.17233744E+04 E0= -.17233302E+04  d E =-.172337E+04
   9 F= -.17233771E+04 E0= -.17233338E+04  d E =-.172338E+04
  10 F= -.17233798E+04 E0= -.17233377E+04  d E =-.172338E+04
   1 F= -.17233812E+04 E0= -.17233386E+04  d E =-.852690E-01

       N       E                     dE             d eps       ncg     rms          rms(c)
...
DAV:   8    -0.172338365656E+04    0.30455E-02   -0.87920E-02  3255   0.242E+00    0.100E+00
DAV:   9    -0.172338237896E+04    0.12776E-02   -0.24066E-02  3270   0.131E+00    0.582E-01
DAV:  10    -0.172338278238E+04   -0.40341E-03   -0.14510E-02  2835   0.111E+00    0.461E-01
DAV:  11    -0.172338207064E+04    0.71174E-03   -0.11671E-02  2625   0.954E-01    0.454E-01
DAV:  12    -0.172338114747E+04    0.92317E-03   -0.73692E-03  3030   0.297E-01    0.168E-01
DAV:  13    -0.172338120060E+04   -0.53135E-04   -0.86909E-04  2340   0.558E-02
   1 F= -.17233812E+04 E0= -.17233386E+04  d E =-.852690E-01

  free  energy   TOTEN  =     -1723.38120060 eV
  energy  without entropy=    -1723.29593163  energy(sigma->0) =    -1723.33856612
```

It started from PET-MAD's structure, slightly shaken. In 12 steps F fell by 0.24 eV, E0 ended at −1723.3386 eV, and the largest force ended at 0.021 eV/Å.

Its atoms are Cu 1 to 3, Sr 4 to 6, I 7 to 42, Au 43 to 49 and Hg 50 to 57. These are the relaxed atoms nearest to the defect, and any others that moved far.

| Atom | From the defect (Å) | Offset x, y, z (Å) | Moved (Å) |
|---|---|---|---|
| Au49 (the defect's) | 0.00 | 0.00 0.00 0.00 | 0.19 |
| I34 | 2.67 | −1.46 0.92 2.04 | 0.32 |
| I41 | 2.70 | −0.33 2.39 −1.20 | 0.53 |
| I13 | 2.70 | 0.12 −2.47 1.09 | 0.95 |
| I11 | 2.70 | 1.64 −0.86 −1.97 | 0.10 |
| I35 | 3.62 | −2.78 −1.01 −2.08 | 0.23 |
| I10 | 3.73 | 2.97 0.77 2.12 | 0.17 |
| Hg50 | 4.13 | −1.46 −1.96 3.32 | 0.52 |
| Hg54 | 4.36 | −4.35 0.01 −0.16 | 0.20 |
| Hg51 | 4.39 | 4.39 0.08 −0.04 | 0.11 |
| Sr6 | 4.69 | 1.81 2.14 −3.77 | 0.13 |
| Sr5 | 5.04 | −2.66 2.07 −3.76 | 0.19 |
| I17 | 5.08 | 3.94 2.90 −1.37 | 0.02 |
| Hg53 | 5.13 | 3.13 −2.18 3.44 | 0.43 |
| I33 | 6.51 | −0.44 4.37 −4.80 | 0.31 |
| I15 | 7.26 | −0.43 −5.48 4.74 | 0.30 |

E_defect − E_perfect = −1723.3386 − (−1723.0523) = −0.286 eV.

With the second sampling of k the same atoms gave this.

```
   1 F= -.17233737E+04 E0= -.17233253E+04  d E =-.967701E-01
```

There the difference is −1723.3253 − (−1723.0526) = −0.273 eV, which is the one used, as that mesh is denser. The error bar is √(0.014² + 0.001²), which is rounded to 0.02 eV.

Against the pure elements, E_f = −0.273 + (−49.055) − (−50.386) = 1.06 ± 0.02 eV. It becomes 1.06 + (−0.80) − (0.03) = 0.24 eV when fixed by the rival phases.

#### The Au-on-I antisite, on site I10

##### Charge 0

VASP printed this energy after each step of the relaxation, in eV, and then these last iterations.

```
   1 F= -.17473605E+04 E0= -.17473215E+04  d E =-.780643E-01
   1 F= -.17475384E+04 E0= -.17474994E+04  d E =-.174754E+04
   2 F= -.17475938E+04 E0= -.17475564E+04  d E =-.174759E+04
   3 F= -.17476252E+04 E0= -.17475898E+04  d E =-.174763E+04
   4 F= -.17476490E+04 E0= -.17476155E+04  d E =-.174765E+04
   5 F= -.17476641E+04 E0= -.17476338E+04  d E =-.174766E+04
   6 F= -.17476744E+04 E0= -.17476448E+04  d E =-.174767E+04
   7 F= -.17476815E+04 E0= -.17476522E+04  d E =-.174768E+04
   8 F= -.17476858E+04 E0= -.17476577E+04  d E =-.174769E+04
   9 F= -.17476868E+04 E0= -.17476602E+04  d E =-.174769E+04
  10 F= -.17476895E+04 E0= -.17476629E+04  d E =-.174769E+04
   1 F= -.17476911E+04 E0= -.17476641E+04  d E =-.539893E-01
   1 F= -.17476813E+04 E0= -.17476528E+04  d E =-.569504E-01
   1 F= -.17476915E+04 E0= -.17476643E+04  d E =-.543949E-01

       N       E                     dE             d eps       ncg     rms          rms(c)
...
DAV:   6    -0.174769485176E+04    0.60458E-01   -0.48548E-01  3135   0.805E+00    0.116E+00
DAV:   7    -0.174769385253E+04    0.99923E-03   -0.10103E-01  3405   0.256E+00    0.818E-01
DAV:   8    -0.174769421403E+04   -0.36149E-03   -0.55982E-02  3225   0.257E+00    0.626E-01
DAV:   9    -0.174769155711E+04    0.26569E-02   -0.26075E-02  3180   0.167E+00    0.282E-01
DAV:  10    -0.174769141646E+04    0.14065E-03   -0.66007E-03  3195   0.558E-01    0.101E-01
DAV:  11    -0.174769146217E+04   -0.45708E-04   -0.68522E-04  2370   0.164E-01
   1 F= -.17476915E+04 E0= -.17476643E+04  d E =-.543949E-01

  free  energy   TOTEN  =     -1747.69146217 eV
  energy  without entropy=    -1747.63706730  energy(sigma->0) =    -1747.66426474
```

It started from PET-MAD's structure, slightly shaken. In 14 steps F fell by 0.33 eV, E0 ended at −1747.6643 eV, and the largest force ended at 0.026 eV/Å.

Its atoms are Cu 1 to 3, Sr 4 to 6, I 7 to 41, Au 42 to 48 and Hg 49 to 57. These are the relaxed atoms nearest to the defect, and any others that moved far.

| Atom | From the defect (Å) | Offset x, y, z (Å) | Moved (Å) |
|---|---|---|---|
| Au46 (the defect's) | 0.00 | 0.00 0.00 0.00 | 0.83 |
| Hg57 | 2.73 | −2.27 −0.41 −1.45 | 0.59 |
| I20 | 2.75 | −0.29 2.73 −0.14 | 1.48 |
| Au47 | 2.76 | −0.42 −2.48 1.13 | 0.59 |
| I16 | 2.90 | 2.88 0.20 0.26 | 0.69 |
| Hg51 | 3.22 | 2.18 −1.43 −1.88 | 0.74 |
| I39 | 3.89 | 0.03 −1.64 −3.53 | 0.16 |
| I14 | 3.93 | 1.12 −1.99 3.20 | 0.14 |
| I41 | 4.09 | 1.22 1.69 3.52 | 0.39 |
| I32 | 4.22 | −2.03 −3.66 −0.57 | 0.35 |
| I31 | 4.43 | 1.98 2.20 −3.29 | 0.10 |
| I19 | 4.64 | −2.43 2.24 −3.26 | 0.06 |
| Au44 | 4.66 | 1.54 4.23 1.19 | 0.91 |
| I30 | 4.83 | −3.12 1.77 3.23 | 0.13 |
| I8 | 4.88 | 2.57 −4.11 −0.59 | 0.38 |
| I27 | 5.52 | −3.97 −1.58 −3.50 | 0.36 |
| Hg54 | 6.73 | −6.35 −0.57 −2.15 | 0.58 |

These pairs are much closer than any of their kind in the perfect crystal: Au–Hg at 2.73 Å and Hg–Au at 3.22 Å.

E_defect − E_perfect = −1747.6643 − (−1723.0523) = −24.612 eV.

With the second sampling of k the same atoms gave this.

```
   1 F= -.17476997E+04 E0= -.17476720E+04  d E =-.552725E-01
```

There the difference is −1747.6720 − (−1723.0526) = −24.619 eV, which is the one used, as that mesh is denser. The error bar is √(0.007² + 0.003²), which is rounded to 0.01 eV.

Against the pure elements, E_f = −24.619 − (−50.386) + (−24.341) = 1.43 ± 0.01 eV. It becomes 1.43 − (0.03) + (−0.05) = 1.35 eV when fixed by the rival phases.

#### The I vacancy, on site I10

##### Charge 0

VASP printed this energy after each step of the relaxation, in eV, and then these last iterations.

```
   1 F= -.16978393E+04 E0= -.16978029E+04  d E =-.727444E-01
   1 F= -.16979486E+04 E0= -.16979111E+04  d E =-.169795E+04
   2 F= -.16979837E+04 E0= -.16979464E+04  d E =-.169798E+04
   3 F= -.16979988E+04 E0= -.16979614E+04  d E =-.169800E+04
   4 F= -.16980087E+04 E0= -.16979713E+04  d E =-.169801E+04
   5 F= -.16980166E+04 E0= -.16979793E+04  d E =-.169802E+04
   6 F= -.16980221E+04 E0= -.16979853E+04  d E =-.169802E+04
   7 F= -.16980264E+04 E0= -.16979898E+04  d E =-.169803E+04
   8 F= -.16980309E+04 E0= -.16979948E+04  d E =-.169803E+04
   9 F= -.16980326E+04 E0= -.16979972E+04  d E =-.169803E+04
  10 F= -.16980369E+04 E0= -.16980013E+04  d E =-.169804E+04
  11 F= -.16980388E+04 E0= -.16980028E+04  d E =-.169804E+04
  12 F= -.16980408E+04 E0= -.16980053E+04  d E =-.169804E+04
  13 F= -.16980410E+04 E0= -.16980062E+04  d E =-.169804E+04
  14 F= -.16980422E+04 E0= -.16980074E+04  d E =-.169804E+04
  15 F= -.16980375E+04 E0= -.16980026E+04  d E =-.169804E+04
  16 F= -.16980428E+04 E0= -.16980077E+04  d E =-.169804E+04
  17 F= -.16980428E+04 E0= -.16980080E+04  d E =-.169804E+04
   1 F= -.16980446E+04 E0= -.16980098E+04  d E =-.695248E-01

       N       E                     dE             d eps       ncg     rms          rms(c)
...
DAV:   6    -0.169804862476E+04    0.44008E-02   -0.69482E-02  3300   0.246E+00    0.729E-01
DAV:   7    -0.169804548415E+04    0.31406E-02   -0.23866E-02  3195   0.195E+00    0.463E-01
DAV:   8    -0.169804477458E+04    0.70956E-03   -0.10318E-02  3150   0.973E-01    0.279E-01
DAV:   9    -0.169804481317E+04   -0.38588E-04   -0.18073E-03  2895   0.178E-01    0.207E-01
DAV:  10    -0.169804459969E+04    0.21348E-03   -0.47871E-04  2070   0.252E-01    0.800E-02
DAV:  11    -0.169804457610E+04    0.23589E-04   -0.14658E-04  1455   0.956E-02
   1 F= -.16980446E+04 E0= -.16980098E+04  d E =-.695248E-01

  free  energy   TOTEN  =     -1698.04457610 eV
  energy  without entropy=    -1697.97505134  energy(sigma->0) =    -1698.00981372
```

It started from PET-MAD's structure, slightly shaken. In 19 steps F fell by 0.21 eV, E0 ended at −1698.0098 eV, and the largest force ended at 0.017 eV/Å.

Its atoms are Cu 1 to 3, Sr 4 to 6, I 7 to 41, Au 42 to 47 and Hg 48 to 56. These are the relaxed atoms nearest to the defect, and any others that moved far.

| Atom | From the defect (Å) | Offset x, y, z (Å) | Moved (Å) |
|---|---|---|---|
| Au46 | 3.21 | 0.93 −2.95 0.87 | 0.27 |
| Hg56 | 3.32 | −1.53 −1.22 −2.68 | 0.81 |
| I32 | 3.56 | −1.21 −3.28 −0.65 | 0.71 |
| Hg50 | 3.59 | 2.90 −0.71 −1.98 | 0.23 |
| I19 | 3.77 | −1.42 1.70 −3.05 | 0.63 |
| I20 | 4.11 | 0.40 4.06 −0.49 | 0.24 |
| I14 | 4.15 | 2.07 −1.91 3.05 | 0.09 |
| I28 | 4.20 | −4.20 0.01 −0.09 | 0.20 |
| I41 | 4.24 | 2.14 1.89 3.14 | 0.11 |
| I30 | 4.25 | −2.21 1.88 3.11 | 0.08 |
| I38 | 4.27 | −2.22 −1.93 3.09 | 0.13 |
| I39 | 4.29 | 1.11 −1.78 −3.74 | 0.22 |
| I16 | 4.34 | 4.33 0.34 0.02 | 0.35 |
| Au44 | 4.80 | −3.66 −2.91 1.10 | 0.17 |
| I27 | 5.87 | −3.79 −1.89 −4.07 | 0.47 |

E_defect − E_perfect = −1698.0098 − (−1723.0523) = 25.042 eV.

With the second sampling of k the same atoms gave this.

```
   1 F= -.16980403E+04 E0= -.16979993E+04  d E =-.821442E-01
```

There the difference is −1697.9993 − (−1723.0526) = 25.053 eV, which is the one used, as that mesh is denser. The error bar is √(0.011² + 0.000²), which is rounded to 0.01 eV.

Against the pure elements, E_f = 25.053 + (−24.341) = 0.71 ± 0.01 eV. It becomes 0.71 + (−0.05) = 0.66 eV when fixed by the rival phases.

#### The I-on-Sr antisite, on site Sr1

##### Charge 0

VASP printed this energy after each step of the relaxation, in eV, and then these last iterations.

```
   1 F= -.17257192E+04 E0= -.17256617E+04  d E =-.114844E+00
   1 F= -.17258252E+04 E0= -.17257704E+04  d E =-.172583E+04
   2 F= -.17258928E+04 E0= -.17258411E+04  d E =-.172589E+04
   3 F= -.17259335E+04 E0= -.17258858E+04  d E =-.172593E+04
   4 F= -.17259544E+04 E0= -.17259078E+04  d E =-.172595E+04
   5 F= -.17259689E+04 E0= -.17259239E+04  d E =-.172597E+04
   6 F= -.17259816E+04 E0= -.17259371E+04  d E =-.172598E+04
   7 F= -.17259917E+04 E0= -.17259480E+04  d E =-.172599E+04
   8 F= -.17260010E+04 E0= -.17259589E+04  d E =-.172600E+04
   9 F= -.17260097E+04 E0= -.17259696E+04  d E =-.172601E+04
  10 F= -.17260181E+04 E0= -.17259804E+04  d E =-.172602E+04
  11 F= -.17260290E+04 E0= -.17259926E+04  d E =-.172603E+04
  12 F= -.17260455E+04 E0= -.17260085E+04  d E =-.172605E+04
  13 F= -.17260521E+04 E0= -.17260143E+04  d E =-.172605E+04
  14 F= -.17260626E+04 E0= -.17260257E+04  d E =-.172606E+04
  15 F= -.17260598E+04 E0= -.17260243E+04  d E =-.172606E+04
  16 F= -.17260849E+04 E0= -.17260482E+04  d E =-.172608E+04
  17 F= -.17261044E+04 E0= -.17260682E+04  d E =-.172610E+04
  18 F= -.17261285E+04 E0= -.17260932E+04  d E =-.172613E+04
  19 F= -.17261513E+04 E0= -.17261159E+04  d E =-.172615E+04
  20 F= -.17261667E+04 E0= -.17261318E+04  d E =-.172617E+04
  21 F= -.17261812E+04 E0= -.17261475E+04  d E =-.172618E+04
  22 F= -.17261898E+04 E0= -.17261564E+04  d E =-.172619E+04
  23 F= -.17261944E+04 E0= -.17261619E+04  d E =-.172619E+04
  24 F= -.17261979E+04 E0= -.17261654E+04  d E =-.172620E+04
  25 F= -.17262009E+04 E0= -.17261682E+04  d E =-.172620E+04
  26 F= -.17262032E+04 E0= -.17261701E+04  d E =-.172620E+04
   1 F= -.17262046E+04 E0= -.17261712E+04  d E =-.667551E-01

       N       E                     dE             d eps       ncg     rms          rms(c)
...
DAV:   4    -0.172620335560E+04    0.12001E+00   -0.65453E-01  2970   0.872E+00    0.112E+00
DAV:   5    -0.172622258270E+04   -0.19227E-01   -0.18817E-01  3345   0.472E+00    0.145E+00
DAV:   6    -0.172620380614E+04    0.18777E-01   -0.10730E-01  3300   0.354E+00    0.377E-01
DAV:   7    -0.172620497511E+04   -0.11690E-02   -0.13877E-02  3240   0.701E-01    0.303E-01
DAV:   8    -0.172620459288E+04    0.38223E-03   -0.21765E-03  2835   0.403E-01    0.154E-01
DAV:   9    -0.172620458786E+04    0.50235E-05   -0.65064E-04  2325   0.217E-01
   1 F= -.17262046E+04 E0= -.17261712E+04  d E =-.667551E-01

  free  energy   TOTEN  =     -1726.20458786 eV
  energy  without entropy=    -1726.13783273  energy(sigma->0) =    -1726.17121029
```

It started from PET-MAD's structure, slightly shaken. In 28 steps F fell by 0.49 eV, E0 ended at −1726.1712 eV, and the largest force ended at 0.029 eV/Å.

Its atoms are Cu 1 to 3, Sr 4 to 5, I 6 to 42, Au 43 to 48 and Hg 49 to 57. These are the relaxed atoms nearest to the defect, and any others that moved far.

| Atom | From the defect (Å) | Offset x, y, z (Å) | Moved (Å) |
|---|---|---|---|
| I30 (the defect's) | 0.00 | 0.00 0.00 0.00 | 1.52 |
| I16 | 2.83 | 1.54 1.18 2.06 | 1.03 |
| Sr4 | 3.29 | 3.07 −0.08 −1.19 | 0.25 |
| I11 | 3.78 | 1.04 −1.97 −3.05 | 0.34 |
| I8 | 3.84 | 1.20 2.31 −2.82 | 0.48 |
| I41 | 3.90 | −3.54 0.72 1.46 | 0.27 |
| Hg50 | 3.96 | 1.10 −2.89 2.47 | 0.94 |
| I10 | 4.09 | −1.42 −3.72 0.94 | 0.71 |
| Hg56 | 4.23 | −3.07 −1.94 2.18 | 0.61 |
| I22 | 4.41 | 3.01 −3.17 0.58 | 0.23 |
| Cu1 | 4.45 | 1.02 0.21 −4.33 | 0.26 |
| I33 | 4.59 | −3.22 2.26 −2.37 | 0.07 |
| I36 | 4.60 | −3.19 −1.81 −2.78 | 0.15 |
| I9 | 4.92 | −0.02 −1.69 4.62 | 0.20 |
| Cu3 | 5.03 | −2.96 0.39 −4.05 | 0.37 |
| I12 | 5.88 | 3.23 2.29 4.35 | 0.31 |
| Hg53 | 6.57 | 5.70 −2.20 2.43 | 0.35 |
| Hg49 | 6.82 | 1.20 3.58 5.68 | 0.43 |
| Hg52 | 7.60 | 0.22 −4.46 6.14 | 0.38 |
| Au45 | 8.72 | −1.36 3.88 −7.69 | 0.57 |
| Hg57 | 10.42 | −4.30 0.64 9.47 | 0.53 |

These pairs are much closer than any of their kind in the perfect crystal: I–I at 2.83 Å and I–I at 3.05 Å.

E_defect − E_perfect = −1726.1712 − (−1723.0523) = −3.119 eV.

With the second sampling of k the same atoms gave this.

```
   1 F= -.17262146E+04 E0= -.17261842E+04  d E =-.608169E-01
```

There the difference is −1726.1842 − (−1723.0526) = −3.132 eV, which is the one used, as that mesh is denser. The error bar is √(0.013² + 0.003²), which is rounded to 0.02 eV.

Against the pure elements, E_f = −3.132 + (−14.832) − (−24.341) = 6.38 ± 0.02 eV. It becomes 6.38 + (−5.65) − (−0.05) = 0.77 eV when fixed by the rival phases.

#### The I-on-Cu antisite, on site Cu1

##### Charge 0

VASP printed this energy after each step of the relaxation, in eV, and then these last iterations.

```
   1 F= -.17352058E+04 E0= -.17351615E+04  d E =-.886822E-01
   1 F= -.17353248E+04 E0= -.17352790E+04  d E =-.173532E+04
   2 F= -.17353818E+04 E0= -.17353359E+04  d E =-.173538E+04
   3 F= -.17354376E+04 E0= -.17353911E+04  d E =-.173544E+04
   4 F= -.17354786E+04 E0= -.17354318E+04  d E =-.173548E+04
   5 F= -.17355304E+04 E0= -.17354837E+04  d E =-.173553E+04
   6 F= -.17355838E+04 E0= -.17355384E+04  d E =-.173558E+04
   7 F= -.17356077E+04 E0= -.17355626E+04  d E =-.173561E+04
   8 F= -.17356313E+04 E0= -.17355869E+04  d E =-.173563E+04
   9 F= -.17356429E+04 E0= -.17355996E+04  d E =-.173564E+04
  10 F= -.17356501E+04 E0= -.17356075E+04  d E =-.173565E+04
  11 F= -.17356541E+04 E0= -.17356117E+04  d E =-.173565E+04
  12 F= -.17356563E+04 E0= -.17356140E+04  d E =-.173566E+04
  13 F= -.17356582E+04 E0= -.17356161E+04  d E =-.173566E+04
   1 F= -.17356593E+04 E0= -.17356174E+04  d E =-.838300E-01

       N       E                     dE             d eps       ncg     rms          rms(c)
...
DAV:   5    -0.173566368211E+04    0.14198E-01   -0.23111E-01  3090   0.525E+00    0.112E+00
DAV:   6    -0.173566306590E+04    0.61621E-03   -0.12850E-01  3345   0.287E+00    0.861E-01
DAV:   7    -0.173566027242E+04    0.27935E-02   -0.48298E-02  3315   0.201E+00    0.493E-01
DAV:   8    -0.173565941229E+04    0.86013E-03   -0.56776E-03  2970   0.753E-01    0.267E-01
DAV:   9    -0.173565928631E+04    0.12598E-03   -0.14211E-03  2925   0.144E-01    0.928E-02
DAV:  10    -0.173565928716E+04   -0.85922E-06   -0.23759E-04  1545   0.980E-02
   1 F= -.17356593E+04 E0= -.17356174E+04  d E =-.838300E-01

  free  energy   TOTEN  =     -1735.65928716 eV
  energy  without entropy=    -1735.57545720  energy(sigma->0) =    -1735.61737218
```

It started from PET-MAD's structure, slightly shaken. In 15 steps F fell by 0.45 eV, E0 ended at −1735.6174 eV, and the largest force ended at 0.052 eV/Å.

Its atoms are Cu 1 to 2, Sr 3 to 5, I 6 to 42, Au 43 to 48 and Hg 49 to 57. These are the relaxed atoms nearest to the defect, and any others that moved far.

| Atom | From the defect (Å) | Offset x, y, z (Å) | Moved (Å) |
|---|---|---|---|
| I30 (the defect's) | 0.00 | 0.00 0.00 0.00 | 1.54 |
| I33 | 2.83 | −0.54 1.91 2.02 | 1.85 |
| Au48 | 3.05 | 0.93 0.79 −2.79 | 0.22 |
| Sr4 | 3.42 | −2.13 −1.78 2.00 | 0.33 |
| Sr5 | 3.45 | 2.22 −1.85 1.90 | 0.42 |
| I36 | 3.83 | 0.01 −3.79 0.54 | 0.57 |
| I29 | 3.92 | −2.18 −1.47 −2.91 | 0.27 |
| I42 | 3.99 | 2.35 −1.40 −2.91 | 0.23 |
| I25 | 4.07 | −0.67 2.87 −2.81 | 0.15 |
| I8 | 4.29 | 4.20 0.64 0.60 | 0.27 |
| I20 | 4.32 | −4.22 0.67 0.59 | 0.17 |
| I41 | 4.43 | 0.14 −1.06 4.30 | 0.28 |
| Au46 | 4.49 | −3.45 0.80 −2.77 | 0.19 |
| Cu2 | 4.53 | −4.20 −1.16 −1.23 | 0.20 |
| I22 | 5.76 | −0.53 3.91 4.20 | 0.59 |
| I10 | 6.63 | 2.42 −4.78 3.92 | 0.34 |
| Hg53 | 7.79 | −3.45 −3.52 6.03 | 0.46 |
| Hg50 | 7.92 | −2.67 4.78 5.72 | 0.47 |

These pairs are much closer than any of their kind in the perfect crystal: I–I at 2.83 Å and I–I at 2.96 Å.

E_defect − E_perfect = −1735.6174 − (−1723.0523) = −12.565 eV.

With the second sampling of k the same atoms gave this.

```
   1 F= -.17356589E+04 E0= -.17356176E+04  d E =-.827667E-01
```

There the difference is −1735.6176 − (−1723.0526) = −12.565 eV, which is the one used, as that mesh is denser. The error bar is √(0.000² + 0.003²), which is rounded to 0.01 eV.

Against the pure elements, E_f = −12.565 + (−10.538) − (−24.341) = 1.24 ± 0.01 eV. It becomes 1.24 + (−0.37) − (−0.05) = 0.92 eV when fixed by the rival phases.

#### The I-on-Hg antisite, on site Hg1

##### Charge 0

VASP printed this energy after each step of the relaxation, in eV, and then these last iterations.

```
   1 F= -.16965407E+04 E0= -.16964796E+04  d E =-.122038E+00
   1 F= -.16965907E+04 E0= -.16965318E+04  d E =-.169659E+04
   2 F= -.16966501E+04 E0= -.16965922E+04  d E =-.169665E+04
   3 F= -.16966615E+04 E0= -.16966041E+04  d E =-.169666E+04
   4 F= -.16966727E+04 E0= -.16966161E+04  d E =-.169667E+04
   5 F= -.16966692E+04 E0= -.16966154E+04  d E =-.169667E+04
   6 F= -.16966929E+04 E0= -.16966392E+04  d E =-.169669E+04
   7 F= -.16967007E+04 E0= -.16966477E+04  d E =-.169670E+04
   8 F= -.16967105E+04 E0= -.16966591E+04  d E =-.169671E+04
   9 F= -.16967205E+04 E0= -.16966692E+04  d E =-.169672E+04
  10 F= -.16967251E+04 E0= -.16966746E+04  d E =-.169673E+04
  11 F= -.16967293E+04 E0= -.16966802E+04  d E =-.169673E+04
  12 F= -.16967357E+04 E0= -.16966869E+04  d E =-.169674E+04
  13 F= -.16967362E+04 E0= -.16966866E+04  d E =-.169674E+04
  14 F= -.16967393E+04 E0= -.16966904E+04  d E =-.169674E+04
  15 F= -.16967345E+04 E0= -.16966871E+04  d E =-.169673E+04
  16 F= -.16967434E+04 E0= -.16966956E+04  d E =-.169674E+04
  17 F= -.16967307E+04 E0= -.16966832E+04  d E =-.169673E+04
  18 F= -.16967454E+04 E0= -.16966981E+04  d E =-.169675E+04
  19 F= -.16967350E+04 E0= -.16966885E+04  d E =-.169673E+04
  20 F= -.16967469E+04 E0= -.16967005E+04  d E =-.169675E+04
  21 F= -.16967449E+04 E0= -.16966980E+04  d E =-.169674E+04
  22 F= -.16967449E+04 E0= -.16966983E+04  d E =-.169674E+04
  23 F= -.16966781E+04 E0= -.16966337E+04  d E =-.169668E+04
   1 F= -.16967450E+04 E0= -.16966985E+04  d E =-.930716E-01

       N       E                     dE             d eps       ncg     rms          rms(c)
...
DAV:  12    -0.169674657853E+04    0.38999E-02   -0.38141E-02  3255   0.185E+00    0.588E-01
DAV:  13    -0.169674621687E+04    0.36166E-03   -0.55762E-03  3285   0.471E-01    0.505E-01
DAV:  14    -0.169674551341E+04    0.70346E-03   -0.17352E-03  2715   0.473E-01    0.367E-01
DAV:  15    -0.169674515127E+04    0.36213E-03   -0.39685E-03  3120   0.731E-01    0.209E-01
DAV:  16    -0.169674498199E+04    0.16928E-03   -0.30240E-03  3150   0.528E-01    0.138E-01
DAV:  17    -0.169674499274E+04   -0.10743E-04   -0.31010E-04  1875   0.634E-02
   1 F= -.16967450E+04 E0= -.16966985E+04  d E =-.930716E-01

  free  energy   TOTEN  =     -1696.74499274 eV
  energy  without entropy=    -1696.65192117  energy(sigma->0) =    -1696.69845695
```

It started from PET-MAD's structure, slightly shaken. In 25 steps F fell by 0.20 eV, E0 ended at −1696.6985 eV, and the largest force ended at 0.064 eV/Å.

Its atoms are Cu 1 to 3, Sr 4 to 6, I 7 to 43, Au 44 to 49 and Hg 50 to 57. These are the relaxed atoms nearest to the defect, and any others that moved far.

| Atom | From the defect (Å) | Offset x, y, z (Å) | Moved (Å) |
|---|---|---|---|
| I43 (the defect's) | 0.00 | 0.00 0.00 0.00 | 0.67 |
| I19 | 2.83 | −1.68 0.61 2.20 | 0.83 |
| I37 | 3.01 | 1.73 −0.73 −2.35 | 0.42 |
| I25 | 3.79 | −2.57 −0.99 −2.60 | 0.33 |
| I31 | 3.80 | 3.40 0.49 1.63 | 0.39 |
| Hg57 | 3.92 | −1.08 −2.61 2.73 | 0.33 |
| I22 | 3.97 | 0.32 3.41 −2.02 | 0.53 |
| I39 | 4.07 | 1.40 −3.63 1.20 | 0.30 |
| Hg50 | 4.26 | 4.15 0.03 −0.97 | 0.62 |
| Hg53 | 4.36 | −4.29 −0.17 −0.77 | 0.26 |
| I27 | 4.69 | −3.03 −3.42 1.05 | 0.10 |
| Hg52 | 4.88 | 3.32 −2.40 2.66 | 0.33 |
| I15 | 4.95 | −1.55 4.57 1.09 | 0.18 |
| Hg54 | 5.06 | 1.85 2.51 −3.99 | 0.11 |
| Au46 | 7.38 | 2.32 3.70 5.94 | 0.31 |

These pairs are much closer than any of their kind in the perfect crystal: I–I at 2.83 Å and I–I at 3.01 Å.

E_defect − E_perfect = −1696.6985 − (−1723.0523) = 26.354 eV.

With the second sampling of k the same atoms gave this.

```
   1 F= -.16967553E+04 E0= -.16967136E+04  d E =-.833416E-01
```

There the difference is −1696.7136 − (−1723.0526) = 26.339 eV, which is the one used, as that mesh is denser. The error bar is √(0.015² + 0.008²), which is rounded to 0.02 eV.

Against the pure elements, E_f = 26.339 + (−49.055) − (−24.341) = 1.63 ± 0.02 eV. It becomes 1.63 + (−0.80) − (−0.05) = 0.88 eV when fixed by the rival phases.

#### The I-on-Au antisite, on site Au1

##### Charge 0

VASP printed this energy after each step of the relaxation, in eV, and then these last iterations.

```
   1 F= -.16962301E+04 E0= -.16961851E+04  d E =-.900963E-01
   1 F= -.16963616E+04 E0= -.16963181E+04  d E =-.169636E+04
   2 F= -.16964216E+04 E0= -.16963790E+04  d E =-.169642E+04
   3 F= -.16964406E+04 E0= -.16963977E+04  d E =-.169644E+04
   4 F= -.16964530E+04 E0= -.16964101E+04  d E =-.169645E+04
   5 F= -.16964649E+04 E0= -.16964218E+04  d E =-.169646E+04
   6 F= -.16964726E+04 E0= -.16964290E+04  d E =-.169647E+04
   7 F= -.16964848E+04 E0= -.16964404E+04  d E =-.169648E+04
   8 F= -.16964944E+04 E0= -.16964484E+04  d E =-.169649E+04
   9 F= -.16964995E+04 E0= -.16964521E+04  d E =-.169650E+04
  10 F= -.16965042E+04 E0= -.16964556E+04  d E =-.169650E+04
  11 F= -.16965095E+04 E0= -.16964608E+04  d E =-.169651E+04
  12 F= -.16965110E+04 E0= -.16964626E+04  d E =-.169651E+04
  13 F= -.16965137E+04 E0= -.16964646E+04  d E =-.169651E+04
   1 F= -.16965154E+04 E0= -.16964658E+04  d E =-.992044E-01

       N       E                     dE             d eps       ncg     rms          rms(c)
...
DAV:   6    -0.169651656794E+04    0.33918E-01   -0.38623E-01  3060   0.532E+00    0.731E-01
DAV:   7    -0.169651718100E+04   -0.61305E-03   -0.47901E-02  3225   0.194E+00    0.504E-01
DAV:   8    -0.169651585490E+04    0.13261E-02   -0.13282E-02  3045   0.131E+00    0.330E-01
DAV:   9    -0.169651551656E+04    0.33834E-03   -0.43621E-03  2925   0.578E-01    0.200E-01
DAV:  10    -0.169651544186E+04    0.74700E-04   -0.18374E-03  2910   0.341E-01    0.135E-01
DAV:  11    -0.169651538003E+04    0.61833E-04   -0.95703E-04  2235   0.247E-01
   1 F= -.16965154E+04 E0= -.16964658E+04  d E =-.992044E-01

  free  energy   TOTEN  =     -1696.51538003 eV
  energy  without entropy=    -1696.41617566  energy(sigma->0) =    -1696.46577784
```

It started from PET-MAD's structure, slightly shaken. In 15 steps F fell by 0.29 eV, E0 ended at −1696.4658 eV, and the largest force ended at 0.021 eV/Å.

Its atoms are Cu 1 to 3, Sr 4 to 6, I 7 to 43, Au 44 to 48 and Hg 49 to 57. These are the relaxed atoms nearest to the defect, and any others that moved far.

| Atom | From the defect (Å) | Offset x, y, z (Å) | Moved (Å) |
|---|---|---|---|
| I43 (the defect's) | 0.00 | 0.00 0.00 0.00 | 0.60 |
| I32 | 2.77 | −1.83 −1.03 −1.80 | 0.84 |
| Au45 | 2.87 | −1.18 −0.89 2.46 | 0.23 |
| I14 | 3.25 | 1.73 1.31 2.42 | 0.09 |
| I8 | 3.76 | 3.35 −0.95 −1.43 | 0.81 |
| I40 | 3.89 | −0.49 3.79 −0.71 | 0.47 |
| I38 | 3.93 | −2.67 1.30 2.57 | 0.14 |
| I18 | 4.05 | 0.22 −3.12 2.58 | 0.24 |
| Hg51 | 4.08 | 2.26 2.38 −2.43 | 0.25 |
| Au47 | 4.09 | 3.19 −0.84 2.43 | 0.20 |
| Hg57 | 4.38 | −2.06 2.82 −2.63 | 0.25 |
| Au46 | 4.40 | −4.29 0.81 0.58 | 0.56 |
| I39 | 4.58 | 0.51 1.57 −4.27 | 0.05 |
| I7 | 4.81 | 0.95 −2.49 −4.00 | 0.13 |
| Au44 | 4.86 | 4.83 0.06 0.46 | 0.34 |
| I20 | 6.05 | −5.93 −0.34 −1.12 | 0.30 |

These pairs are much closer than any of their kind in the perfect crystal: I–I at 2.77 Å.

E_defect − E_perfect = −1696.4658 − (−1723.0523) = 26.586 eV.

With the second sampling of k the same atoms gave this.

```
   1 F= -.16965326E+04 E0= -.16964894E+04  d E =-.864285E-01
```

There the difference is −1696.4894 − (−1723.0526) = 26.563 eV, which is the one used, as that mesh is denser. The error bar is √(0.023² + 0.001²), which is rounded to 0.03 eV.

Against the pure elements, E_f = 26.563 + (−50.386) − (−24.341) = 0.52 ± 0.03 eV. It becomes 0.52 + (0.03) − (−0.05) = 0.59 eV when fixed by the rival phases.

#### The Sr interstitial, from void 4

##### Charge 0

VASP printed this energy after each step of the relaxation, in eV, and then these last iterations.

```
   1 F= -.17425496E+04 E0= -.17425245E+04  d E =-.501315E-01
   1 F= -.17428396E+04 E0= -.17428139E+04  d E =-.174284E+04
   2 F= -.17429450E+04 E0= -.17429190E+04  d E =-.174295E+04
   3 F= -.17429870E+04 E0= -.17429607E+04  d E =-.174299E+04
   4 F= -.17430165E+04 E0= -.17429898E+04  d E =-.174302E+04
   5 F= -.17430300E+04 E0= -.17430029E+04  d E =-.174303E+04
   6 F= -.17430388E+04 E0= -.17430112E+04  d E =-.174304E+04
   7 F= -.17430440E+04 E0= -.17430159E+04  d E =-.174304E+04
   8 F= -.17430487E+04 E0= -.17430206E+04  d E =-.174305E+04
   9 F= -.17430511E+04 E0= -.17430231E+04  d E =-.174305E+04
  10 F= -.17430528E+04 E0= -.17430249E+04  d E =-.174305E+04
  11 F= -.17430541E+04 E0= -.17430261E+04  d E =-.174305E+04
  12 F= -.17430550E+04 E0= -.17430267E+04  d E =-.174305E+04
   1 F= -.17430560E+04 E0= -.17430278E+04  d E =-.563856E-01

       N       E                     dE             d eps       ncg     rms          rms(c)
...
DAV:   4    -0.174306733864E+04    0.69537E-02   -0.35911E-01  2940   0.507E+00    0.122E+00
DAV:   5    -0.174305635864E+04    0.10980E-01   -0.11851E-01  3255   0.269E+00    0.425E-01
DAV:   6    -0.174305683401E+04   -0.47537E-03   -0.35864E-02  3195   0.160E+00    0.356E-01
DAV:   7    -0.174305617196E+04    0.66205E-03   -0.10740E-02  3255   0.102E+00    0.219E-01
DAV:   8    -0.174305600561E+04    0.16635E-03   -0.25313E-03  2550   0.519E-01    0.133E-01
DAV:   9    -0.174305597021E+04    0.35400E-04   -0.61034E-04  2010   0.221E-01
   1 F= -.17430560E+04 E0= -.17430278E+04  d E =-.563856E-01

  free  energy   TOTEN  =     -1743.05597021 eV
  energy  without entropy=    -1742.99958465  energy(sigma->0) =    -1743.02777743
```

It started from PET-MAD's structure, slightly shaken. In 14 steps F fell by 0.51 eV, E0 ended at −1743.0278 eV, and the largest force ended at 0.016 eV/Å.

Its atoms are Cu 1 to 3, Sr 4 to 7, I 8 to 43, Au 44 to 49 and Hg 50 to 58. These are the relaxed atoms nearest to the defect, and any others that moved far.

| Atom | From the defect (Å) | Offset x, y, z (Å) | Moved (Å) |
|---|---|---|---|
| Sr7 (the defect's) | 0.00 | 0.00 0.00 0.00 |  |
| I40 | 3.14 | 2.08 2.34 0.23 | 0.64 |
| I32 | 3.21 | −2.33 −2.17 0.39 | 0.09 |
| I35 | 3.23 | −1.04 0.12 −3.06 | 0.38 |
| I8 | 3.27 | 2.22 −2.37 0.42 | 0.31 |
| I33 | 3.28 | −0.11 −0.33 3.26 | 0.47 |
| I28 | 3.29 | −2.53 2.10 0.09 | 0.28 |
| Hg50 | 4.04 | −0.79 −3.76 −1.22 | 0.94 |
| Hg58 | 4.42 | −1.51 3.55 2.16 | 0.88 |
| I11 | 4.51 | 3.49 0.10 −2.86 | 0.13 |
| Hg52 | 4.63 | 2.81 2.23 2.94 | 1.45 |
| Hg53 | 4.85 | 3.32 −2.90 −2.03 | 0.44 |
| I14 | 5.17 | 0.83 −3.74 −3.47 | 0.12 |
| Hg57 | 5.19 | 0.61 −0.35 −5.15 | 0.26 |
| I21 | 5.34 | −4.40 −0.16 3.02 | 0.61 |
| I9 | 5.36 | 4.37 −0.35 3.09 | 0.63 |
| I41 | 5.66 | 0.54 4.09 3.89 | 0.40 |
| Hg55 | 6.43 | 1.33 −5.71 2.64 | 1.18 |
| Hg54 | 6.46 | −3.84 −0.44 −5.17 | 0.36 |
| I29 | 6.57 | 3.39 −4.13 3.83 | 0.33 |

These pairs are much closer than any of their kind in the perfect crystal: Hg–Au at 2.81 Å.

E_defect − E_perfect = −1743.0278 − (−1723.0523) = −19.976 eV.

With the second sampling of k the same atoms gave this.

```
   1 F= -.17430590E+04 E0= -.17430254E+04  d E =-.670054E-01
```

There the difference is −1743.0255 − (−1723.0526) = −19.973 eV, which is the one used, as that mesh is denser. The error bar is √(0.003² + 0.001²), which is rounded to 0.01 eV.

Against the pure elements, E_f = −19.973 − (−14.832) = −5.14 ± 0.01 eV. It becomes −5.14 − (−5.65) = 0.51 eV when fixed by the rival phases.

#### The Cu interstitial, from void 2

##### Charge 0

VASP printed this energy after each step of the relaxation, in eV, and then these last iterations.

```
   1 F= -.17336102E+04 E0= -.17335776E+04  d E =-.651346E-01
   1 F= -.17337360E+04 E0= -.17337036E+04  d E =-.173374E+04
   2 F= -.17337892E+04 E0= -.17337577E+04  d E =-.173379E+04
   3 F= -.17338085E+04 E0= -.17337775E+04  d E =-.173381E+04
   4 F= -.17338166E+04 E0= -.17337860E+04  d E =-.173382E+04
   5 F= -.17338210E+04 E0= -.17337907E+04  d E =-.173382E+04
   6 F= -.17338214E+04 E0= -.17337916E+04  d E =-.173382E+04
   7 F= -.17338272E+04 E0= -.17337971E+04  d E =-.173383E+04
   8 F= -.17338270E+04 E0= -.17337971E+04  d E =-.173383E+04
   1 F= -.17338287E+04 E0= -.17337990E+04  d E =-.594753E-01
   1 F= -.17338190E+04 E0= -.17337908E+04  d E =-.563983E-01
   1 F= -.17338309E+04 E0= -.17338019E+04  d E =-.578937E-01

       N       E                     dE             d eps       ncg     rms          rms(c)
...
DAV:   9    -0.173383654089E+04    0.24827E-02   -0.11024E-01  3465   0.321E+00    0.910E-01
DAV:  10    -0.173383362404E+04    0.29168E-02   -0.40043E-02  3180   0.168E+00    0.634E-01
DAV:  11    -0.173383186462E+04    0.17594E-02   -0.11753E-02  3225   0.930E-01    0.399E-01
DAV:  12    -0.173383075214E+04    0.11125E-02   -0.63871E-03  3210   0.695E-01    0.165E-01
DAV:  13    -0.173383085010E+04   -0.97954E-04   -0.12938E-03  2430   0.238E-01    0.115E-01
DAV:  14    -0.173383086622E+04   -0.16116E-04   -0.75590E-04  1785   0.231E-01
   1 F= -.17338309E+04 E0= -.17338019E+04  d E =-.578937E-01

  free  energy   TOTEN  =     -1733.83086622 eV
  energy  without entropy=    -1733.77297253  energy(sigma->0) =    -1733.80191937
```

It started from PET-MAD's structure, slightly shaken. In 12 steps F fell by 0.22 eV, E0 ended at −1733.8019 eV, and the largest force ended at 0.018 eV/Å.

Its atoms are Cu 1 to 4, Sr 5 to 7, I 8 to 43, Au 44 to 49 and Hg 50 to 58. These are the relaxed atoms nearest to the defect, and any others that moved far.

| Atom | From the defect (Å) | Offset x, y, z (Å) | Moved (Å) |
|---|---|---|---|
| Cu4 (the defect's) | 0.00 | 0.00 0.00 0.00 |  |
| I33 | 2.62 | 1.97 1.25 −1.20 | 0.44 |
| I21 | 2.68 | −2.22 0.96 −1.15 | 0.71 |
| I17 | 2.70 | 1.09 −2.42 −0.51 | 0.45 |
| Au46 | 2.71 | −0.88 2.52 0.49 | 0.19 |
| I43 | 2.76 | −0.80 −0.88 2.49 | 0.06 |
| Au45 | 3.58 | 2.17 1.29 2.53 | 0.08 |
| Au49 | 3.70 | −2.30 1.27 2.61 | 0.11 |
| I32 | 4.08 | −0.16 −0.54 −4.04 | 0.16 |
| I41 | 4.24 | −3.07 −2.88 −0.51 | 0.17 |
| I39 | 4.26 | 0.58 3.37 2.54 | 0.04 |
| Hg52 | 4.29 | −0.36 −3.39 −2.61 | 0.18 |
| Cu1 | 4.38 | 1.35 −0.63 4.12 | 0.06 |
| Au48 | 4.41 | 3.75 2.28 0.46 | 0.22 |

E_defect − E_perfect = −1733.8019 − (−1723.0523) = −10.750 eV.

With the second sampling of k the same atoms gave this.

```
   1 F= -.17338301E+04 E0= -.17337971E+04  d E =-.659101E-01
```

There the difference is −1733.7971 − (−1723.0526) = −10.745 eV, which is the one used, as that mesh is denser. The error bar is √(0.005² + 0.001²), which is rounded to 0.01 eV.

Against the pure elements, E_f = −10.745 − (−10.538) = −0.21 ± 0.01 eV. It becomes −0.21 − (−0.37) = 0.16 eV when fixed by the rival phases.

#### The Hg interstitial, from void 2

##### Charge 0

VASP printed this energy after each step of the relaxation, in eV, and then these last iterations.

```
   1 F= -.17722954E+04 E0= -.17722674E+04  d E =-.559039E-01
   1 F= -.17725068E+04 E0= -.17724779E+04  d E =-.177251E+04
   2 F= -.17725864E+04 E0= -.17725572E+04  d E =-.177259E+04
   3 F= -.17726245E+04 E0= -.17725947E+04  d E =-.177262E+04
   4 F= -.17726395E+04 E0= -.17726089E+04  d E =-.177264E+04
   5 F= -.17726503E+04 E0= -.17726195E+04  d E =-.177265E+04
   6 F= -.17726536E+04 E0= -.17726225E+04  d E =-.177265E+04
   7 F= -.17726574E+04 E0= -.17726262E+04  d E =-.177266E+04
   8 F= -.17726584E+04 E0= -.17726273E+04  d E =-.177266E+04
   1 F= -.17726594E+04 E0= -.17726282E+04  d E =-.622858E-01

       N       E                     dE             d eps       ncg     rms          rms(c)
...
DAV:   4    -0.177266143756E+04    0.27793E-01   -0.37372E-01  3030   0.430E+00    0.685E-01
DAV:   5    -0.177266220027E+04   -0.76272E-03   -0.60322E-02  3360   0.214E+00    0.572E-01
DAV:   6    -0.177265940603E+04    0.27942E-02   -0.33584E-02  3390   0.174E+00    0.209E-01
DAV:   7    -0.177265947647E+04   -0.70447E-04   -0.40420E-03  3075   0.486E-01    0.157E-01
DAV:   8    -0.177265939960E+04    0.76873E-04   -0.11856E-03  2355   0.359E-01    0.848E-02
DAV:   9    -0.177265937537E+04    0.24232E-04   -0.38839E-04  1695   0.191E-01
   1 F= -.17726594E+04 E0= -.17726282E+04  d E =-.622858E-01

  free  energy   TOTEN  =     -1772.65937537 eV
  energy  without entropy=    -1772.59708957  energy(sigma->0) =    -1772.62823247
```

It started from PET-MAD's structure, slightly shaken. In 10 steps F fell by 0.36 eV, E0 ended at −1772.6282 eV, and the largest force ended at 0.019 eV/Å.

Its atoms are Cu 1 to 3, Sr 4 to 6, I 7 to 42, Au 43 to 48 and Hg 49 to 58. These are the relaxed atoms nearest to the defect, and any others that moved far.

| Atom | From the defect (Å) | Offset x, y, z (Å) | Moved (Å) |
|---|---|---|---|
| Hg58 (the defect's) | 0.00 | 0.00 0.00 0.00 |  |
| Au45 | 2.82 | −1.13 2.52 0.55 | 0.32 |
| I32 | 2.87 | 2.12 1.28 −1.44 | 0.81 |
| I16 | 2.90 | 1.01 −2.68 −0.41 | 0.30 |
| I20 | 3.00 | −2.50 1.13 −1.21 | 0.50 |
| I42 | 3.09 | −1.08 −1.05 2.70 | 0.20 |
| Au44 | 3.36 | 1.91 1.14 2.52 | 0.18 |
| Au48 | 3.93 | −2.50 1.16 2.80 | 0.24 |
| I31 | 3.99 | −0.28 −0.70 −3.92 | 0.12 |
| I38 | 4.18 | 0.38 3.27 2.57 | 0.05 |
| Au47 | 4.23 | 3.47 2.38 0.51 | 0.13 |
| I40 | 4.27 | −3.20 −2.79 −0.49 | 0.10 |
| I18 | 4.33 | 3.31 −1.07 2.58 | 0.12 |
| Cu1 | 4.42 | 1.17 −0.77 4.20 | 0.06 |
| Hg51 | 4.65 | −0.36 −3.92 −2.48 | 0.32 |
| Cu3 | 5.59 | −3.47 −0.79 4.31 | 0.32 |
| I8 | 6.48 | 6.21 1.39 −1.22 | 0.47 |

These pairs are much closer than any of their kind in the perfect crystal: Au–Hg at 2.82 Å and Au–Hg at 3.36 Å.

E_defect − E_perfect = −1772.6282 − (−1723.0523) = −49.576 eV.

With the second sampling of k the same atoms gave this.

```
   1 F= -.17726628E+04 E0= -.17726276E+04  d E =-.703894E-01
```

There the difference is −1772.6276 − (−1723.0526) = −49.575 eV, which is the one used, as that mesh is denser. The error bar is √(0.001² + 0.001²), which is rounded to 0.01 eV.

Against the pure elements, E_f = −49.575 − (−49.055) = −0.52 ± 0.01 eV. It becomes −0.52 − (−0.80) = 0.27 eV when fixed by the rival phases.

#### The Au interstitial, from void 2

##### Charge 0

VASP printed this energy after each step of the relaxation, in eV, and then these last iterations.

```
   1 F= -.17729841E+04 E0= -.17729508E+04  d E =-.664075E-01
   1 F= -.17731192E+04 E0= -.17730864E+04  d E =-.177312E+04
   2 F= -.17731691E+04 E0= -.17731365E+04  d E =-.177317E+04
   3 F= -.17731900E+04 E0= -.17731575E+04  d E =-.177319E+04
   4 F= -.17732012E+04 E0= -.17731685E+04  d E =-.177320E+04
   5 F= -.17732139E+04 E0= -.17731812E+04  d E =-.177321E+04
   6 F= -.17732343E+04 E0= -.17732025E+04  d E =-.177323E+04
   7 F= -.17732537E+04 E0= -.17732229E+04  d E =-.177325E+04
   8 F= -.17732815E+04 E0= -.17732516E+04  d E =-.177328E+04
   9 F= -.17733056E+04 E0= -.17732751E+04  d E =-.177331E+04
  10 F= -.17733232E+04 E0= -.17732906E+04  d E =-.177332E+04
  11 F= -.17733387E+04 E0= -.17733060E+04  d E =-.177334E+04
  12 F= -.17733552E+04 E0= -.17733222E+04  d E =-.177336E+04
  13 F= -.17733671E+04 E0= -.17733331E+04  d E =-.177337E+04
  14 F= -.17733770E+04 E0= -.17733421E+04  d E =-.177338E+04
  15 F= -.17733814E+04 E0= -.17733449E+04  d E =-.177338E+04
  16 F= -.17733887E+04 E0= -.17733528E+04  d E =-.177339E+04
  17 F= -.17733890E+04 E0= -.17733528E+04  d E =-.177339E+04
  18 F= -.17733931E+04 E0= -.17733567E+04  d E =-.177339E+04
   1 F= -.17733941E+04 E0= -.17733574E+04  d E =-.733598E-01

       N       E                     dE             d eps       ncg     rms          rms(c)
...
DAV:   6    -0.177339394187E+04    0.32741E-01   -0.31015E-01  3195   0.418E+00    0.639E-01
DAV:   7    -0.177339608053E+04   -0.21387E-02   -0.53477E-02  3345   0.168E+00    0.568E-01
DAV:   8    -0.177339468461E+04    0.13959E-02   -0.13532E-02  3060   0.987E-01    0.313E-01
DAV:   9    -0.177339422261E+04    0.46200E-03   -0.75508E-03  2835   0.830E-01    0.159E-01
DAV:  10    -0.177339413433E+04    0.88282E-04   -0.15295E-03  2550   0.291E-01    0.655E-02
DAV:  11    -0.177339412928E+04    0.50513E-05   -0.46799E-04  1815   0.192E-01
   1 F= -.17733941E+04 E0= -.17733574E+04  d E =-.733598E-01

  free  energy   TOTEN  =     -1773.39412928 eV
  energy  without entropy=    -1773.32076947  energy(sigma->0) =    -1773.35744937
```

It started from PET-MAD's structure, slightly shaken. In 20 steps F fell by 0.41 eV, E0 ended at −1773.3574 eV, and the largest force ended at 0.040 eV/Å.

Its atoms are Cu 1 to 3, Sr 4 to 6, I 7 to 42, Au 43 to 49 and Hg 50 to 58. These are the relaxed atoms nearest to the defect, and any others that moved far.

| Atom | From the defect (Å) | Offset x, y, z (Å) | Moved (Å) |
|---|---|---|---|
| Au49 (the defect's) | 0.00 | 0.00 0.00 0.00 |  |
| I32 | 2.67 | 1.63 1.23 −1.71 | 0.56 |
| I42 | 2.77 | −1.25 −1.08 2.22 | 0.09 |
| Au45 | 2.77 | −1.26 2.46 0.15 | 0.22 |
| I16 | 2.92 | 0.92 −2.67 −0.73 | 0.24 |
| Au44 | 3.01 | 1.76 1.15 2.15 | 0.16 |
| I20 | 3.43 | −2.82 1.20 −1.54 | 0.38 |
| Au48 | 3.67 | −2.65 1.13 2.26 | 0.13 |
| I38 | 3.96 | 0.22 3.28 2.20 | 0.04 |
| Au47 | 4.00 | 3.38 2.14 0.03 | 0.26 |
| I18 | 4.01 | 3.13 −1.09 2.26 | 0.10 |
| Cu1 | 4.03 | 0.97 −0.77 3.84 | 0.05 |
| I31 | 4.35 | −0.58 −0.68 −4.26 | 0.04 |
| I40 | 4.47 | −3.39 −2.79 −0.87 | 0.08 |
| I8 | 6.18 | 5.84 1.38 −1.48 | 0.31 |

E_defect − E_perfect = −1773.3574 − (−1723.0523) = −50.305 eV.

With the second sampling of k the same atoms gave this.

```
   1 F= -.17733953E+04 E0= -.17733565E+04  d E =-.775050E-01
```

There the difference is −1773.3565 − (−1723.0526) = −50.304 eV, which is the one used, as that mesh is denser. The error bar is √(0.001² + 0.001²), which is rounded to 0.01 eV.

Against the pure elements, E_f = −50.304 − (−50.386) = 0.08 ± 0.01 eV. It becomes 0.08 − (0.03) = 0.06 eV when fixed by the rival phases.

#### The I interstitial, from void 4

##### Charge 0

VASP printed this energy after each step of the relaxation, in eV, and then these last iterations.

```
   1 F= -.17463375E+04 E0= -.17463028E+04  d E =-.693394E-01
   1 F= -.17465483E+04 E0= -.17465133E+04  d E =-.174655E+04
   2 F= -.17466391E+04 E0= -.17466053E+04  d E =-.174664E+04
   3 F= -.17466787E+04 E0= -.17466454E+04  d E =-.174668E+04
   4 F= -.17467054E+04 E0= -.17466732E+04  d E =-.174671E+04
   5 F= -.17467185E+04 E0= -.17466873E+04  d E =-.174672E+04
   6 F= -.17467252E+04 E0= -.17466944E+04  d E =-.174673E+04
   7 F= -.17467297E+04 E0= -.17466991E+04  d E =-.174673E+04
   8 F= -.17467326E+04 E0= -.17467019E+04  d E =-.174673E+04
   1 F= -.17467341E+04 E0= -.17467033E+04  d E =-.614742E-01

       N       E                     dE             d eps       ncg     rms          rms(c)
...
DAV:   5    -0.174673759333E+04   -0.36727E-03   -0.14067E-01  3285   0.295E+00    0.748E-01
DAV:   6    -0.174673433973E+04    0.32536E-02   -0.57463E-02  3255   0.236E+00    0.386E-01
DAV:   7    -0.174673439574E+04   -0.56004E-04   -0.89817E-03  3240   0.791E-01    0.236E-01
DAV:   8    -0.174673422026E+04    0.17548E-03   -0.46625E-03  2400   0.694E-01    0.173E-01
DAV:   9    -0.174673408573E+04    0.13452E-03   -0.14875E-03  2385   0.352E-01    0.857E-02
DAV:  10    -0.174673407100E+04    0.14728E-04   -0.29812E-04  1530   0.144E-01
   1 F= -.17467341E+04 E0= -.17467033E+04  d E =-.614742E-01

  free  energy   TOTEN  =     -1746.73407100 eV
  energy  without entropy=    -1746.67259683  energy(sigma->0) =    -1746.70333391
```

It started from PET-MAD's structure, slightly shaken. In 10 steps F fell by 0.40 eV, E0 ended at −1746.7033 eV, and the largest force ended at 0.031 eV/Å.

Its atoms are Cu 1 to 3, Sr 4 to 6, I 7 to 43, Au 44 to 49 and Hg 50 to 58. These are the relaxed atoms nearest to the defect, and any others that moved far.

| Atom | From the defect (Å) | Offset x, y, z (Å) | Moved (Å) |
|---|---|---|---|
| I43 (the defect's) | 0.00 | 0.00 0.00 0.00 |  |
| I39 | 2.83 | 0.26 2.81 0.12 | 1.07 |
| I7 | 2.96 | 0.29 −2.94 0.09 | 0.65 |
| I10 | 3.61 | 1.84 −0.10 −3.11 | 0.19 |
| I8 | 3.76 | 2.35 −0.35 2.91 | 0.34 |
| I32 | 3.80 | −2.23 −0.04 3.07 | 0.31 |
| Hg52 | 3.97 | 1.21 2.45 2.89 | 1.44 |
| I34 | 4.12 | −2.57 0.09 −3.22 | 0.19 |
| Hg53 | 4.20 | 1.66 −3.11 −2.28 | 0.43 |
| Hg50 | 4.47 | −2.67 −2.98 −1.99 | 0.16 |
| I31 | 4.54 | −4.03 −2.07 0.12 | 0.26 |
| I15 | 4.59 | 4.22 1.80 −0.15 | 0.06 |
| I27 | 4.74 | −4.32 1.94 −0.20 | 0.19 |
| Hg58 | 4.77 | −3.00 3.29 1.70 | 0.55 |
| I40 | 5.60 | −1.29 3.97 3.73 | 0.45 |
| I16 | 5.99 | −2.41 −4.17 3.57 | 0.32 |
| Hg55 | 6.15 | 0.05 −5.84 1.92 | 0.71 |
| I20 | 6.97 | −6.28 −0.47 2.99 | 0.40 |

These pairs are much closer than any of their kind in the perfect crystal: I–I at 2.83 Å, Hg–Au at 2.90 Å and I–I at 2.96 Å.

E_defect − E_perfect = −1746.7033 − (−1723.0523) = −23.651 eV.

With the second sampling of k the same atoms gave this.

```
   1 F= -.17467282E+04 E0= -.17466921E+04  d E =-.722511E-01
```

There the difference is −1746.6921 − (−1723.0526) = −23.640 eV, which is the one used, as that mesh is denser. The error bar is √(0.012² + 0.001²), which is rounded to 0.01 eV.

Against the pure elements, E_f = −23.640 − (−24.341) = 0.70 ± 0.01 eV. It becomes 0.70 − (−0.05) = 0.75 eV when fixed by the rival phases.

### All the formation energies

| Defect | fixed by the rival phases (eV) | Error bar (eV) |
|---|---|---|
| Sr vacancy | 0.65 | 0.04 |
| Sr-on-Cu antisite | 1.10 | 0.01 |
| Sr-on-Hg antisite | 0.32 | 0.01 |
| Sr-on-Au antisite | 0.52 | 0.01 |
| Sr-on-I antisite | 1.64 | 0.01 |
| Cu vacancy | 0.08 | 0.03 |
| Cu-on-Sr antisite | 0.57 | 0.02 |
| Cu-on-Hg antisite | 0.32 | 0.02 |
| Cu-on-Au antisite | 0.00 | 0.01 |
| Cu-on-I antisite | 1.37 | 0.01 |
| Hg vacancy | 0.81 | 0.02 |
| Hg-on-Sr antisite | 0.31 | 0.01 |
| Hg-on-Cu antisite | 0.30 | 0.02 |
| Hg-on-Au antisite | −0.02 | 0.01 |
| Hg-on-I antisite | 0.94 | 0.02 |
| Au vacancy | 0.15 | 0.01 |
| Au-on-Sr antisite | 0.46 | 0.02 |
| Au-on-Cu antisite | 0.10 | 0.01 |
| Au-on-Hg antisite | 0.24 | 0.02 |
| Au-on-I antisite | 1.35 | 0.01 |
| I vacancy | 0.66 | 0.01 |
| I-on-Sr antisite | 0.77 | 0.02 |
| I-on-Cu antisite | 0.92 | 0.01 |
| I-on-Hg antisite | 0.88 | 0.02 |
| I-on-Au antisite | 0.59 | 0.03 |
| Sr interstitial | 0.51 | 0.01 |
| Cu interstitial | 0.16 | 0.01 |
| Hg interstitial | 0.27 | 0.01 |
| Au interstitial | 0.06 | 0.01 |
| I interstitial | 0.75 | 0.01 |

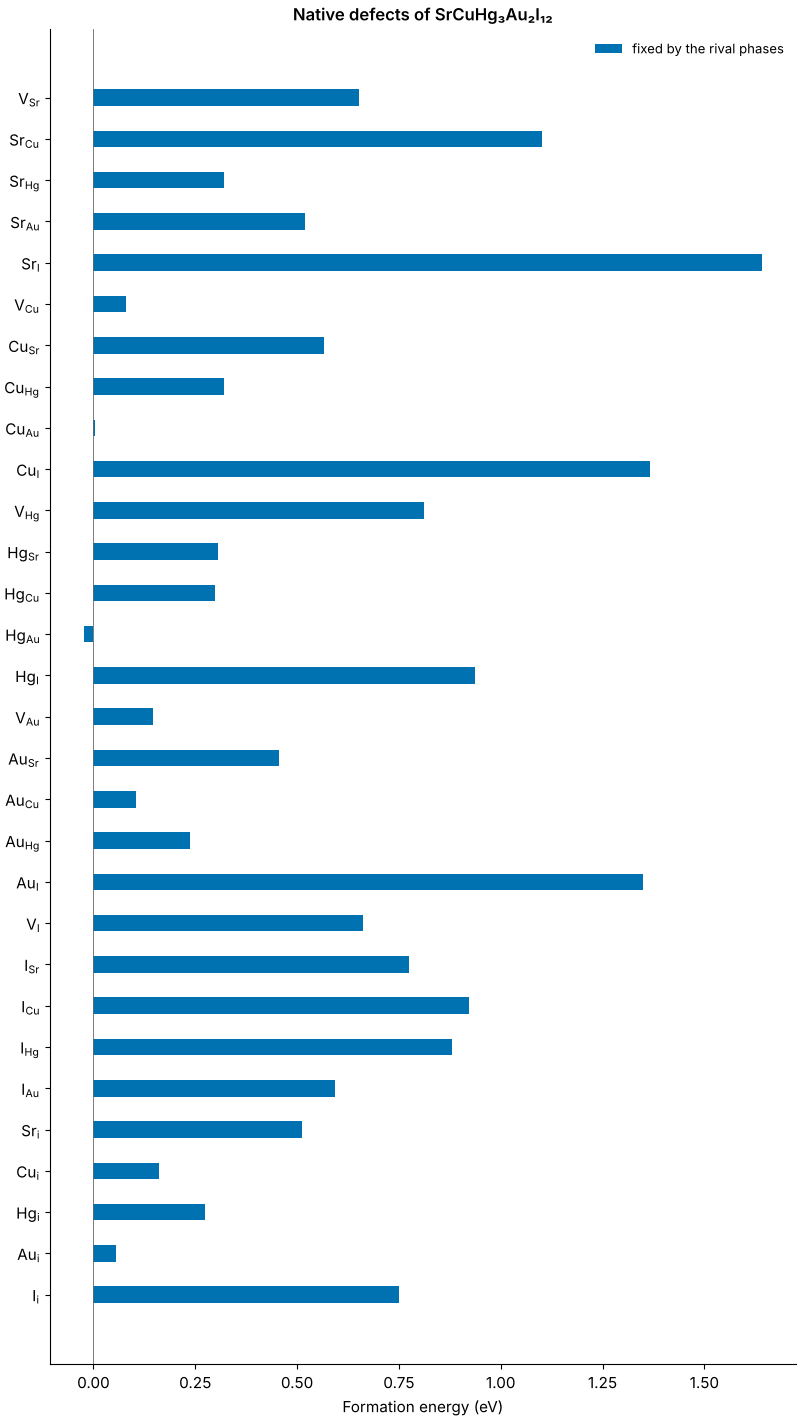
Each defect's formation energy at the chemical potentials that the neighbouring phases fix. V is a vacancy. A subscript i marks an interstitial. A pair of elements is an atom of the first on a site of the second.

### Disorder that keeps the composition

A set of defects that keeps the composition has an energy that depends on no chemical potential. Its members are far apart. In its error bar their changes with k add with their signs.

| Set | Defects | Their E_f against the pure elements (eV) | Sum (eV) | For each defect (eV) |
|---|---|---|---|---|
| Cu–Au exchange | Cu-on-Au antisite, Au-on-Cu antisite | (−0.39) + (0.50) | 0.11 ± 0.01 | 0.05 |
| Au Frenkel pair | Au vacancy, Au interstitial | (0.12) + (0.08) | 0.20 ± 0.01 | 0.10 |
| Hg–Au exchange | Hg-on-Au antisite, Au-on-Hg antisite | (−0.84) + (1.06) | 0.21 ± 0.03 | 0.11 |
| Cu Frenkel pair | Cu vacancy, Cu interstitial | (0.45) + (−0.21) | 0.24 ± 0.03 | 0.12 |
| Cu–Hg exchange | Cu-on-Hg antisite, Hg-on-Cu antisite | (0.75) + (−0.13) | 0.62 ± 0.01 | 0.31 |
| Sr–Hg exchange | Sr-on-Hg antisite, Hg-on-Sr antisite | (−4.54) + (5.16) | 0.63 ± 0.01 | 0.31 |
| Sr–Au exchange | Sr-on-Au antisite, Au-on-Sr antisite | (−5.16) + (6.14) | 0.98 ± 0.02 | 0.49 |
| Hg Frenkel pair | Hg vacancy, Hg interstitial | (1.61) + (−0.52) | 1.09 ± 0.02 | 0.54 |
| Sr Frenkel pair | Sr vacancy, Sr interstitial | (6.30) + (−5.14) | 1.16 ± 0.04 | 0.58 |
| Schottky set | 2 × Au vacancy, Cu vacancy, 3 × Hg vacancy, 12 × I vacancy, Sr vacancy | 2 × (0.12) + (0.45) + 3 × (1.61) + 12 × (0.71) + (6.30), with 19 atoms returned to the crystal at −0.471 each | 11.41 ± 0.02 | 0.60 |
| I Frenkel pair | I vacancy, I interstitial | (0.71) + (0.70) | 1.41 ± 0.03 | 0.71 |
| Sr–Cu exchange | Sr-on-Cu antisite, Cu-on-Sr antisite | (−4.18) + (5.85) | 1.67 ± 0.02 | 0.83 |
| Hg–I exchange | Hg-on-I antisite, I-on-Hg antisite | (0.19) + (1.63) | 1.82 ± 0.04 | 0.91 |
| Au–I exchange | Au-on-I antisite, I-on-Au antisite | (1.43) + (0.52) | 1.94 ± 0.04 | 0.97 |
| Cu–I exchange | Cu-on-I antisite, I-on-Cu antisite | (1.05) + (1.24) | 2.29 ± 0.01 | 1.14 |
| Sr–I exchange | Sr-on-I antisite, I-on-Sr antisite | (−3.96) + (6.38) | 2.42 ± 0.03 | 1.21 |

### Limits

The supercell has 57 atoms, and no larger one was tried. Each kind was calculated on one site, from one start. Clusters and impurities are left out, so the cheapest defect is only that among defects of single atoms. The error bars cover the k-points, and the unfinished relaxation, and leave out the cell's size, the functional and any lower minimum that no start found.
